# Simulated properties of LiPa2Cr6CuO24, polymorph S134 (part 1 of 2)

The nominal charges in LiPa2Cr6CuO24 are Li +1, Pa +5, Cr +6, Cu +1 and O -2. A structure search gave the polymorphs and their orderings their names. “The learned potential” is the interatomic potential of that search. PET-MAD and PET-OMat are open learned potentials, and are named wherever they're used. Our DFT code, like VASP, is a plane-wave DFT code. These logs supplement a report on the compound, whose other calculations supply the inputs that aren't derived here.

S134, an ordered state, as partly relaxed in r²SCAN+rVV10 with no U, in fractional coordinates:
P1; a 5.779, b 8.743, c 9.529, α 109.5, β 92.7, γ 97.3
Li 0.193 0.079 0.025
Pa 0.805 0.341 0.662
Pa 0.119 0.666 0.328
Cr 0.276 0.300 0.369
Cr 0.651 0.705 0.621
Cr 0.736 0.317 0.042
Cr 0.235 0.070 0.685
Cr 0.689 0.936 0.304
Cr 0.183 0.689 0.947
Cu 0.717 0.934 0.965
O 0.023 0.835 0.981
O 0.206 0.121 0.249
O 0.719 0.883 0.748
O 0.888 0.165 0.006
O 0.259 0.977 0.802
O 0.671 0.025 0.182
O 0.165 0.939 0.518
O 0.762 0.070 0.470
O 0.164 0.605 0.081
O 0.281 0.439 0.283
O 0.640 0.563 0.705
O 0.762 0.401 0.909
O 0.895 0.811 0.259
O 0.453 0.767 0.949
O 0.537 0.316 0.452
O 0.858 0.669 0.503
O 0.827 0.461 0.210
O 0.486 0.188 0.688
O 0.029 0.193 0.732
O 0.437 0.819 0.301
O 0.076 0.338 0.491
O 0.097 0.543 0.779
O 0.467 0.247 0.039
O 0.393 0.692 0.535
Li has 5 O at 1.98–2.13 Å; Pa has 8 O at 2.15–2.45 Å; Cr has 4 O at 1.59–1.69 Å; Cu has 5 O at 1.94–2.09 Å.
By those neighbours, no two Li share an anion; no two Pa share an anion; no two Cr share an anion; no two Cu share an anion. All the bonds between cations and anions together form a three-dimensional network.

A calculation below may use another cell or other axes, or relax the structure again.

## Elastic constants of LiPa2Cr6CuO24, polymorph S134

The elastic tensor says how hard the crystal is to deform in each way, and so whether it is mechanically stable, how stiff a polycrystal or a film of it would be, and how fast sound travels in it. It is found here by straining the cell a little, relaxing the atoms and reading the stress.

### The set-up

The calculations are in VASP, with the projector augmented-wave method, plane waves up to 600 eV and r²SCAN+rVV10. The cell has 34 atoms, and its k-mesh is 4×3×2, centred on Γ. There is no spin polarisation or spin–orbit coupling. Every distorted cell keeps that mesh and the same Fourier grids, of which the finer is 150×240×240, so that the errors of the grids cancel between cells. VASP calculates one fixed geometry at a time, which is called a point, and a quasi-Newton optimiser outside it moves the atoms between points, with a first guess at the curvatures that it corrects as it goes. The first point of a run starts from rough orbitals in PBE.

These settings move the minimum a little, so the cell was relaxed again, from where an earlier relaxation had ended, and then the atoms alone. The points' volumes were 448.30, 457.32, 448.78, 449.63, 449.35, 449.35, 449.35, 449.35, 449.35, 449.35, 449.35, 449.35, 449.35, 449.35, 449.35 and 449.35 Å³. The second is a deliberate change, which tests the stress against the energy. A soft crystal's stress depends strongly on where its atoms sit, so the limit on forces is 3 meV/Å, or 6 after eight points. A relaxation that never meets its limits ends by calculating its best geometry again. VASP's input for the last of these points was:

```
ENCUT = 600
PREC = Normal
LASPH = True
GGA_COMPAT = False
LMAXMIX = 6
LREAL = False
ISIF = 2
ALGO = Normal
EDIFF = 1.7e-06
NELM = 100
NELMIN = 14
NBANDS = 171
ISMEAR = 0
SIGMA = 0.03
NGXF = 150
NGYF = 240
NGZF = 240
NGX = 36
NGY = 54
NGZ = 60
AMIX = 0.2
AMIX_MAG = 0.6
BMIX_MAG = 0.3
AMIN = 0.03
METAGGA = R2SCAN
LUSE_VDW = True
IVDW_NL = 2
BPARAM = 11.95
CPARAM = 0.0093
```

At the first point the electrons settled in these cycles, whose columns are the step, the energy in eV, its change, the change of the band energy, the number of evaluations, and the residuals of the orbitals and of the density:

```
DAV:   1    -0.480935842479E+03   -0.48094E+03   -0.82621E+00  8840   0.357E+01    0.118E+01
DAV:   2    -0.480060709281E+03    0.87513E+00   -0.57718E+00  8824   0.404E+01    0.877E+00
DAV:   3    -0.479809360177E+03    0.25135E+00   -0.16138E+00  8584   0.169E+01    0.482E+00
DAV:   4    -0.479729327416E+03    0.80033E-01   -0.18510E-01  9024   0.470E+00    0.318E+00
DAV:   5    -0.479712248112E+03    0.17079E-01   -0.17319E-01  8968   0.330E+00    0.195E+00
DAV:   6    -0.479704066415E+03    0.81817E-02   -0.72318E-02  8424   0.239E+00    0.775E-01
DAV:   7    -0.479706094043E+03   -0.20276E-02   -0.18379E-02  9408   0.913E-01    0.649E-01
DAV:   8    -0.479705518864E+03    0.57518E-03   -0.39363E-03  9200   0.507E-01    0.409E-01
DAV:   9    -0.479705612852E+03   -0.93988E-04   -0.17679E-03  9392   0.329E-01    0.166E-01
DAV:  10    -0.479705766714E+03   -0.15386E-03   -0.67361E-04  8920   0.286E-01    0.622E-02
DAV:  11    -0.479705785299E+03   -0.18586E-04   -0.24163E-04  9288   0.137E-01    0.468E-02
DAV:  12    -0.479705803160E+03   -0.17861E-04   -0.80151E-05  8000   0.644E-02    0.304E-02
DAV:  13    -0.479705816751E+03   -0.13591E-04   -0.20578E-05  6664   0.350E-02    0.224E-02
DAV:  14    -0.479705829191E+03   -0.12439E-04   -0.11058E-05  5296   0.314E-02    0.141E-02
DAV:  15    -0.479705828156E+03    0.10351E-05   -0.45029E-06  4376   0.236E-02
```

For each point the next listing has VASP's last cycle, its energy in eV and its stress, and then the largest force. The stress is in kbar, in the order xx, yy, zz, xy, yz, zx, and is positive in compression. Below, stresses are multiplied by −0.1, to be in GPa and positive in tension, and are put in the order xx, yy, zz, yz, xz, xy.

```
point 1
DAV:  15    -0.479705828156E+03    0.10351E-05   -0.45029E-06  4376   0.236E-02
   1 F= -.47970583E+03 E0= -.47970583E+03  d E =-.107664E-14
  in kB      -7.02079    -7.13351    -6.68935    -0.19918     0.08403     0.14854
  largest force 65.5 meV/Å
point 2
DAV:  15    -0.479681820686E+03   -0.12568E-06   -0.67591E-06  4896   0.244E-02
   1 F= -.47968182E+03 E0= -.47968182E+03  d E =-.709950E-11
  in kB     -15.48781   -15.49764   -15.77114    -0.70818    -0.47915    -0.29132
  largest force 61.4 meV/Å
point 3
DAV:  15    -0.479706645746E+03   -0.12295E-05   -0.50428E-06  4480   0.256E-02
   1 F= -.47970665E+03 E0= -.47970665E+03  d E =-.383371E-17
  in kB      -7.52011    -7.22915    -7.25744    -0.05183     0.05572    -0.27673
  largest force 23.5 meV/Å
point 4
DAV:  11    -0.479706993269E+03    0.54361E-06   -0.46703E-06  4568   0.333E-02
   1 F= -.47970699E+03 E0= -.47970699E+03  d E =-.193251E-16
  in kB      -8.17105    -8.03911    -8.35361     0.01610     0.01746    -0.17196
  largest force 37.4 meV/Å
point 5
DAV:  11    -0.479707030874E+03   -0.69426E-06   -0.21781E-06  3920   0.242E-02
   1 F= -.47970703E+03 E0= -.47970703E+03  d E =-.216660E-15
  in kB      -7.80337    -7.71366    -7.75735     0.02609    -0.00143    -0.07972
  largest force 13.0 meV/Å
point 6
DAV:   5    -0.479707030738E+03    0.17957E-06   -0.66202E-07  3104   0.121E-02
   1 F= -.47970703E+03 E0= -.47970703E+03  d E =-.618472E-15
  in kB      -7.84080    -7.74366    -7.78512     0.02840    -0.00057    -0.07845
  largest force 13.6 meV/Å
point 7
DAV:   9    -0.479706683477E+03    0.93226E-06   -0.16486E-05  5952   0.448E-02
   1 F= -.47970668E+03 E0= -.47970668E+03  d E =-.211393E-14
  in kB      -8.08958    -8.04731    -7.88282    -0.05529     0.14216     0.02412
  largest force 23.2 meV/Å
point 8
DAV:   9    -0.479707080330E+03    0.14562E-06   -0.74297E-06  5016   0.368E-02
   1 F= -.47970708E+03 E0= -.47970708E+03  d E =-.197412E-13
  in kB      -7.89785    -7.82679    -7.77705    -0.00248     0.01502    -0.07018
  largest force 7.7 meV/Å
point 9
DAV:   8    -0.479707016549E+03    0.33637E-06   -0.11388E-05  5776   0.326E-02
   1 F= -.47970702E+03 E0= -.47970702E+03  d E =-.845129E-13
  in kB      -8.01910    -7.91602    -7.75165    -0.02396     0.05815    -0.10175
  largest force 12.2 meV/Å
point 10
DAV:  14    -0.479706880545E+03    0.47148E-07   -0.82347E-07  3248   0.133E-02
   1 F= -.47970688E+03 E0= -.47970688E+03  d E =-.145313E-11
  in kB      -8.21150    -8.09197    -7.89342    -0.10985     0.07088    -0.21254
  largest force 14.5 meV/Å
point 11
DAV:  14    -0.479707041348E+03   -0.10962E-06   -0.72375E-07  3032   0.115E-02
   1 F= -.47970704E+03 E0= -.47970704E+03  d E =-.755140E-11
  in kB      -8.07066    -7.94867    -7.83220    -0.04193     0.05486    -0.14962
  largest force 5.3 meV/Å
point 12
DAV:  14    -0.479706963205E+03   -0.71708E-07   -0.72163E-07  2912   0.112E-02
   1 F= -.47970696E+03 E0= -.47970696E+03  d E =-.195995E-60
  in kB      -8.03477    -7.89680    -7.85187    -0.09087     0.05998    -0.24270
  largest force 18.0 meV/Å
point 13
DAV:  14    -0.479707040880E+03   -0.49946E-07   -0.55874E-07  2864   0.834E-03
   1 F= -.47970704E+03 E0= -.47970704E+03  d E =-.327511E-59
  in kB      -8.01549    -7.92496    -7.79216    -0.04970     0.04736    -0.16880
  largest force 6.1 meV/Å
point 14
DAV:  14    -0.479707028659E+03   -0.85569E-07   -0.82653E-07  2936   0.123E-02
   1 F= -.47970703E+03 E0= -.47970703E+03  d E =-.276400E-58
  in kB      -8.01244    -7.99765    -7.84909    -0.11936     0.05137    -0.19853
  largest force 10.1 meV/Å
point 15
DAV:  14    -0.479707050101E+03   -0.70086E-07   -0.70359E-07  2792   0.105E-02
   1 F= -.47970705E+03 E0= -.47970705E+03  d E =-.143194E-57
  in kB      -8.01885    -7.91251    -7.79399    -0.07564     0.05985    -0.19303
  largest force 5.4 meV/Å
point 16
DAV:  14    -0.479707050550E+03   -0.11558E-07   -0.10715E-07  2600   0.446E-03
   1 F= -.47970705E+03 E0= -.47970705E+03  d E =-.491445E-57
  in kB      -8.03836    -7.92996    -7.81339    -0.07522     0.05794    -0.19163
  largest force 2.1 meV/Å
```

The last point's cell, and its atoms' positions in Å and forces in eV/Å, follow. The atoms are in the order 1 Li, 24 O, 6 Cr, 1 Cu and 2 Pa.

```
  volume of cell :      449.35
      direct lattice vectors                 reciprocal lattice vectors
    -5.771324154  0.001922270  0.008430855    -0.173302298 -0.022017702 -0.016773535
    -1.105414478  8.694172852  0.008654103     0.000099384  0.114990581  0.041814805
     0.453007193  3.255531603 -8.953778303    -0.000163085  0.000090410 -0.111660074

 POSITION                                       TOTAL-FORCE (eV/Angst)
 -----------------------------------------------------------------------------------
     -4.30415      3.86191     -8.72213        -0.000300     -0.001026      0.001789
     -6.54163      7.32958     -0.15362        -0.001253      0.000439      0.000196
     -4.39348      3.51692     -6.71441         0.001122     -0.000965      0.000201
     -2.46900      8.48581     -2.24818        -0.000939     -0.000360     -0.000313
     -0.38266      4.66020     -8.89839         0.000029     -0.000055      0.000462
     -5.25423      9.15682     -1.74901        -0.000391      0.000567      0.000195
     -1.57281      2.87303     -7.32975        -0.000870     -0.000551     -0.000067
     -5.66017      9.71760     -4.28542        -0.000109      0.000053      0.000576
     -1.19480      2.34770     -4.75513         0.000241     -0.000918     -0.000734
     -5.07937      8.26338     -8.20789         0.000077      0.000018     -0.000420
     -4.30334      6.16186     -6.39887        -0.000700     -0.000524     -0.000515
     -2.57160      5.85007     -2.63796        -0.000512      0.000051      0.000549
     -1.77719      3.77643     -0.81885        -0.000287     -0.000127     -0.000026
     -1.18029      9.45699     -6.62477         0.000548     -0.000234      0.000450
     -3.96838      6.81904     -0.44620        -0.001059      0.001002      0.000002
     -2.75986      4.52686     -4.90609         0.000359      0.001091     -0.000884
     -1.35354      7.43039     -4.45663         0.000526     -0.001512      0.001160
     -1.14007      6.57342     -7.07766        -0.001644      0.001225     -0.000571
     -3.02504      2.64726     -2.80958         0.000226     -0.000815     -0.000500
     -5.69084      2.55230     -2.38845         0.001756      0.000891     -0.000607
     -3.85204      9.40996     -6.22532         0.001680     -0.001206     -0.000288
     -5.46038      4.60734     -4.53206         0.001085     -0.000550     -0.000424
     -5.72204      5.44509     -1.95535        -0.000413      0.000156     -0.000566
     -2.91961      5.27908     -8.59229        -0.000057      0.000241     -0.000412
     -4.07532      7.53014     -4.13970         0.000711     -0.000755      0.000244
     -4.22092      4.67654     -5.63639         0.001913      0.000054      0.000022
     -2.62888      7.35378     -3.38903        -0.002002      0.000703      0.000040
     -1.44097      5.87757     -8.58085        -0.001209      0.001705     -0.000418
     -4.34930      1.63215     -2.81112        -0.000584     -0.000100      0.000590
     -2.51818     10.40844     -6.21950         0.001383     -0.000269      0.000910
     -5.44558      6.16308     -0.45371        -0.001091      0.000721     -0.000647
     -2.65171      8.23203     -0.30276        -0.000082      0.000086     -0.000270
     -1.34243      4.06685     -3.02776         0.001346      0.000550      0.000330
     -5.52330      7.97857     -6.00436         0.000502      0.000415     -0.000054
 -----------------------------------------------------------------------------------
    total drift:                               -0.001725     -0.007824     -0.004875
```

This is the unstrained structure of polymorph S134. Reduced by its symmetry, with the conventional cell in Å and degrees and one atom of each site, it is:

```
P1; a 5.771, b 8.764, c 9.538, α 109.4, β 92.8, γ 97.3
Li 0.193 0.079 0.025
Pa 0.806 0.341 0.661
Pa 0.118 0.666 0.328
Cr 0.277 0.302 0.370
Cr 0.649 0.704 0.620
Cr 0.736 0.317 0.041
Cr 0.235 0.070 0.685
Cr 0.688 0.937 0.304
Cr 0.184 0.689 0.948
Cu 0.717 0.934 0.965
O 0.025 0.836 0.981
O 0.203 0.123 0.249
O 0.721 0.882 0.748
O 0.887 0.164 0.006
O 0.262 0.979 0.803
O 0.668 0.024 0.181
O 0.161 0.938 0.520
O 0.765 0.071 0.469
O 0.164 0.606 0.082
O 0.283 0.441 0.284
O 0.639 0.562 0.704
O 0.761 0.400 0.908
O 0.893 0.810 0.259
O 0.455 0.765 0.949
O 0.539 0.315 0.451
O 0.854 0.668 0.501
O 0.828 0.460 0.209
O 0.487 0.187 0.686
O 0.030 0.193 0.732
O 0.435 0.821 0.303
O 0.079 0.340 0.493
O 0.095 0.544 0.780
O 0.466 0.247 0.040
O 0.390 0.692 0.536
Li has 5 O at 1.99–2.12 Å; Pa has 8 O at 2.15–2.45 Å; Cr has 4 O at 1.59–1.69 Å; Cu has 5 O at 1.94–2.09 Å.
```

Tensors and directions refer to the frame that has x along a and y in the plane of a and b. In it the conventional cell's vectors, in Å, are:

```
a = 5.7713 -0.0019 -0.0084
b = -1.1054 8.6942 0.0087
c = -0.4530 -3.2555 8.9538
```

### The strained cells

Hooke's law in Voigt's notation is σ = C ε, where the indices 1 to 6 stand for xx, yy, zz, yz, xz and xy, and a shear is the engineering strain, twice the tensor's entry. The symmetry of this cell leaves 21 independent constants. Each strain gives six stresses, and 6 strains fix them all. Each is taken with both signs, and half the difference of the two stresses is used, which cancels the stress at rest and the term of second order. In each run the first point has the atoms carried along by the strain, and the later ones relax them at a fixed cell. The last geometry is calculated again, from its own orbitals, since the stress settles later than the energy. The forces' change between such repeats is their noise, and can take them a little over the limit.

Strain 1 is ε₁ = 1%.

```
point 1
DAV:  15    -0.479661787759E+03   -0.18496E-06   -0.41919E-06  4328   0.248E-02
   1 F= -.47966179E+03 E0= -.47966179E+03  d E =-.822348E-17
  in kB     -39.44251   -20.77925   -17.21843    -0.84744    -0.03117     0.08998
  largest force 582.1 meV/Å
point 2
DAV:  14    -0.479694031091E+03   -0.13433E-05   -0.57957E-06  4880   0.235E-02
   1 F= -.47969403E+03 E0= -.47969403E+03  d E =-.112710E-62
  in kB     -14.93035   -10.30799   -10.84071    -0.41130    -0.42077     0.98614
  largest force 50.6 meV/Å
point 3
DAV:  11    -0.479694323885E+03   -0.73273E-07   -0.12476E-05  6256   0.274E-02
   1 F= -.47969432E+03 E0= -.47969432E+03  d E =-.208789E-15
  in kB     -16.24625   -11.20795   -11.39743    -0.13844    -0.44652     0.49200
  largest force 22.4 meV/Å
point 4
DAV:  11    -0.479694556820E+03   -0.11559E-05   -0.14077E-05  5936   0.271E-02
   1 F= -.47969456E+03 E0= -.47969456E+03  d E =-.710659E-13
  in kB     -16.57565   -11.67197   -11.82809    -0.23170    -0.38903     0.85936
  largest force 21.6 meV/Å
point 5
DAV:  14    -0.479694553842E+03   -0.77307E-08   -0.10812E-06  3128   0.125E-02
   1 F= -.47969455E+03 E0= -.47969455E+03  d E =-.372393E-11
  in kB     -16.15953   -11.17650   -11.51238    -0.24357    -0.41183     0.73494
  largest force 14.3 meV/Å
point 6
DAV:  14    -0.479694639214E+03   -0.12447E-06   -0.87759E-07  2984   0.125E-02
   1 F= -.47969464E+03 E0= -.47969464E+03  d E =-.400915E-61
  in kB     -16.16237   -11.29341   -11.51566    -0.15946    -0.45136     0.75982
  largest force 8.1 meV/Å
point 7
DAV:  14    -0.479694615705E+03   -0.58604E-07   -0.97962E-07  3056   0.133E-02
   1 F= -.47969462E+03 E0= -.47969462E+03  d E =-.125474E-59
  in kB     -16.23813   -11.39812   -11.59204    -0.15426    -0.37900     0.79205
  largest force 15.3 meV/Å
point 8
DAV:  14    -0.479694632366E+03   -0.97043E-07   -0.91954E-07  3032   0.129E-02
   1 F= -.47969463E+03 E0= -.47969463E+03  d E =-.842989E-59
  in kB     -16.19519   -11.26105   -11.57641    -0.23146    -0.43457     0.78047
  largest force 6.9 meV/Å
point 9
DAV:  14    -0.479694642026E+03   -0.30650E-07   -0.86825E-07  2960   0.137E-02
   1 F= -.47969464E+03 E0= -.47969464E+03  d E =-.243213E-58
  in kB     -16.13816   -11.31655   -11.56199    -0.19011    -0.43431     0.77819
  largest force 6.6 meV/Å
point 10
DAV:  14    -0.479694650342E+03   -0.10738E-06   -0.73460E-07  2912   0.124E-02
   1 F= -.47969465E+03 E0= -.47969465E+03  d E =-.178968E-57
  in kB     -16.18847   -11.24449   -11.50775    -0.18273    -0.40440     0.76376
  largest force 7.2 meV/Å
point 11
DAV:  14    -0.479694653647E+03   -0.32731E-07   -0.56977E-07  2912   0.112E-02
   1 F= -.47969465E+03 E0= -.47969465E+03  d E =-.264853E-57
  in kB     -16.19014   -11.37081   -11.63310    -0.20475    -0.44319     0.83555
  largest force 5.8 meV/Å
point 12
DAV:  14    -0.479694648290E+03   -0.57476E-07   -0.63357E-07  2912   0.979E-03
   1 F= -.47969465E+03 E0= -.47969465E+03  d E =-.828280E-57
  in kB     -16.13173   -11.22865   -11.50092    -0.20616    -0.41508     0.74493
  largest force 5.6 meV/Å
point 13
DAV:  14    -0.479694658162E+03   -0.79846E-07   -0.69703E-07  2912   0.112E-02
   1 F= -.47969466E+03 E0= -.47969466E+03  d E =-.135265E-56
  in kB     -16.14911   -11.30074   -11.55551    -0.16294    -0.45564     0.81455
  largest force 5.1 meV/Å
point 14
DAV:  14    -0.479694649495E+03   -0.69624E-07   -0.79654E-07  2912   0.124E-02
   1 F= -.47969465E+03 E0= -.47969465E+03  d E =-.167639E-56
  in kB     -16.16835   -11.29043   -11.57057    -0.24687    -0.39147     0.78678
  largest force 5.5 meV/Å
point 15
DAV:  14    -0.479694657587E+03   -0.50943E-07   -0.61730E-07  2912   0.112E-02
   1 F= -.47969466E+03 E0= -.47969466E+03  d E =-.463585E-56
  in kB     -16.15700   -11.30766   -11.56628    -0.19076    -0.44376     0.79666
  largest force 5.4 meV/Å
point 16
DAV:  14    -0.479694653892E+03   -0.10685E-06   -0.62611E-07  2912   0.106E-02
   1 F= -.47969465E+03 E0= -.47969465E+03  d E =-.693320E-56
  in kB     -16.16925   -11.28280   -11.55246    -0.17184    -0.44303     0.76511
  largest force 5.6 meV/Å
point 17
DAV:  14    -0.479694658507E+03   -0.35416E-07   -0.61856E-07  2768   0.103E-02
   1 F= -.47969466E+03 E0= -.47969466E+03  d E =-.775396E-56
  in kB     -16.14775   -11.29970   -11.57187    -0.22378    -0.40976     0.80773
  largest force 7.1 meV/Å
point 18
DAV:  14    -0.479694665096E+03   -0.10350E-06   -0.63092E-07  2624   0.100E-02
   1 F= -.47969467E+03 E0= -.47969467E+03  d E =-.145048E-55
  in kB     -16.17153   -11.27949   -11.53046    -0.15556    -0.44469     0.76048
  largest force 9.5 meV/Å
point 19
DAV:  14    -0.479694658686E+03   -0.59677E-07   -0.57424E-07  2864   0.951E-03
   1 F= -.47969466E+03 E0= -.47969466E+03  d E =-.158688E-55
  in kB     -16.14648   -11.30331   -11.55969    -0.16530    -0.45171     0.81657
  largest force 5.6 meV/Å
point 20
DAV:  14    -0.479694658797E+03   -0.47658E-08   -0.10302E-07  2576   0.381E-03
   1 F= -.47969466E+03 E0= -.47969466E+03  d E =-.201305E-55
  in kB     -16.16327   -11.31594   -11.57291    -0.16357    -0.45835     0.81819
  largest force 4.1 meV/Å
```

The last point's cell, positions and forces are:

```
  volume of cell :      453.85
      direct lattice vectors                 reciprocal lattice vectors
    -5.829037400  0.001922300  0.008430900    -0.171586434 -0.022017702 -0.016773535
    -1.116468600  8.694172900  0.008654100     0.000098401  0.114990581  0.041814805
     0.457537300  3.255531600 -8.953778300    -0.000161471  0.000090410 -0.111660074

 POSITION                                       TOTAL-FORCE (eV/Angst)
 -----------------------------------------------------------------------------------
     -4.34201      3.87068     -8.71802         0.001532     -0.002322      0.003015
     -6.61675      7.33626     -0.16311         0.000920      0.000293     -0.000179
     -4.44092      3.51763     -6.71381         0.000445     -0.000077      0.000505
     -2.49684      8.48283     -2.24518         0.000413      0.000022     -0.000462
     -0.38404      4.65107     -8.88780         0.000243     -0.000149      0.000095
     -5.31360      9.17527     -1.75052         0.001491      0.000762      0.000336
     -1.58577      2.85077     -7.33175         0.000440      0.000011     -0.000351
     -5.69673      9.72571     -4.29264        -0.000647     -0.001185      0.000589
     -1.22344      2.34231     -4.75171         0.000319      0.000317     -0.000627
     -5.14007      8.28247     -8.20382        -0.000392      0.000106      0.000716
     -4.36329      6.16226     -6.39233         0.000114      0.000823     -0.000550
     -2.57803      5.84914     -2.64554         0.000118      0.000224      0.000387
     -1.78190      3.75960     -0.82388         0.000169     -0.000237     -0.001288
     -1.19115      9.45270     -6.61103        -0.001138      0.000352     -0.000222
     -4.03995      6.83707     -0.46283         0.000355     -0.000913      0.000751
     -2.81761      4.52407     -4.89901         0.000555      0.000640     -0.000361
     -1.36163      7.44491     -4.45464        -0.000730     -0.000173      0.000256
     -1.13338      6.57847     -7.07938        -0.000378     -0.000039     -0.000520
     -3.06581      2.66116     -2.80509        -0.000999      0.000098     -0.000993
     -5.74178      2.56014     -2.40482        -0.000383     -0.000496     -0.000432
     -3.87239      9.38889     -6.22796        -0.000549      0.000625      0.000619
     -5.52632      4.59997     -4.53454         0.000162      0.000159     -0.000477
     -5.79516      5.44255     -1.95381         0.000206     -0.000251      0.000285
     -2.92051      5.27024     -8.57649         0.000519      0.000046     -0.000139
     -4.09116      7.52935     -4.14367         0.000497     -0.000278      0.000342
     -4.27703      4.67410     -5.63059         0.000022      0.001742     -0.000272
     -2.64444      7.35681     -3.39394        -0.000076     -0.000993      0.001060
     -1.44142      5.86944     -8.57536         0.001305     -0.000015      0.000803
     -4.39034      1.64722     -2.81685        -0.000810      0.000437     -0.002353
     -2.54231     10.39179     -6.21572        -0.002952     -0.000082     -0.000022
     -5.51473      6.17366     -0.45991         0.000515     -0.000391      0.000124
     -2.67706      8.21462     -0.30107        -0.000327     -0.000182      0.000255
     -1.35836      4.06127     -3.03048         0.000457      0.000169     -0.002105
     -5.57493      7.98377     -6.00185        -0.001417      0.000958      0.001215
 -----------------------------------------------------------------------------------
    total drift:                                0.014851     -0.013308      0.006853
```

Strain 1 reversed is ε₁ = −1%.

```
point 1
DAV:  15    -0.479662815145E+03   -0.69294E-06   -0.29290E-06  4264   0.205E-02
   1 F= -.47966282E+03 E0= -.47966282E+03  d E =-.189667E-12
  in kB      24.73353     5.43432     1.80707     0.83193     0.12896    -0.50034
  largest force 626.2 meV/Å
point 2
DAV:  13    -0.479695589411E+03    0.50120E-06   -0.43512E-06  4408   0.316E-02
   1 F= -.47969559E+03 E0= -.47969559E+03  d E =-.166874E-12
  in kB       0.13079    -5.33598    -4.85219     0.42824     0.39400    -1.20670
  largest force 43.4 meV/Å
point 3
DAV:  12    -0.479695601421E+03    0.14189E-05   -0.41758E-06  4424   0.307E-02
   1 F= -.47969560E+03 E0= -.47969560E+03  d E =-.192984E-11
  in kB       0.12896    -4.31717    -3.76114     0.19904     0.49278    -0.70203
  largest force 29.4 meV/Å
point 4
DAV:  11    -0.479696238858E+03    0.20874E-06   -0.13984E-05  6272   0.274E-02
   1 F= -.47969624E+03 E0= -.47969624E+03  d E =-.461657E-60
  in kB       0.83979    -3.68608    -3.18757     0.03483     0.57960    -1.23050
  largest force 15.7 meV/Å
point 5
DAV:  14    -0.479696373691E+03    0.40258E-07   -0.91251E-07  3608   0.156E-02
   1 F= -.47969637E+03 E0= -.47969637E+03  d E =-.783693E-60
  in kB       0.73523    -4.19707    -3.77503     0.19001     0.39936    -1.08418
  largest force 9.5 meV/Å
point 6
DAV:  14    -0.479696429028E+03   -0.13959E-06   -0.86171E-07  3248   0.140E-02
   1 F= -.47969643E+03 E0= -.47969643E+03  d E =-.559045E-58
  in kB       0.63443    -4.12299    -3.66714     0.12691     0.46041    -1.11411
  largest force 9.6 meV/Å
point 7
DAV:  14    -0.479696419021E+03    0.14697E-07   -0.95877E-07  3272   0.142E-02
   1 F= -.47969642E+03 E0= -.47969642E+03  d E =-.191869E-57
  in kB       0.64928    -4.18229    -3.66926     0.09702     0.46151    -1.16743
  largest force 11.2 meV/Å
point 8
DAV:  14    -0.479696465148E+03   -0.95224E-07   -0.10605E-06  2984   0.149E-02
   1 F= -.47969647E+03 E0= -.47969647E+03  d E =-.248792E-57
  in kB       0.68613    -4.15776    -3.69786     0.11899     0.43572    -1.14142
  largest force 8.8 meV/Å
point 9
DAV:  14    -0.479696384115E+03    0.13490E-07   -0.74291E-07  3248   0.114E-02
   1 F= -.47969638E+03 E0= -.47969638E+03  d E =-.607871E-57
  in kB       0.63732    -4.01159    -3.54924     0.14271     0.43857    -1.21485
  largest force 7.6 meV/Å
point 10
DAV:  14    -0.479696426253E+03   -0.54733E-07   -0.86601E-07  3248   0.133E-02
   1 F= -.47969643E+03 E0= -.47969643E+03  d E =-.106151E-56
  in kB       0.66628    -4.18672    -3.64762     0.06784     0.51823    -1.11371
  largest force 8.7 meV/Å
point 11
DAV:  14    -0.479696450552E+03   -0.39523E-07   -0.87098E-07  3104   0.133E-02
   1 F= -.47969645E+03 E0= -.47969645E+03  d E =-.208994E-56
  in kB       0.67233    -4.09686    -3.63649     0.10752     0.43837    -1.24545
  largest force 7.3 meV/Å
point 12
DAV:  14    -0.479696455701E+03   -0.74364E-07   -0.75114E-07  2912   0.114E-02
   1 F= -.47969646E+03 E0= -.47969646E+03  d E =-.103566E-56
  in kB       0.67860    -4.11555    -3.58785     0.11970     0.45734    -1.13459
  largest force 8.1 meV/Å
point 13
DAV:  14    -0.479696452414E+03   -0.93372E-07   -0.84060E-07  3008   0.114E-02
   1 F= -.47969645E+03 E0= -.47969645E+03  d E =-.393114E-56
  in kB       0.64647    -4.07096    -3.63285     0.07065     0.50348    -1.22319
  largest force 8.7 meV/Å
point 14
DAV:  14    -0.479696457533E+03   -0.65531E-07   -0.80803E-07  2960   0.118E-02
   1 F= -.47969646E+03 E0= -.47969646E+03  d E =-.277083E-56
  in kB       0.66405    -4.21315    -3.68721     0.08782     0.44808    -1.19630
  largest force 5.8 meV/Å
point 15
DAV:  14    -0.479696457147E+03   -0.58746E-07   -0.77359E-07  2912   0.114E-02
   1 F= -.47969646E+03 E0= -.47969646E+03  d E =-.311423E-56
  in kB       0.65526    -4.08700    -3.58634     0.11830     0.46683    -1.19326
  largest force 6.2 meV/Å
point 16
DAV:  14    -0.479696468441E+03   -0.10703E-06   -0.76988E-07  2912   0.113E-02
   1 F= -.47969647E+03 E0= -.47969647E+03  d E =-.338589E-56
  in kB       0.64839    -4.13572    -3.67949     0.06090     0.47952    -1.19253
  largest force 7.0 meV/Å
point 17
DAV:  14    -0.479696468588E+03    0.14916E-07   -0.62902E-07  2912   0.113E-02
   1 F= -.47969647E+03 E0= -.47969647E+03  d E =-.423020E-56
  in kB       0.66233    -4.17106    -3.62531     0.08415     0.47622    -1.18731
  largest force 5.9 meV/Å
point 18
DAV:  14    -0.479696472430E+03   -0.11763E-06   -0.64283E-07  2912   0.105E-02
   1 F= -.47969647E+03 E0= -.47969647E+03  d E =-.520382E-56
  in kB       0.64183    -4.09246    -3.63874     0.12622     0.44333    -1.22422
  largest force 4.9 meV/Å
point 19
DAV:  14    -0.479696472763E+03   -0.85638E-08   -0.87948E-08  2576   0.377E-03
   1 F= -.47969647E+03 E0= -.47969647E+03  d E =-.564531E-56
  in kB       0.64435    -4.09057    -3.63894     0.12536     0.44348    -1.22303
  largest force 2.0 meV/Å
```

The last point's cell, positions and forces are:

```
  volume of cell :      444.86
      direct lattice vectors                 reciprocal lattice vectors
    -5.713611000  0.001922300  0.008430900    -0.175052824 -0.022017703 -0.016773535
    -1.094360400  8.694172900  0.008654100     0.000100389  0.114990581  0.041814805
     0.448477100  3.255531600 -8.953778300    -0.000164733  0.000090410 -0.111660074

 POSITION                                       TOTAL-FORCE (eV/Angst)
 -----------------------------------------------------------------------------------
     -4.26239      3.85609     -8.71956         0.000498     -0.001684      0.000052
     -6.46903      7.32371     -0.14521         0.000597      0.000133      0.001941
     -4.34767      3.51367     -6.71295         0.000422     -0.000236      0.000996
     -2.43927      8.48731     -2.25329        -0.000809      0.000061      0.000035
     -0.38346      4.67115     -8.90625         0.001323     -0.000871     -0.000029
     -5.19453      9.13883     -1.74301        -0.000821      0.000308     -0.000584
     -1.56239      2.89408     -7.33004        -0.000228     -0.000582     -0.000402
     -5.62466      9.70397     -4.27521         0.000739      0.000863     -0.000345
     -1.16437      2.35568     -4.76035        -0.000304      0.000544     -0.000498
     -5.01798      8.24680     -8.21188         0.000311     -0.000545     -0.000162
     -4.24905      6.15974     -6.40595         0.000438     -0.000448     -0.000816
     -2.56526      5.84857     -2.63112         0.000000      0.000531     -0.000089
     -1.77421      3.79394     -0.81599         0.000919      0.000243      0.000302
     -1.16629      9.46440     -6.63907        -0.000202      0.000599      0.000232
     -3.89931      6.80459     -0.43164         0.000545     -0.000164      0.000037
     -2.70222      4.53108     -4.91515         0.000486      0.001165     -0.000356
     -1.34372      7.41088     -4.45938        -0.000537      0.000366      0.000277
     -1.15015      6.57397     -7.07773        -0.000428     -0.000599      0.000402
     -2.98259      2.62904     -2.81669        -0.001035      0.000577      0.001621
     -5.63746      2.54525     -2.37136        -0.000302     -0.000006     -0.001405
     -3.82723      9.42851     -6.22069         0.000342     -0.000844     -0.000272
     -5.39273      4.61274     -4.52670         0.000251      0.001384      0.000739
     -5.64987      5.44829     -1.95705        -0.000403      0.000963      0.000231
     -2.92080      5.29172     -8.60722         0.000974     -0.000324     -0.001124
     -4.05717      7.52832     -4.13711        -0.000890     -0.001175      0.000861
     -4.16584      4.67784     -5.64152        -0.000011      0.000727      0.000681
     -2.61169      7.34835     -3.38525        -0.000777     -0.000129     -0.000515
     -1.44232      5.88828     -8.58632         0.001276     -0.000526      0.000091
     -4.30777      1.61495     -2.80379         0.000367      0.000402     -0.000932
     -2.49219     10.42581     -6.22414        -0.000637     -0.000684     -0.000073
     -5.37797      6.15441     -0.44849         0.000058     -0.000621     -0.000010
     -2.62717      8.25040     -0.30680        -0.000234     -0.000031      0.000294
     -1.32591      4.07113     -3.02442        -0.000574      0.001318     -0.000829
     -5.47073      7.97469     -6.00781        -0.001355     -0.000715     -0.000351
 -----------------------------------------------------------------------------------
    total drift:                                0.002690      0.005458     -0.011740
```

Strain 2 is ε₂ = 1%.

```
point 1
DAV:  15    -0.479667224164E+03   -0.12922E-05   -0.77132E-06  4640   0.277E-02
   1 F= -.47966722E+03 E0= -.47966722E+03  d E =-.166393E-11
  in kB     -20.75231   -35.04637   -21.45263     1.46371     0.79160    -0.34505
  largest force 437.4 meV/Å
point 2
DAV:  15    -0.479695042730E+03    0.64936E-06   -0.43518E-06  4800   0.220E-02
   1 F= -.47969504E+03 E0= -.47969504E+03  d E =-.998678E-14
  in kB     -11.11431   -13.63082    -9.58700     0.08034     0.05692    -0.76162
  largest force 36.9 meV/Å
point 3
DAV:  12    -0.479695526211E+03    0.12867E-05   -0.74243E-06  5256   0.307E-02
   1 F= -.47969553E+03 E0= -.47969553E+03  d E =-.124259E-10
  in kB     -10.83954   -14.16242    -9.46016     0.48841    -0.23149    -0.02563
  largest force 38.8 meV/Å
point 4
DAV:  11    -0.479695970714E+03    0.96112E-07   -0.87407E-06  5344   0.293E-02
   1 F= -.47969597E+03 E0= -.47969597E+03  d E =-.819074E-60
  in kB     -11.56839   -14.84160    -9.93936     0.30041    -0.02933    -0.33374
  largest force 14.0 meV/Å
point 5
DAV:  14    -0.479695985886E+03   -0.11929E-06   -0.99105E-07  3032   0.124E-02
   1 F= -.47969599E+03 E0= -.47969599E+03  d E =-.128080E-17
  in kB     -11.45167   -14.75808    -9.88929     0.45965    -0.11330    -0.37175
  largest force 9.5 meV/Å
point 6
DAV:  14    -0.479696019087E+03   -0.41200E-07   -0.68292E-07  2912   0.114E-02
   1 F= -.47969602E+03 E0= -.47969602E+03  d E =-.173873E-16
  in kB     -11.36969   -14.67625    -9.79518     0.41787    -0.05712    -0.28203
  largest force 5.8 meV/Å
point 7
DAV:  14    -0.479695998182E+03   -0.78431E-07   -0.72172E-07  3128   0.117E-02
   1 F= -.47969600E+03 E0= -.47969600E+03  d E =-.183838E-15
  in kB     -11.47228   -14.59631    -9.77900     0.38738    -0.07597    -0.44424
  largest force 6.0 meV/Å
point 8
DAV:  14    -0.479696012543E+03   -0.10394E-06   -0.76222E-07  2960   0.117E-02
   1 F= -.47969601E+03 E0= -.47969601E+03  d E =-.773131E-15
  in kB     -11.37328   -14.64125    -9.79500     0.44579    -0.10407    -0.30821
  largest force 5.9 meV/Å
point 9
DAV:  14    -0.479696019343E+03   -0.58295E-07   -0.76822E-07  2912   0.117E-02
   1 F= -.47969602E+03 E0= -.47969602E+03  d E =-.279389E-14
  in kB     -11.43450   -14.70527    -9.84723     0.38554    -0.04569    -0.33221
  largest force 6.3 meV/Å
point 10
DAV:  14    -0.479696010810E+03   -0.76143E-07   -0.62582E-07  2912   0.103E-02
   1 F= -.47969601E+03 E0= -.47969601E+03  d E =-.145624E-13
  in kB     -11.45812   -14.63152    -9.78352     0.44604    -0.11006    -0.40347
  largest force 5.7 meV/Å
point 11
DAV:  14    -0.479696022609E+03   -0.70366E-07   -0.64287E-07  2912   0.102E-02
   1 F= -.47969602E+03 E0= -.47969602E+03  d E =-.377842E-13
  in kB     -11.39183   -14.61393    -9.78900     0.41297    -0.07576    -0.33559
  largest force 4.8 meV/Å
point 12
DAV:  14    -0.479696023159E+03   -0.12573E-07   -0.10168E-07  2744   0.424E-03
   1 F= -.47969602E+03 E0= -.47969602E+03  d E =-.131426E-12
  in kB     -11.40393   -14.62617    -9.80218     0.41591    -0.07615    -0.33406
  largest force 2.7 meV/Å
```

The last point's cell, positions and forces are:

```
  volume of cell :      453.85
      direct lattice vectors                 reciprocal lattice vectors
    -5.771324200  0.001941500  0.008430900    -0.173302297 -0.021799705 -0.016773535
    -1.105414500  8.781114600  0.008654100     0.000099385  0.113852061  0.041814805
     0.453007200  3.288086900 -8.953778300    -0.000163086  0.000089515 -0.111660074

 POSITION                                       TOTAL-FORCE (eV/Angst)
 -----------------------------------------------------------------------------------
     -4.30914      3.91619     -8.71528        -0.000325     -0.001503      0.000045
     -6.53574      7.40135     -0.16189         0.000873      0.000564     -0.000064
     -4.40921      3.58236     -6.71581         0.000266     -0.000170     -0.001196
     -2.45239      8.54451     -2.24857        -0.000329     -0.000053      0.001338
     -0.40200      4.69946     -8.89463         0.000060     -0.000983     -0.000426
     -5.24234      9.28399     -1.72733        -0.000326      0.000671     -0.000851
     -1.58273      2.86890     -7.34712        -0.000362      0.000127      0.000932
     -5.66502      9.79394     -4.27028         0.000499      0.000926     -0.000057
     -1.18671      2.38845     -4.76951        -0.000218      0.000015      0.000574
     -5.07486      8.36861     -8.19853        -0.000960      0.000197      0.000069
     -4.31543      6.22813     -6.37434        -0.000015      0.000377      0.000137
     -2.55665      5.90506     -2.65819         0.000470     -0.000289     -0.000358
     -1.77931      3.79102     -0.82948         0.000953      0.000058     -0.000042
     -1.17446      9.55273     -6.61560        -0.000116      0.000042      0.000318
     -3.96884      6.88021     -0.47093         0.001422     -0.001063      0.000732
     -2.76230      4.57179     -4.91156        -0.000534     -0.000109      0.000108
     -1.35203      7.50549     -4.47169        -0.000245      0.000300     -0.000523
     -1.12574      6.64882     -7.09010        -0.000342     -0.000459      0.000019
     -3.03166      2.67636     -2.83356         0.000646     -0.000262      0.000251
     -5.69376      2.57620     -2.39820         0.000977      0.000413      0.000014
     -3.84288      9.50012     -6.20250        -0.000563     -0.000756      0.000043
     -5.45974      4.65003     -4.51611        -0.000024     -0.000132     -0.000166
     -5.73278      5.48670     -1.94518         0.000708      0.000867      0.000341
     -2.92600      5.34742     -8.56990        -0.001234      0.000917     -0.000503
     -4.07007      7.60361     -4.13286        -0.000629     -0.000464      0.001308
     -4.22787      4.73351     -5.62930         0.000420     -0.000408      0.000773
     -2.61988      7.41707     -3.39399        -0.000553      0.001285     -0.001532
     -1.44273      5.93291     -8.57926        -0.000068     -0.000715     -0.000992
     -4.35030      1.65294     -2.80992         0.001402     -0.000139     -0.001205
     -2.51476     10.50739     -6.21993        -0.001389      0.000091      0.000951
     -5.44689      6.22708     -0.45735         0.000732     -0.000284      0.000943
     -2.65403      8.30652     -0.30777         0.000038      0.000453     -0.000118
     -1.34528      4.10038     -3.02734         0.001224      0.001341     -0.000023
     -5.51957      8.06557     -6.00518        -0.002457     -0.000853     -0.000838
 -----------------------------------------------------------------------------------
    total drift:                                0.002501     -0.002802      0.002208
```

Strain 2 reversed is ε₂ = −1%.

```
point 1
DAV:  15    -0.479668485122E+03   -0.84233E-06   -0.69857E-06  4352   0.271E-02
   1 F= -.47966849E+03 E0= -.47966849E+03  d E =-.789510E-19
  in kB       5.27233    20.13515     6.36377    -1.78019    -0.81595    -0.01487
  largest force 474.4 meV/Å
point 2
DAV:  16    -0.479692619652E+03   -0.67370E-06   -0.73877E-06  5096   0.268E-02
   1 F= -.47969262E+03 E0= -.47969262E+03  d E =-.376767E-15
  in kB      -7.10468    -5.66467    -9.25747    -1.04913    -0.05768     0.58814
  largest force 81.1 meV/Å
point 3
DAV:  16    -0.479690969045E+03    0.13729E-05   -0.28532E-06  4400   0.195E-02
   1 F= -.47969097E+03 E0= -.47969097E+03  d E =-.171856E-11
  in kB      -6.39446    -3.59103    -6.79318    -0.17773     0.50199    -0.20269
  largest force 90.2 meV/Å
point 4
DAV:  15    -0.479697318455E+03   -0.20349E-06   -0.46297E-06  4712   0.213E-02
   1 F= -.47969732E+03 E0= -.47969732E+03  d E =-.123100E-11
  in kB      -4.24607    -1.35529    -5.82091    -0.63219     0.14378     0.42896
  largest force 36.3 meV/Å
point 5
DAV:  15    -0.479697429947E+03    0.48719E-06   -0.22138E-06  4064   0.217E-02
   1 F= -.47969743E+03 E0= -.47969743E+03  d E =-.115404E-60
  in kB      -4.18281    -0.73986    -5.47437    -0.44688     0.21426    -0.11402
  largest force 28.5 meV/Å
point 6
DAV:  14    -0.479697867409E+03    0.12240E-06   -0.10212E-06  3912   0.161E-02
   1 F= -.47969787E+03 E0= -.47969787E+03  d E =-.145915E-59
  in kB      -4.43534    -0.93342    -5.54792    -0.59490     0.30477     0.09931
  largest force 13.7 meV/Å
point 7
DAV:  14    -0.479698138521E+03   -0.16871E-06   -0.89353E-07  3752   0.147E-02
   1 F= -.47969814E+03 E0= -.47969814E+03  d E =-.699255E-58
  in kB      -4.42644    -1.02912    -5.61455    -0.68265     0.23149     0.13351
  largest force 13.0 meV/Å
point 8
DAV:  14    -0.479698176256E+03   -0.33298E-07   -0.90706E-07  3272   0.148E-02
   1 F= -.47969818E+03 E0= -.47969818E+03  d E =-.906298E-58
  in kB      -4.24928    -0.88118    -5.58004    -0.62625     0.16186     0.14226
  largest force 11.1 meV/Å
point 9
DAV:  14    -0.479698135945E+03   -0.83943E-07   -0.10065E-06  3344   0.147E-02
   1 F= -.47969814E+03 E0= -.47969814E+03  d E =-.152597E-56
  in kB      -4.29392    -0.86739    -5.51419    -0.60959     0.22994     0.01010
  largest force 11.5 meV/Å
point 10
DAV:  14    -0.479698197642E+03   -0.97683E-07   -0.11094E-06  3320   0.149E-02
   1 F= -.47969820E+03 E0= -.47969820E+03  d E =-.143267E-56
  in kB      -4.35914    -1.14507    -5.67940    -0.66064     0.21221     0.19845
  largest force 11.4 meV/Å
point 11
DAV:  14    -0.479698197113E+03   -0.83826E-07   -0.11497E-06  3128   0.156E-02
   1 F= -.47969820E+03 E0= -.47969820E+03  d E =-.825125E-56
  in kB      -4.34340    -0.94861    -5.56452    -0.61604     0.19275     0.04237
  largest force 11.8 meV/Å
point 12
DAV:  14    -0.479698188566E+03   -0.80068E-07   -0.89155E-07  3152   0.141E-02
   1 F= -.47969819E+03 E0= -.47969819E+03  d E =-.433068E-56
  in kB      -4.26630    -0.90706    -5.57292    -0.61552     0.19229     0.10680
  largest force 12.0 meV/Å
point 13
DAV:  14    -0.479698210216E+03    0.19718E-08   -0.88525E-07  3128   0.136E-02
   1 F= -.47969821E+03 E0= -.47969821E+03  d E =-.836842E-56
  in kB      -4.25618    -1.01033    -5.54399    -0.60689     0.19638     0.15171
  largest force 5.5 meV/Å
point 14
DAV:  14    -0.479698242499E+03   -0.38825E-07   -0.72810E-07  2936   0.114E-02
   1 F= -.47969824E+03 E0= -.47969824E+03  d E =-.237964E-55
  in kB      -4.35874    -1.04930    -5.65754    -0.61535     0.19659     0.08416
  largest force 6.8 meV/Å
point 15
DAV:  14    -0.479698237366E+03   -0.60711E-07   -0.59710E-07  2912   0.100E-02
   1 F= -.47969824E+03 E0= -.47969824E+03  d E =-.230264E-55
  in kB      -4.27549    -0.97069    -5.56209    -0.60266     0.17909     0.15330
  largest force 6.3 meV/Å
point 16
DAV:  14    -0.479698213289E+03   -0.86588E-07   -0.65402E-07  2912   0.108E-02
   1 F= -.47969821E+03 E0= -.47969821E+03  d E =-.576158E-55
  in kB      -4.28218    -1.00103    -5.60342    -0.61057     0.20151     0.09649
  largest force 7.9 meV/Å
point 17
DAV:  14    -0.479698249461E+03   -0.71879E-07   -0.69820E-07  2936   0.113E-02
   1 F= -.47969825E+03 E0= -.47969825E+03  d E =-.781801E-55
  in kB      -4.31577    -1.03712    -5.63236    -0.59091     0.17520     0.12619
  largest force 4.8 meV/Å
point 18
DAV:  14    -0.479698249776E+03   -0.85784E-08   -0.91944E-08  2576   0.393E-03
   1 F= -.47969825E+03 E0= -.47969825E+03  d E =-.137890E-54
  in kB      -4.31459    -1.03415    -5.63269    -0.59056     0.17118     0.12583
  largest force 2.6 meV/Å
```

The last point's cell, positions and forces are:

```
  volume of cell :      444.86
      direct lattice vectors                 reciprocal lattice vectors
    -5.771324200  0.001903100  0.008430900    -0.173302297 -0.022240103 -0.016773535
    -1.105414500  8.607231200  0.008654100     0.000099385  0.116152102  0.041814805
     0.453007200  3.222976300 -8.953778300    -0.000163086  0.000091323 -0.111660074

 POSITION                                       TOTAL-FORCE (eV/Angst)
 -----------------------------------------------------------------------------------
     -4.30201      3.81772     -8.72134         0.000914     -0.000900      0.000560
     -6.55214      7.25625     -0.14586         0.000928      0.000690     -0.000542
     -4.37590      3.44819     -6.71091        -0.000264     -0.001331      0.000127
     -2.48671      8.42641     -2.24973         0.000775      0.001328     -0.001134
     -0.36669      4.62371     -8.90013        -0.000065      0.000095     -0.000694
     -5.26796      9.03085     -1.76804         0.000652      0.001386      0.000452
     -1.56341      2.87471     -7.31245         0.000682     -0.000470     -0.000298
     -5.65359      9.63817     -4.29866        -0.000806     -0.000378      0.001091
     -1.20179      2.30625     -4.74153         0.000391      0.000369     -0.000639
     -5.08175      8.15947     -8.21734        -0.000111      0.000059      0.000548
     -4.29525      6.09164     -6.42507         0.001500      0.000659     -0.001501
     -2.58782      5.79427     -2.61772        -0.000335     -0.000698      0.001335
     -1.77760      3.76361     -0.80960        -0.000669      0.000244     -0.000615
     -1.18040      9.36380     -6.63356         0.000057     -0.000266      0.000370
     -3.97261      6.76227     -0.42439         0.000775     -0.000661     -0.000103
     -2.75507      4.48377     -4.90201        -0.000510     -0.000794      0.001420
     -1.35200      7.35152     -4.44015         0.000157     -0.000674     -0.000897
     -1.15761      6.50315     -7.06670         0.000319      0.000045     -0.000271
     -3.01675      2.61506     -2.78647        -0.001323      0.000383     -0.000753
     -5.68653      2.52922     -2.37939        -0.000063      0.000298     -0.000257
     -3.85446      9.31431     -6.24749        -0.000074      0.000150      0.000560
     -5.45846      4.56170     -4.54662        -0.001400      0.000387      0.000363
     -5.71331      5.40325     -1.96616        -0.000173      0.000136      0.000563
     -2.91603      5.21566     -8.61465         0.000563      0.000065      0.000740
     -4.07850      7.45327     -4.14965         0.000252      0.000088     -0.000201
     -4.21285      4.61769     -5.64293        -0.001545      0.001869     -0.000063
     -2.63684      7.28861     -3.38493        -0.000891     -0.002343     -0.000842
     -1.44190      5.82579     -8.58235         0.000412     -0.000236     -0.000803
     -4.34765      1.61041     -2.81154         0.000321     -0.001316      0.000214
     -2.51844     10.30820     -6.21918        -0.000495     -0.000423      0.000405
     -5.44688      6.09996     -0.45111        -0.000132      0.001679     -0.000320
     -2.65028      8.15828     -0.29944        -0.000237      0.000009      0.000545
     -1.33922      4.03289     -3.02887        -0.000563      0.001160     -0.000219
     -5.52474      7.89144     -6.00317         0.000962     -0.000610      0.000858
 -----------------------------------------------------------------------------------
    total drift:                               -0.000349      0.002440     -0.002081
```

Strain 3 is ε₃ = 1%.

```
point 1
DAV:  18    -0.479662845633E+03   -0.11888E-05   -0.77884E-07  3944   0.141E-02
   1 F= -.47966285E+03 E0= -.47966285E+03  d E =-.323858E-50
  in kB     -17.28392   -21.45746   -38.98159    -1.64038    -2.07079    -0.82750
  largest force 483.7 meV/Å
point 2
DAV:  13    -0.479691865086E+03    0.11949E-05   -0.71463E-06  4880   0.301E-02
   1 F= -.47969187E+03 E0= -.47969187E+03  d E =-.188271E-13
  in kB     -11.39324    -9.05783   -17.06523    -1.15134    -0.53346     0.01952
  largest force 23.7 meV/Å
point 3
DAV:  14    -0.479691582133E+03    0.15907E-05   -0.46267E-06  4472   0.247E-02
   1 F= -.47969158E+03 E0= -.47969158E+03  d E =-.420174E-11
  in kB     -11.21994    -9.88161   -17.33336    -1.05027    -0.47676     0.79800
  largest force 41.8 meV/Å
point 4
DAV:  12    -0.479692774336E+03    0.12589E-05   -0.56307E-06  4616   0.284E-02
   1 F= -.47969277E+03 E0= -.47969277E+03  d E =-.131170E-17
  in kB     -12.08617   -10.17254   -18.27287    -1.10360    -0.55668     0.21228
  largest force 16.6 meV/Å
point 5
DAV:  14    -0.479692620058E+03   -0.15463E-06   -0.71713E-07  3920   0.157E-02
   1 F= -.47969262E+03 E0= -.47969262E+03  d E =-.214568E-15
  in kB     -11.62690   -10.02156   -17.91549    -0.95313    -0.56972     0.35127
  largest force 18.1 meV/Å
point 6
DAV:  14    -0.479692835888E+03   -0.72141E-07   -0.78899E-07  3344   0.141E-02
   1 F= -.47969284E+03 E0= -.47969284E+03  d E =-.208914E-13
  in kB     -11.63715    -9.84505   -17.80609    -1.05190    -0.57441     0.24824
  largest force 7.0 meV/Å
point 7
DAV:  14    -0.479692815062E+03   -0.11255E-06   -0.10162E-06  3104   0.139E-02
   1 F= -.47969282E+03 E0= -.47969282E+03  d E =-.225178E-12
  in kB     -11.70876    -9.95369   -17.85265    -1.03378    -0.56679     0.23457
  largest force 8.2 meV/Å
point 8
DAV:  14    -0.479692853491E+03    0.72316E-07   -0.73357E-07  2936   0.127E-02
   1 F= -.47969285E+03 E0= -.47969285E+03  d E =-.109330E-11
  in kB     -11.66190    -9.91450   -17.85401    -1.03937    -0.57314     0.29185
  largest force 7.1 meV/Å
point 9
DAV:  14    -0.479692803206E+03   -0.14927E-06   -0.63793E-07  3080   0.116E-02
   1 F= -.47969280E+03 E0= -.47969280E+03  d E =-.384606E-11
  in kB     -11.65979    -9.82969   -17.83617    -1.09163    -0.57248     0.15617
  largest force 12.9 meV/Å
point 10
DAV:  14    -0.479692849100E+03   -0.91921E-07   -0.84885E-07  2912   0.116E-02
   1 F= -.47969285E+03 E0= -.47969285E+03  d E =-.468539E-11
  in kB     -11.68565    -9.92857   -17.83384    -1.04326    -0.57759     0.25346
  largest force 5.6 meV/Å
point 11
DAV:  14    -0.479692838432E+03   -0.66553E-07   -0.68902E-07  2912   0.113E-02
   1 F= -.47969284E+03 E0= -.47969284E+03  d E =-.109167E-10
  in kB     -11.71265    -9.91262   -17.85317    -1.10908    -0.52432     0.22467
  largest force 8.3 meV/Å
point 12
DAV:  14    -0.479692820087E+03   -0.62650E-07   -0.70544E-07  2984   0.118E-02
   1 F= -.47969282E+03 E0= -.47969282E+03  d E =-.129263E-10
  in kB     -11.69197    -9.87957   -17.85322    -1.07664    -0.58523     0.19532
  largest force 8.5 meV/Å
point 13
DAV:  14    -0.479692845021E+03   -0.57295E-07   -0.67813E-07  2912   0.102E-02
   1 F= -.47969285E+03 E0= -.47969285E+03  d E =-.146252E-61
  in kB     -11.68977    -9.87929   -17.84485    -1.05383    -0.56930     0.21212
  largest force 5.9 meV/Å
point 14
DAV:  14    -0.479692844788E+03   -0.86759E-07   -0.61317E-07  2912   0.106E-02
   1 F= -.47969284E+03 E0= -.47969284E+03  d E =-.323721E-61
  in kB     -11.72134    -9.93210   -17.85137    -1.12023    -0.52961     0.23768
  largest force 7.9 meV/Å
point 15
DAV:  14    -0.479692840386E+03   -0.35619E-07   -0.63514E-07  2912   0.978E-03
   1 F= -.47969284E+03 E0= -.47969284E+03  d E =-.524985E-61
  in kB     -11.68860    -9.88419   -17.82711    -1.07023    -0.57495     0.20753
  largest force 4.5 meV/Å
point 16
DAV:  14    -0.479692847853E+03   -0.68776E-07   -0.59281E-07  2912   0.996E-03
   1 F= -.47969285E+03 E0= -.47969285E+03  d E =-.416856E-61
  in kB     -11.70767    -9.87299   -17.86424    -1.09782    -0.55616     0.20843
  largest force 4.1 meV/Å
point 17
DAV:  14    -0.479692848337E+03   -0.13661E-07   -0.88211E-08  2576   0.382E-03
   1 F= -.47969285E+03 E0= -.47969285E+03  d E =-.512380E-61
  in kB     -11.70855    -9.87099   -17.86407    -1.09571    -0.55672     0.20813
  largest force 2.3 meV/Å
```

The last point's cell, positions and forces are:

```
  volume of cell :      453.85
      direct lattice vectors                 reciprocal lattice vectors
    -5.771324200  0.001922300  0.008515200    -0.173302297 -0.022017703 -0.016607460
    -1.105414500  8.694172900  0.008740600     0.000099385  0.114990581  0.041400797
     0.453007200  3.255531600 -9.043316100    -0.000163086  0.000090409 -0.110554529

 POSITION                                       TOTAL-FORCE (eV/Angst)
 -----------------------------------------------------------------------------------
     -4.30980      3.87317     -8.78835        -0.000941     -0.002061      0.000586
     -6.53297      7.33766     -0.15304         0.000643     -0.000173      0.000415
     -4.41027      3.53192     -6.76089         0.000429      0.000533     -0.000929
     -2.45542      8.46839     -2.27924        -0.000548     -0.000365      0.001365
     -0.39627      4.64850     -8.99055        -0.000026     -0.000869     -0.000313
     -5.24649      9.16887     -1.76749        -0.001081      0.000523     -0.000878
     -1.58293      2.85444     -7.41537         0.000350     -0.000313      0.001482
     -5.65738      9.70056     -4.31446         0.000444      0.001238      0.000100
     -1.19470      2.37043     -4.82761        -0.000102     -0.000917     -0.000686
     -5.07417      8.27967     -8.28109        -0.000109     -0.000016     -0.000988
     -4.30468      6.17524     -6.43700         0.000905      0.000409      0.000148
     -2.56958      5.83800     -2.68703        -0.000685      0.000183     -0.000625
     -1.78136      3.75962     -0.83529         0.000326      0.000106      0.000414
     -1.17242      9.46413     -6.67763         0.000077      0.000113      0.000464
     -3.96374      6.81255     -0.46589         0.000528     -0.000487      0.000449
     -2.76347      4.52635     -4.95737        -0.000466     -0.000662      0.000460
     -1.35621      7.42567     -4.51297         0.000017      0.000514      0.000244
     -1.12844      6.58492     -7.17556         0.000682     -0.000270      0.000233
     -3.02675      2.65036     -2.85412         0.000564     -0.000275      0.001009
     -5.69807      2.54376     -2.43136         0.000107      0.000654     -0.000998
     -3.84679      9.40356     -6.27232         0.000839      0.000219     -0.001352
     -5.45533      4.61777     -4.55894        -0.000430      0.000282     -0.000832
     -5.73349      5.43123     -1.94868        -0.000017      0.000734      0.000213
     -2.92676      5.28762     -8.66602         0.000085      0.000922     -0.000373
     -4.06857      7.53449     -4.17459         0.000315      0.000504      0.000352
     -4.22502      4.68353     -5.67562        -0.001035     -0.001025      0.000064
     -2.62354      7.35000     -3.43267         0.000290      0.001717     -0.000256
     -1.44391      5.87696     -8.67320         0.000333      0.000542     -0.000872
     -4.34719      1.62780     -2.84580         0.001615     -0.000222     -0.001048
     -2.51937     10.41286     -6.28288        -0.001818      0.000403      0.001417
     -5.44432      6.16228     -0.45224        -0.000550     -0.000766      0.000263
     -2.64823      8.22023     -0.31689        -0.000267      0.000110     -0.000419
     -1.33780      4.06629     -3.05217         0.000237     -0.000260      0.000934
     -5.52768      7.97935     -6.06983        -0.000710     -0.001025     -0.000042
 -----------------------------------------------------------------------------------
    total drift:                               -0.001540      0.005192      0.005690
```

Strain 3 reversed is ε₃ = −1%.

```
point 1
DAV:  15    -0.479662152817E+03    0.97593E-06   -0.27985E-06  4256   0.223E-02
   1 F= -.47966215E+03 E0= -.47966215E+03  d E =-.763362E-20
  in kB       1.53837     6.33034    25.03500     1.65144     2.38903     0.45331
  largest force 521.4 meV/Å
point 2
DAV:  13    -0.479690041594E+03   -0.25897E-06   -0.11195E-05  5416   0.325E-02
   1 F= -.47969004E+03 E0= -.47969004E+03  d E =-.564250E-55
  in kB      -6.09114    -8.62016     0.89649     0.95491     0.58650    -0.44597
  largest force 37.2 meV/Å
point 3
DAV:  16    -0.479687983626E+03   -0.22625E-07   -0.18687E-06  4256   0.189E-02
   1 F= -.47968798E+03 E0= -.47968798E+03  d E =-.157258E-16
  in kB      -4.37739    -5.90342     1.72403     0.90750     0.81319    -0.87373
  largest force 70.8 meV/Å
point 4
DAV:  15    -0.479692469642E+03   -0.71595E-07   -0.22381E-06  4280   0.198E-02
   1 F= -.47969247E+03 E0= -.47969247E+03  d E =-.194419E-15
  in kB      -3.66726    -5.78605     3.22919     1.01839     0.70019    -0.43462
  largest force 14.1 meV/Å
point 5
DAV:  14    -0.479692318123E+03    0.10864E-05   -0.12590E-06  3944   0.180E-02
   1 F= -.47969232E+03 E0= -.47969232E+03  d E =-.565449E-14
  in kB      -3.80116    -5.60248     3.16714     1.05547     0.63837    -0.73485
  largest force 13.6 meV/Å
point 6
DAV:  14    -0.479692641780E+03    0.44124E-06   -0.10964E-06  3896   0.177E-02
   1 F= -.47969264E+03 E0= -.47969264E+03  d E =-.264160E-13
  in kB      -3.83951    -5.86685     3.08487     1.02352     0.68029    -0.48910
  largest force 5.7 meV/Å
point 7
DAV:  14    -0.479692671278E+03   -0.10385E-06   -0.97154E-07  2912   0.142E-02
   1 F= -.47969267E+03 E0= -.47969267E+03  d E =-.111081E-12
  in kB      -3.81239    -5.82583     3.07123     1.00454     0.67921    -0.50591
  largest force 9.0 meV/Å
point 8
DAV:  14    -0.479692656747E+03   -0.48924E-07   -0.69633E-07  2912   0.116E-02
   1 F= -.47969266E+03 E0= -.47969266E+03  d E =-.233587E-12
  in kB      -3.75956    -5.79237     3.13662     1.02213     0.67664    -0.50815
  largest force 7.0 meV/Å
point 9
DAV:  14    -0.479692650052E+03   -0.88949E-08   -0.85957E-07  3128   0.134E-02
   1 F= -.47969265E+03 E0= -.47969265E+03  d E =-.764460E-12
  in kB      -3.69809    -5.77259     3.20422     1.02648     0.71720    -0.42920
  largest force 7.5 meV/Å
point 10
DAV:  14    -0.479692683453E+03   -0.10557E-06   -0.48600E-07  2912   0.985E-03
   1 F= -.47969268E+03 E0= -.47969268E+03  d E =-.195448E-11
  in kB      -3.78326    -5.74082     3.16499     1.06017     0.66802    -0.52565
  largest force 5.8 meV/Å
point 11
DAV:  14    -0.479692682991E+03   -0.64698E-07   -0.65259E-07  2912   0.105E-02
   1 F= -.47969268E+03 E0= -.47969268E+03  d E =-.329226E-11
  in kB      -3.67459    -5.72189     3.19346     1.02078     0.69319    -0.43201
  largest force 6.7 meV/Å
point 12
DAV:  14    -0.479692692329E+03   -0.62282E-07   -0.63338E-07  2696   0.988E-03
   1 F= -.47969269E+03 E0= -.47969269E+03  d E =-.107222E-10
  in kB      -3.76935    -5.77540     3.16862     1.05054     0.68006    -0.48340
  largest force 5.6 meV/Å
point 13
DAV:  14    -0.479692692533E+03   -0.78362E-08   -0.11511E-07  2648   0.423E-03
   1 F= -.47969269E+03 E0= -.47969269E+03  d E =-.626956E-61
  in kB      -3.75611    -5.76748     3.18208     1.04626     0.68693    -0.48352
  largest force 3.3 meV/Å
```

The last point's cell, positions and forces are:

```
  volume of cell :      444.86
      direct lattice vectors                 reciprocal lattice vectors
    -5.771324200  0.001922300  0.008346600    -0.173302297 -0.022017702 -0.016942965
    -1.105414500  8.694172900  0.008567600     0.000099385  0.114990581  0.042237177
     0.453007200  3.255531600 -8.864240500    -0.000163086  0.000090410 -0.112787953

 POSITION                                       TOTAL-FORCE (eV/Angst)
 -----------------------------------------------------------------------------------
     -4.30417      3.85971     -8.63843        -0.001316      0.000674     -0.000695
     -6.55451      7.32357     -0.15631         0.000218     -0.000298     -0.000269
     -4.37173      3.49303     -6.65960        -0.001051      0.000157     -0.001092
     -2.48360      8.50473     -2.22363         0.001702     -0.000580      0.000258
     -0.37225      4.67345     -8.80257        -0.000042      0.000875      0.000226
     -5.26158      9.14639     -1.72762         0.000469     -0.000177     -0.000184
     -1.56349      2.89034     -7.24439         0.001465     -0.000032      0.000156
     -5.66154      9.72920     -4.25466        -0.001734      0.001015      0.000838
     -1.19525      2.32527     -4.68422         0.001566     -0.000924     -0.000068
     -5.08376      8.25050     -8.13633         0.001103     -0.000047      0.000243
     -4.31252      6.14099     -6.36603        -0.000123      0.000582      0.001509
     -2.57239      5.86218     -2.58530         0.000220      0.000197     -0.001281
     -1.77549      3.79364     -0.80362        -0.001602     -0.000047     -0.000339
     -1.18518      9.45127     -6.57183         0.000273     -0.000124     -0.000916
     -3.97712      6.83203     -0.42933        -0.000050      0.000268     -0.001016
     -2.75207      4.53555     -4.85590         0.000057     -0.000639     -0.001453
     -1.34318      7.42813     -4.39819        -0.001278      0.000349     -0.000555
     -1.15811      6.56749     -6.98184         0.000863      0.000568      0.000657
     -3.02266      2.64271     -2.76836        -0.000576      0.000861     -0.000315
     -5.68261      2.56091     -2.34635        -0.000760     -0.000988      0.001179
     -3.85326      9.41307     -6.17838         0.000181     -0.000235      0.000181
     -5.46053      4.59098     -4.50059         0.000633     -0.000445      0.000300
     -5.71170      5.46085     -1.96289        -0.000615     -0.000308     -0.000436
     -2.91587      5.27326     -8.51869         0.000098     -0.000569      0.001431
     -4.07596      7.51860     -4.11197        -0.000195      0.001157      0.001064
     -4.21540      4.66681     -5.59495         0.000627     -0.000833     -0.000147
     -2.63034      7.35456     -3.34749        -0.001604      0.001667     -0.000570
     -1.44167      5.88049     -8.48832         0.002069     -0.001299      0.002186
     -4.35064      1.63503     -2.77606        -0.001173      0.001519     -0.000421
     -2.51550     10.40368     -6.15704         0.000396     -0.000732      0.000223
     -5.44925      6.16773     -0.45689        -0.000303     -0.000948     -0.001377
     -2.65622      8.24682     -0.29295         0.000338     -0.000300     -0.000359
     -1.34599      4.06698     -3.00235        -0.001369     -0.001007     -0.000267
     -5.51757      7.97821     -5.94106         0.001514      0.000645      0.001311
 -----------------------------------------------------------------------------------
    total drift:                               -0.002543     -0.000345      0.009050
```

Strain 4 is ε₄ = 1.5%.

```
point 1
DAV:  15    -0.479669478743E+03   -0.12179E-05   -0.95250E-06  6032   0.252E-02
   1 F= -.47966948E+03 E0= -.47966948E+03  d E =-.297413E-12
  in kB      -8.17696    -6.47615   -10.73232    -1.25418   -17.84937    -2.91156
  largest force 702.6 meV/Å
point 2
DAV:  15    -0.479696337211E+03    0.12106E-06   -0.14076E-06  4256   0.189E-02
   1 F= -.47969634E+03 E0= -.47969634E+03  d E =-.141171E-59
  in kB      -8.59224    -7.65063    -8.48237    -1.63453    -4.76271    -1.49642
  largest force 36.4 meV/Å
point 3
DAV:  14    -0.479695911580E+03    0.15713E-05   -0.11349E-05  5648   0.261E-02
   1 F= -.47969591E+03 E0= -.47969591E+03  d E =-.203642E-14
  in kB      -9.17323    -8.24200    -8.32929    -1.25723    -4.32159    -1.82781
  largest force 46.9 meV/Å
point 4
DAV:  14    -0.479696877633E+03    0.56215E-06   -0.21405E-06  4320   0.186E-02
   1 F= -.47969688E+03 E0= -.47969688E+03  d E =-.145023E-12
  in kB      -8.70255    -7.89342    -8.51668    -1.40040    -4.61602    -1.49774
  largest force 7.0 meV/Å
point 5
DAV:  14    -0.479696849406E+03    0.47174E-06   -0.10213E-06  3920   0.149E-02
   1 F= -.47969685E+03 E0= -.47969685E+03  d E =-.729987E-11
  in kB      -8.79269    -8.18875    -8.68361    -1.36155    -4.57426    -1.70088
  largest force 22.7 meV/Å
point 6
DAV:  14    -0.479696998132E+03   -0.11586E-06   -0.62845E-07  2960   0.109E-02
   1 F= -.47969700E+03 E0= -.47969700E+03  d E =-.751079E-61
  in kB      -8.71518    -8.13445    -8.68740    -1.40136    -4.73805    -1.62374
  largest force 11.3 meV/Å
point 7
DAV:  14    -0.479696851324E+03   -0.62028E-07   -0.92307E-07  3296   0.140E-02
   1 F= -.47969685E+03 E0= -.47969685E+03  d E =-.102888E-59
  in kB      -8.79005    -7.81504    -8.59343    -1.51485    -4.92949    -1.77450
  largest force 36.3 meV/Å
point 8
DAV:  14    -0.479697018262E+03   -0.10558E-06   -0.86100E-07  3176   0.131E-02
   1 F= -.47969702E+03 E0= -.47969702E+03  d E =-.550354E-58
  in kB      -8.73445    -8.09234    -8.63817    -1.41797    -4.72827    -1.67235
  largest force 7.2 meV/Å
point 9
DAV:  14    -0.479697016224E+03   -0.61518E-07   -0.62837E-07  2912   0.993E-03
   1 F= -.47969702E+03 E0= -.47969702E+03  d E =-.700326E-57
  in kB      -8.71658    -7.99020    -8.58673    -1.40123    -4.72983    -1.73029
  largest force 10.0 meV/Å
point 10
DAV:  14    -0.479697039584E+03   -0.39581E-07   -0.53100E-07  2912   0.972E-03
   1 F= -.47969704E+03 E0= -.47969704E+03  d E =-.924039E-57
  in kB      -8.71859    -8.00535    -8.62518    -1.37345    -4.72725    -1.71563
  largest force 7.7 meV/Å
point 11
DAV:  14    -0.479696997244E+03   -0.32229E-07   -0.77574E-07  2984   0.116E-02
   1 F= -.47969700E+03 E0= -.47969700E+03  d E =-.672511E-57
  in kB      -8.63738    -8.04154    -8.57848    -1.43602    -4.64771    -1.59941
  largest force 9.5 meV/Å
point 12
DAV:  14    -0.479697039242E+03   -0.75270E-07   -0.66360E-07  2912   0.102E-02
   1 F= -.47969704E+03 E0= -.47969704E+03  d E =-.688479E-56
  in kB      -8.72308    -8.04747    -8.63658    -1.41602    -4.69475    -1.68089
  largest force 7.9 meV/Å
point 13
DAV:  14    -0.479697038941E+03   -0.59263E-07   -0.65093E-07  2912   0.106E-02
   1 F= -.47969704E+03 E0= -.47969704E+03  d E =-.745962E-56
  in kB      -8.65893    -8.01684    -8.61648    -1.39931    -4.73733    -1.65037
  largest force 12.5 meV/Å
point 14
DAV:  14    -0.479697057920E+03   -0.11173E-06   -0.79010E-07  2840   0.113E-02
   1 F= -.47969706E+03 E0= -.47969706E+03  d E =-.993100E-56
  in kB      -8.70670    -8.07404    -8.68033    -1.41912    -4.70759    -1.65673
  largest force 5.9 meV/Å
point 15
DAV:  14    -0.479697026446E+03   -0.49688E-07   -0.63473E-07  2936   0.110E-02
   1 F= -.47969703E+03 E0= -.47969703E+03  d E =-.946003E-56
  in kB      -8.66118    -8.02595    -8.63821    -1.39875    -4.68771    -1.63595
  largest force 8.7 meV/Å
point 16
DAV:  14    -0.479697062304E+03   -0.53351E-07   -0.53909E-07  2624   0.901E-03
   1 F= -.47969706E+03 E0= -.47969706E+03  d E =-.193579E-55
  in kB      -8.66873    -8.03558    -8.65100    -1.40669    -4.71980    -1.65248
  largest force 4.9 meV/Å
point 17
DAV:  14    -0.479697062557E+03   -0.11438E-07   -0.98150E-08  2576   0.378E-03
   1 F= -.47969706E+03 E0= -.47969706E+03  d E =-.245758E-55
  in kB      -8.66219    -8.03160    -8.64962    -1.40453    -4.72275    -1.65313
  largest force 3.0 meV/Å
```

The last point's cell, positions and forces are:

```
  volume of cell :      449.33
      direct lattice vectors                 reciprocal lattice vectors
    -5.771324200  0.001985500  0.008445300    -0.173302297 -0.021893132 -0.016609337
    -1.105414500  8.694237800  0.073860400     0.000099384  0.114683421  0.040954680
     0.453007200  3.188378300 -8.929361800    -0.000163085  0.000927913 -0.111667033

 POSITION                                       TOTAL-FORCE (eV/Angst)
 -----------------------------------------------------------------------------------
     -4.29842      3.79564     -8.68281        -0.001727      0.000720      0.001647
     -6.54835      7.33191     -0.10428         0.001564      0.000840      0.000048
     -4.38682      3.48220     -6.67108         0.001109      0.000525     -0.000403
     -2.47704      8.46131     -2.20260        -0.000382     -0.000517     -0.000367
     -0.37641      4.58773     -8.86406        -0.001024      0.001079      0.000496
     -5.24976      9.14314     -1.66321         0.002221      0.000012     -0.000645
     -1.58490      2.81404     -7.32666         0.001145     -0.000149      0.000555
     -5.65805      9.68357     -4.20094         0.001048     -0.000192      0.000510
     -1.19538      2.31520     -4.75112        -0.000576     -0.000233      0.000448
     -5.08569      8.20365     -8.14148        -0.000772      0.000245     -0.000783
     -4.28322      6.13006     -6.36013        -0.000160     -0.000630      0.000112
     -2.58607      5.81869     -2.58338         0.000266     -0.000674      0.000682
     -1.77154      3.76827     -0.79421         0.000979      0.000713     -0.000647
     -1.18106      9.40940     -6.54639         0.001049     -0.000842      0.000412
     -3.97665      6.82078     -0.40537        -0.000166     -0.001344      0.001863
     -2.74452      4.50093     -4.86940         0.000045      0.000536     -0.000675
     -1.37470      7.38918     -4.40805         0.000680      0.000218     -0.000440
     -1.12526      6.49915     -7.02691         0.000124      0.000462      0.000820
     -3.01422      2.62074     -2.79617        -0.001354      0.000265      0.000163
     -5.68455      2.53723     -2.37879        -0.001116     -0.000994      0.000491
     -3.85604      9.35874     -6.14453         0.001022      0.000282     -0.001029
     -5.44777      4.58697     -4.49394        -0.000786     -0.000761     -0.000752
     -5.73287      5.44758     -1.91710         0.000459     -0.000156     -0.000942
     -2.91022      5.20733     -8.54046        -0.000149      0.000793     -0.000890
     -4.09787      7.48513     -4.07716        -0.000835     -0.000032      0.000028
     -4.20801      4.64639     -5.59887         0.000925     -0.000490     -0.000573
     -2.64490      7.32011     -3.33374        -0.000241     -0.000587     -0.001716
     -1.43109      5.80397     -8.52961         0.000391     -0.000082      0.000030
     -4.34299      1.61013     -2.79972        -0.002432      0.000304      0.001246
     -2.52340     10.36112     -6.14056        -0.002305      0.000237      0.001918
     -5.45414      6.16643     -0.41572         0.000633      0.000921     -0.001214
     -2.65515      8.23193     -0.25544        -0.000091      0.000042     -0.000787
     -1.33670      4.04979     -2.99774        -0.000490     -0.000406      0.001307
     -5.52940      7.92848     -5.94253         0.000947     -0.000105     -0.000913
 -----------------------------------------------------------------------------------
    total drift:                                0.004465      0.005060     -0.015702
```

Strain 4 reversed is ε₄ = −1.5%.

```
point 1
DAV:  15    -0.479670108515E+03   -0.72069E-06   -0.36949E-06  4304   0.250E-02
   1 F= -.47967011E+03 E0= -.47967011E+03  d E =-.287179E-12
  in kB      -8.15606    -9.11837    -4.26837     1.15510    17.92403     2.62893
  largest force 695.4 meV/Å
point 2
DAV:  13    -0.479696849825E+03   -0.63804E-06   -0.65058E-06  5120   0.248E-02
   1 F= -.47969685E+03 E0= -.47969685E+03  d E =-.363683E-54
  in kB      -7.15411    -7.35996    -6.24355     1.60900     5.04876     1.42674
  largest force 40.0 meV/Å
point 3
DAV:  12    -0.479696894093E+03    0.66458E-06   -0.59534E-06  4824   0.311E-02
   1 F= -.47969689E+03 E0= -.47969689E+03  d E =-.736704E-18
  in kB      -7.40240    -7.65740    -6.67689     0.97985     4.79137     1.32095
  largest force 42.7 meV/Å
point 4
DAV:  11    -0.479697446227E+03    0.46528E-06   -0.72880E-06  5208   0.269E-02
   1 F= -.47969745E+03 E0= -.47969745E+03  d E =-.454674E-17
  in kB      -7.16920    -7.60123    -6.72312     1.31066     4.85976     1.42990
  largest force 9.3 meV/Å
point 5
DAV:  14    -0.479697460126E+03   -0.86871E-07   -0.78801E-07  3080   0.117E-02
   1 F= -.47969746E+03 E0= -.47969746E+03  d E =-.247209E-15
  in kB      -7.31223    -7.68986    -6.80040     1.31165     4.98665     1.33679
  largest force 8.3 meV/Å
point 6
DAV:  14    -0.479697473608E+03   -0.78071E-07   -0.78083E-07  3008   0.118E-02
   1 F= -.47969747E+03 E0= -.47969747E+03  d E =-.149008E-14
  in kB      -7.26705    -7.65923    -6.70957     1.32037     4.92071     1.41662
  largest force 6.0 meV/Å
point 7
DAV:  14    -0.479697481586E+03   -0.40705E-07   -0.90672E-07  2936   0.137E-02
   1 F= -.47969748E+03 E0= -.47969748E+03  d E =-.283108E-14
  in kB      -7.26125    -7.69730    -6.81949     1.30323     4.89583     1.46208
  largest force 9.2 meV/Å
point 8
DAV:  14    -0.479697468171E+03   -0.89942E-07   -0.88702E-07  2984   0.130E-02
   1 F= -.47969747E+03 E0= -.47969747E+03  d E =-.102898E-13
  in kB      -7.27935    -7.60641    -6.74584     1.31677     4.91624     1.31435
  largest force 7.2 meV/Å
point 9
DAV:  14    -0.479697491322E+03   -0.94376E-07   -0.82727E-07  3080   0.125E-02
   1 F= -.47969749E+03 E0= -.47969749E+03  d E =-.268055E-13
  in kB      -7.25568    -7.77171    -6.81241     1.35848     4.92971     1.47208
  largest force 9.4 meV/Å
point 10
DAV:  14    -0.479697479614E+03   -0.31770E-07   -0.77481E-07  3032   0.133E-02
   1 F= -.47969748E+03 E0= -.47969748E+03  d E =-.333984E-13
  in kB      -7.26841    -7.57211    -6.68181     1.32737     4.92811     1.40198
  largest force 9.6 meV/Å
point 11
DAV:  14    -0.479697478576E+03   -0.10180E-06   -0.95652E-07  3080   0.129E-02
   1 F= -.47969748E+03 E0= -.47969748E+03  d E =-.775855E-13
  in kB      -7.25819    -7.72773    -6.85844     1.32549     4.90635     1.37860
  largest force 8.3 meV/Å
point 12
DAV:  14    -0.479697498168E+03   -0.78344E-07   -0.88732E-07  3128   0.134E-02
   1 F= -.47969750E+03 E0= -.47969750E+03  d E =-.138435E-12
  in kB      -7.30528    -7.71556    -6.78087     1.34998     4.92409     1.44422
  largest force 7.7 meV/Å
point 13
DAV:  14    -0.479697496347E+03   -0.10764E-06   -0.74961E-07  2936   0.118E-02
   1 F= -.47969750E+03 E0= -.47969750E+03  d E =-.277899E-12
  in kB      -7.25138    -7.61010    -6.71567     1.36035     4.93682     1.38453
  largest force 6.2 meV/Å
point 14
DAV:  14    -0.479697493844E+03   -0.44220E-07   -0.66659E-07  2912   0.111E-02
   1 F= -.47969749E+03 E0= -.47969749E+03  d E =-.512511E-12
  in kB      -7.27336    -7.71865    -6.82041     1.32645     4.89967     1.42383
  largest force 5.3 meV/Å
point 15
DAV:  14    -0.479697502877E+03   -0.92859E-07   -0.64968E-07  2912   0.109E-02
   1 F= -.47969750E+03 E0= -.47969750E+03  d E =-.950486E-12
  in kB      -7.24263    -7.66010    -6.75125     1.34068     4.91946     1.40056
  largest force 5.1 meV/Å
point 16
DAV:  14    -0.479697493982E+03   -0.17590E-07   -0.54145E-07  2912   0.955E-03
   1 F= -.47969749E+03 E0= -.47969749E+03  d E =-.264632E-11
  in kB      -7.27148    -7.62435    -6.72949     1.36645     4.92162     1.39839
  largest force 4.3 meV/Å
point 17
DAV:  14    -0.479697493984E+03   -0.11976E-07   -0.84478E-08  2624   0.398E-03
   1 F= -.47969749E+03 E0= -.47969749E+03  d E =-.590281E-11
  in kB      -7.25326    -7.60789    -6.71164     1.36506     4.92354     1.39810
  largest force 3.0 meV/Å
```

The last point's cell, positions and forces are:

```
  volume of cell :      449.33
      direct lattice vectors                 reciprocal lattice vectors
    -5.771324200  0.001859100  0.008416500    -0.173302297 -0.022144750 -0.016939621
    -1.105414500  8.694108000 -0.056552200     0.000099386  0.115310678  0.042679634
     0.453007200  3.322684900 -8.978194800    -0.000163086 -0.000747083 -0.111665677

 POSITION                                       TOTAL-FORCE (eV/Angst)
 -----------------------------------------------------------------------------------
     -4.30655      3.93051     -8.75720        -0.000545     -0.000540     -0.000352
     -6.53875      7.32669     -0.20488        -0.000250     -0.000103     -0.000556
     -4.39998      3.55046     -6.75641         0.000408     -0.001464      0.001621
     -2.46336      8.51096     -2.29582        -0.001104      0.001014     -0.000453
     -0.38929      4.73310     -8.93039         0.001318      0.000505      0.000833
     -5.26074      9.17131     -1.83194         0.000160      0.000432     -0.000724
     -1.56478      2.92920     -7.33401         0.000709     -0.001039     -0.000130
     -5.66027      9.75033     -4.36862        -0.000271     -0.000908      0.000141
     -1.19357      2.37952     -4.76082         0.000092      0.000082      0.000846
     -5.07311      8.32478     -8.27530         0.000080     -0.000435     -0.000230
     -4.32415      6.19253     -6.43933        -0.000613     -0.000051     -0.000574
     -2.55691      5.88146     -2.69086         0.000052      0.000310      0.000148
     -1.78205      3.78527     -0.84299         0.000229     -0.000110     -0.000388
     -1.17281      9.50921     -6.70436        -0.000927     -0.000935      0.000779
     -3.96335      6.82092     -0.48962        -0.000578     -0.000026      0.000559
     -2.77701      4.55296     -4.94072         0.001181      0.001847     -0.002004
     -1.33424      7.47019     -4.50590         0.000736      0.000731      0.000499
     -1.15582      6.65020     -7.12831        -0.000958      0.000633      0.000142
     -3.03285      2.67079     -2.82171         0.000052      0.000794      0.000548
     -5.69479      2.56938     -2.39915        -0.000474     -0.000535      0.000110
     -3.84073      9.45260     -6.30515        -0.000918     -0.000585      0.000947
     -5.47521      4.62929     -4.57160         0.001420      0.000545      0.000369
     -5.71183      5.44292     -1.99509         0.000797     -0.000532     -0.000544
     -2.92935      5.35344     -8.64374         0.000304     -0.001251     -0.000703
     -4.05502      7.57044     -4.20169        -0.000007      0.001574     -0.002059
     -4.23475      4.70662     -5.67363         0.000054      0.000475      0.000264
     -2.61413      7.38644     -3.44466         0.000609      0.000509      0.000625
     -1.45069      5.95241     -8.63148         0.000329     -0.001811      0.000300
     -4.35443      1.65383     -2.82134        -0.001445      0.000569     -0.000369
     -2.51038     10.45402     -6.29957        -0.000478      0.000889      0.000413
     -5.43910      6.16094     -0.49310         0.000463     -0.000032      0.000100
     -2.64932      8.23390     -0.35137         0.000088      0.000115      0.000400
     -1.34816      4.08475     -3.05735        -0.000624     -0.000145     -0.000117
     -5.51566      8.02805     -6.06609         0.000114     -0.000521     -0.000440
 -----------------------------------------------------------------------------------
    total drift:                                0.003219     -0.009153      0.004771
```

Strain 5 is ε₅ = 1.5%.

```
point 1
DAV:  15    -0.479679617522E+03   -0.16576E-05   -0.12231E-05  6576   0.254E-02
   1 F= -.47967962E+03 E0= -.47967962E+03  d E =-.120495E-57
  in kB      -7.33719    -8.10528    -8.56343    -0.44660    -2.72041   -13.03219
  largest force 691.6 meV/Å
point 2
DAV:  14    -0.479694132265E+03   -0.82835E-06   -0.12869E-05  6072   0.275E-02
   1 F= -.47969413E+03 E0= -.47969413E+03  d E =-.447213E-59
  in kB      -7.52583   -10.12711    -8.31828    -0.88262    -1.74177    -2.41092
  largest force 69.3 meV/Å
point 3
DAV:  15    -0.479695735771E+03    0.19396E-06   -0.25825E-06  4280   0.213E-02
   1 F= -.47969574E+03 E0= -.47969574E+03  d E =-.788825E-18
  in kB      -6.04499    -7.22331    -6.05756    -0.81263    -0.99356    -2.54976
  largest force 171.8 meV/Å
point 4
DAV:  14    -0.479698888336E+03    0.87957E-06   -0.29481E-06  4272   0.222E-02
   1 F= -.47969889E+03 E0= -.47969889E+03  d E =-.118349E-17
  in kB      -6.51378    -7.98873    -7.08352    -0.56220    -1.39318    -4.16061
  largest force 20.5 meV/Å
point 5
DAV:  14    -0.479699038954E+03   -0.26856E-06   -0.11561E-06  3584   0.156E-02
   1 F= -.47969904E+03 E0= -.47969904E+03  d E =-.784168E-16
  in kB      -6.65650    -8.47186    -7.53023    -0.59491    -1.54691    -3.85965
  largest force 18.0 meV/Å
point 6
DAV:  14    -0.479699058574E+03   -0.90236E-07   -0.11289E-06  3320   0.150E-02
   1 F= -.47969906E+03 E0= -.47969906E+03  d E =-.319102E-14
  in kB      -6.64340    -8.19671    -7.20029    -0.63967    -1.46010    -3.85193
  largest force 10.8 meV/Å
point 7
DAV:  14    -0.479699084124E+03   -0.36984E-07   -0.89029E-07  3224   0.128E-02
   1 F= -.47969908E+03 E0= -.47969908E+03  d E =-.149023E-12
  in kB      -6.52468    -8.25557    -7.26493    -0.59765    -1.44794    -3.83275
  largest force 18.3 meV/Å
point 8
DAV:  14    -0.479699135438E+03   -0.66619E-07   -0.77385E-07  3248   0.125E-02
   1 F= -.47969914E+03 E0= -.47969914E+03  d E =-.441209E-11
  in kB      -6.53841    -8.28858    -7.26347    -0.59639    -1.50329    -3.68338
  largest force 9.5 meV/Å
point 9
DAV:  14    -0.479699112466E+03   -0.60641E-07   -0.67562E-07  3128   0.111E-02
   1 F= -.47969911E+03 E0= -.47969911E+03  d E =-.126948E-10
  in kB      -6.52319    -8.17494    -7.20509    -0.61278    -1.43496    -3.82736
  largest force 10.1 meV/Å
point 10
DAV:  14    -0.479699138133E+03   -0.38293E-07   -0.70587E-07  2936   0.113E-02
   1 F= -.47969914E+03 E0= -.47969914E+03  d E =-.623826E-61
  in kB      -6.58280    -8.27452    -7.29308    -0.57206    -1.51899    -3.78627
  largest force 10.5 meV/Å
point 11
DAV:  14    -0.479699138123E+03   -0.86507E-07   -0.69151E-07  2912   0.113E-02
   1 F= -.47969914E+03 E0= -.47969914E+03  d E =-.114925E-60
  in kB      -6.51082    -8.24376    -7.21694    -0.61369    -1.44336    -3.73637
  largest force 7.9 meV/Å
point 12
DAV:  14    -0.479699136432E+03   -0.54260E-07   -0.64915E-07  2912   0.103E-02
   1 F= -.47969914E+03 E0= -.47969914E+03  d E =-.271755E-60
  in kB      -6.54944    -8.21099    -7.23090    -0.58731    -1.45771    -3.78147
  largest force 6.6 meV/Å
point 13
DAV:  14    -0.479699138951E+03   -0.82011E-07   -0.66991E-07  2912   0.103E-02
   1 F= -.47969914E+03 E0= -.47969914E+03  d E =-.404712E-60
  in kB      -6.59161    -8.27509    -7.30689    -0.59679    -1.50340    -3.80889
  largest force 9.2 meV/Å
point 14
DAV:  14    -0.479699147080E+03   -0.40716E-07   -0.65672E-07  2912   0.103E-02
   1 F= -.47969915E+03 E0= -.47969915E+03  d E =-.652163E-60
  in kB      -6.52333    -8.23511    -7.21443    -0.59087    -1.46278    -3.77268
  largest force 4.9 meV/Å
point 15
DAV:  14    -0.479699156271E+03   -0.11355E-06   -0.68356E-07  2912   0.106E-02
   1 F= -.47969916E+03 E0= -.47969916E+03  d E =-.889010E-60
  in kB      -6.55383    -8.22175    -7.25160    -0.59844    -1.47040    -3.76222
  largest force 6.0 meV/Å
point 16
DAV:  14    -0.479699156691E+03   -0.11245E-07   -0.95881E-08  2576   0.409E-03
   1 F= -.47969916E+03 E0= -.47969916E+03  d E =-.110651E-59
  in kB      -6.55168    -8.22172    -7.24934    -0.59888    -1.47032    -3.76303
  largest force 3.6 meV/Å
```

The last point's cell, positions and forces are:

```
  volume of cell :      449.33
      direct lattice vectors                 reciprocal lattice vectors
    -5.771261000  0.001922300 -0.034854000    -0.173186236 -0.022017702 -0.015474639
    -1.105349600  8.694172900  0.000363500    -0.000214238  0.114990581  0.041816412
     0.385853900  3.255531600 -8.950380700     0.000674402  0.000090410 -0.111665132

 POSITION                                       TOTAL-FORCE (eV/Angst)
 -----------------------------------------------------------------------------------
     -4.36867      3.85796     -8.75281        -0.001493      0.002565     -0.001983
     -6.56858      7.31585     -0.20443         0.001129      0.000062     -0.000590
     -4.41614      3.50603     -6.74845         0.000178     -0.001196      0.001523
     -2.50626      8.49735     -2.26930        -0.001581      0.001154      0.000353
     -0.43445      4.66963     -8.90236         0.001623     -0.000192      0.000405
     -5.29777      9.15925     -1.79402        -0.000470     -0.000848     -0.000323
     -1.60117      2.87091     -7.33391        -0.000644     -0.000273      0.000467
     -5.66038      9.73191     -4.33521        -0.000114      0.000314     -0.000588
     -1.26236      2.33014     -4.75585         0.000013      0.001003     -0.000510
     -5.13778      8.25849     -8.25845        -0.000676      0.000365     -0.000271
     -4.35124      6.15316     -6.43024        -0.000606     -0.000035     -0.001186
     -2.59129      5.85835     -2.65444         0.001397      0.000096      0.000784
     -1.78619      3.78417     -0.82010        -0.000735     -0.000628     -0.000072
     -1.19499      9.46932     -6.62251         0.000624      0.000507     -0.000504
     -3.99304      6.84665     -0.48778         0.001786     -0.001309      0.000322
     -2.80807      4.52728     -4.92246         0.000526      0.000283      0.001085
     -1.36936      7.44249     -4.46502         0.000614      0.001306      0.000180
     -1.19780      6.57493     -7.08018        -0.000765     -0.000307     -0.000261
     -3.07221      2.66948     -2.80468         0.000280     -0.001095     -0.000335
     -5.74111      2.54218     -2.44325         0.001273      0.000143      0.000366
     -3.86935      9.38305     -6.28127        -0.000073     -0.000758      0.000131
     -5.51046      4.58752     -4.57731        -0.000112      0.000965      0.000485
     -5.72996      5.44451     -2.00643         0.000558     -0.000235      0.001034
     -2.97228      5.26390     -8.59728        -0.000500     -0.002551      0.000037
     -4.09340      7.52894     -4.17250        -0.000955     -0.000338     -0.000340
     -4.25849      4.66604     -5.66853        -0.002088      0.001493      0.000879
     -2.65612      7.36253     -3.40908         0.000395     -0.000057      0.000103
     -1.50017      5.87857     -8.58038         0.000595     -0.001911      0.000882
     -4.38343      1.63774     -2.84571        -0.000053      0.000943     -0.001048
     -2.55042     10.40183     -6.23661         0.000412      0.000678     -0.000746
     -5.45792      6.16424     -0.50654         0.000595      0.000123      0.000874
     -2.65232      8.23796     -0.32543         0.000058     -0.000469     -0.000176
     -1.37825      4.06970     -3.02620        -0.000695     -0.000321      0.000171
     -5.55292      7.97613     -6.05624        -0.000493      0.000525     -0.001147
 -----------------------------------------------------------------------------------
    total drift:                               -0.004426      0.003404     -0.008769
```

Strain 5 reversed is ε₅ = −1.5%.

```
point 1
DAV:  15    -0.479681531314E+03    0.53839E-06   -0.24763E-06  4256   0.222E-02
   1 F= -.47968153E+03 E0= -.47968153E+03  d E =-.724742E-56
  in kB      -8.50208    -7.88145    -6.92318     0.26692     2.81897    12.51692
  largest force 678.4 meV/Å
point 2
DAV:  14    -0.479697023357E+03   -0.80193E-06   -0.14257E-05  6280   0.306E-02
   1 F= -.47969702E+03 E0= -.47969702E+03  d E =-.698423E-12
  in kB     -10.60423    -7.59980    -8.84970     0.54549     1.27778     2.15453
  largest force 90.3 meV/Å
point 3
DAV:  15    -0.479698036966E+03   -0.48686E-06   -0.29191E-06  4304   0.226E-02
   1 F= -.47969804E+03 E0= -.47969804E+03  d E =-.237952E-11
  in kB      -8.61406    -7.83039    -8.57966     0.66580     1.46589     2.72818
  largest force 121.2 meV/Å
point 4
DAV:  15    -0.479699928210E+03    0.92983E-07   -0.24545E-06  4256   0.233E-02
   1 F= -.47969993E+03 E0= -.47969993E+03  d E =-.583041E-59
  in kB      -9.04944    -7.21114    -7.83524     0.61973     1.59430     3.74845
  largest force 27.1 meV/Å
point 5
DAV:  14    -0.479700272080E+03    0.60874E-06   -0.14636E-06  4064   0.186E-02
   1 F= -.47970027E+03 E0= -.47970027E+03  d E =-.237578E-54
  in kB      -9.79891    -7.67151    -8.59538     0.44554     1.59909     3.55255
  largest force 36.8 meV/Å
point 6
DAV:  14    -0.479700118713E+03    0.82320E-07   -0.75648E-07  3608   0.120E-02
   1 F= -.47970012E+03 E0= -.47970012E+03  d E =-.369503E-54
  in kB      -9.85711    -7.58483    -8.70522     0.40495     1.52631     3.11440
  largest force 18.6 meV/Å
point 7
DAV:  14    -0.479700432757E+03   -0.27369E-07   -0.82262E-07  3368   0.129E-02
   1 F= -.47970043E+03 E0= -.47970043E+03  d E =-.332028E-54
  in kB      -9.50828    -7.43931    -8.32717     0.53569     1.55741     3.18386
  largest force 14.7 meV/Å
point 8
DAV:  14    -0.479700444896E+03   -0.32251E-07   -0.57340E-07  2912   0.110E-02
   1 F= -.47970044E+03 E0= -.47970044E+03  d E =-.203963E-54
  in kB      -9.47917    -7.39431    -8.25286     0.49813     1.59598     3.14676
  largest force 17.1 meV/Å
point 9
DAV:  14    -0.479700502849E+03   -0.91404E-07   -0.63442E-07  2912   0.983E-03
   1 F= -.47970050E+03 E0= -.47970050E+03  d E =-.572543E-54
  in kB      -9.55305    -7.48534    -8.31272     0.48230     1.61733     3.35197
  largest force 4.8 meV/Å
point 10
DAV:  14    -0.479700503056E+03   -0.88039E-08   -0.87151E-08  2816   0.381E-03
   1 F= -.47970050E+03 E0= -.47970050E+03  d E =-.813767E-54
  in kB      -9.54801    -7.48162    -8.30886     0.48163     1.61320     3.35339
  largest force 3.6 meV/Å
```

The last point's cell, positions and forces are:

```
  volume of cell :      449.33
      direct lattice vectors                 reciprocal lattice vectors
    -5.771387400  0.001922300  0.051715800    -0.173437855 -0.022017702 -0.018074318
    -1.105479400  8.694172900  0.016944700     0.000413019  0.114990581  0.041817902
     0.520160500  3.255531600 -8.957175900    -0.001000592  0.000090410 -0.111667578

 POSITION                                       TOTAL-FORCE (eV/Angst)
 -----------------------------------------------------------------------------------
     -4.24351      3.87397     -8.68334         0.001366      0.001353      0.000366
     -6.51766      7.34327     -0.10531        -0.000125      0.000538      0.000275
     -4.36706      3.52401     -6.67741        -0.000957      0.000182     -0.001073
     -2.43179      8.47306     -2.23042         0.000334     -0.000349      0.000943
     -0.33619      4.65139     -8.89140        -0.000586      0.001188     -0.000638
     -5.20635      9.15669     -1.69890        -0.001023     -0.000355     -0.000091
     -1.54880      2.87293     -7.32691         0.000568      0.000478      0.000912
     -5.65897      9.69621     -4.23129         0.001204      0.000795     -0.000450
     -1.12583      2.36773     -4.75654        -0.000857     -0.000928      0.001112
     -5.02044      8.27120     -8.15690        -0.000197     -0.000158     -0.000503
     -4.26141      6.16713     -6.36951         0.001650      0.000623      0.000849
     -2.55199      5.83985     -2.62009        -0.000987     -0.000709     -0.001004
     -1.76798      3.76933     -0.81993        -0.000013      0.000451      0.000612
     -1.16102      9.44932     -6.62561         0.000211      0.000101      0.000386
     -3.94707      6.79455     -0.40662         0.000400      0.000470     -0.000159
     -2.70607      4.53141     -4.89320        -0.000513     -0.001931     -0.000096
     -1.33811      7.41285     -4.44940        -0.000572     -0.000533      0.001281
     -1.08682      6.57806     -7.07696         0.001173     -0.000536      0.001187
     -2.97820      2.62435     -2.81864        -0.000497     -0.000559      0.001461
     -5.63923      2.56026     -2.33456        -0.000111     -0.000837     -0.000468
     -3.82798      9.43183     -6.16594         0.000650      0.000477     -0.001587
     -5.40355      4.62236     -4.48342         0.000757      0.000609     -0.002291
     -5.71431      5.44548     -1.90533        -0.001176      0.000124     -0.000746
     -2.87121      5.30154     -8.58810         0.000091      0.000158      0.000292
     -4.05788      7.52516     -4.10759         0.000818      0.001581     -0.000269
     -4.18030      4.68568     -5.60374        -0.002989     -0.000322      0.001948
     -2.60183      7.34150     -3.36995         0.002939      0.000379     -0.000965
     -1.38494      5.88016     -8.58154         0.000946     -0.000878     -0.001112
     -4.31324      1.62503     -2.77506        -0.000165     -0.000491     -0.000974
     -2.48432     10.41499     -6.20250        -0.000381      0.000055      0.000076
     -5.43515      6.16337     -0.40209        -0.001839      0.000332      0.000956
     -2.65533      8.22847     -0.28276        -0.000320     -0.000680     -0.000161
     -1.30459      4.06299     -3.03016        -0.001694     -0.000919      0.000771
     -5.49278      7.98207     -5.95222         0.001892      0.000288     -0.000840
 -----------------------------------------------------------------------------------
    total drift:                                0.001576      0.000983      0.004406
```

Strain 6 is ε₆ = 1.5%.

```
point 1
DAV:  15    -0.479668702575E+03   -0.11097E-06   -0.32652E-06  4320   0.219E-02
   1 F= -.47966870E+03 E0= -.47966870E+03  d E =-.367059E-17
  in kB      -9.06095    -5.35573   -10.39386   -18.45621    -1.12187    -0.57370
  largest force 707.9 meV/Å
point 2
DAV:  13    -0.479696473191E+03   -0.10031E-05   -0.10964E-05  5896   0.344E-02
   1 F= -.47969647E+03 E0= -.47969647E+03  d E =-.579435E-11
  in kB      -7.83349    -6.73388    -9.31833    -4.46071    -1.83118    -0.96054
  largest force 36.4 meV/Å
point 3
DAV:  13    -0.479696655986E+03    0.96400E-06   -0.14740E-05  6632   0.314E-02
   1 F= -.47969666E+03 E0= -.47969666E+03  d E =-.125063E-17
  in kB      -7.99680    -7.10401    -9.13171    -4.55271    -0.84869    -0.87815
  largest force 48.2 meV/Å
point 4
DAV:  12    -0.479697681034E+03    0.13786E-06   -0.25060E-06  4280   0.258E-02
   1 F= -.47969768E+03 E0= -.47969768E+03  d E =-.110010E-14
  in kB      -8.00614    -6.92453    -9.20625    -4.92754    -1.31076    -0.71699
  largest force 15.1 meV/Å
point 5
DAV:  14    -0.479697649661E+03   -0.10717E-06   -0.11066E-06  3248   0.137E-02
   1 F= -.47969765E+03 E0= -.47969765E+03  d E =-.950677E-12
  in kB      -8.15295    -7.10169    -9.46281    -4.95215    -1.27350    -0.75088
  largest force 15.2 meV/Å
point 6
DAV:  14    -0.479697678412E+03   -0.72694E-07   -0.84202E-07  3248   0.135E-02
   1 F= -.47969768E+03 E0= -.47969768E+03  d E =-.211849E-61
  in kB      -8.13127    -6.95409    -9.25858    -4.85380    -1.28671    -0.78979
  largest force 9.8 meV/Å
point 7
DAV:  14    -0.479697710203E+03   -0.23784E-06   -0.10375E-06  3344   0.154E-02
   1 F= -.47969771E+03 E0= -.47969771E+03  d E =-.459946E-61
  in kB      -7.99013    -7.04074    -9.36583    -4.76591    -1.36509    -0.59161
  largest force 10.2 meV/Å
point 8
DAV:  14    -0.479697741384E+03   -0.16526E-06   -0.96156E-07  2960   0.133E-02
   1 F= -.47969774E+03 E0= -.47969774E+03  d E =-.424301E-59
  in kB      -8.06794    -7.01184    -9.38758    -4.80872    -1.35505    -0.80767
  largest force 7.3 meV/Å
point 9
DAV:  14    -0.479697759447E+03   -0.81167E-07   -0.84490E-07  2912   0.124E-02
   1 F= -.47969776E+03 E0= -.47969776E+03  d E =-.998793E-59
  in kB      -8.07703    -7.01188    -9.33346    -4.75113    -1.34901    -0.71098
  largest force 6.4 meV/Å
point 10
DAV:  14    -0.479697756710E+03   -0.31610E-07   -0.77745E-07  2960   0.117E-02
   1 F= -.47969776E+03 E0= -.47969776E+03  d E =-.451007E-58
  in kB      -8.06109    -7.07246    -9.40862    -4.76212    -1.38015    -0.64293
  largest force 6.3 meV/Å
point 11
DAV:  14    -0.479697774249E+03   -0.13365E-06   -0.85476E-07  2984   0.126E-02
   1 F= -.47969777E+03 E0= -.47969777E+03  d E =-.900313E-58
  in kB      -8.06523    -7.04695    -9.40093    -4.77985    -1.37361    -0.75299
  largest force 8.6 meV/Å
point 12
DAV:  14    -0.479697771644E+03   -0.50266E-07   -0.79307E-07  2912   0.114E-02
   1 F= -.47969777E+03 E0= -.47969777E+03  d E =-.162097E-57
  in kB      -8.06350    -6.99347    -9.34420    -4.73262    -1.36442    -0.71619
  largest force 6.1 meV/Å
point 13
DAV:  14    -0.479697780703E+03   -0.81891E-07   -0.71639E-07  2912   0.112E-02
   1 F= -.47969778E+03 E0= -.47969778E+03  d E =-.435893E-57
  in kB      -8.03929    -7.08135    -9.41937    -4.76755    -1.38630    -0.64526
  largest force 4.2 meV/Å
point 14
DAV:  14    -0.479697777904E+03   -0.62028E-07   -0.66682E-07  2912   0.105E-02
   1 F= -.47969778E+03 E0= -.47969778E+03  d E =-.372408E-57
  in kB      -8.07524    -6.99813    -9.36941    -4.76080    -1.37758    -0.73082
  largest force 5.9 meV/Å
point 15
DAV:  14    -0.479697781195E+03   -0.59747E-07   -0.58914E-07  2912   0.986E-03
   1 F= -.47969778E+03 E0= -.47969778E+03  d E =-.723922E-57
  in kB      -8.04838    -7.04414    -9.37888    -4.71943    -1.38889    -0.71518
  largest force 4.7 meV/Å
point 16
DAV:  14    -0.479697780865E+03   -0.81258E-07   -0.63635E-07  2792   0.103E-02
   1 F= -.47969778E+03 E0= -.47969778E+03  d E =-.820338E-57
  in kB      -8.03237    -7.00454    -9.37997    -4.77536    -1.37700    -0.65586
  largest force 4.9 meV/Å
point 17
DAV:  14    -0.479697780922E+03   -0.37035E-08   -0.90708E-08  2600   0.392E-03
   1 F= -.47969778E+03 E0= -.47969778E+03  d E =-.101796E-56
  in kB      -8.02704    -7.00061    -9.37282    -4.77305    -1.37622    -0.65668
  largest force 2.3 meV/Å
```

The last point's cell, positions and forces are:

```
  volume of cell :      449.33
      direct lattice vectors                 reciprocal lattice vectors
    -5.771309800 -0.041362600  0.008430900    -0.173146903 -0.020719101 -0.016773535
    -1.040208200  8.685882300  0.008654100    -0.000763087  0.114996304  0.041814805
     0.477423700  3.258929200 -8.953778300    -0.000163773  0.000091638 -0.111660074

 POSITION                                       TOTAL-FORCE (eV/Angst)
 -----------------------------------------------------------------------------------
     -4.27366      3.83555     -8.71948        -0.001306     -0.001560      0.001147
     -6.48416      7.27580     -0.16902         0.001254      0.000702     -0.001043
     -4.36597      3.46696     -6.71057        -0.001223      0.000208      0.001711
     -2.40916      8.48048     -2.24938        -0.000314      0.000059      0.000794
     -0.36211      4.65580     -8.88746         0.000594     -0.000294      0.000578
     -5.16358      9.10077     -1.74841        -0.000390     -0.000758     -0.000445
     -1.57648      2.87285     -7.33364        -0.000650      0.000048     -0.000430
     -5.57027      9.68354     -4.28622        -0.000001      0.000515     -0.000812
     -1.18968      2.33125     -4.75536        -0.000087      0.000381     -0.000466
     -4.99667      8.21617     -8.20871        -0.000961      0.000303      0.000285
     -4.28355      6.10860     -6.38918        -0.000924     -0.000461     -0.000622
     -2.49752      5.85039     -2.64790         0.000205      0.000379     -0.000322
     -1.76344      3.77613     -0.81664         0.000187     -0.000390      0.000532
     -1.10280      9.46373     -6.63901        -0.000029      0.000550     -0.000336
     -3.90921      6.77656     -0.45167         0.001678     -0.001482      0.000055
     -2.75671      4.48385     -4.88216        -0.000629      0.000114     -0.000469
     -1.26908      7.44297     -4.45701         0.001106      0.000982      0.000472
     -1.10779      6.58727     -7.08111        -0.000847      0.000059     -0.000212
     -3.00525      2.61146     -2.79175         0.000811     -0.000575      0.000032
     -5.67223      2.49588     -2.37493         0.000940      0.000962      0.000555
     -3.77392      9.38721     -6.23838         0.000404     -0.000338      0.000117
     -5.45744      4.54707     -4.53280         0.000303      0.000471      0.000848
     -5.65946      5.37829     -1.95161         0.000014      0.000026      0.000295
     -2.89439      5.28569     -8.58933        -0.000600     -0.000422     -0.000512
     -3.99080      7.51673     -4.16116         0.000441      0.000407     -0.000880
     -4.20910      4.62279     -5.62595        -0.001044     -0.000329      0.000370
     -2.55076      7.35516     -3.39893         0.000952      0.000670      0.000262
     -1.41360      5.88067     -8.57390        -0.002171      0.000105     -0.000085
     -4.32128      1.59003     -2.80555         0.000572      0.000072     -0.000749
     -2.45219     10.39757     -6.22524         0.001486     -0.000174     -0.000410
     -5.38375      6.11141     -0.46172         0.000635     -0.000491      0.001031
     -2.60112      8.21091     -0.30415         0.000171      0.000083     -0.000089
     -1.31819      4.04331     -3.01222        -0.000118     -0.000681      0.000013
     -5.45278      7.94953     -6.01864        -0.000459      0.000859     -0.001214
 -----------------------------------------------------------------------------------
    total drift:                               -0.003404     -0.009013     -0.003800
```

Strain 6 reversed is ε₆ = −1.5%.

```
point 1
DAV:  16    -0.479668909520E+03   -0.14314E-05   -0.28365E-06  4256   0.170E-02
   1 F= -.47966891E+03 E0= -.47966891E+03  d E =-.973807E-16
  in kB      -6.34473   -10.03912    -5.28562    18.31922     1.29102     0.14487
  largest force 718.4 meV/Å
point 2
DAV:  13    -0.479696070834E+03    0.15222E-05   -0.71774E-06  4968   0.374E-02
   1 F= -.47969607E+03 E0= -.47969607E+03  d E =-.282567E-11
  in kB      -6.66590    -8.45944    -6.22753     4.98033     1.50820     0.75857
  largest force 42.9 meV/Å
point 3
DAV:  14    -0.479695468712E+03    0.60571E-06   -0.77418E-06  5584   0.223E-02
   1 F= -.47969547E+03 E0= -.47969547E+03  d E =-.279773E-14
  in kB      -7.83157    -8.09081    -6.14192     4.72653     1.22522    -0.03493
  largest force 48.2 meV/Å
point 4
DAV:  14    -0.479696748192E+03    0.97558E-06   -0.20757E-06  3992   0.224E-02
   1 F= -.47969675E+03 E0= -.47969675E+03  d E =-.147990E-11
  in kB      -7.68644    -8.65661    -6.30589     5.02364     1.37232     0.59545
  largest force 16.3 meV/Å
point 5
DAV:  14    -0.479696755513E+03   -0.21353E-06   -0.89142E-07  3152   0.119E-02
   1 F= -.47969676E+03 E0= -.47969676E+03  d E =-.473866E-59
  in kB      -7.58577    -8.43309    -6.18353     4.89756     1.39656     0.43773
  largest force 22.1 meV/Å
point 6
DAV:  14    -0.479696834802E+03   -0.96832E-07   -0.10406E-06  3152   0.146E-02
   1 F= -.47969683E+03 E0= -.47969683E+03  d E =-.311516E-58
  in kB      -7.49364    -8.68532    -6.31424     4.94172     1.37704     0.58338
  largest force 8.6 meV/Å
point 7
DAV:  14    -0.479696740633E+03   -0.71886E-08   -0.85041E-07  3200   0.137E-02
   1 F= -.47969674E+03 E0= -.47969674E+03  d E =-.670197E-57
  in kB      -7.67355    -8.48169    -6.19880     4.99030     1.40499     0.38566
  largest force 19.4 meV/Å
point 8
DAV:  14    -0.479696864791E+03   -0.23033E-06   -0.77438E-07  2984   0.130E-02
   1 F= -.47969686E+03 E0= -.47969686E+03  d E =-.296558E-56
  in kB      -7.55562    -8.53808    -6.25692     4.92367     1.37135     0.47144
  largest force 9.0 meV/Å
point 9
DAV:  14    -0.479696774508E+03   -0.14783E-06   -0.10140E-06  3128   0.148E-02
   1 F= -.47969677E+03 E0= -.47969677E+03  d E =-.172455E-55
  in kB      -7.50796    -8.46866    -6.12587     4.94273     1.35690     0.46638
  largest force 18.7 meV/Å
point 10
DAV:  14    -0.479696835120E+03    0.27037E-07   -0.79326E-07  3152   0.123E-02
   1 F= -.47969684E+03 E0= -.47969684E+03  d E =-.376330E-55
  in kB      -7.65531    -8.58080    -6.26543     4.95536     1.36956     0.37731
  largest force 8.7 meV/Å
point 11
DAV:  14    -0.479696841864E+03    0.51987E-08   -0.83210E-07  3104   0.133E-02
   1 F= -.47969684E+03 E0= -.47969684E+03  d E =-.551659E-55
  in kB      -7.55015    -8.46988    -6.19713     4.94479     1.39646     0.48617
  largest force 14.6 meV/Å
point 12
DAV:  14    -0.479696849754E+03   -0.10055E-06   -0.87336E-07  2912   0.136E-02
   1 F= -.47969685E+03 E0= -.47969685E+03  d E =-.248246E-54
  in kB      -7.57297    -8.51443    -6.19280     4.91373     1.37354     0.41055
  largest force 7.4 meV/Å
point 13
DAV:  14    -0.479696849160E+03   -0.12345E-06   -0.73855E-07  2912   0.115E-02
   1 F= -.47969685E+03 E0= -.47969685E+03  d E =-.318973E-54
  in kB      -7.59715    -8.51451    -6.21563     4.99863     1.35162     0.45307
  largest force 10.1 meV/Å
point 14
DAV:  14    -0.479696855348E+03   -0.52278E-08   -0.60729E-07  2912   0.102E-02
   1 F= -.47969686E+03 E0= -.47969686E+03  d E =-.388883E-54
  in kB      -7.55620    -8.49426    -6.20302     4.91132     1.40042     0.44477
  largest force 6.6 meV/Å
point 15
DAV:  14    -0.479696848648E+03   -0.60951E-07   -0.64457E-07  2912   0.115E-02
   1 F= -.47969685E+03 E0= -.47969685E+03  d E =-.108507E-53
  in kB      -7.59643    -8.53957    -6.20733     4.91702     1.37175     0.43649
  largest force 7.2 meV/Å
point 16
DAV:  14    -0.479696850512E+03   -0.11094E-06   -0.80947E-07  2936   0.118E-02
   1 F= -.47969685E+03 E0= -.47969685E+03  d E =-.171087E-53
  in kB      -7.59669    -8.51752    -6.20265     4.98066     1.36010     0.42108
  largest force 8.8 meV/Å
point 17
DAV:  14    -0.479696851224E+03   -0.63053E-07   -0.86909E-07  2912   0.129E-02
   1 F= -.47969685E+03 E0= -.47969685E+03  d E =-.154928E-53
  in kB      -7.57550    -8.51234    -6.22443     4.92694     1.37378     0.44770
  largest force 6.5 meV/Å
point 18
DAV:  14    -0.479696867589E+03   -0.67383E-07   -0.71898E-07  2912   0.108E-02
   1 F= -.47969687E+03 E0= -.47969687E+03  d E =-.352416E-53
  in kB      -7.60380    -8.54786    -6.20195     4.95148     1.36716     0.42090
  largest force 5.0 meV/Å
point 19
DAV:  14    -0.479696867859E+03   -0.95642E-08   -0.95373E-08  2576   0.394E-03
   1 F= -.47969687E+03 E0= -.47969687E+03  d E =-.446207E-53
  in kB      -7.59664    -8.54287    -6.19787     4.94899     1.36948     0.42197
  largest force 4.6 meV/Å
```

The last point's cell, positions and forces are:

```
  volume of cell :      449.33
      direct lattice vectors                 reciprocal lattice vectors
    -5.771338600  0.045207200  0.008430900    -0.173477188 -0.023318782 -0.016773535
    -1.170620800  8.702463500  0.008654100     0.000961868  0.114997795  0.041814804
     0.428590700  3.252134000 -8.953778300    -0.000162417  0.000089192 -0.111660074

 POSITION                                       TOTAL-FORCE (eV/Angst)
 -----------------------------------------------------------------------------------
     -4.33530      3.89058     -8.72048        -0.000940      0.002871     -0.003491
     -6.60412      7.38181     -0.13946        -0.000564     -0.000941     -0.000326
     -4.42191      3.56241     -6.71588         0.001331      0.000834     -0.000121
     -2.52836      8.49239     -2.24931         0.000939      0.000287     -0.000410
     -0.40448      4.66738     -8.90702         0.000828      0.000332      0.000354
     -5.34836      9.21151     -1.74687         0.000735      0.000361      0.000838
     -1.56901      2.87283     -7.32697         0.001411      0.000430      0.000934
     -5.74669      9.75044     -4.28352        -0.001058     -0.000401      0.000800
     -1.20068      2.36329     -4.75533         0.000415     -0.000248      0.000094
     -5.16084      8.31163     -8.20785         0.000551     -0.000377     -0.000164
     -4.32776      6.21044     -6.40961        -0.000237     -0.000083      0.000997
     -2.64418      5.85110     -2.62810         0.001595      0.000082     -0.000443
     -1.79176      3.77914     -0.82127        -0.001102      0.000003     -0.000696
     -1.25239      9.45384     -6.61061         0.000076     -0.000152     -0.000397
     -4.03194      6.86639     -0.44337        -0.000734      0.000940      0.000735
     -2.76875      4.56860     -4.92537        -0.000308      0.000078      0.000442
     -1.42992      7.41638     -4.45377        -0.001676     -0.000141     -0.001268
     -1.17540      6.56436     -7.07433         0.000506     -0.000021     -0.000010
     -3.04297      2.67845     -2.82348         0.000086      0.000581     -0.000820
     -5.70818      2.60895     -2.40219         0.000682     -0.000796      0.000909
     -3.92395      9.42902     -6.21489        -0.001383      0.000449     -0.000010
     -5.46914      4.66535     -4.53234        -0.000134     -0.000881     -0.001104
     -5.78515      5.51203     -1.96047         0.000783     -0.000784     -0.000062
     -2.94598      5.27563     -8.59489         0.000166     -0.001582      0.001390
     -4.15286      7.54223     -4.12446        -0.001116     -0.000311      0.001036
     -4.23673      4.72735     -5.64571         0.001074     -0.001187     -0.001216
     -2.70245      7.35253     -3.38053        -0.002172      0.000979     -0.000215
     -1.46963      5.87757     -8.58703         0.003319     -0.000551      0.000074
     -4.37720      1.67252     -2.81495        -0.001263      0.000501      0.001299
     -2.58094     10.41931     -6.21492        -0.001659     -0.000256      0.000833
     -5.50986      6.21579     -0.44732         0.000482     -0.001734     -0.000750
     -2.70304      8.25499     -0.30348         0.000411      0.000151      0.000004
     -1.36810      4.08917     -3.04301         0.000366      0.001195      0.000047
     -5.59013      8.00858     -5.99037        -0.001409      0.000371      0.000712
 -----------------------------------------------------------------------------------
    total drift:                                0.004746      0.001339     -0.009862
```

### From the stresses to their changes

With a finite basis, VASP's normal stresses carry an offset, which its energies don't, and which falls as one over the volume. It can be read from any strain that changes the volume, provided that both its cells settled and stayed in the same state. Between the two signs, Simpson's rule gives the work per volume as (σ₊ + 4σ₀ + σ₋)·ε/3, and the excess of that over the rise in energy per volume, divided by the change in relative volume, is the offset.

| strain | work (MPa) | rise in energy (MPa) | change in relative volume | offset (GPa) |
| --- | --- | --- | --- | --- |
| 1 | 15.89 | 0.65 | 0.020 | 0.762 |
| 2 | 15.79 | 0.79 | 0.020 | 0.750 |
| 3 | 15.31 | -0.06 | 0.020 | 0.768 |

Their median, 0.762 GPa, times the unstrained volume over the cell's own, is taken off every normal stress from here on. The values span 0.018 GPa. That leaves the unstrained cell with a stress of 0.042 0.031 0.019 -0.006 0.019 0.008 GPa.

Strain 1. Less the offset, the relaxed stress is 0.862 0.377 0.403 0.046 -0.082 0.016 GPa, and the opposite strain's -0.834 -0.361 -0.406 -0.044 0.122 -0.013. Half their difference is 0.848 0.369 0.404 0.045 -0.102 0.014 GPa. From the first points, with the atoms clamped, it is 3.216 1.318 0.959 0.008 -0.030 0.084 GPa. The atoms relaxed away from where the strain put them. Taking half the difference between the two signs, the root mean square and the largest shift of each element are, in mÅ: Li 8.0 and 8.0; O 21.4 and 38.0; Cr 16.4 and 18.4; Cu 18.2 and 18.2; Pa 6.3 and 6.4.

Strain 2. Less the offset, the relaxed stress is 0.386 0.708 0.226 0.008 0.033 -0.042 GPa, and the opposite strain's -0.338 -0.666 -0.207 -0.017 -0.013 0.059. Half their difference is 0.362 0.687 0.216 0.012 0.023 -0.050 GPa. From the first points, with the atoms clamped, it is 1.309 2.767 1.398 -0.080 0.017 -0.162 GPa. The atoms relaxed away from where the strain put them. Taking half the difference between the two signs, the root mean square and the largest shift of each element are, in mÅ: Li 11.6 and 11.6; O 24.1 and 42.5; Cr 9.1 and 15.1; Cu 9.4 and 9.4; Pa 7.7 and 7.8.

Strain 3. Less the offset, the relaxed stress is 0.416 0.232 1.032 0.056 -0.021 0.110 GPa, and the opposite strain's -0.394 -0.193 -1.088 -0.069 0.048 -0.105. Half their difference is 0.405 0.213 1.060 0.062 -0.035 0.107 GPa. From the first points, with the atoms clamped, it is 0.949 1.397 3.208 0.223 0.064 0.165 GPa. The atoms relaxed away from where the strain put them. Taking half the difference between the two signs, the root mean square and the largest shift of each element are, in mÅ: Li 14.3 and 14.3; O 22.0 and 33.5; Cr 10.3 and 18.7; Cu 16.5 and 16.5; Pa 6.7 and 6.8.

Strain 4. Less the offset, the relaxed stress is 0.104 0.041 0.103 0.472 0.165 0.140 GPa, and the opposite strain's -0.037 -0.001 -0.091 -0.492 -0.140 -0.137. Half their difference is 0.070 0.021 0.097 0.482 0.153 0.138 GPa. From the first points, with the atoms clamped, it is 0.001 -0.132 0.323 1.789 0.277 0.120 GPa. The atoms relaxed away from where the strain put them. Taking half the difference between the two signs, the root mean square and the largest shift of each element are, in mÅ: Li 9.4 and 9.4; O 17.5 and 27.3; Cr 13.5 and 18.2; Cu 14.1 and 14.1; Pa 8.2 and 8.6.

Strain 5. Less the offset, the relaxed stress is -0.107 0.060 -0.037 0.147 0.376 0.060 GPa, and the opposite strain's 0.193 -0.014 0.069 -0.161 -0.335 -0.048. Half their difference is -0.150 0.037 -0.053 0.154 0.356 0.054 GPa. From the first points, with the atoms clamped, it is -0.058 0.011 0.082 0.277 1.277 0.036 GPa. The atoms relaxed away from where the strain put them. Taking half the difference between the two signs, the root mean square and the largest shift of each element are, in mÅ: Li 8.8 and 8.8; O 27.9 and 45.8; Cr 13.3 and 15.6; Cu 6.2 and 6.2; Pa 18.7 and 18.9.

Strain 6. Less the offset, the relaxed stress is 0.040 -0.062 0.175 0.138 0.066 0.477 GPa, and the opposite strain's -0.003 0.092 -0.142 -0.137 -0.042 -0.495. Half their difference is 0.022 -0.077 0.159 0.137 0.054 0.486 GPa. From the first points, with the atoms clamped, it is 0.136 -0.234 0.255 0.121 0.036 1.839 GPa. The atoms relaxed away from where the strain put them. Taking half the difference between the two signs, the root mean square and the largest shift of each element are, in mÅ: Li 5.1 and 5.1; O 25.8 and 41.4; Cr 24.0 and 31.2; Cu 11.0 and 11.0; Pa 20.6 and 20.8.

### Checks

The energies give a second estimate of each strain's stiffness, ε·Cε/|ε|², which owes nothing to the stresses. It can be much noisier, since the number of plane waves changes in steps with the cell, and so is only a check against gross errors. The sag is the work done on a cell, by the trapezoid rule, less its rise in energy, as a mean over the two signs. It is near zero if the response is linear, and large if the atoms or electrons fell into another state.

| strain | stiffness from the stresses (GPa) | from the energies (GPa) | mean sag (meV/atom) | largest shift of an atom (mÅ) | largest stress that the fit misses (GPa) |
| --- | --- | --- | --- | --- | --- |
| 1 | 84.8 | 81.9 | 0.012 | 40.2 | 0.003 |
| 2 | 68.7 | 70.7 | -0.008 | 43.4 | 0.003 |
| 3 | 106.0 | 101.8 | 0.017 | 38.6 | 0.002 |
| 4 | 32.2 | 31.0 | 0.011 | 28.5 | 0.001 |
| 5 | 23.7 | 22.9 | 0.008 | 48.2 | 0.001 |
| 6 | 32.4 | 30.8 | 0.015 | 44.9 | 0.001 |

To test the k-mesh, strain 1's relaxed cells were calculated again on a 5×3×3 mesh, without relaxing further. Less the offset, the stress came out, in GPa, as:

```
strain 1          0.8605 0.3749 0.4003 0.0462 -0.0826 0.0161
strain 1 reversed -0.8333 -0.3608 -0.4063 -0.0445 0.1218 -0.0128
```

Divided by the strain's smallest component, 1%, the change in half their difference moves a constant by at most 0.11 GPa.

To test the strain's size, strain 6 was repeated at half of it.

For ε₆ = 0.75%, the points were:

```
point 1
DAV:  15    -0.479697613291E+03    0.26955E-06   -0.63066E-06  4760   0.237E-02
   1 F= -.47969761E+03 E0= -.47969761E+03  d E =-.873409E-11
  in kB      -8.66429    -6.72691    -9.12513    -9.26734    -0.54263    -0.37271
  largest force 353.9 meV/Å
point 2
DAV:  12    -0.479704778324E+03   -0.12637E-06   -0.72291E-06  5072   0.282E-02
   1 F= -.47970478E+03 E0= -.47970478E+03  d E =-.315075E-59
  in kB      -8.04670    -7.44757    -8.58767    -2.40971    -0.79287    -0.47497
  largest force 16.6 meV/Å
point 3
DAV:  11    -0.479704706235E+03    0.61189E-06   -0.89703E-06  5488   0.282E-02
   1 F= -.47970471E+03 E0= -.47970471E+03  d E =-.226179E-18
  in kB      -8.00258    -7.46988    -8.49045    -2.64341    -0.45280    -0.47384
  largest force 14.2 meV/Å
point 4
DAV:   9    -0.479704907472E+03    0.10384E-05   -0.83737E-06  5160   0.367E-02
   1 F= -.47970491E+03 E0= -.47970491E+03  d E =-.137128E-17
  in kB      -8.02776    -7.54155    -8.64838    -2.64405    -0.64662    -0.38320
  largest force 7.6 meV/Å
point 5
DAV:  14    -0.479704817623E+03   -0.10388E-06   -0.94143E-07  3488   0.153E-02
   1 F= -.47970482E+03 E0= -.47970482E+03  d E =-.332055E-16
  in kB      -8.09906    -7.71004    -8.73411    -2.51551    -0.69163    -0.34405
  largest force 13.1 meV/Å
point 6
DAV:  14    -0.479704919741E+03    0.17099E-08   -0.74842E-07  3056   0.133E-02
   1 F= -.47970492E+03 E0= -.47970492E+03  d E =-.126933E-15
  in kB      -8.05308    -7.48134    -8.57244    -2.49897    -0.63709    -0.43307
  largest force 9.0 meV/Å
point 7
DAV:  14    -0.479704916037E+03   -0.70388E-07   -0.76191E-07  3080   0.121E-02
   1 F= -.47970492E+03 E0= -.47970492E+03  d E =-.241657E-15
  in kB      -8.01383    -7.62905    -8.67334    -2.44770    -0.66366    -0.30390
  largest force 8.1 meV/Å
point 8
DAV:  14    -0.479704925289E+03   -0.77151E-07   -0.67035E-07  2936   0.110E-02
   1 F= -.47970493E+03 E0= -.47970493E+03  d E =-.119656E-14
  in kB      -8.08671    -7.52427    -8.60853    -2.42925    -0.66606    -0.44307
  largest force 7.1 meV/Å
point 9
DAV:  14    -0.479704894730E+03   -0.10794E-06   -0.10362E-06  3104   0.142E-02
   1 F= -.47970489E+03 E0= -.47970489E+03  d E =-.253769E-14
  in kB      -8.06976    -7.52432    -8.65051    -2.45389    -0.63712    -0.39433
  largest force 10.7 meV/Å
point 10
DAV:  14    -0.479704917468E+03    0.63737E-08   -0.86585E-07  3104   0.139E-02
   1 F= -.47970492E+03 E0= -.47970492E+03  d E =-.484436E-14
  in kB      -8.03223    -7.54601    -8.60615    -2.46528    -0.67021    -0.35089
  largest force 7.6 meV/Å
point 11
DAV:  14    -0.479704918117E+03   -0.19794E-07   -0.76174E-07  2936   0.121E-02
   1 F= -.47970492E+03 E0= -.47970492E+03  d E =-.849872E-14
  in kB      -8.08168    -7.59802    -8.70083    -2.44902    -0.65417    -0.41140
  largest force 8.9 meV/Å
point 12
DAV:  14    -0.479704939184E+03   -0.13693E-06   -0.71229E-07  2912   0.112E-02
   1 F= -.47970494E+03 E0= -.47970494E+03  d E =-.251380E-13
  in kB      -8.06322    -7.47574    -8.59397    -2.40927    -0.66043    -0.42616
  largest force 6.0 meV/Å
point 13
DAV:  14    -0.479704917829E+03   -0.18405E-07   -0.65150E-07  2912   0.112E-02
   1 F= -.47970492E+03 E0= -.47970492E+03  d E =-.354376E-13
  in kB      -8.04248    -7.56973    -8.62993    -2.47590    -0.66463    -0.35212
  largest force 7.2 meV/Å
point 14
DAV:  14    -0.479704909189E+03   -0.11718E-07   -0.77702E-07  2912   0.116E-02
   1 F= -.47970491E+03 E0= -.47970491E+03  d E =-.793639E-13
  in kB      -8.06086    -7.56001    -8.68578    -2.48378    -0.64850    -0.40954
  largest force 7.8 meV/Å
point 15
DAV:  14    -0.479704955790E+03   -0.14815E-06   -0.80052E-07  2936   0.115E-02
   1 F= -.47970496E+03 E0= -.47970496E+03  d E =-.171235E-12
  in kB      -8.08358    -7.49996    -8.61883    -2.39987    -0.66830    -0.42740
  largest force 6.9 meV/Å
point 16
DAV:  14    -0.479704922513E+03    0.35554E-07   -0.69092E-07  2912   0.114E-02
   1 F= -.47970492E+03 E0= -.47970492E+03  d E =-.369688E-12
  in kB      -8.05284    -7.51992    -8.59580    -2.45481    -0.65849    -0.39296
  largest force 6.8 meV/Å
point 17
DAV:  14    -0.479704932535E+03   -0.78289E-07   -0.67851E-07  2912   0.104E-02
   1 F= -.47970493E+03 E0= -.47970493E+03  d E =-.829810E-12
  in kB      -8.09240    -7.59088    -8.71211    -2.50086    -0.64865    -0.38840
  largest force 6.5 meV/Å
point 18
DAV:  14    -0.479704934363E+03   -0.10128E-06   -0.74131E-07  2912   0.109E-02
   1 F= -.47970493E+03 E0= -.47970493E+03  d E =-.173684E-11
  in kB      -8.08120    -7.50604    -8.62440    -2.40857    -0.68198    -0.45156
  largest force 6.9 meV/Å
point 19
DAV:  14    -0.479704939191E+03   -0.69853E-07   -0.66263E-07  2888   0.103E-02
   1 F= -.47970494E+03 E0= -.47970494E+03  d E =-.526027E-11
  in kB      -8.07679    -7.49034    -8.60928    -2.41105    -0.65976    -0.42353
  largest force 6.7 meV/Å
point 20
DAV:  14    -0.479704939397E+03   -0.73996E-08   -0.10043E-07  2576   0.383E-03
   1 F= -.47970494E+03 E0= -.47970494E+03  d E =-.124402E-10
  in kB      -8.05056    -7.46338    -8.58268    -2.41004    -0.66084    -0.42475
  largest force 4.2 meV/Å
```

For ε₆ = −0.75%, the points were:

```
point 1
DAV:  16    -0.479697411911E+03   -0.30117E-06   -0.14247E-06  4232   0.170E-02
   1 F= -.47969741E+03 E0= -.47969741E+03  d E =-.581552E-52
  in kB      -7.35275    -9.12514    -6.61600     9.11958     0.66400    -0.01909
  largest force 358.7 meV/Å
point 2
DAV:  12    -0.479704124197E+03   -0.42462E-07   -0.55697E-06  4776   0.279E-02
   1 F= -.47970412E+03 E0= -.47970412E+03  d E =-.286807E-18
  in kB      -7.49347    -8.26591    -7.00635     2.44484     0.81391     0.30987
  largest force 18.4 meV/Å
point 3
DAV:  14    -0.479703216401E+03    0.89214E-06   -0.25588E-06  4000   0.209E-02
   1 F= -.47970322E+03 E0= -.47970322E+03  d E =-.366795E-14
  in kB      -8.11368    -8.08128    -7.06657     2.14402     0.52389    -0.21775
  largest force 37.3 meV/Å
point 4
DAV:  12    -0.479704352006E+03    0.12280E-05   -0.28239E-06  4352   0.288E-02
   1 F= -.47970435E+03 E0= -.47970435E+03  d E =-.635894E-13
  in kB      -7.98688    -8.43877    -7.19241     2.59628     0.68899     0.20109
  largest force 7.0 meV/Å
point 5
DAV:  14    -0.479704162702E+03    0.55850E-07   -0.85073E-07  3368   0.125E-02
   1 F= -.47970416E+03 E0= -.47970416E+03  d E =-.404588E-11
  in kB      -8.06387    -8.28548    -6.98571     2.49229     0.60861    -0.08906
  largest force 17.0 meV/Å
point 6
DAV:  14    -0.479704377230E+03   -0.32118E-06   -0.76966E-07  3224   0.119E-02
   1 F= -.47970438E+03 E0= -.47970438E+03  d E =-.605361E-61
  in kB      -7.86597    -8.28309    -7.01635     2.53091     0.67430     0.12899
  largest force 6.1 meV/Å
point 7
DAV:  14    -0.479704352891E+03   -0.91404E-07   -0.79746E-07  2936   0.115E-02
   1 F= -.47970435E+03 E0= -.47970435E+03  d E =-.150333E-58
  in kB      -7.90999    -8.31031    -7.05719     2.35070     0.70881     0.04844
  largest force 8.1 meV/Å
point 8
DAV:  14    -0.479704379169E+03   -0.58615E-07   -0.59369E-07  2912   0.987E-03
   1 F= -.47970438E+03 E0= -.47970438E+03  d E =-.213569E-57
  in kB      -7.84934    -8.30652    -7.03274     2.44078     0.69536     0.12977
  largest force 6.4 meV/Å
point 9
DAV:  14    -0.479704368526E+03   -0.54650E-07   -0.53698E-07  2912   0.983E-03
   1 F= -.47970437E+03 E0= -.47970437E+03  d E =-.296597E-56
  in kB      -7.90364    -8.24316    -7.01362     2.47666     0.69991     0.06660
  largest force 6.1 meV/Å
point 10
DAV:  14    -0.479704371845E+03   -0.49095E-07   -0.64718E-07  2912   0.106E-02
   1 F= -.47970437E+03 E0= -.47970437E+03  d E =-.153394E-55
  in kB      -7.83289    -8.26813    -7.01418     2.38172     0.72893     0.14256
  largest force 5.9 meV/Å
point 11
DAV:  14    -0.479704372135E+03   -0.10648E-07   -0.98540E-08  2840   0.391E-03
   1 F= -.47970437E+03 E0= -.47970437E+03  d E =-.486193E-55
  in kB      -7.84036    -8.27854    -7.01967     2.38508     0.72597     0.14139
  largest force 2.8 meV/Å
```

Less the offset, the relaxed stress is 0.043 -0.016 0.096 0.066 0.042 0.241 GPa, and the opposite strain's 0.022 0.066 -0.060 -0.073 -0.014 -0.239. Half their difference is 0.011 -0.041 0.078 0.069 0.028 0.240 GPa. Doubled, that is 0.021 -0.082 0.156 0.139 0.057 0.480 GPa, against the whole strain's 0.022 -0.077 0.159 0.137 0.054 0.486. The difference has a part of 0.0024 GPa that is common to the three normal stresses, and at most 0.0066 GPa besides. The first is read as noise in the pressure, which any strain would have, and over a normal strain of 1% it is 0.24 GPa in a constant. The second holds noise as well as any curvature, and over the whole strain's smallest component, 1.5%, it is 0.44 GPa.

### The tensor

A least-squares fit of a tensor with the crystal's symmetry to all these stresses has 15 to spare. It leaves at most 0.34 GPa unexplained in a constant, and a standard deviation of 0.17 GPa. With the atoms relaxed it is, in GPa:

```
    84.8     36.5     40.5      4.6    -10.1      1.4
    36.5     68.7     21.4      1.4      2.4     -5.1
    40.5     21.4    106.0      6.4     -3.5     10.6
     4.6      1.4      6.4     32.2     10.2      9.2
   -10.1      2.4     -3.5     10.2     23.7      3.6
     1.4     -5.1     10.6      9.2      3.6     32.4
```

With the atoms clamped it is:

```
   321.6    131.4     95.4      0.3     -3.6      8.9
   131.4    276.7    139.8     -8.6      1.0    -15.8
    95.4    139.8    320.8     21.8      5.8     16.9
     0.3     -8.6     21.8    119.2     18.5      8.0
    -3.6      1.0      5.8     18.5     85.2      2.4
     8.9    -15.8     16.9      8.0      2.4    122.6
```

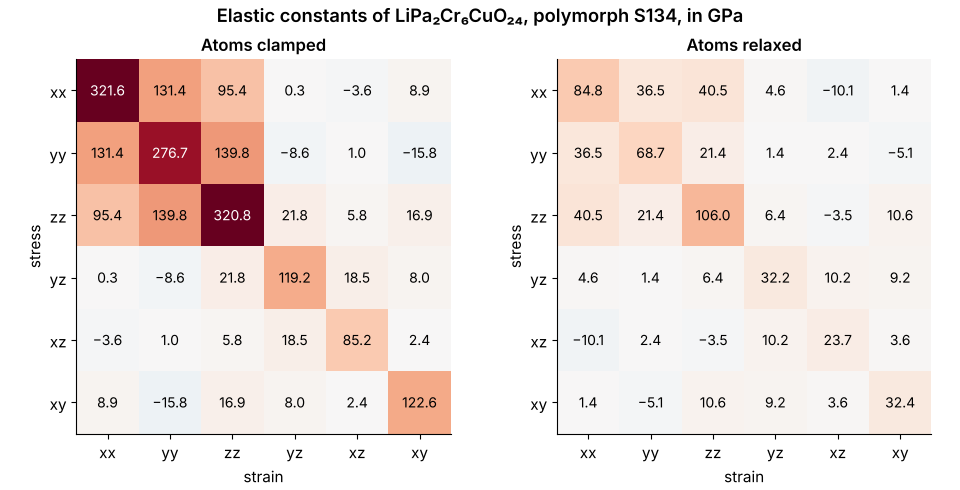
The elastic constants of polymorph S134 in GPa, with the atoms carried along by the strain (left) and after they relax (right). The atoms' own relaxation lowers the six diagonal constants by 67 to 75%.

The error bar of a constant is taken as the root of the summed squares of the fit's scatter, the change with the mesh and the change with the size of the strain, which is √(0.17² + 0.11² + 0.44²) = 0.48 GPa. A constant with an index of 1, 2 or 3 also has the noise in the pressure, which makes √(0.48² + 0.24²) = 0.54 GPa. It covers those alone, as far as the runs here test them. It leaves out the cutoff, the Fourier grids, the limit on forces, the stress left in the unstrained cell, the functional's error and the effect of temperature.

A crystal is mechanically stable if every strain costs energy, which needs all six eigenvalues to be positive in Kelvin's form, where each shear's row and column is multiplied by √2. They are 24.0, 40.2, 49.7, 69.0, 94.7 and 158.5 GPa. It is mechanically stable, since the tensor's least eigenvalue is 24.0 GPa, for a strain in the proportions ε₁ = 0.49, ε₂ = −0.42, ε₄ = −0.56, ε₅ = 1. This tests uniform strains only. The atoms relax within each strained cell's own size and symmetry, so an unstable vibration need not show.

### A polycrystal's moduli

The compliance is the tensor's inverse. In 1/TPa it is:

```
   19.67    -9.24    -4.95    -4.69    10.65    -0.56
   -9.24    20.47    -1.43     1.95    -7.72     4.41
   -4.95    -1.43    12.07    -0.76     0.74    -3.83
   -4.69     1.95    -0.76    40.12   -18.29    -8.58
   10.65    -7.72     0.74   -18.29    55.90    -2.95
   -0.56     4.41    -3.83    -8.58    -2.95    35.59
```

Voigt's bound gives every grain the same strain. With A = C₁₁ + C₂₂ + C₃₃ = 259.5, B = C₁₂ + C₁₃ + C₂₃ = 98.5 and D = C₄₄ + C₅₅ + C₆₆ = 88.3 GPa, the bulk modulus is (A + 2B)/9 = 50.7 GPa and the shear modulus (A − B + 3D)/15 = 28.4 GPa. Reuss's bound gives every grain the same stress. The same sums of the compliance are A′ = 52.20, B′ = -15.62 and D′ = 131.61 per TPa, so the bulk modulus is 1/(A′ + 2B′) = 47.7 GPa and the shear modulus 15/(4A′ − 4B′ + 3D′) = 22.5 GPa.

Hill's means of the two bounds are K = 49.2 GPa and G = 25.5 GPa. Young's modulus is then 9KG/(3K + G) = 65.1 GPa, and Poisson's ratio (3K − 2G)/(6K + 2G) = 0.279. The universal index of anisotropy comes from the ratios of the bounds, as 5 × 28.393/22.519 + 50.718/47.682 − 6 = 1.37, where an isotropic solid has 0.

Pugh's ratio K/G is 1.93. The larger it is, the more easily the crystal shears for its resistance to compression.

### How it depends on direction

Written with four indices, C_ijkl is the entry of Voigt's matrix, and S_ijkl is that of the compliance above, halved for each of its two pairs of indices that is a shear. Along a unit vector n, Young's modulus is 1/(S_ijkl n_i n_j n_k n_l), and the linear compressibility, by which a pressure shortens that direction, is S_ijkk n_i n_j. The shear modulus and Poisson's ratio also depend on a second direction at right angles, so the table has their ranges. The squares of the three sound speeds are the eigenvalues of C_ijkl n_j n_l over the density. The directions are those of the conventional cell.

| direction | Young's modulus (GPa) | linear compressibility (1/TPa) | shear modulus (GPa) | Poisson's ratio | sound speeds (km/s) |
| --- | --- | --- | --- | --- | --- |
| [1 0 0] | 50.9 | 5.47 | 17.7 to 28.4 | 0.20 to 0.52 | 2.14, 2.72, 4.36 |
| [0 1 0] | 52.6 | 9.73 | 20.6 to 27.9 | -0.01 to 0.50 | 2.17, 2.83, 4.04 |
| [0 0 1] | 74.8 | 7.13 | 18.0 to 28.0 | 0.14 to 0.33 | 2.13, 2.70, 4.65 |
| [1 1 0] | 52.5 | 8.85 | 21.1 to 35.6 | 0.17 to 0.37 | 2.33, 2.84, 4.18 |
| [1 −1 0] | 81.4 | 8.12 | 13.0 to 21.5 | 0.02 to 0.32 | 1.82, 2.25, 4.50 |
| [1 0 1] | 42.9 | 8.33 | 20.1 to 42.5 | 0.17 to 0.47 | 2.27, 3.11, 4.09 |
| [1 0 −1] | 81.3 | 5.17 | 20.0 to 25.9 | -0.05 to 0.63 | 2.15, 2.42, 4.84 |
| [0 1 1] | 54.5 | 4.79 | 23.2 to 33.9 | 0.13 to 0.61 | 2.46, 2.83, 4.70 |
| [0 1 −1] | 57.4 | 10.10 | 17.6 to 35.3 | -0.01 to 0.43 | 2.08, 2.83, 4.09 |
| [1 1 1] | 103.2 | 6.37 | 12.3 to 28.3 | -0.06 to 0.40 | 1.68, 2.56, 5.10 |
| [1 1 −1] | 54.8 | 8.86 | 25.6 to 30.6 | 0.10 to 0.41 | 2.47, 2.58, 4.21 |
| [1 −1 1] | 58.3 | 10.10 | 14.9 to 30.8 | -0.05 to 0.46 | 1.92, 2.69, 4.16 |
| [1 −1 −1] | 49.5 | 3.84 | 25.1 to 35.7 | 0.20 to 0.61 | 2.52, 2.87, 4.47 |

Over all directions, given as Cartesian unit vectors, Young's modulus runs from 34.5 GPa along (0.82, -0.17, 0.55) to 105.5 GPa along (0.43, 0.55, 0.71), and the linear compressibility runs from 3.49 per TPa along (-0.67, 0.20, 0.72) to 10.54 per TPa along (-0.14, 0.91, -0.38). The shear modulus runs from 12.3 to 47.1 GPa, and Poisson's ratio from -0.10 to 0.71. For some directions of pull it widens sideways, with a negative Poisson's ratio.

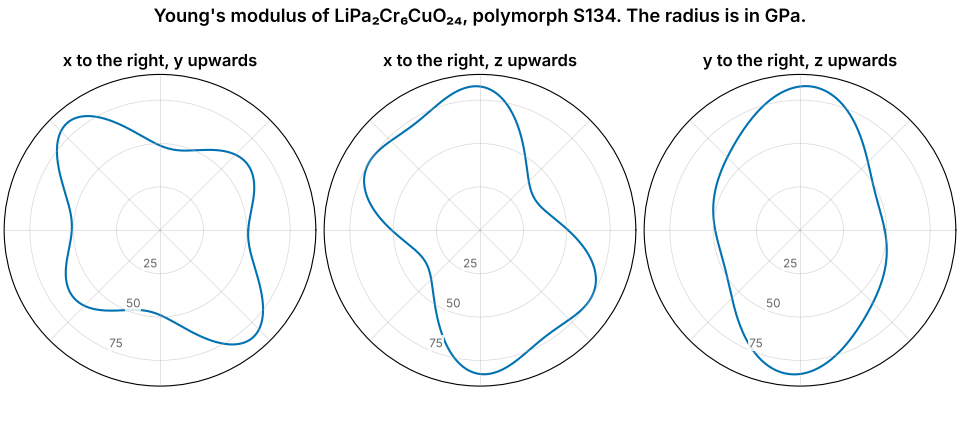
Young's modulus of polymorph S134 along each direction in the three Cartesian planes. An isotropic solid would give three equal circles. Over all directions, in these planes or not, it runs from 34.5 to 105.5 GPa.

### Sound and the Debye temperature

With the standard atomic masses, the cell's 1228.51 u in 449.35 Å³ make a density ρ of 4.540 g/cm³. In a polycrystal the longitudinal speed is √((K + 4G/3)/ρ) = 4.279 km/s and the transverse √(G/ρ) = 2.368 km/s. With these as v_l and v_t, Debye's mean speed is v = [(2/v_t³ + 1/v_l³)/3]^(−1/3) = 2.638 km/s. Averaging the single crystal's own 1/v³ over directions gives 2.587 km/s instead. With 34 atoms in the cell, Debye's wave number is k_D = (6π² N/V)^(1/3) = 1.6486 per Å, and the Debye temperature is ħ k_D v/k_B = 332 K. It governs the lattice's heat capacity at low temperatures, and ignores the optical branches.

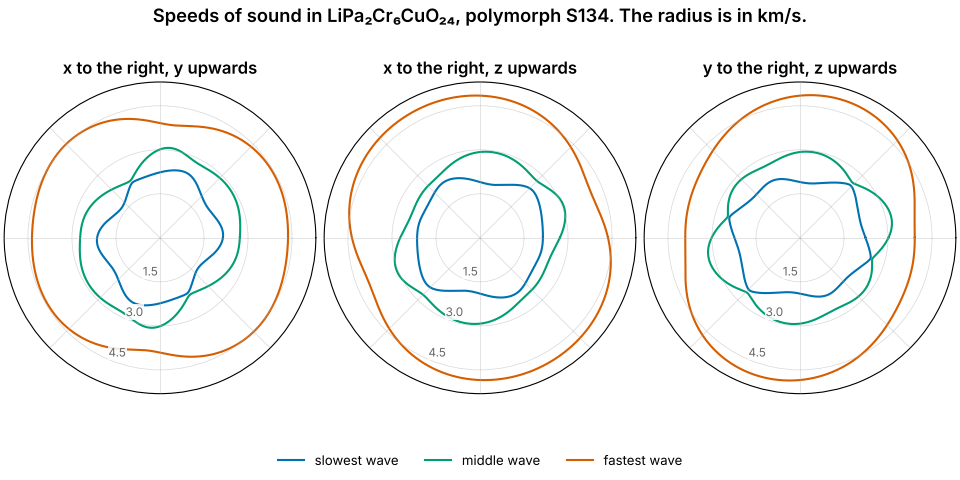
The phase speeds of the three sound waves of polymorph S134 along each direction in the three Cartesian planes. In these planes the slowest falls to 1.66 km/s, and the fastest reaches 4.92 km/s.

For error bars, the working above was repeated on 1,000 tensors. In each, every independent constant was shifted by a Gaussian draw with a standard deviation of 0.48 GPa. The noise in the pressure, 0.24 GPa, was drawn once for all the constants whose indices are both at most 3, and separately for each that has one such index. Half the range that holds the middle 68% of the results gives K = 49.2 ± 0.3 GPa, G = 25.5 ± 0.2 GPa, a Young's modulus of 65.1 ± 0.5 GPa, a Poisson's ratio of 0.279 ± 0.002, a longitudinal speed of 4.28 ± 0.01 km/s, a transverse speed of 2.37 ± 0.01 km/s and a Debye temperature of 332 ± 2 K. These leave out the uncertainty of Hill's mean itself, which the bounds put within ±1.5 GPa for K and ±2.9 GPa for G.

### Films

A film that is held to a substrate has an equal strain e in its plane and no stress on its faces. Its energy per volume is M e², where M is the plane's biaxial modulus, and its strain along the normal is proportional to e. The tensor gives these for the low-index planes:

| plane | biaxial modulus (GPa) | normal strain over e | energy at a misfit of 2% (meV/atom) |
| --- | --- | --- | --- |
| (1 0 0) | 70.5 | -0.98 | 2.3 |
| (0 1 0) | 96.4 | -0.84 | 3.2 |
| (0 0 1) | 94.2 | -0.56 | 3.1 |
| (1 1 0) | 97.2 | -0.65 | 3.2 |
| (1 0 1) | 66.8 | -1.12 | 2.2 |
| (1 0 −1) | 82.3 | -0.70 | 2.7 |
| (1 −1 0) | 93.7 | -0.65 | 3.1 |
| (0 1 1) | 77.5 | -0.81 | 2.6 |
| (0 1 −1) | 112.7 | -0.76 | 3.7 |
| (1 1 1) | 107.6 | -0.51 | 3.6 |
| (1 1 −1) | 85.7 | -0.81 | 2.8 |
| (1 −1 1) | 71.5 | -1.12 | 2.4 |
| (1 −1 −1) | 67.7 | -0.87 | 2.2 |

### How far to trust it

These are the constants of a perfect crystal at 0 K without vibrations. Warming usually softens a crystal, and pores soften a polycrystal much more. No error bar here covers the functional's own error. The cell has no centre of inversion, so a strain may polarise it. These constants are at zero electric field, and the sound speeds leave out the stiffening that such a polarisation would bring.

## Ideal strength of LiPa2Cr6CuO24, polymorph S134

The ideal strength is the highest stress that a perfect crystal bears before it gives way. A real one fails at its flaws far sooner, but the ideal strength sets the limit, and shows which bonds go first and whether shear or tension is the easier way to fail.

The settings and the unstrained structure are those of the elastic constants: VASP with plane waves up to 600 eV and r²SCAN+rVV10, in a cell of 34 atoms with a 4×3×2 k-mesh. There is no spin polarisation or spin–orbit coupling. A load is applied in steps, each to the last one's relaxed cell. One strain is imposed, and the other five and the atoms relax until those stresses match the unstrained cell's, to forces under 10 meV/Å, or 20 after eight points. A relaxation starts from a guess in the open learned potential PET-OMat, where that stays near the start. That guess could break a bond too soon, so where the stress falls by over 3% straight after its highest, the step is done again without it. A load ends once its stress has fallen by about 2% from its highest, or after twelve steps, or at a step that doesn't settle. So only the first peak is found, which may be a slip or a change of structure rather than a fracture. The first pull is across the most widely spaced planes. The shear slides the most widely spaced planes along their shortest repeat, in one sense only. The cell keeps whatever symmetry the load leaves it, so a weaker way of failing that breaks that symmetry, or needs a larger cell, would be missed. The numbers of k-points and of points in the Fourier grids stay as they were, so along a stretch the k-mesh gets finer and the grids coarser.

For each point the listings have VASP's last cycle, its energy in eV and its stress, and then the largest force. The stress is in kbar, in the order xx, yy, zz, xy, yz, zx, and is positive in compression. In the tables it is multiplied by −0.1 and resolved on the load. It is the true stress, and the strain is the engineering one. Normal stresses first have the finite basis's offset taken off, which is 0.762 GPa, with tension positive, times the unstrained volume over the cell's own. The unstrained cell keeps a stress of 0.042 0.031 0.019 -0.006 0.019 0.008 GPa, with tension positive and in the order xx, yy, zz, yz, xz, xy. Indices are the conventional cell's, and Cartesian directions refer to the frame that has x along a and y in the plane of a and b. The unstrained cell's last point was:

```
DAV:  14    -0.479707050550E+03   -0.11558E-07   -0.10715E-07  2600   0.446E-03
   1 F= -.47970705E+03 E0= -.47970705E+03  d E =-.491445E-57
  in kB      -8.03836    -7.92996    -7.81339    -0.07522     0.05794    -0.19163
```

Gaps are followed on the k-mesh alone, whose points are in the calculated cell's reciprocal vectors, so the true one may be smaller.

The levels, in eV, are:

```
on the mesh  k = 0.5000 0.3333 0.0000  highest filled 3.0828  lowest empty 3.8874
on the mesh  k = 0.0000 0.0000 0.5000  highest filled 2.9792  lowest empty 3.7915
```

The gap is 3.7915 − 3.0828 = 0.7087 eV.

### The pull across (0 0 1)

In Cartesian axes the pull is along (0.00, 0.00, 1.00). Each step adds a strain of 4% to the last cell.

Step 1:

```
point 1
DAV:  16    -0.479036655005E+03   -0.16066E-05   -0.22245E-06  4256   0.199E-02
   1 F= -.47903666E+03 E0= -.47903666E+03  d E =-.339140E-35
  in kB     -41.73921   -56.59696  -121.84015    -5.51782    -7.20801    -2.73768
  largest force 1725.4 meV/Å
point 2
DAV:  15    -0.479516454768E+03   -0.15779E-05   -0.10105E-05  5624   0.313E-02
   1 F= -.47951645E+03 E0= -.47951645E+03  d E =-.167601E-12
  in kB      -4.70249    -2.50821   -28.85921    -0.60933     0.63673     1.03884
  largest force 532.6 meV/Å
point 3
DAV:  13    -0.479530381452E+03    0.12018E-05   -0.12400E-05  5968   0.379E-02
   1 F= -.47953038E+03 E0= -.47953038E+03  d E =-.690934E-15
  in kB      -7.95990    -7.53693   -39.21349     0.27082     0.21576    -0.62162
  largest force 263.9 meV/Å
point 4
DAV:  12    -0.479533817207E+03   -0.37549E-06   -0.10275E-05  5808   0.321E-02
   1 F= -.47953382E+03 E0= -.47953382E+03  d E =-.160843E-16
  in kB      -8.66277    -9.15406   -39.01380    -0.15620    -0.18522    -0.48391
  largest force 81.2 meV/Å
point 5
DAV:  12    -0.479534269213E+03    0.14657E-05   -0.71701E-06  5232   0.307E-02
   1 F= -.47953427E+03 E0= -.47953427E+03  d E =-.734154E-15
  in kB      -8.48799    -8.28026   -36.98175    -0.15798     0.18814    -0.17985
  largest force 75.5 meV/Å
point 6
DAV:  11    -0.479535339643E+03    0.15742E-05   -0.89344E-06  5560   0.364E-02
   1 F= -.47953534E+03 E0= -.47953534E+03  d E =-.114931E-13
  in kB      -7.91444    -7.28018   -36.15136    -0.00698     0.34540    -0.15019
  largest force 46.8 meV/Å
point 7
DAV:  11    -0.479535644042E+03   -0.36952E-06   -0.42614E-06  4592   0.252E-02
   1 F= -.47953564E+03 E0= -.47953564E+03  d E =-.175430E-13
  in kB      -7.86963    -7.93499   -37.27339    -0.10664     0.13272    -0.34602
  largest force 40.0 meV/Å
point 8
DAV:  10    -0.479535741961E+03    0.11984E-05   -0.41237E-06  4392   0.289E-02
   1 F= -.47953574E+03 E0= -.47953574E+03  d E =-.211448E-13
  in kB      -7.98619    -8.00896   -37.14121    -0.10818     0.06664    -0.28741
  largest force 19.6 meV/Å
point 9
DAV:   8    -0.479535779757E+03   -0.19635E-06   -0.16832E-05  6608   0.410E-02
   1 F= -.47953578E+03 E0= -.47953578E+03  d E =-.503916E-13
  in kB      -7.38984    -7.10449   -36.19255    -0.00095     0.11444    -0.28759
  largest force 19.1 meV/Å
```

The last point's cell, positions and forces are:

```
  volume of cell :      458.17
      direct lattice vectors                 reciprocal lattice vectors
    -5.695697296  0.033519491 -0.006087735    -0.175690662 -0.023168440 -0.015731087
    -1.138557066  8.643511158 -0.014164608     0.000638487  0.115844159  0.040475967
     0.405293868  3.253571393 -9.318270613     0.000113810 -0.000160957 -0.107367300

 POSITION                                       TOTAL-FORCE (eV/Angst)
 -----------------------------------------------------------------------------------
     -4.31011      3.87083     -8.98415        -0.003637     -0.002529     -0.005768
     -6.46563      7.34122     -0.16053         0.000845      0.001692     -0.001358
     -4.41061      3.55916     -6.90909         0.003199      0.001412      0.001195
     -2.45531      8.41904     -2.41482        -0.000902      0.000279     -0.001052
     -0.44580      4.62782     -9.29255        -0.000326      0.010078      0.003818
     -5.24015      9.12712     -1.91490         0.000415      0.002911     -0.001700
     -1.59833      2.86088     -7.63359        -0.001775     -0.001180      0.000542
     -5.65264      9.65822     -4.46911        -0.001100     -0.004286     -0.008244
     -1.20528      2.41566     -5.02968         0.001586      0.007977      0.017325
     -5.06164      8.28796     -8.55685        -0.002173     -0.004308      0.008042
     -4.27785      6.20188     -6.60852         0.001381     -0.000376      0.001017
     -2.60294      5.79942     -2.82186        -0.001386     -0.000320     -0.000056
     -1.79852      3.72416     -0.87334         0.002180      0.003033     -0.003669
     -1.20080      9.44882     -6.88075         0.002311     -0.000506      0.000875
     -3.90537      6.78203     -0.50485        -0.004806     -0.002531     -0.000663
     -2.73456      4.54710     -5.13090         0.000201      0.003016     -0.001828
     -1.40817      7.37306     -4.69478        -0.003418      0.000667      0.001779
     -1.16656      6.57535     -7.47011         0.004592      0.005072      0.006914
     -3.00856      2.66921     -2.98018        -0.002863      0.001868     -0.000149
     -5.68345      2.53473     -2.56480         0.000911     -0.002095     -0.000915
     -3.86972      9.36815     -6.47301         0.000574     -0.003619      0.000358
     -5.39687      4.66389     -4.67491         0.003406     -0.001197     -0.000808
     -5.70128      5.41714     -1.97132        -0.000666      0.001628     -0.000775
     -2.97654      5.27784     -8.94443        -0.000687     -0.000029      0.000420
     -4.09015      7.51817     -4.30564         0.000263     -0.002157      0.002133
     -4.19540      4.70920     -5.82656        -0.002830     -0.002682     -0.002140
     -2.65119      7.31711     -3.57821         0.002697     -0.000275     -0.003948
     -1.49176      5.86372     -8.97465        -0.003065     -0.002475     -0.002896
     -4.31977      1.62492     -2.97511         0.000915      0.003243      0.012129
     -2.55431     10.40138     -6.50035        -0.003308     -0.003565     -0.017188
     -5.39339      6.14678     -0.46459         0.004081     -0.002286      0.001170
     -2.63016      8.18389     -0.39868         0.002122     -0.003929     -0.001058
     -1.33347      4.07269     -3.13319        -0.000557     -0.000284      0.009462
     -5.53896      7.95780     -6.30025         0.001821     -0.002245     -0.012965
 -----------------------------------------------------------------------------------
    total drift:                                0.017704      0.004234     -0.009287
```

The levels, in eV, are:

```
on the mesh  k = 0.5000 0.3333 0.0000  highest filled 2.8820  lowest empty 3.7123
on the mesh  k = 0.0000 0.0000 0.0000  highest filled 2.7375  lowest empty 3.5831
```

The gap is 3.5831 − 2.8820 = 0.7011 eV.

Step 2:

```
point 1
DAV:  16    -0.478557188576E+03   -0.96260E-06   -0.11320E-06  4232   0.145E-02
   1 F= -.47855719E+03 E0= -.47855719E+03  d E =-.527682E-39
  in kB     -39.19880   -53.01392  -143.85468    -5.20908    -6.71614    -3.27278
  largest force 1793.3 meV/Å
point 2
DAV:  17    -0.479090515821E+03   -0.59231E-06   -0.68957E-06  4288   0.256E-02
   1 F= -.47909052E+03 E0= -.47909052E+03  d E =-.397782E-26
  in kB      -6.16312    -4.35224   -48.64533    -1.51218    -0.05169     1.32424
  largest force 544.4 meV/Å
point 3
DAV:  14    -0.479162007026E+03   -0.15655E-05   -0.16606E-05  6064   0.297E-02
   1 F= -.47916201E+03 E0= -.47916201E+03  d E =-.134370E-26
  in kB      -8.35467    -8.05901   -49.07096    -0.76509    -1.52889    -0.48478
  largest force 335.4 meV/Å
point 4
DAV:  17    -0.479212453278E+03    0.58430E-06   -0.19099E-06  4224   0.204E-02
   1 F= -.47921245E+03 E0= -.47921245E+03  d E =-.819693E-50
  in kB     -10.14703   -12.07520   -45.59710     0.21602    -0.23927    -0.99763
  largest force 281.9 meV/Å
point 5
DAV:  15    -0.479204344437E+03    0.90770E-06   -0.41539E-06  4448   0.326E-02
   1 F= -.47920434E+03 E0= -.47920434E+03  d E =-.427032E-50
  in kB      -9.00410   -10.82547   -39.46156     1.83959     2.12342    -0.88740
  largest force 590.2 meV/Å
point 6
DAV:  16    -0.479226775383E+03   -0.10495E-05   -0.14633E-06  4256   0.208E-02
   1 F= -.47922678E+03 E0= -.47922678E+03  d E =-.156386E-56
  in kB      -7.35594    -8.24941   -39.96645     0.14934     0.37319    -0.46287
  largest force 66.1 meV/Å
point 7
DAV:  14    -0.479230298101E+03    0.16108E-05   -0.36094E-06  4320   0.247E-02
   1 F= -.47923030E+03 E0= -.47923030E+03  d E =-.604972E-61
  in kB      -7.03533    -6.38590   -37.11435    -0.78725    -0.14524     0.20409
  largest force 219.9 meV/Å
point 8
DAV:  14    -0.479231158458E+03   -0.15613E-05   -0.10101E-05  5912   0.255E-02
   1 F= -.47923116E+03 E0= -.47923116E+03  d E =-.277979E-59
  in kB      -7.80403    -8.42984   -40.43303     0.31746     0.62533    -0.62697
  largest force 240.3 meV/Å
point 9
DAV:  14    -0.479234174912E+03    0.11277E-05   -0.81919E-06  5576   0.245E-02
   1 F= -.47923417E+03 E0= -.47923417E+03  d E =-.453822E-59
  in kB      -8.01442    -8.58390   -38.98017     0.12945     0.19824    -0.59747
  largest force 146.0 meV/Å
point 10
DAV:  12    -0.479234662205E+03   -0.93962E-06   -0.57044E-06  4656   0.312E-02
   1 F= -.47923466E+03 E0= -.47923466E+03  d E =-.163896E-55
  in kB      -7.59158    -7.78156   -39.18603     0.10805     0.47646    -0.39016
  largest force 71.4 meV/Å
point 11
DAV:  11    -0.479235680704E+03   -0.11432E-05   -0.35083E-06  4256   0.262E-02
   1 F= -.47923568E+03 E0= -.47923568E+03  d E =-.969104E-60
  in kB      -8.14700    -7.58188   -38.04222    -0.13101    -0.07699    -0.09007
  largest force 95.7 meV/Å
point 12
DAV:  12    -0.479235931680E+03    0.57865E-06   -0.17406E-06  4208   0.210E-02
   1 F= -.47923593E+03 E0= -.47923593E+03  d E =-.387320E-56
  in kB      -7.58343    -7.73893   -38.51024    -0.01929     0.15274    -0.24863
  largest force 50.0 meV/Å
point 13
DAV:  11    -0.479235714504E+03    0.22868E-06   -0.24296E-06  4040   0.243E-02
   1 F= -.47923571E+03 E0= -.47923571E+03  d E =-.578089E-56
  in kB      -7.85368    -7.77563   -38.68687    -0.10221     0.21342    -0.23691
  largest force 21.0 meV/Å
point 14
DAV:  11    -0.479236141867E+03   -0.10531E-05   -0.18937E-06  4232   0.218E-02
   1 F= -.47923614E+03 E0= -.47923614E+03  d E =-.267839E-54
  in kB      -7.95430    -7.58229   -38.94320    -0.05609     0.14075    -0.16572
  largest force 36.0 meV/Å
point 15
DAV:  11    -0.479235926609E+03    0.81971E-06   -0.15092E-06  4064   0.192E-02
   1 F= -.47923593E+03 E0= -.47923593E+03  d E =-.102064E-54
  in kB      -7.80034    -7.74314   -38.53197    -0.08179     0.10627    -0.26017
  largest force 7.3 meV/Å
```

The last point's cell, positions and forces are:

```
  volume of cell :      463.97
      direct lattice vectors                 reciprocal lattice vectors
    -5.656447154  0.059429523  0.004317518    -0.177058776 -0.024509659 -0.015520779
    -1.170939649  8.480451134 -0.034007759     0.001272339  0.118251189  0.039214421
     0.405610413  3.212294896 -9.699844065    -0.000083272 -0.000425500 -0.103238836

 POSITION                                       TOTAL-FORCE (eV/Angst)
 -----------------------------------------------------------------------------------
     -4.42457      3.82607     -8.98327         0.002931      0.001356     -0.000854
     -6.43139      7.30325     -0.20641        -0.000736      0.001001      0.000121
     -4.45480      3.44856     -6.99279         0.000526     -0.003244      0.001074
     -2.39088      8.35074     -2.78581        -0.000409      0.002966     -0.003978
     -0.51627      4.50042     -9.66422         0.000576     -0.004296     -0.000060
     -5.15845      8.82846     -2.22330        -0.000144     -0.000647     -0.001802
     -1.67587      3.01321     -7.59398        -0.001359      0.000853      0.004663
     -5.65037      9.51459     -4.70964        -0.000205     -0.000178     -0.004372
     -1.19257      2.32438     -5.10807        -0.000573     -0.000594      0.000806
     -5.01525      8.25409     -8.88502        -0.000699     -0.000825     -0.003414
     -4.36392      6.08381     -6.83371         0.000287      0.000299      0.000587
     -2.49747      5.72266     -3.01441         0.000171     -0.001722     -0.000838
     -1.83440      3.61318     -0.94095         0.000967      0.002078      0.000247
     -1.24111      9.38094     -7.18605        -0.004397      0.003922      0.001904
     -3.84354      6.78283     -0.47315         0.000133      0.002338      0.000531
     -2.75071      4.50647     -5.30929         0.002407      0.000016      0.002523
     -1.44223      7.22863     -5.07449        -0.002386     -0.000848      0.002752
     -1.23478      6.50311     -7.91199        -0.000481      0.000089     -0.000136
     -2.96685      2.61960     -3.13037        -0.000726     -0.000337      0.000920
     -5.61283      2.44325     -2.63233         0.002436     -0.001650     -0.000884
     -3.88330      9.22755     -6.69125         0.000719      0.000967     -0.000284
     -5.37390      4.60431     -4.74407         0.001656      0.000983     -0.003074
     -5.59916      5.32780     -1.93052        -0.000796     -0.001794     -0.002824
     -3.05167      5.15699     -9.35905         0.000195      0.000024     -0.000318
     -4.08502      7.34230     -4.54088        -0.002422     -0.000558     -0.004440
     -4.21948      4.63700     -5.95338        -0.000368      0.003042     -0.001553
     -2.62326      7.18600     -3.88530         0.000052     -0.001871     -0.001686
     -1.56448      5.74467     -9.38986         0.000187      0.000979      0.002718
     -4.25917      1.55174     -3.16509         0.001677      0.001970      0.006449
     -2.58534     10.28884     -6.65346         0.002197     -0.003653      0.000970
     -5.32384      6.11607     -0.45119        -0.001387     -0.000139      0.000109
     -2.49970      8.05003     -0.86715        -0.000256     -0.001050      0.002779
     -1.26196      3.97069     -3.16618        -0.002078      0.002378     -0.005327
     -5.57664      7.87026     -6.66298         0.002306     -0.001854      0.006694
 -----------------------------------------------------------------------------------
    total drift:                                0.005105      0.010081     -0.003965
```

The levels, in eV, are:

```
on the mesh  k = 0.5000 0.3333 0.0000  highest filled 2.5316  lowest empty 3.6117
on the mesh  k = 0.0000 0.0000 0.0000  highest filled 2.3642  lowest empty 3.5229
```

The gap is 3.5229 − 2.5316 = 0.9913 eV.

Step 3:

```
point 1
DAV:  18    -0.478234001387E+03    0.10216E-06   -0.57750E-06  4256   0.207E-02
   1 F= -.47823400E+03 E0= -.47823400E+03  d E =-.496899E-41
  in kB     -37.95484   -50.53845  -143.48618    -4.36325    -5.98087    -1.48464
  largest force 1944.6 meV/Å
point 2
DAV:  17    -0.478766777403E+03   -0.16498E-06   -0.58770E-06  4816   0.226E-02
   1 F= -.47876678E+03 E0= -.47876678E+03  d E =-.898136E-31
  in kB      -5.57902    -4.35752   -44.32440    -0.74740     1.41467     2.44325
  largest force 677.6 meV/Å
point 3
DAV:  15    -0.478803001853E+03    0.63653E-06   -0.12086E-05  6328   0.333E-02
   1 F= -.47880300E+03 E0= -.47880300E+03  d E =-.516503E-14
  in kB      -3.80033    -6.82530   -49.63950    -1.48035    -0.86263    -0.17345
  largest force 420.6 meV/Å
point 4
DAV:  15    -0.478786286861E+03    0.13878E-05   -0.73416E-06  5336   0.334E-02
   1 F= -.47878629E+03 E0= -.47878629E+03  d E =-.688896E-43
  in kB      -6.33282   -10.92318   -45.10874    -2.41361    -1.37881    -0.93594
  largest force 649.0 meV/Å
point 5
DAV:  17    -0.478820231603E+03   -0.45944E-07   -0.22274E-06  4232   0.236E-02
   1 F= -.47882023E+03 E0= -.47882023E+03  d E =-.229077E-13
  in kB      -8.90642    -8.52813   -49.90007    -0.58157     0.55304    -0.05283
  largest force 215.8 meV/Å
point 6
DAV:  16    -0.478834034221E+03    0.11196E-05   -0.10057E-06  3824   0.148E-02
   1 F= -.47883403E+03 E0= -.47883403E+03  d E =-.132210E-13
  in kB      -6.55911    -7.27288   -45.66903    -0.96643     0.15798     0.63324
  largest force 82.3 meV/Å
point 7
DAV:  15    -0.478844047965E+03    0.13851E-05   -0.15592E-06  4232   0.206E-02
   1 F= -.47884405E+03 E0= -.47884405E+03  d E =-.371706E-17
  in kB      -6.20888    -7.44275   -42.83222    -1.07144     0.10279     0.33654
  largest force 143.0 meV/Å
point 8
DAV:  16    -0.478846049011E+03    0.14165E-05   -0.17421E-06  4296   0.193E-02
   1 F= -.47884605E+03 E0= -.47884605E+03  d E =-.222254E-17
  in kB      -7.53336    -7.60845   -40.61193    -0.86880     0.35610    -0.46725
  largest force 191.4 meV/Å
point 9
DAV:  15    -0.478829897741E+03   -0.15013E-05   -0.75473E-06  5288   0.342E-02
   1 F= -.47882990E+03 E0= -.47882990E+03  d E =-.252595E-16
  in kB     -11.34096   -11.56710   -40.32641    -2.21977     0.52826    -2.47917
  largest force 300.5 meV/Å
point 10
DAV:  16    -0.478854676546E+03   -0.13554E-05   -0.30550E-06  4360   0.226E-02
   1 F= -.47885468E+03 E0= -.47885468E+03  d E =-.641220E-15
  in kB      -6.97134    -6.51436   -40.24222     0.08493    -0.32725    -1.21059
  largest force 131.3 meV/Å
point 11
DAV:  15    -0.478857477543E+03   -0.77542E-06   -0.18772E-06  4280   0.205E-02
   1 F= -.47885748E+03 E0= -.47885748E+03  d E =-.169303E-14
  in kB     -10.61288    -9.94531   -41.15455    -0.20229     1.00935    -1.11515
  largest force 144.9 meV/Å
point 12
DAV:  14    -0.478857783466E+03   -0.38084E-06   -0.23949E-06  4112   0.250E-02
   1 F= -.47885778E+03 E0= -.47885778E+03  d E =-.272194E-15
  in kB      -7.47483    -7.37718   -38.57105    -0.13022     1.02633    -0.68162
  largest force 83.7 meV/Å
point 13
DAV:  13    -0.478860336879E+03    0.18453E-06   -0.70603E-06  4848   0.246E-02
   1 F= -.47886034E+03 E0= -.47886034E+03  d E =-.166878E-14
  in kB      -8.49315    -8.15947   -39.48909    -0.01125     0.41982    -0.88475
  largest force 44.0 meV/Å
point 14
DAV:  13    -0.478861228326E+03   -0.50007E-06   -0.18931E-06  4112   0.215E-02
   1 F= -.47886123E+03 E0= -.47886123E+03  d E =-.187599E-14
  in kB      -8.75306    -8.24877   -39.63642    -0.09051     0.56124    -0.86838
  largest force 64.4 meV/Å
point 15
DAV:  11    -0.478861628319E+03   -0.39782E-06   -0.36655E-06  4048   0.256E-02
   1 F= -.47886163E+03 E0= -.47886163E+03  d E =-.329356E-15
  in kB      -7.41808    -7.43648   -38.87789    -0.21743     0.52642    -0.64334
  largest force 39.2 meV/Å
point 16
DAV:  12    -0.478861677807E+03   -0.10560E-06   -0.16175E-06  4208   0.207E-02
   1 F= -.47886168E+03 E0= -.47886168E+03  d E =-.180104E-14
  in kB      -6.97997    -7.12160   -38.43816     0.00955     0.50784    -0.53793
  largest force 61.6 meV/Å
point 17
DAV:  12    -0.478862600181E+03    0.52554E-06   -0.18158E-06  4184   0.229E-02
   1 F= -.47886260E+03 E0= -.47886260E+03  d E =-.405691E-14
  in kB      -7.82433    -7.52182   -38.74602    -0.04789     0.48656    -0.68114
  largest force 38.6 meV/Å
point 18
DAV:  15    -0.478863117076E+03   -0.60140E-06   -0.19332E-06  4208   0.213E-02
   1 F= -.47886312E+03 E0= -.47886312E+03  d E =-.693006E-14
  in kB      -8.99768    -8.67659   -39.49805    -0.68001     0.43148    -0.76627
  largest force 60.6 meV/Å
```

The last point's cell, positions and forces are:

```
  volume of cell :      496.78
      direct lattice vectors                 reciprocal lattice vectors
    -5.795562651  0.182326801 -0.139996108    -0.173167041 -0.028318735 -0.011163379
    -1.384193016  8.563255625 -0.251174387     0.002752906  0.118403314  0.040240124
     0.090528878  3.446420237-10.147006462     0.002321005 -0.002540194 -0.099393300

 POSITION                                       TOTAL-FORCE (eV/Angst)
 -----------------------------------------------------------------------------------
     -4.98461      4.16689     -9.44390        -0.002634     -0.005228     -0.000120
     -6.71475      7.56023     -0.58239        -0.001978     -0.001202      0.002106
     -5.12715      3.94771     -7.48253         0.000741      0.003555      0.005023
     -2.39061      8.31114     -3.12008        -0.005140     -0.009532     -0.035551
     -0.91333      4.70330    -10.11398         0.001024      0.000185     -0.005119
     -5.37031      9.16939     -2.78860        -0.015242      0.042841     -0.040104
     -2.16071      3.11277     -7.86899         0.010798     -0.038542      0.034532
     -6.06506      9.72265     -5.28893         0.012284      0.013814      0.037315
     -1.46584      2.57764     -5.36707        -0.009243     -0.010467     -0.028809
     -5.52901      8.87576     -9.49157         0.007469      0.017790     -0.016483
     -5.09242      6.57798     -7.14601         0.002541     -0.003983     -0.000469
     -2.45216      5.68828     -3.52300         0.005281     -0.002544      0.003424
     -2.01825      3.44794     -1.16391        -0.006303     -0.023338      0.019529
     -1.67311      9.78983     -7.68669        -0.017110      0.004826      0.002468
     -4.11103      7.05209     -0.85702        -0.004902     -0.013994      0.009523
     -3.24314      4.95110     -6.03972        -0.034385     -0.006942     -0.003638
     -1.79682      7.45024     -5.64828        -0.008755     -0.002137      0.017369
     -1.63708      6.84839     -8.57645        -0.004034     -0.016889     -0.031744
     -3.28415      2.93811     -3.56577        -0.030487     -0.044918      0.004790
     -5.86245      2.49297     -2.96326         0.014290     -0.004013     -0.005956
     -4.24307      9.34484     -7.08101         0.032071      0.048565     -0.006101
     -5.70598      4.84652     -4.99724         0.001300      0.004459     -0.007928
     -5.87134      5.43105     -2.08825         0.000064      0.006947      0.016513
     -3.46728      5.32454     -9.79563         0.026720      0.015253     -0.008249
     -4.27712      7.36696     -4.62407         0.042223      0.005271      0.013523
     -4.77491      5.06190     -6.39257         0.020746     -0.003949      0.008844
     -2.75104      7.22059     -4.26496        -0.025318      0.009479     -0.009191
     -1.99587      5.93536     -9.94408        -0.013855      0.020347      0.003339
     -4.43354      1.73327     -3.53546         0.044294      0.015710     -0.007267
     -3.09701     10.55597     -7.11639        -0.028922     -0.014022      0.008530
     -5.57797      6.37647     -0.72345         0.002956     -0.016606     -0.001668
     -2.60130      8.13509     -1.22127        -0.007303      0.000731      0.025365
     -1.31315      3.94862     -3.28996        -0.017441     -0.009145      0.008746
     -6.21009      8.34462     -7.36440         0.008250      0.017677     -0.012541
 -----------------------------------------------------------------------------------
    total drift:                                0.000510     -0.008505      0.026311
```

The levels, in eV, are:

```
on the mesh  k = 0.5000 0.0000 0.0000  highest filled 1.8354  lowest empty 3.0800
on the mesh  k = 0.0000 0.0000 0.0000  highest filled 1.7374  lowest empty 3.0167
```

The gap is 3.0167 − 1.8354 = 1.1813 eV.

The table follows the longest of each kind of bond that the unstrained crystal has, which are the contacts within 1.2 times an atom's nearest distance and under 1 Å longer than the sum of the covalent radii, or else under 1.1 times that sum, counting only a cation's distances to anions. Together, the steps are:

| strain (%) | stress (GPa) | energy (meV/atom) | volume (Å³/atom) | space group | gap on the mesh (eV) | longest Cr–O (Å) | longest Cu–O (Å) | longest Li–O (Å) | longest Pa–O (Å) |
| --- | --- | --- | --- | --- | --- | --- | --- | --- | --- |
| 0.00 | 0.019 | 0.00 | 13.216 | P1 | 0.709 | 1.691 | 2.092 | 2.122 | 2.449 |
| 4.00 | 2.872 | 5.04 | 13.476 | P1 | 0.701 | 1.702 | 2.133 | 2.321 | 2.522 |
| 8.16 | 3.115 | 13.86 | 13.646 | P1 | 0.991 | 1.708 | 3.043 | 3.037 | 2.664 |
| 12.50 | 3.261 | 24.82 | 14.611 | P1 | 1.181 | 1.729 | 3.410 | 3.421 | 3.506 |

At step 3 the atoms were still moving when the relaxation stopped, with a force of 61 meV/Å, so that row is no relaxed state. In the relaxed steps the other five stresses stay within 0.068 GPa of the unstrained cell's. The first step's rise in stress over its strain is 71.3 GPa, where the elastic tensor, calculated separately, gives 82.8 for a very small one. The work of a step is the mean of stress times volume at its two ends, times its logarithmic strain, summed over the components. Up to step 2 that comes to 14.7 meV per atom, against a rise in energy of 13.9.

The stress was at its highest in the last relaxed step, and the next step did not settle, so that stress, 3.12 GPa at a strain of 8.2%, is only a lower bound on this path's strength.

### The shear on (0 0 1) along [−1 0 0]

In Cartesian axes the plane's normal is (0.00, 0.00, 1.00), and the side that it faces slides along (-1.00, 0.00, 0.00). Each step adds a strain of 5.3% to the last cell.

Step 1:

```
point 1
DAV:  15    -0.479375663815E+03   -0.75632E-06   -0.65008E-06  4648   0.242E-02
   1 F= -.47937566E+03 E0= -.47937566E+03  d E =-.639958E-12
  in kB      -8.37297    -7.17503    -2.82971     0.52395     9.51949    44.25934
  largest force 2392.5 meV/Å
point 2
DAV:  15    -0.479619911318E+03   -0.15332E-05   -0.83416E-06  5368   0.301E-02
   1 F= -.47961991E+03 E0= -.47961991E+03  d E =-.382072E-57
  in kB      -9.32113    -9.31001    -8.52198    -0.08915     0.26945    12.56802
  largest force 309.9 meV/Å
point 3
DAV:  15    -0.479629877450E+03   -0.14198E-06   -0.24149E-06  4280   0.210E-02
   1 F= -.47962988E+03 E0= -.47962988E+03  d E =-.279259E-60
  in kB      -7.62349    -7.76776    -9.12457    -0.54774    -0.88582    10.65495
  largest force 176.2 meV/Å
point 4
DAV:  14    -0.479634491790E+03   -0.49810E-06   -0.14595E-05  6128   0.296E-02
   1 F= -.47963449E+03 E0= -.47963449E+03  d E =-.911533E-50
  in kB      -9.55886    -8.68452    -9.47384    -0.27961    -0.54437    10.05693
  largest force 174.5 meV/Å
point 5
DAV:  12    -0.479637184535E+03    0.40129E-06   -0.60676E-06  4848   0.262E-02
   1 F= -.47963718E+03 E0= -.47963718E+03  d E =-.101891E-46
  in kB      -8.60560    -8.09719    -8.25805    -0.15624     0.00834     9.86369
  largest force 49.5 meV/Å
point 6
DAV:  12    -0.479637066487E+03    0.19283E-06   -0.32782E-06  4440   0.253E-02
   1 F= -.47963707E+03 E0= -.47963707E+03  d E =-.755833E-44
  in kB      -8.11716    -7.92122    -7.92422    -0.16425    -0.01448     9.53248
  largest force 84.3 meV/Å
point 7
DAV:  11    -0.479637819398E+03    0.13901E-06   -0.37859E-06  4696   0.256E-02
   1 F= -.47963782E+03 E0= -.47963782E+03  d E =-.199325E-43
  in kB      -8.04267    -8.10570    -7.92285    -0.05186     0.07436     9.51884
  largest force 15.6 meV/Å
point 8
DAV:   9    -0.479637963840E+03   -0.34914E-07   -0.59481E-06  5024   0.310E-02
   1 F= -.47963796E+03 E0= -.47963796E+03  d E =-.181598E-42
  in kB      -8.08795    -7.85523    -7.90079    -0.13134    -0.05156     9.63449
  largest force 20.1 meV/Å
point 9
DAV:   8    -0.479637860319E+03   -0.17242E-06   -0.16586E-05  6656   0.342E-02
   1 F= -.47963786E+03 E0= -.47963786E+03  d E =-.695851E-42
  in kB      -8.54895    -8.37869    -8.34612    -0.08279     0.07496     9.55535
  largest force 12.3 meV/Å
```

The last point's cell, positions and forces are:

```
  volume of cell :      447.21
      direct lattice vectors                 reciprocal lattice vectors
    -5.710064026 -0.010251821  0.008331569    -0.175128983 -0.021272502 -0.025900188
    -1.075222347  8.760813375  0.074832670    -0.000144409  0.113776475  0.041028378
     0.927528813  3.214958249 -8.912189311    -0.000164932  0.000935456 -0.111885586

 POSITION                                       TOTAL-FORCE (eV/Angst)
 -----------------------------------------------------------------------------------
     -3.79854      3.83636     -8.66489        -0.000784     -0.001386      0.003227
     -6.34722      7.40238     -0.11375         0.001810     -0.000331      0.001475
     -4.08116      3.54874     -6.66335         0.000981      0.004215      0.003708
     -2.22111      8.47009     -2.18745         0.001436     -0.001443     -0.001188
      0.01181      4.59808     -8.83874         0.000273     -0.000801     -0.000485
     -4.92807      9.19240     -1.61324        -0.002630      0.002592     -0.002542
     -1.30909      2.84789     -7.35003         0.000693     -0.001807      0.001858
     -5.44847      9.67342     -4.14352         0.001386     -0.000733     -0.001036
     -0.81987      2.40299     -4.78169         0.000023      0.001465      0.002657
     -4.57178      8.27089     -8.08064        -0.001012      0.000406     -0.000563
     -3.90916      6.18618     -6.32956         0.002654     -0.000996      0.001312
     -2.38732      5.83704     -2.60288        -0.000941     -0.000794     -0.001472
     -1.70088      3.77892     -0.83540         0.001433      0.000786     -0.001433
     -0.89747      9.47862     -6.57507         0.000917      0.001112      0.001089
     -3.78752      6.74617     -0.35363        -0.005299      0.001577     -0.001314
     -2.39527      4.52207     -4.87889        -0.005143      0.002591      0.000927
     -1.14947      7.40644     -4.41939         0.000197      0.001525     -0.001351
     -0.74310      6.56935     -7.04049         0.001248      0.000803      0.000125
     -2.74112      2.55052     -2.88597        -0.000863      0.001062     -0.000925
     -5.39443      2.53867     -2.32378         0.000617     -0.000322     -0.000992
     -3.55569      9.52264     -6.03509         0.000672     -0.003016      0.001428
     -5.08985      4.65097     -4.45468         0.002207     -0.001515      0.000170
     -5.54431      5.45590     -1.88434        -0.002006     -0.000133     -0.000659
     -2.50893      5.35211     -8.59613        -0.000091      0.000090     -0.000482
     -3.86157      7.54188     -4.06243         0.000931     -0.002440     -0.000179
     -3.87802      4.70287     -5.58379         0.000952     -0.007191     -0.006526
     -2.39827      7.34032     -3.32790        -0.000381      0.004000      0.006131
     -1.00097      5.86660     -8.55263        -0.005220      0.001358      0.000339
     -4.08640      1.57246     -2.77289         0.003548     -0.005629      0.007125
     -2.20012     10.48079     -6.14076        -0.006690      0.005817     -0.007543
     -5.30404      6.18381     -0.37643         0.012123     -0.002311      0.000240
     -2.64926      8.30363     -0.25796        -0.001252     -0.000039     -0.002092
     -1.10151      4.05389     -3.01537        -0.002674      0.000059      0.003737
     -5.18615      8.00320     -5.91188         0.000885      0.001426     -0.004767
 -----------------------------------------------------------------------------------
    total drift:                                0.001608     -0.007817     -0.004932
```

The levels, in eV, are:

```
on the mesh  k = 0.5000 0.3333 0.0000  highest filled 3.1639  lowest empty 3.9660
on the mesh  k = 0.0000 0.0000 0.5000  highest filled 3.0727  lowest empty 3.8439
```

The gap is 3.8439 − 3.1639 = 0.6800 eV.

Step 2:

```
point 1
DAV:  15    -0.479156391279E+03    0.34107E-06   -0.39122E-06  4344   0.249E-02
   1 F= -.47915639E+03 E0= -.47915639E+03  d E =-.988213E-15
  in kB      -9.26030    -7.61603    -2.45668    -1.86489    10.40202    54.81905
  largest force 2343.2 meV/Å
point 2
DAV:  17    -0.479414485778E+03   -0.14992E-05   -0.29259E-06  4256   0.221E-02
   1 F= -.47941449E+03 E0= -.47941449E+03  d E =-.356044E-16
  in kB      -8.83008    -8.82450    -7.76819     0.47917     0.85049    22.03450
  largest force 295.5 meV/Å
point 3
DAV:  15    -0.479431417451E+03   -0.39580E-06   -0.35730E-06  4400   0.279E-02
   1 F= -.47943142E+03 E0= -.47943142E+03  d E =-.231958E-17
  in kB      -8.40941    -8.78727   -10.05464    -1.01729    -1.95772    18.24207
  largest force 274.1 meV/Å
point 4
DAV:  15    -0.479440632704E+03   -0.11841E-05   -0.10001E-05  4400   0.276E-02
   1 F= -.47944063E+03 E0= -.47944063E+03  d E =-.337845E-16
  in kB      -6.82200    -6.83239    -7.07856    -0.71970    -0.83053    16.37016
  largest force 179.5 meV/Å
point 5
DAV:  12    -0.479448726583E+03    0.63466E-06   -0.11354E-05  5624   0.358E-02
   1 F= -.47944873E+03 E0= -.47944873E+03  d E =-.256384E-13
  in kB      -7.01679    -6.33368    -6.66335    -0.22017     0.21384    17.36960
  largest force 109.1 meV/Å
point 6
DAV:  13    -0.479448286695E+03    0.81835E-06   -0.12693E-05  5640   0.354E-02
   1 F= -.47944829E+03 E0= -.47944829E+03  d E =-.227126E-11
  in kB     -10.07989    -9.73229    -9.71465    -0.28335     0.49470    17.03314
  largest force 131.9 meV/Å
point 7
DAV:  13    -0.479451096081E+03   -0.34793E-06   -0.76260E-06  5080   0.286E-02
   1 F= -.47945110E+03 E0= -.47945110E+03  d E =-.900970E-60
  in kB      -8.22835    -8.17823    -8.35531    -0.17582     0.05640    17.58957
  largest force 31.4 meV/Å
point 8
DAV:  11    -0.479452243447E+03    0.13548E-06   -0.39169E-06  4528   0.253E-02
   1 F= -.47945224E+03 E0= -.47945224E+03  d E =-.149301E-58
  in kB      -8.10144    -8.11002    -7.94309    -0.07481     0.13150    17.27709
  largest force 26.3 meV/Å
point 9
DAV:  11    -0.479452252694E+03    0.16590E-05   -0.57580E-06  4984   0.311E-02
   1 F= -.47945225E+03 E0= -.47945225E+03  d E =-.236040E-57
  in kB      -8.00264    -7.98162    -7.89931    -0.04276     0.13684    17.21241
  largest force 26.2 meV/Å
point 10
DAV:   9    -0.479452214736E+03    0.84140E-06   -0.95891E-06  5352   0.405E-02
   1 F= -.47945221E+03 E0= -.47945221E+03  d E =-.149880E-56
  in kB      -8.78146    -8.55325    -8.60797     0.00682     0.11080    17.32202
  largest force 18.9 meV/Å
```

The last point's cell, positions and forces are:

```
  volume of cell :      444.89
      direct lattice vectors                 reciprocal lattice vectors
    -5.645991567 -0.022466943  0.008127351    -0.177086509 -0.020364098 -0.035246192
    -1.047972341  8.858452714  0.147175106    -0.000388363  0.112171213  0.040289569
     1.393894579  3.180237925 -8.840745123    -0.000169262  0.001848634 -0.112474325

 POSITION                                       TOTAL-FORCE (eV/Angst)
 -----------------------------------------------------------------------------------
     -3.35075      3.80007     -8.56969        -0.000555     -0.000018      0.005554
     -6.10096      7.43344     -0.12149        -0.000433     -0.007518      0.000675
     -3.78133      3.56901     -6.58504        -0.000661     -0.005826      0.001235
     -1.96788      8.51728     -2.13329        -0.003383      0.007206      0.005955
      0.34697      4.57362     -8.74410         0.002825     -0.008488     -0.004937
     -4.57643      9.25029     -1.42038         0.006699     -0.000877     -0.003902
     -1.09224      2.83001     -7.34224         0.001188     -0.001466      0.002688
     -5.19160      9.64662     -3.96235        -0.004738     -0.002684     -0.011261
     -0.47105      2.46089     -4.78779         0.001747      0.002516      0.006179
     -4.01019      8.29002     -7.90041        -0.001882      0.001036      0.000295
     -3.55759      6.19509     -6.23203         0.001707      0.000390     -0.002813
     -2.11564      5.88377     -2.54927        -0.002198      0.000249     -0.000564
     -1.64647      3.81613     -0.84058        -0.001753      0.000065     -0.001026
     -0.58866      9.57635     -6.49168        -0.002106     -0.001910     -0.001583
     -3.57634      6.72032     -0.25600         0.013600     -0.001474      0.001867
     -2.07785      4.51926     -4.79723        -0.003942      0.002101     -0.001157
     -0.91945      7.45406     -4.38677        -0.002530      0.004294      0.002112
     -0.38644      6.61969     -6.97634        -0.001077     -0.002746     -0.003596
     -2.47380      2.46364     -2.91233         0.002211     -0.000201      0.000585
     -5.11811      2.48072     -2.25467        -0.001360      0.001369     -0.001228
     -3.22978      9.65053     -5.81549         0.000033      0.003750     -0.001119
     -4.76806      4.67920     -4.36160        -0.004078     -0.001342      0.000728
     -5.28037      5.40097     -1.79674        -0.003608      0.003537      0.003644
     -2.13393      5.46210     -8.57552         0.000381      0.000087     -0.000963
     -3.61838      7.55733     -3.98240         0.007562     -0.005532      0.002106
     -3.56927      4.71937     -5.50123         0.006021      0.005111     -0.001446
     -2.13393      7.37634     -3.26384        -0.009054     -0.007953     -0.006239
     -0.60437      5.89953     -8.48836        -0.002708      0.012796      0.005549
     -3.81455      1.50089     -2.70567         0.008982     -0.005310      0.013899
     -1.88330     10.59540     -6.03751        -0.003475     -0.002802     -0.010965
     -5.10447      6.18578     -0.30409        -0.018045      0.003972     -0.004058
     -2.84173      8.50999     -0.30982         0.001181      0.004962      0.003212
     -0.85990      4.03319     -2.96408         0.009899      0.003541     -0.001969
     -4.83660      8.06744     -5.82371         0.003548     -0.000833      0.002544
 -----------------------------------------------------------------------------------
    total drift:                               -0.001236      0.010243      0.000040
```

The levels, in eV, are:

```
on the mesh  k = 0.5000 0.0000 0.0000  highest filled 3.1989  lowest empty 4.0293
on the mesh  k = 0.0000 0.3333 0.0000  highest filled 3.1554  lowest empty 3.8948
```

The gap is 3.8948 − 3.1989 = 0.6959 eV.

Step 3:

```
point 1
DAV:  20    -0.478846091602E+03    0.65892E-06   -0.37010E-06  4256   0.226E-02
   1 F= -.47884609E+03 E0= -.47884609E+03  d E =-.907360E-22
  in kB      -9.09348    -6.81085    -1.23010    -4.12062    10.33875    64.19663
  largest force 2323.0 meV/Å
point 2
DAV:  15    -0.479095207693E+03   -0.16219E-05   -0.13226E-05  5960   0.333E-02
   1 F= -.47909521E+03 E0= -.47909521E+03  d E =-.495437E-23
  in kB      -7.82656    -9.16207    -6.28432     0.26576     0.20590    30.46738
  largest force 234.0 meV/Å
point 3
DAV:  14    -0.479102187554E+03   -0.13827E-05   -0.11367E-05  5624   0.289E-02
   1 F= -.47910219E+03 E0= -.47910219E+03  d E =-.217544E-20
  in kB      -7.61366    -8.89575    -8.55471    -0.79856    -1.34888    29.42240
  largest force 178.4 meV/Å
point 4
DAV:  13    -0.479109354402E+03   -0.15325E-05   -0.96531E-06  5240   0.332E-02
   1 F= -.47910935E+03 E0= -.47910935E+03  d E =-.109934E-18
  in kB      -8.01049    -8.17761    -8.06219    -0.17664    -0.09478    29.56750
  largest force 90.1 meV/Å
point 5
DAV:  12    -0.479112156545E+03    0.49836E-06   -0.15065E-05  5504   0.364E-02
   1 F= -.47911216E+03 E0= -.47911216E+03  d E =-.269277E-18
  in kB      -9.17341    -8.57894    -8.46046     0.13979     0.40346    28.87131
  largest force 86.5 meV/Å
point 6
DAV:  11    -0.479114909729E+03   -0.14920E-05   -0.15392E-05  6584   0.360E-02
   1 F= -.47911491E+03 E0= -.47911491E+03  d E =-.615445E-20
  in kB      -7.78728    -7.86188    -7.32088    -0.02774     0.08145    27.91953
  largest force 54.2 meV/Å
point 7
DAV:  13    -0.479119091085E+03    0.93312E-06   -0.55974E-06  4352   0.329E-02
   1 F= -.47911909E+03 E0= -.47911909E+03  d E =-.113895E-22
  in kB      -7.20324    -7.74172    -6.43538    -0.42057    -0.43370    26.31051
  largest force 100.1 meV/Å
point 8
DAV:  15    -0.479128042710E+03    0.10314E-07   -0.45339E-06  4312   0.230E-02
   1 F= -.47912804E+03 E0= -.47912804E+03  d E =-.304059E-31
  in kB      -7.09960    -7.88367    -6.08176    -0.73043    -1.17615    23.57665
  largest force 224.9 meV/Å
point 9
DAV:  14    -0.479136258090E+03   -0.46297E-06   -0.15852E-05  6032   0.345E-02
   1 F= -.47913626E+03 E0= -.47913626E+03  d E =-.296449E-33
  in kB      -7.76821    -7.32056    -5.67355    -0.66229    -1.28252    22.03430
  largest force 307.6 meV/Å
point 10
DAV:  15    -0.479143061170E+03    0.18857E-06   -0.23452E-06  4256   0.262E-02
   1 F= -.47914306E+03 E0= -.47914306E+03  d E =-.212853E-35
  in kB      -8.42836    -7.89177    -7.71771     0.74701     0.68393    23.81362
  largest force 274.2 meV/Å
point 11
DAV:  14    -0.479146349700E+03   -0.12243E-05   -0.96222E-06  5624   0.275E-02
   1 F= -.47914635E+03 E0= -.47914635E+03  d E =-.899538E-18
  in kB     -10.92383   -10.65102   -11.93826    -0.04548     0.27046    22.18484
  largest force 338.1 meV/Å
point 12
DAV:  13    -0.479157269193E+03    0.27182E-06   -0.10063E-05  5680   0.303E-02
   1 F= -.47915727E+03 E0= -.47915727E+03  d E =-.707925E-19
  in kB      -7.79872    -8.57181    -8.09143    -0.45430     0.03326    20.52267
  largest force 102.1 meV/Å
point 13
DAV:  12    -0.479155750391E+03   -0.40717E-06   -0.15091E-05  5792   0.405E-02
   1 F= -.47915575E+03 E0= -.47915575E+03  d E =-.140264E-20
  in kB      -7.98193    -6.77547    -6.38757     0.10237    -0.02755    20.67960
  largest force 154.0 meV/Å
point 14
DAV:  13    -0.479160958943E+03   -0.12394E-05   -0.12404E-05  5936   0.339E-02
   1 F= -.47916096E+03 E0= -.47916096E+03  d E =-.784099E-18
  in kB      -7.78081    -8.34270    -8.25855    -0.04797     0.02083    20.59251
  largest force 38.7 meV/Å
point 15
DAV:  11    -0.479161641116E+03    0.12977E-05   -0.13984E-05  6448   0.395E-02
   1 F= -.47916164E+03 E0= -.47916164E+03  d E =-.211794E-15
  in kB      -8.56392    -8.09860    -8.21076    -0.32062     0.14773    20.38632
  largest force 65.8 meV/Å
point 16
DAV:  11    -0.479162533862E+03    0.25894E-06   -0.28544E-06  4496   0.250E-02
   1 F= -.47916253E+03 E0= -.47916253E+03  d E =-.202472E-16
  in kB      -7.78228    -7.90360    -7.59110     0.02489     0.06442    20.34843
  largest force 19.2 meV/Å
```

The last point's cell, positions and forces are:

```
  volume of cell :      444.14
      direct lattice vectors                 reciprocal lattice vectors
    -5.543635118 -0.025444200  0.007938939    -0.180354656 -0.020532145 -0.043183453
    -1.030940140  8.711321929  0.163783232    -0.000467713  0.114008329  0.038798619
     1.832820295  3.116858904 -9.136681864    -0.000165096  0.002025861 -0.108790946

 POSITION                                       TOTAL-FORCE (eV/Angst)
 -----------------------------------------------------------------------------------
     -2.78162      3.62549     -8.47358        -0.000484     -0.006074      0.003475
     -6.06178      7.42241     -0.19638         0.009037     -0.011165      0.000168
     -3.55046      3.42649     -6.56625        -0.001610     -0.007121      0.000588
     -1.61304      8.47378     -2.49432        -0.005809     -0.001937      0.009078
      0.79563      4.39618     -8.96110         0.001325      0.006368     -0.001475
     -4.17605      8.97501     -1.62881         0.000068     -0.003606     -0.000923
     -0.97566      2.90154     -7.34994        -0.001858      0.008671     -0.009383
     -4.90821      9.41609     -4.12957        -0.003512     -0.003369     -0.008612
     -0.20244      2.44317     -4.88402         0.000484      0.002040     -0.012630
     -3.54790      8.27605     -8.10193         0.001677      0.002855     -0.006214
     -3.27012      6.05376     -6.40864        -0.007941      0.006116      0.002733
     -1.82412      5.83008     -2.65787        -0.002458      0.006832     -0.000362
     -1.57243      3.65009     -0.92501        -0.002884     -0.003698      0.014001
     -0.30829      9.52139     -6.69585         0.000709      0.003120     -0.003986
     -3.49866      6.74907     -0.09837        -0.007303      0.002048      0.000244
     -1.80138      4.46596     -4.88176        -0.005862      0.004411      0.002595
     -0.70513      7.25321     -4.71155         0.010602     -0.003049     -0.008410
     -0.08317      6.55506     -7.36331        -0.002633     -0.000981     -0.004802
     -2.22577      2.39364     -3.10912         0.002302     -0.002675      0.001518
     -4.83311      2.35681     -2.34765        -0.000573      0.004936      0.002190
     -2.89919      9.47931     -5.88624         0.002576      0.002094     -0.000579
     -4.45871      4.65732     -4.37305        -0.002466      0.004737      0.003022
     -5.00991      5.27810     -1.67679         0.000370      0.012019      0.014958
     -1.68933      5.26508     -8.99227         0.010260     -0.002039      0.005012
     -3.36422      7.37888     -4.16466        -0.003152     -0.003192      0.001801
     -3.29610      4.63180     -5.55432         0.011886      0.001234     -0.009419
     -1.85665      7.25135     -3.51936        -0.005054      0.005143      0.007342
     -0.17154      5.72422     -8.83761         0.009851      0.001542     -0.012961
     -3.53127      1.38710     -2.87985        -0.001291      0.004312      0.003226
     -1.60818     10.48839     -6.13732        -0.002661     -0.009007      0.012521
     -5.00406      6.17461     -0.24047        -0.004183      0.004017     -0.007870
     -2.45954      8.30068     -0.68600        -0.000807     -0.012875     -0.004401
     -0.62680      3.94106     -2.97763        -0.000311     -0.009590      0.006393
     -4.51067      7.93534     -6.08591         0.001708     -0.002118      0.001162
 -----------------------------------------------------------------------------------
    total drift:                               -0.006717     -0.013819      0.000378
```

The levels, in eV, are:

```
on the mesh  k = 0.5000 0.0000 0.0000  highest filled 3.0878  lowest empty 4.0458
on the mesh  k = 0.0000 0.3333 0.0000  highest filled 2.9203  lowest empty 3.9346
```

The gap is 3.9346 − 3.0878 = 0.8468 eV.

Step 4:

```
point 1
DAV:  14    -0.478508101555E+03   -0.17171E-06   -0.14261E-05  6224   0.319E-02
   1 F= -.47850810E+03 E0= -.47850810E+03  d E =-.364208E-51
  in kB      -8.28310    -3.71114    -2.53486    -4.68316     9.11174    67.65068
  largest force 2306.9 meV/Å
point 2
DAV:  18    -0.478776176629E+03   -0.60918E-06   -0.11907E-05  5192   0.239E-02
   1 F= -.47877618E+03 E0= -.47877618E+03  d E =-.348372E-18
  in kB      -7.43369    -8.76715    -3.94004     0.21038    -0.34670    30.63932
  largest force 257.9 meV/Å
point 3
DAV:  15    -0.478776210648E+03    0.22447E-06   -0.30411E-06  4304   0.246E-02
   1 F= -.47877621E+03 E0= -.47877621E+03  d E =-.184668E-14
  in kB      -8.28662    -8.80102    -8.44049     0.01154    -0.58228    30.32638
  largest force 160.2 meV/Å
point 4
DAV:  15    -0.478783418461E+03   -0.19211E-06   -0.21130E-06  4280   0.190E-02
   1 F= -.47878342E+03 E0= -.47878342E+03  d E =-.234665E-16
  in kB      -9.19805    -7.33392    -8.52820     0.19386    -0.16119    31.52346
  largest force 173.8 meV/Å
point 5
DAV:  14    -0.478787134077E+03   -0.79344E-07   -0.45861E-06  4568   0.250E-02
   1 F= -.47878713E+03 E0= -.47878713E+03  d E =-.114470E-13
  in kB      -7.57391    -7.92989    -8.15889    -0.05967     0.58840    31.24325
  largest force 90.9 meV/Å
point 6
DAV:  12    -0.478790287482E+03    0.38080E-06   -0.84368E-06  5000   0.309E-02
   1 F= -.47879029E+03 E0= -.47879029E+03  d E =-.115681E-14
  in kB      -7.88179    -7.62740    -7.36387     0.00231    -0.05447    30.52167
  largest force 46.5 meV/Å
point 7
DAV:  11    -0.478790586406E+03    0.14089E-05   -0.15951E-05  6936   0.372E-02
   1 F= -.47879059E+03 E0= -.47879059E+03  d E =-.555354E-13
  in kB      -7.88671    -8.00646    -8.13454    -0.10377    -0.00785    30.52931
  largest force 38.1 meV/Å
point 8
DAV:  11    -0.478791054839E+03    0.31112E-06   -0.62219E-06  5088   0.276E-02
   1 F= -.47879105E+03 E0= -.47879105E+03  d E =-.169216E-12
  in kB      -8.48197    -8.24842    -8.40488    -0.01131     0.05346    30.63455
  largest force 36.1 meV/Å
point 9
DAV:  11    -0.478790950229E+03   -0.58200E-06   -0.30724E-06  4288   0.300E-02
   1 F= -.47879095E+03 E0= -.47879095E+03  d E =-.521782E-12
  in kB      -7.95680    -7.94967    -7.89632    -0.10610     0.09617    30.53986
  largest force 28.0 meV/Å
point 10
DAV:   9    -0.478791166057E+03    0.14725E-05   -0.53478E-06  4824   0.302E-02
   1 F= -.47879117E+03 E0= -.47879117E+03  d E =-.626970E-12
  in kB      -8.26055    -8.15849    -8.13696    -0.06189     0.03888    30.47318
  largest force 13.1 meV/Å
```

The last point's cell, positions and forces are:

```
  volume of cell :      445.65
      direct lattice vectors                 reciprocal lattice vectors
    -5.495521066 -0.024332926  0.007832482    -0.181949666 -0.020525421 -0.052048205
    -1.031862762  8.697864974  0.177138614    -0.000451094  0.114141348  0.038097283
     2.299070530  3.099629900 -9.259422561    -0.000162540  0.002166234 -0.107313297

 POSITION                                       TOTAL-FORCE (eV/Angst)
 -----------------------------------------------------------------------------------
     -2.34768      3.63159     -8.48205         0.011030      0.005372      0.004588
     -6.01055      7.42785     -0.21950         0.000258      0.000515     -0.000169
     -3.28156      3.39355     -6.55778        -0.001094     -0.000517      0.000117
     -1.36970      8.46988     -2.58837        -0.000585      0.001118     -0.000638
      1.26625      4.38267     -9.03235         0.000176      0.004464      0.001498
     -3.93501      8.90341     -1.70633         0.000090     -0.000591     -0.000278
     -0.70077      2.93285     -7.40256        -0.003261     -0.000569     -0.001304
     -4.66234      9.37255     -4.20033         0.001513      0.001603      0.000309
      0.06913      2.46435     -4.94293        -0.001338     -0.001028     -0.001439
     -3.08101      8.30147     -8.15670         0.001341      0.001123      0.001313
     -3.00396      6.01325     -6.45270        -0.000692      0.001470     -0.000805
     -1.58147      5.84183     -2.72238         0.001188      0.000521     -0.001087
     -1.53683      3.59662     -0.99070        -0.000420      0.000315     -0.001347
     -0.04406      9.51846     -6.74869         0.000784      0.000179      0.000511
     -3.45475      6.77428      0.00001         0.001389      0.001010     -0.002154
     -1.52977      4.45717     -4.90613         0.000824      0.000015     -0.000173
     -0.46403      7.22960     -4.82028         0.003615      0.001744     -0.007314
      0.25824      6.60895     -7.56658        -0.001037      0.000602     -0.001436
     -1.96173      2.32874     -3.20560        -0.000034      0.001129      0.000066
     -4.56523      2.33966     -2.41782        -0.000095      0.000260     -0.001060
     -2.62951      9.50421     -5.91135         0.003202     -0.002698      0.001127
     -4.17734      4.65371     -4.36145        -0.003260      0.000947      0.004866
     -4.84496      5.21157     -1.57928         0.000419      0.000195      0.002754
     -1.21540      5.19734     -9.19808        -0.000007      0.001026      0.000685
     -3.11349      7.36579     -4.24778         0.000530      0.003166     -0.000914
     -3.03283      4.61113     -5.56262         0.004922     -0.001450     -0.005898
     -1.60149      7.24588     -3.61221        -0.004762     -0.005991      0.009508
      0.28322      5.69785     -9.00706         0.003866      0.000338      0.000578
     -3.27987      1.34439     -2.96477        -0.001116     -0.003344      0.005420
     -1.33466     10.50107     -6.17834        -0.003037      0.004274     -0.004039
     -4.94192      6.17575     -0.18189        -0.008939     -0.004806     -0.005061
     -2.31302      8.22753     -0.78121         0.001968     -0.007595      0.001494
     -0.41549      3.91866     -2.98163        -0.003174     -0.001504     -0.002737
     -4.20243      7.92912     -6.19094        -0.004266     -0.001294      0.003022
 -----------------------------------------------------------------------------------
    total drift:                                0.000468     -0.007761      0.004457
```

The levels, in eV, are:

```
on the mesh  k = 0.5000 0.0000 0.0000  highest filled 3.1821  lowest empty 4.0367
on the mesh  k = 0.0000 0.3333 0.0000  highest filled 2.9793  lowest empty 3.9057
```

The gap is 3.9057 − 3.1821 = 0.7236 eV.

Step 5:

```
point 1
DAV:  21    -0.477989906191E+03   -0.71030E-06   -0.90753E-06  4296   0.297E-02
   1 F= -.47798991E+03 E0= -.47798991E+03  d E =-.139146E-18
  in kB      -7.22659    -2.07394    -1.48312    -5.66033     7.85820    77.14387
  largest force 2258.1 meV/Å
point 2
DAV:  16    -0.478266250869E+03    0.11013E-05   -0.14065E-05  6024   0.345E-02
   1 F= -.47826625E+03 E0= -.47826625E+03  d E =-.156973E-50
  in kB      -6.85707    -9.15956    -4.31008     0.38125    -0.99486    38.26234
  largest force 267.1 meV/Å
point 3
DAV:  14    -0.478277117635E+03   -0.14010E-05   -0.82222E-06  5448   0.293E-02
   1 F= -.47827712E+03 E0= -.47827712E+03  d E =-.347783E-52
  in kB      -9.37129    -7.49173    -8.57374     0.24606     0.28671    37.59087
  largest force 280.4 meV/Å
point 4
DAV:  14    -0.478296516937E+03   -0.11148E-05   -0.99626E-06  5768   0.325E-02
   1 F= -.47829652E+03 E0= -.47829652E+03  d E =-.309029E-47
  in kB     -10.15833    -7.91631   -10.56876    -0.00184     1.20861    37.41952
  largest force 179.2 meV/Å
point 5
DAV:  16    -0.478324695741E+03    0.13725E-06   -0.76656E-06  4496   0.304E-02
   1 F= -.47832470E+03 E0= -.47832470E+03  d E =-.168526E-35
  in kB      -6.41447    -7.77320   -10.54655    -0.11014     2.36170    34.70696
  largest force 302.4 meV/Å
point 6
DAV:  17    -0.478364689784E+03    0.10371E-05   -0.31472E-06  4256   0.234E-02
   1 F= -.47836469E+03 E0= -.47836469E+03  d E =-.283946E-31
  in kB      -4.38243    -5.27178    -7.06553     0.27249     2.55538    31.50713
  largest force 308.7 meV/Å
point 7
DAV:  17    -0.478410578297E+03    0.80449E-06   -0.21267E-06  4160   0.231E-02
   1 F= -.47841058E+03 E0= -.47841058E+03  d E =-.818443E-35
  in kB      -7.71915    -6.81275    -5.61018     0.81987     1.86414    28.09251
  largest force 279.2 meV/Å
point 8
DAV:  18    -0.478442229735E+03    0.92826E-06   -0.53566E-06  4392   0.278E-02
   1 F= -.47844223E+03 E0= -.47844223E+03  d E =-.135262E-31
  in kB     -10.81224   -11.25238   -11.10367     0.56084     2.20046    23.81206
  largest force 470.3 meV/Å
point 9
DAV:  16    -0.478427118040E+03   -0.10640E-05   -0.76792E-06  5112   0.317E-02
   1 F= -.47842712E+03 E0= -.47842712E+03  d E =-.882412E-45
  in kB      -3.94180     2.87637    -6.64745    -1.68553    -1.45731    25.86262
  largest force 1106.0 meV/Å
point 10
DAV:  17    -0.478471397006E+03   -0.11915E-05   -0.31434E-06  4448   0.221E-02
   1 F= -.47847140E+03 E0= -.47847140E+03  d E =-.273747E-31
  in kB      -8.77372    -7.43563    -9.94510     0.48006     1.61029    25.20749
  largest force 102.2 meV/Å
point 11
DAV:  13    -0.478492583697E+03    0.87655E-06   -0.16528E-05  6416   0.414E-02
   1 F= -.47849258E+03 E0= -.47849258E+03  d E =-.675980E-33
  in kB      -6.07732    -4.57882    -8.19935     0.46004     0.65095    25.03544
  largest force 114.8 meV/Å
point 12
DAV:  14    -0.478517697903E+03   -0.64846E-06   -0.40169E-06  4640   0.260E-02
   1 F= -.47851770E+03 E0= -.47851770E+03  d E =-.226234E-27
  in kB      -5.67068    -4.04518    -7.46023     0.32013     0.40741    24.29415
  largest force 121.2 meV/Å
point 13
DAV:  15    -0.478561180379E+03    0.91130E-06   -0.10363E-05  5552   0.327E-02
   1 F= -.47856118E+03 E0= -.47856118E+03  d E =-.646655E-28
  in kB      -6.23251    -4.41677    -8.45436     0.09277     0.69435    22.80287
  largest force 177.7 meV/Å
point 14
DAV:  15    -0.478599694724E+03    0.48433E-06   -0.36405E-06  4376   0.263E-02
   1 F= -.47859969E+03 E0= -.47859969E+03  d E =-.321935E-25
  in kB      -8.64307    -7.05175   -10.25026    -0.05725     0.95517    21.26646
  largest force 128.1 meV/Å
point 15
DAV:  15    -0.478638819737E+03    0.66926E-06   -0.10362E-05  5776   0.379E-02
   1 F= -.47863882E+03 E0= -.47863882E+03  d E =-.196536E-25
  in kB      -9.06922    -8.92406   -11.24122    -0.10726     1.14308    18.89874
  largest force 315.1 meV/Å
point 16
DAV:  17    -0.478673982382E+03    0.22701E-06   -0.23130E-06  4296   0.212E-02
   1 F= -.47867398E+03 E0= -.47867398E+03  d E =-.320647E-29
  in kB     -12.68954   -12.18390   -15.08677    -0.07701     1.58865    16.90387
  largest force 842.3 meV/Å
point 17
DAV:  15    -0.478709500589E+03   -0.15478E-05   -0.14457E-05  5632   0.408E-02
   1 F= -.47870950E+03 E0= -.47870950E+03  d E =-.975833E-35
  in kB     -10.98135   -11.67642    -9.98647     2.71238     1.19824    13.41053
  largest force 582.0 meV/Å
point 18
DAV:  16    -0.478772770557E+03   -0.16167E-05   -0.56522E-06  4808   0.270E-02
   1 F= -.47877277E+03 E0= -.47877277E+03  d E =-.217309E-58
  in kB     -17.23516   -16.38274   -18.83892    -0.86123     2.35924    13.42290
  largest force 892.9 meV/Å
```

The last point's cell, positions and forces are:

```
  volume of cell :      473.27
      direct lattice vectors                 reciprocal lattice vectors
    -5.555813967 -0.266300466  0.006854465    -0.179602928 -0.009735885 -0.063189053
    -0.671924389  9.388004429  0.463356522    -0.004960608  0.104408413  0.035566997
     2.958524643  3.171592580 -8.897711189    -0.000396688  0.005429664 -0.110584948

 POSITION                                       TOTAL-FORCE (eV/Angst)
 -----------------------------------------------------------------------------------
     -1.63502      4.41736     -7.89337         0.022260      0.060171     -0.062484
     -0.53481      7.04697      0.00734         0.462316     -0.305725      0.142116
     -3.11618      3.57536     -6.25477        -0.023078     -0.166351     -0.177339
     -0.67350      8.73106     -2.17227        -0.036920     -0.101346     -0.018054
      2.34352      5.64839     -8.55907        -0.113385      0.110637     -0.093660
     -3.32865      9.28505     -1.16429         0.017713      0.108854     -0.024029
     -0.42603      2.97817     -7.26771         0.055582      0.008238      0.003611
     -3.93074      9.81426     -3.69610         0.096916      0.057984     -0.002927
      0.33027      2.55183     -4.76526        -0.053941     -0.109031     -0.100833
     -1.80549      8.31594     -7.23667        -0.090737      0.333076     -0.438036
     -2.97954      6.12943     -5.86567        -0.109635      0.006491      0.135668
     -0.56283      6.19051     -2.75353        -0.029949      0.219310      0.028921
     -1.84901      4.13767     -1.30464        -0.134234     -0.162113      0.181997
      0.64016     10.34723     -6.27783        -0.096380      0.090997      0.086895
     -3.39273      6.71280     -0.16020        -0.781979     -0.420434      0.094535
     -1.47148      4.46809     -4.41510        -0.147828     -0.080188     -0.008039
      0.36638      7.92959     -4.61277         0.064289      0.021227      0.089392
      1.07745      7.83707     -7.49834         0.146126     -0.113631     -0.031367
     -1.52630      2.00429     -2.84020        -0.165716     -0.149939      0.007146
     -4.20031      2.04692     -2.23437         0.076240     -0.020198      0.035981
     -1.98639     10.24893     -5.50977        -0.001216      0.010677     -0.036130
     -4.14594      4.54886     -3.95046         0.150255      0.013527     -0.068616
     -4.79769      4.54794     -0.99910         0.127649      0.480354      0.386020
     -0.27454      5.74696     -8.47226         0.115944     -0.042065      0.099815
     -2.28217      7.78553     -4.02952        -0.163732     -0.014350     -0.079507
     -2.96720      4.67494     -5.12681         0.218498      0.368673      0.022059
     -0.75549      7.66621     -3.39146         0.252674     -0.044478     -0.023492
      1.05729      6.60693     -8.66067         0.013708      0.010308     -0.209584
     -2.90386      1.07243     -2.71991         0.058863     -0.024294     -0.024139
     -0.69313     11.25724     -5.73078         0.009760     -0.009590     -0.031998
     -4.75053      5.83903      0.10453         0.284843      0.073945     -0.120543
     -2.00701      7.96130     -0.83226         0.086863     -0.113624      0.167294
     -0.16125      3.80855     -2.75730        -0.196165      0.052433      0.180032
     -3.47682      8.51767     -5.75364        -0.115604     -0.149547     -0.110703
 -----------------------------------------------------------------------------------
    total drift:                               -0.008754      0.003860     -0.002635
```

The levels, in eV, are:

```
on the mesh  k = 0.5000 0.0000 0.0000  highest filled 2.6457  lowest empty 3.4760
on the mesh  k = 0.0000 0.0000 0.5000  highest filled 2.5519  lowest empty 3.3526
```

The gap is 3.3526 − 2.6457 = 0.7069 eV.

The table follows the longest of each kind of bond that the unstrained crystal has, which are the contacts within 1.2 times an atom's nearest distance and under 1 Å longer than the sum of the covalent radii, or else under 1.1 times that sum, counting only a cation's distances to anions. Together, the steps are:

| strain (%) | stress (GPa) | energy (meV/atom) | volume (Å³/atom) | space group | gap on the mesh (eV) | longest Cr–O (Å) | longest Cu–O (Å) | longest Li–O (Å) | longest Pa–O (Å) |
| --- | --- | --- | --- | --- | --- | --- | --- | --- | --- |
| 0.00 | -0.019 | 0.00 | 13.216 | P1 | 0.709 | 1.691 | 2.092 | 2.122 | 2.449 |
| 5.28 | 0.956 | 2.04 | 13.153 | P1 | 0.680 | 1.700 | 2.205 | 2.132 | 2.447 |
| 10.48 | 1.732 | 7.50 | 13.085 | P1 | 0.696 | 1.709 | 2.615 | 2.216 | 2.467 |
| 15.49 | 2.035 | 16.02 | 13.063 | P1 | 0.847 | 1.714 | 2.982 | 2.872 | 2.486 |
| 20.78 | 3.047 | 26.94 | 13.107 | P1 | 0.724 | 1.719 | 3.312 | 3.198 | 2.502 |
| 26.54 | 1.343 | 27.48 | 13.920 | P1 | 0.707 | 1.705 | 4.293 | 4.200 | 2.474 |

At step 5 the atoms were still moving when the relaxation stopped, with a force of 893 meV/Å, so that row is no relaxed state. In the relaxed steps the other five stresses stay within 0.072 GPa of the unstrained cell's. The first step's rise in stress over its strain is 18.5 GPa, where the elastic tensor, calculated separately, gives 17.9 for a very small one. The work of a step is the mean of stress times volume at its two ends, times its logarithmic strain, summed over the components. Up to step 4 that comes to 26.6 meV per atom, against a rise in energy of 26.9.

The stress was at its highest in the last relaxed step, and the next step did not settle, so that stress, 3.05 GPa at a strain of 20.8%, is only a lower bound on this path's strength. By the last relaxed step a new bond has formed, Cu–O, from 3.12 Å at rest to 1.99, so the structure is rearranging and not only stretching. A contact that was no bond at rest counts as a new one once it comes from beyond 1.25 to within 1.15 times its atom's nearest distance at rest, or from beyond 1.5 to within 1.2, if it is then under 1 Å longer than the sum of the covalent radii.

### All the loads

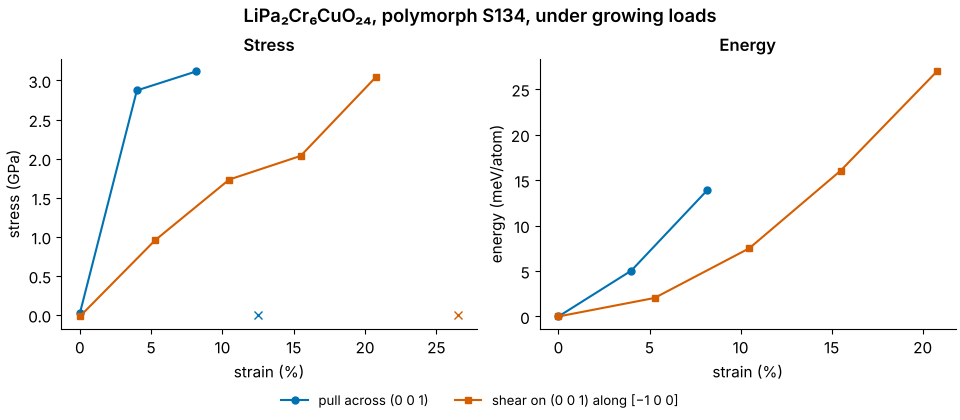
The stress (left) and the energy (right) of polymorph S134 along each load, with the other strains and the atoms relaxed at every step. A curve that ends without a peak gives only a lower bound on its strength. A cross at zero stress marks the strain of a further step, which isn't drawn since its atoms didn't settle.

In the pull across (0 0 1), the atoms were still moving when the last step stopped, with a force of 61 meV/Å. By then the volume had changed by +7.1% in that step, so the structure may have been changing into another. In the shear on (0 0 1) along [−1 0 0], the atoms were still moving when the last step stopped, with a force of 893 meV/Å. By then the volume had changed by +6.2% in that step and one Cu–O contact had come from 3.12 Å at rest to a bond's 1.90, so the structure may have been changing into another. These strengths are for a perfect crystal at 0 K, with its symmetry kept, and along these loads alone. The weakest direction may be another, and vibrations and flaws would lower them all. Their ranges come from the steps' size alone, and leave out the k-mesh and the functional's error.

## Vibrations at the zone centre, in DFT: polymorph S134 of LiPa2Cr6CuO24

### The relaxed cell

Frequencies are curvatures of the energy at its minimum, and a low one moves a lot with a small error in the structure. So the cell and the atoms were relaxed again with the settings that give the forces: r²SCAN+rVV10 in our DFT code, with projector-augmented waves up to 500 eV and a mesh of 5×4×4 k-points through Γ. All the runs here are without spin polarisation or spin–orbit coupling. Our DFT code's steps follow, between which the energy can also shift slightly as the basis follows the cell. The aim was forces under 0.004 eV/Å and stresses under 0.01 GPa.

| Step | Energy above the lowest (meV/atom) | Largest force component (eV/Å) | Pressure (GPa) |
| --- | --- | --- | --- |
| 1 | 0.059 | 0.0489 | -0.096 |
| 2 | 0.037 | 0.0404 | 0.046 |
| 3 | 0.030 | 0.0254 | 0.018 |
| 4 | 0.025 | 0.0172 | -0.008 |
| 5 | 0.020 | 0.0129 | -0.014 |
| 6 | 0.014 | 0.0154 | -0.006 |
| 7 | 0.011 | 0.0094 | -0.003 |
| 8 | 0.008 | 0.0063 | 0.002 |
| 9 | 0.007 | 0.0059 | 0.001 |
| 10 | 0.007 | 0.0053 | -0.003 |
| 11 | 0.006 | 0.0017 | 0.001 |
| 12 | 0.000 | 0.0017 | 0.001 |

The volume went from 13.185 to 13.193 Å³ per atom. The total energy at rest is -2002.4875 eV per atom, which compares only with runs of the same build and settings. The space group is P1 and the point group 1. The gap on this mesh is 0.70 eV. The primitive cell that it returned, averaged over that symmetry, has these vectors, as rows in Å. They fix the Cartesian axes x, y and z of every tensor below:

```
 5.7650  -0.0029  -0.0113
-1.1057   8.6877   0.0136
-0.4564  -3.2485   8.9531
```

| Atom | Fractional coordinates in the primitive cell |
| --- | --- |
| Li1 | 0.19275 0.07950 0.02565 |
| O1 | 0.02563 0.83594 0.98126 |
| O2 | 0.20337 0.12334 0.24957 |
| O3 | 0.72126 0.88123 0.74771 |
| O4 | 0.88632 0.16369 0.00577 |
| O5 | 0.26214 0.97944 0.80334 |
| O6 | 0.66716 0.02341 0.18067 |
| O7 | 0.16078 0.93750 0.52009 |
| O8 | 0.76552 0.07108 0.46818 |
| O9 | 0.16399 0.60630 0.08184 |
| O10 | 0.28290 0.44077 0.28402 |
| O11 | 0.63816 0.56163 0.70462 |
| O12 | 0.76138 0.40014 0.90794 |
| O13 | 0.89290 0.81019 0.25928 |
| O14 | 0.45552 0.76475 0.94894 |
| O15 | 0.54027 0.31529 0.45094 |
| O16 | 0.85349 0.66744 0.50149 |
| O17 | 0.82820 0.45969 0.20888 |
| O18 | 0.48758 0.18629 0.68516 |
| O19 | 0.03019 0.19331 0.73208 |
| O20 | 0.43518 0.82119 0.30378 |
| O21 | 0.08033 0.34013 0.49285 |
| O22 | 0.09529 0.54410 0.78017 |
| O23 | 0.46530 0.24789 0.03938 |
| O24 | 0.38918 0.69213 0.53668 |
| Cr1 | 0.27756 0.30183 0.36950 |
| Cr2 | 0.64896 0.70334 0.62058 |
| Cr3 | 0.73529 0.31708 0.04098 |
| Cr4 | 0.23526 0.06963 0.68534 |
| Cr5 | 0.68850 0.93652 0.30409 |
| Cr6 | 0.18454 0.68918 0.94795 |
| Cu1 | 0.71603 0.93395 0.96481 |
| Pa1 | 0.80658 0.34117 0.66133 |
| Pa2 | 0.11742 0.66561 0.32793 |

### Displaced cells and force constants

Each atom that symmetry doesn't relate to an earlier one was moved by 0.015 Å, in as many directions as its site's symmetry needs, and in both senses unless symmetry turns one into the other. That takes 204 cells, where there would be 204 without symmetry. Our DFT code returned these energies in eV (at zero smearing) and forces along x, y and z in eV/Å, with the shifts in Å:

```
at rest; energy -68084.573605
Li1 -0.00059 -0.00003 0.00010
O1 -0.00019 0.00018 -0.00043
O2 -0.00002 0.00003 -0.00011
O3 0.00002 0.00012 0.00025
O4 0.00081 0.00000 0.00018
O5 0.00016 -0.00045 0.00031
O6 0.00014 0.00077 -0.00045
O7 -0.00004 0.00030 0.00027
O8 0.00025 -0.00031 -0.00010
O9 0.00038 -0.00022 -0.00046
O10 0.00009 -0.00091 0.00035
O11 -0.00005 0.00044 0.00028
O12 -0.00005 0.00008 0.00006
O13 0.00013 0.00021 0.00005
O14 0.00023 -0.00173 0.00117
O15 -0.00028 0.00015 0.00006
O16 0.00039 0.00003 -0.00045
O17 -0.00010 0.00014 0.00042
O18 -0.00025 -0.00015 -0.00019
O19 0.00005 -0.00043 -0.00013
O20 0.00029 0.00017 -0.00010
O21 -0.00022 -0.00028 0.00038
O22 0.00003 0.00042 0.00031
O23 0.00022 0.00015 0.00020
O24 0.00102 -0.00016 0.00018
Cr1 0.00060 0.00077 -0.00053
Cr2 -0.00152 -0.00002 0.00003
Cr3 -0.00047 -0.00033 -0.00040
Cr4 0.00000 0.00047 -0.00034
Cr5 -0.00090 -0.00046 0.00093
Cr6 -0.00031 0.00059 -0.00114
Cu1 -0.00035 0.00068 -0.00070
Pa1 -0.00006 0.00061 0.00021
Pa2 0.00053 -0.00081 -0.00017

Li1 moved by 0.01500 -0.00001 -0.00003; energy -68084.573248
Li1 -0.04689 -0.01139 0.00014
O1 0.00659 -0.00249 -0.00101
O2 0.00221 0.00022 -0.00079
O3 -0.00033 -0.00012 0.00004
O4 0.00294 0.00769 0.00447
O5 0.00327 -0.00414 0.00052
O6 -0.00206 0.00265 -0.00277
O7 0.00012 0.00134 0.00252
O8 0.00025 -0.00038 -0.00003
O9 0.00036 -0.00040 0.00019
O10 0.00059 -0.00063 0.00066
O11 0.00007 0.00018 0.00028
O12 -0.00006 0.00096 -0.00158
O13 -0.00038 0.00075 0.00025
O14 0.00352 0.00227 0.00187
O15 0.00054 0.00027 0.00036
O16 0.00063 0.00020 -0.00062
O17 0.00068 0.00122 0.00177
O18 -0.00263 -0.00179 0.00002
O19 0.00226 -0.00187 -0.00057
O20 0.00084 0.00079 -0.00009
O21 -0.00013 -0.00058 0.00036
O22 -0.00029 -0.00017 -0.00033
O23 -0.00198 0.00593 0.00134
O24 0.00071 -0.00001 0.00008
Cr1 -0.00192 0.00083 -0.00032
Cr2 -0.00135 0.00014 0.00043
Cr3 0.02903 -0.00834 -0.00360
Cr4 -0.00175 0.00505 -0.00481
Cr5 0.00002 -0.00233 0.00211
Cr6 -0.00782 0.00053 -0.00087
Cu1 0.01242 0.00421 0.00104
Pa1 0.00054 0.00268 0.00071
Pa2 -0.00002 -0.00326 -0.00171

Li1 moved by -0.01500 0.00001 0.00003; energy -68084.573259
Li1 0.04695 0.00958 0.00045
O1 -0.00693 0.00265 0.00010
O2 -0.00222 -0.00006 0.00051
O3 0.00036 0.00037 0.00046
O4 -0.00297 -0.00696 -0.00429
O5 -0.00297 0.00329 0.00000
O6 0.00231 -0.00102 0.00178
O7 -0.00021 -0.00075 -0.00203
O8 0.00025 -0.00027 -0.00021
O9 0.00040 -0.00005 -0.00109
O10 -0.00044 -0.00109 0.00003
O11 -0.00017 0.00074 0.00027
O12 -0.00005 -0.00086 0.00179
O13 0.00061 -0.00031 -0.00015
O14 -0.00301 -0.00568 0.00048
O15 -0.00105 0.00004 -0.00023
O16 0.00014 -0.00013 -0.00028
O17 -0.00092 -0.00097 -0.00097
O18 0.00216 0.00151 -0.00039
O19 -0.00222 0.00104 0.00031
O20 -0.00021 -0.00042 -0.00011
O21 -0.00036 0.00002 0.00042
O22 0.00036 0.00100 0.00095
O23 0.00319 -0.00460 -0.00085
O24 0.00135 -0.00032 0.00030
Cr1 0.00311 0.00058 -0.00084
Cr2 -0.00169 -0.00022 -0.00037
Cr3 -0.03003 0.00793 0.00279
Cr4 0.00178 -0.00421 0.00424
Cr5 -0.00182 0.00133 -0.00016
Cr6 0.00702 0.00078 -0.00138
Cu1 -0.01325 -0.00301 -0.00254
Pa1 -0.00063 -0.00149 -0.00034
Pa2 0.00114 0.00160 0.00138

Li1 moved by -0.00189 0.01488 0.00002; energy -68084.573360
Li1 -0.00504 -0.03365 -0.00080
O1 0.00872 -0.00483 -0.00354
O2 0.00002 0.00462 -0.00169
O3 -0.00008 0.00026 0.00047
O4 -0.00346 0.00355 -0.00123
O5 -0.00122 0.00277 0.00173
O6 0.00133 0.00008 0.00093
O7 0.00017 0.00067 0.00139
O8 0.00033 0.00031 0.00123
O9 -0.00064 -0.00625 0.00689
O10 -0.00033 0.00047 -0.00262
O11 0.00026 -0.00035 0.00000
O12 -0.00129 -0.00666 0.00996
O13 0.00051 -0.00107 0.00071
O14 0.00203 -0.00326 0.00018
O15 0.00020 0.00000 0.00021
O16 0.00135 0.00002 -0.00179
O17 -0.00434 -0.00657 -0.00853
O18 0.00068 0.00079 0.00082
O19 -0.00070 -0.00018 0.00221
O20 -0.00025 -0.00059 0.00061
O21 -0.00041 -0.00038 0.00019
O22 -0.00340 -0.00506 -0.00614
O23 0.00240 0.00936 0.00051
O24 0.00061 -0.00016 -0.00034
Cr1 0.00056 -0.00411 0.00261
Cr2 -0.00199 0.00002 0.00158
Cr3 0.00515 0.01799 0.00236
Cr4 0.00099 -0.00303 -0.00531
Cr5 -0.00135 0.00081 -0.00212
Cr6 -0.00961 0.02448 0.00420
Cu1 0.00160 -0.00263 0.00033
Pa1 0.00272 0.00588 -0.00437
Pa2 0.00445 0.00671 -0.00062

Li1 moved by 0.00189 -0.01488 -0.00002; energy -68084.573357
Li1 0.00398 0.03387 0.00123
O1 -0.00948 0.00424 0.00250
O2 -0.00006 -0.00442 0.00148
O3 0.00011 -0.00003 0.00006
O4 0.00454 -0.00342 0.00155
O5 0.00149 -0.00356 -0.00109
O6 -0.00104 0.00146 -0.00186
O7 -0.00025 -0.00009 -0.00090
O8 0.00017 -0.00094 -0.00144
O9 0.00141 0.00584 -0.00788
O10 0.00048 -0.00221 0.00325
O11 -0.00037 0.00124 0.00057
O12 0.00121 0.00683 -0.00985
O13 -0.00023 0.00148 -0.00062
O14 -0.00154 -0.00009 0.00220
O15 -0.00074 0.00030 -0.00008
O16 -0.00056 0.00005 0.00088
O17 0.00416 0.00688 0.00941
O18 -0.00114 -0.00106 -0.00119
O19 0.00075 -0.00065 -0.00243
O20 0.00082 0.00092 -0.00083
O21 -0.00007 -0.00018 0.00060
O22 0.00351 0.00595 0.00683
O23 -0.00112 -0.00846 -0.00006
O24 0.00143 -0.00016 0.00070
Cr1 0.00066 0.00544 -0.00374
Cr2 -0.00104 -0.00007 -0.00154
Cr3 -0.00616 -0.01863 -0.00318
Cr4 -0.00093 0.00382 0.00468
Cr5 -0.00044 -0.00170 0.00403
Cr6 0.00896 -0.02364 -0.00660
Cu1 -0.00225 0.00408 -0.00172
Pa1 -0.00289 -0.00472 0.00473
Pa2 -0.00339 -0.00836 0.00035

Li1 moved by -0.00072 -0.00511 0.01408; energy -68084.573301
Li1 0.00483 0.01177 -0.03910
O1 -0.00184 0.00092 0.00356
O2 -0.00253 -0.01503 0.00597
O3 -0.00055 -0.00189 -0.00161
O4 0.00222 -0.00141 0.00383
O5 -0.00325 0.00940 -0.00111
O6 -0.00067 0.00337 -0.00280
O7 -0.00088 -0.00351 -0.00806
O8 0.00026 -0.00023 -0.00210
O9 0.00057 0.00012 0.00011
O10 0.00342 -0.01199 0.00292
O11 -0.00035 -0.00006 -0.00033
O12 0.00004 0.00189 -0.00148
O13 -0.00030 0.00130 -0.00056
O14 -0.00014 -0.00179 0.00224
O15 -0.00804 0.00151 -0.00589
O16 0.00084 -0.00054 -0.00128
O17 0.00224 0.00228 0.00478
O18 0.00710 0.00614 -0.00154
O19 -0.00805 0.00659 -0.00184
O20 0.00110 0.00090 -0.00074
O21 0.00795 0.00093 -0.00739
O22 0.00094 0.00217 0.00186
O23 -0.00085 -0.00352 0.00197
O24 0.00020 -0.00082 -0.00141
Cr1 0.00287 0.02035 0.01951
Cr2 -0.00061 0.00268 0.00266
Cr3 -0.00305 -0.00528 -0.00489
Cr4 0.00195 -0.01574 0.02070
Cr5 -0.00101 -0.00446 0.00472
Cr6 0.00187 -0.00293 -0.00570
Cu1 -0.00049 0.00271 -0.00399
Pa1 -0.00123 -0.01075 0.01272
Pa2 -0.00455 0.00494 0.00430

Li1 moved by 0.00072 0.00511 -0.01408; energy -68084.573302
Li1 -0.00639 -0.01147 0.03829
O1 0.00153 -0.00059 -0.00443
O2 0.00239 0.01473 -0.00420
O3 0.00059 0.00215 0.00218
O4 -0.00060 0.00137 -0.00342
O5 0.00395 -0.01043 0.00061
O6 0.00097 -0.00181 0.00185
O7 0.00081 0.00415 0.00865
O8 0.00026 -0.00035 0.00196
O9 0.00019 -0.00059 -0.00097
O10 -0.00322 0.01007 -0.00219
O11 0.00026 0.00091 0.00088
O12 -0.00011 -0.00169 0.00148
O13 0.00058 -0.00087 0.00067
O14 0.00067 -0.00162 0.00011
O15 0.00741 -0.00120 0.00596
O16 -0.00004 0.00061 0.00038
O17 -0.00240 -0.00194 -0.00382
O18 -0.00766 -0.00649 0.00117
O19 0.00822 -0.00753 0.00163
O20 -0.00053 -0.00056 0.00053
O21 -0.00833 -0.00149 0.00809
O22 -0.00090 -0.00139 -0.00133
O23 0.00129 0.00375 -0.00152
O24 0.00182 0.00049 0.00177
Cr1 -0.00163 -0.01863 -0.02032
Cr2 -0.00241 -0.00274 -0.00264
Cr3 0.00206 0.00449 0.00407
Cr4 -0.00189 0.01680 -0.02170
Cr5 -0.00080 0.00350 -0.00286
Cr6 -0.00257 0.00423 0.00345
Cu1 -0.00018 -0.00133 0.00261
Pa1 0.00110 0.01208 -0.01219
Pa2 0.00557 -0.00659 -0.00474

O1 moved by 0.01500 -0.00001 -0.00003; energy -68084.571268
Li1 0.00613 0.01018 0.00232
O1 -0.31251 0.24128 0.06079
O2 -0.00099 -0.00167 -0.00259
O3 0.00692 0.00065 0.01415
O4 0.00691 -0.01514 -0.00230
O5 0.00028 0.00141 -0.00072
O6 0.00440 0.00293 -0.00862
O7 -0.00004 0.00064 0.00071
O8 0.00035 -0.00046 -0.00026
O9 -0.00860 -0.01597 0.02562
O10 0.00086 -0.00325 0.00117
O11 -0.00092 0.00327 -0.00116
O12 -0.00081 -0.00085 0.00217
O13 0.00014 0.00226 -0.00319
O14 0.04531 -0.01368 -0.00396
O15 -0.00076 0.00031 -0.00034
O16 -0.00065 0.00006 0.00014
O17 -0.00173 -0.00188 -0.00154
O18 -0.00118 -0.00109 -0.00012
O19 0.00179 -0.00296 -0.00040
O20 0.00182 0.00135 0.00042
O21 0.00134 -0.00033 -0.00146
O22 -0.02037 -0.00874 -0.02356
O23 0.00188 0.00044 0.00023
O24 0.00298 0.00021 0.00134
Cr1 -0.00007 0.00330 0.00155
Cr2 -0.00444 -0.00753 -0.00342
Cr3 -0.00451 0.00398 0.00127
Cr4 -0.00081 0.00302 -0.00078
Cr5 -0.00277 -0.00402 0.00345
Cr6 0.27803 -0.21463 -0.05518
Cu1 -0.00896 0.00991 0.00011
Pa1 0.00725 0.00702 0.00342
Pa2 0.00372 0.00002 -0.00925

O1 moved by -0.01500 0.00001 0.00003; energy -68084.571314
Li1 -0.00741 -0.00988 -0.00204
O1 0.30416 -0.22671 -0.05729
O2 0.00095 0.00162 0.00223
O3 -0.00691 -0.00033 -0.01380
O4 -0.00524 0.01523 0.00267
O5 0.00002 -0.00249 0.00154
O6 -0.00424 -0.00133 0.00793
O7 -0.00003 0.00000 -0.00013
O8 0.00016 -0.00018 0.00004
O9 0.00899 0.01521 -0.02566
O10 -0.00066 0.00137 -0.00044
O11 0.00076 -0.00228 0.00166
O12 0.00068 0.00092 -0.00195
O13 0.00007 -0.00175 0.00330
O14 -0.04354 0.00964 0.00603
O15 0.00017 0.00000 0.00042
O16 0.00141 0.00001 -0.00103
O17 0.00147 0.00211 0.00233
O18 0.00060 0.00071 -0.00025
O19 -0.00158 0.00197 0.00013
O20 -0.00115 -0.00092 -0.00061
O21 -0.00172 -0.00023 0.00215
O22 0.01977 0.00939 0.02328
O23 -0.00148 -0.00020 0.00016
O24 -0.00092 -0.00054 -0.00095
Cr1 0.00126 -0.00166 -0.00251
Cr2 0.00139 0.00738 0.00341
Cr3 0.00363 -0.00444 -0.00206
Cr4 0.00074 -0.00188 -0.00002
Cr5 0.00093 0.00303 -0.00158
Cr6 -0.26847 0.20088 0.04906
Cu1 0.00593 -0.00746 -0.00180
Pa1 -0.00715 -0.00549 -0.00284
Pa2 -0.00259 -0.00167 0.00866

O1 moved by -0.00189 0.01488 0.00002; energy -68084.570833
Li1 -0.00381 -0.00556 -0.00115
O1 0.26044 -0.33650 -0.06393
O2 0.00181 0.00768 0.01142
O3 -0.00691 -0.00186 -0.01121
O4 -0.00970 0.02095 0.00363
O5 0.00689 0.01121 -0.01311
O6 -0.00347 -0.00173 0.00373
O7 -0.00023 -0.00212 -0.00340
O8 -0.00022 -0.00124 -0.00212
O9 -0.00526 0.02542 -0.02765
O10 -0.00167 0.00523 -0.00147
O11 -0.00029 -0.00151 0.00282
O12 0.00087 0.00432 -0.00346
O13 -0.00122 -0.00069 0.00133
O14 -0.02743 -0.03295 -0.00263
O15 0.00199 -0.00012 0.00153
O16 0.00038 -0.00016 -0.00028
O17 0.00221 0.00372 0.00342
O18 0.00410 0.00368 -0.00038
O19 -0.00607 0.00581 0.00051
O20 -0.00028 -0.00117 -0.00078
O21 -0.00369 -0.00032 0.00415
O22 0.01000 0.02111 0.02972
O23 0.00127 0.00138 0.00016
O24 0.00052 -0.00079 -0.00023
Cr1 0.00092 -0.00692 -0.00611
Cr2 0.00105 0.00772 0.00199
Cr3 0.00326 -0.01008 -0.00179
Cr4 0.00273 -0.00866 0.00530
Cr5 0.00145 0.00338 -0.00003
Cr6 -0.23386 0.31700 0.06247
Cu1 0.01568 -0.01047 0.00061
Pa1 -0.00861 -0.01356 -0.00629
Pa2 -0.00285 -0.00219 0.01324

O1 moved by 0.00189 -0.01488 -0.00002; energy -68084.570734
Li1 0.00299 0.00669 0.00158
O1 -0.28136 0.35302 0.06879
O2 -0.00183 -0.00769 -0.01165
O3 0.00696 0.00209 0.01174
O4 0.01118 -0.02063 -0.00322
O5 -0.00648 -0.01221 0.01371
O6 0.00377 0.00326 -0.00462
O7 0.00015 0.00269 0.00389
O8 0.00073 0.00058 0.00186
O9 0.00637 -0.02665 0.02742
O10 0.00185 -0.00706 0.00219
O11 0.00018 0.00247 -0.00219
O12 -0.00097 -0.00414 0.00359
O13 0.00150 0.00118 -0.00140
O14 0.02873 0.03094 0.00518
O15 -0.00254 0.00043 -0.00141
O16 0.00040 0.00022 -0.00061
O17 -0.00242 -0.00343 -0.00256
O18 -0.00456 -0.00396 0.00002
O19 0.00613 -0.00666 -0.00075
O20 0.00090 0.00156 0.00056
O21 0.00325 -0.00023 -0.00342
O22 -0.01013 -0.02051 -0.02978
O23 -0.00080 -0.00108 0.00023
O24 0.00155 0.00046 0.00063
Cr1 0.00027 0.00849 0.00508
Cr2 -0.00415 -0.00780 -0.00211
Cr3 -0.00418 0.00941 0.00100
Cr4 -0.00273 0.00966 -0.00604
Cr5 -0.00335 -0.00424 0.00202
Cr6 0.25327 -0.33430 -0.07065
Cu1 -0.01729 0.01224 -0.00205
Pa1 0.00862 0.01479 0.00675
Pa2 0.00401 0.00044 -0.01375

O1 moved by -0.00072 -0.00511 0.01408; energy -68084.573057
Li1 -0.00057 -0.00180 0.00328
O1 -0.00856 0.04035 -0.06317
O2 0.00085 0.00378 0.00416
O3 0.00495 0.00047 0.01079
O4 0.00242 -0.00333 -0.00132
O5 -0.00513 -0.01136 0.00903
O6 -0.00024 -0.00029 0.00208
O7 0.00001 0.00172 0.00305
O8 0.00043 0.00045 0.00157
O9 0.01419 -0.01362 -0.00886
O10 -0.00003 -0.00037 0.00049
O11 -0.00079 0.00175 -0.00096
O12 -0.00007 -0.00035 -0.00042
O13 0.00020 -0.00266 0.00305
O14 -0.00002 0.00567 -0.00282
O15 0.00095 0.00002 0.00115
O16 -0.00072 0.00003 0.00074
O17 -0.00048 -0.00041 -0.00030
O18 -0.00291 -0.00251 0.00007
O19 0.00260 -0.00246 -0.00025
O20 -0.00022 -0.00053 0.00044
O21 -0.00141 -0.00046 0.00163
O22 -0.01282 0.01101 -0.00623
O23 0.00035 0.00007 -0.00007
O24 0.00174 0.00012 0.00121
Cr1 0.00023 -0.00082 -0.00267
Cr2 -0.00287 -0.00511 -0.00340
Cr3 -0.00108 0.00069 0.00078
Cr4 -0.00065 0.00560 -0.00462
Cr5 -0.00104 -0.00043 -0.00080
Cr6 0.00623 -0.02817 0.06053
Cu1 0.00220 0.00064 -0.00083
Pa1 -0.00003 0.00267 -0.00218
Pa2 0.00229 -0.00032 -0.00513

O1 moved by 0.00072 0.00511 -0.01408; energy -68084.573071
Li1 -0.00063 0.00167 -0.00306
O1 0.01063 -0.04251 0.06152
O2 -0.00086 -0.00367 -0.00431
O3 -0.00507 -0.00019 -0.01042
O4 -0.00080 0.00332 0.00170
O5 0.00565 0.01069 -0.00857
O6 0.00053 0.00182 -0.00310
O7 -0.00009 -0.00114 -0.00256
O8 0.00007 -0.00108 -0.00180
O9 -0.01315 0.01273 0.00796
O10 0.00021 -0.00146 0.00022
O11 0.00073 -0.00086 0.00153
O12 -0.00002 0.00051 0.00054
O13 0.00000 0.00301 -0.00283
O14 0.00036 -0.00918 0.00525
O15 -0.00150 0.00029 -0.00103
O16 0.00150 0.00004 -0.00165
O17 0.00027 0.00070 0.00115
O18 0.00247 0.00225 -0.00045
O19 -0.00256 0.00164 0.00000
O20 0.00084 0.00089 -0.00065
O21 0.00095 -0.00010 -0.00086
O22 0.01298 -0.01036 0.00699
O23 0.00010 0.00022 0.00047
O24 0.00029 -0.00045 -0.00085
Cr1 0.00098 0.00237 0.00160
Cr2 -0.00015 0.00509 0.00345
Cr3 0.00015 -0.00133 -0.00158
Cr4 0.00065 -0.00471 0.00395
Cr5 -0.00077 -0.00051 0.00275
Cr6 -0.00983 0.03268 -0.06231
Cu1 -0.00262 0.00055 -0.00040
Pa1 -0.00014 -0.00155 0.00257
Pa2 -0.00118 -0.00138 0.00482

O2 moved by 0.01500 -0.00001 -0.00003; energy -68084.573035
Li1 0.00161 0.00027 -0.00219
O1 -0.00114 0.00186 0.00103
O2 -0.07596 -0.04631 -0.04376
O3 0.00002 0.00035 0.00017
O4 0.00486 -0.00353 0.00298
O5 0.00014 -0.00046 0.00039
O6 0.01000 0.00127 -0.00034
O7 -0.00013 0.00036 -0.00007
O8 0.00089 -0.00171 -0.00194
O9 0.00037 0.00016 -0.00106
O10 -0.00529 0.00115 -0.00358
O11 0.00015 0.00226 0.00120
O12 -0.00011 -0.00024 0.00063
O13 0.00112 0.00254 -0.00009
O14 -0.00015 -0.00192 0.00132
O15 -0.00317 0.02314 0.02095
O16 0.00049 0.00024 -0.00059
O17 0.00034 -0.00037 0.00033
O18 -0.00032 -0.00041 -0.00036
O19 0.00043 -0.00085 0.00009
O20 0.00116 0.00015 -0.00050
O21 -0.01708 -0.01878 -0.00835
O22 0.00030 0.00056 0.00039
O23 0.00423 0.00343 -0.00261
O24 0.00077 -0.00012 -0.00031
Cr1 0.09112 0.03879 0.03692
Cr2 -0.00132 -0.00160 0.00037
Cr3 -0.00573 0.00131 -0.00040
Cr4 -0.00013 0.00081 -0.00005
Cr5 -0.00706 -0.00255 0.00306
Cr6 0.00075 -0.00023 -0.00134
Cu1 -0.00115 0.00022 -0.00155
Pa1 -0.00175 0.00218 -0.00179
Pa2 0.00172 -0.00197 0.00108

O2 moved by -0.01500 0.00001 0.00003; energy -68084.573030
Li1 -0.00281 -0.00038 0.00260
O1 0.00077 -0.00150 -0.00189
O2 0.07710 0.04938 0.04570
O3 0.00001 -0.00011 0.00036
O4 -0.00330 0.00357 -0.00268
O5 0.00018 -0.00045 0.00024
O6 -0.00970 0.00014 -0.00066
O7 0.00006 0.00025 0.00061
O8 -0.00041 0.00115 0.00184
O9 0.00039 -0.00063 0.00016
O10 0.00561 -0.00332 0.00443
O11 -0.00025 -0.00137 -0.00064
O12 0.00002 0.00041 -0.00053
O13 -0.00085 -0.00222 0.00020
O14 0.00064 -0.00151 0.00102
O15 0.00266 -0.02238 -0.02021
O16 0.00031 -0.00018 -0.00032
O17 -0.00052 0.00068 0.00056
O18 -0.00018 0.00012 -0.00002
O19 -0.00033 -0.00002 -0.00035
O20 -0.00060 0.00012 0.00030
O21 0.01677 0.01833 0.00938
O22 -0.00024 0.00026 0.00019
O23 -0.00376 -0.00309 0.00297
O24 0.00124 -0.00022 0.00065
Cr1 -0.09129 -0.04051 -0.04128
Cr2 -0.00169 0.00155 -0.00031
Cr3 0.00480 -0.00201 -0.00042
Cr4 0.00011 0.00012 -0.00065
Cr5 0.00535 0.00175 -0.00129
Cr6 -0.00138 0.00144 -0.00092
Cu1 0.00046 0.00113 0.00016
Pa1 0.00159 -0.00101 0.00226
Pa2 -0.00077 0.00056 -0.00143

O2 moved by -0.00189 0.01488 0.00002; energy -68084.570756
Li1 -0.00074 0.00439 -0.01377
O1 -0.00171 0.00748 0.00596
O2 -0.04074 -0.39019 -0.30204
O3 0.00047 0.00103 0.00036
O4 0.00269 -0.00238 -0.00018
O5 0.00005 -0.00085 0.00114
O6 -0.00159 0.00592 -0.00278
O7 -0.00016 0.00110 -0.00325
O8 0.00105 -0.00692 -0.00719
O9 0.00060 0.00265 -0.00318
O10 -0.00600 0.04655 0.00447
O11 -0.00027 0.00505 0.00187
O12 -0.00049 -0.00103 0.00262
O13 0.00131 0.00794 -0.00120
O14 0.00063 -0.00145 0.00191
O15 0.03128 -0.01939 0.00836
O16 -0.00007 0.00111 -0.00041
O17 -0.00258 -0.00092 -0.00309
O18 -0.00290 -0.00332 0.00019
O19 0.00247 -0.00315 0.00019
O20 0.00075 0.00588 -0.00081
O21 -0.02756 -0.00981 0.02234
O22 0.00223 0.00438 0.00697
O23 -0.00099 -0.00129 -0.00048
O24 0.00352 0.00127 0.00316
Cr1 0.03310 0.37441 0.28904
Cr2 -0.00368 -0.00432 -0.00129
Cr3 0.00010 0.00418 0.00219
Cr4 0.00049 0.00392 0.00316
Cr5 -0.00337 -0.00786 0.01052
Cr6 0.00187 -0.00770 -0.00657
Cu1 -0.00123 0.00094 -0.00217
Pa1 0.00099 0.00850 -0.01755
Pa2 0.01047 -0.02607 0.00152

O2 moved by 0.00189 -0.01488 -0.00002; energy -68084.570827
Li1 -0.00040 -0.00464 0.01374
O1 0.00128 -0.00705 -0.00682
O2 0.03665 0.37529 0.28165
O3 -0.00043 -0.00076 0.00021
O4 -0.00097 0.00229 0.00059
O5 0.00027 -0.00008 -0.00047
O6 0.00189 -0.00426 0.00175
O7 0.00008 -0.00048 0.00382
O8 -0.00054 0.00629 0.00701
O9 0.00017 -0.00308 0.00223
O10 0.00610 -0.04700 -0.00360
O11 0.00016 -0.00415 -0.00131
O12 0.00037 0.00112 -0.00237
O13 -0.00112 -0.00760 0.00129
O14 -0.00014 -0.00197 0.00044
O15 -0.03113 0.01912 -0.00833
O16 0.00086 -0.00105 -0.00050
O17 0.00231 0.00109 0.00381
O18 0.00239 0.00300 -0.00054
O19 -0.00235 0.00226 -0.00043
O20 -0.00007 -0.00558 0.00059
O21 0.02656 0.00888 -0.02141
O22 -0.00215 -0.00352 -0.00633
O23 0.00126 0.00147 0.00093
O24 -0.00145 -0.00158 -0.00274
Cr1 -0.02805 -0.35778 -0.26994
Cr2 0.00060 0.00424 0.00129
Cr3 -0.00097 -0.00457 -0.00297
Cr4 -0.00050 -0.00296 -0.00390
Cr5 0.00155 0.00680 -0.00853
Cr6 -0.00245 0.00882 0.00428
Cu1 0.00052 0.00038 0.00072
Pa1 -0.00111 -0.00723 0.01773
Pa2 -0.00919 0.02432 -0.00183

O2 moved by -0.00072 -0.00511 0.01408; energy -68084.572348
Li1 -0.00130 -0.00305 0.00852
O1 -0.00183 0.00811 0.00519
O2 -0.02295 -0.14790 -0.23255
O3 0.00017 0.00078 0.00062
O4 0.00803 -0.00467 0.00441
O5 0.00010 -0.00217 0.00355
O6 -0.00191 0.00546 -0.00443
O7 0.00001 -0.00024 0.00160
O8 0.00052 -0.00352 -0.00409
O9 0.00048 0.00175 -0.00301
O10 -0.01046 0.01115 -0.03288
O11 -0.00056 0.00371 0.00176
O12 -0.00099 -0.00321 0.00594
O13 -0.00100 0.00081 -0.00064
O14 -0.00028 -0.00199 0.00182
O15 0.01839 0.00858 0.01570
O16 -0.00021 0.00096 -0.00021
O17 -0.00306 -0.00308 -0.00591
O18 -0.00158 -0.00189 0.00096
O19 0.00097 -0.00171 0.00079
O20 0.00273 0.00216 -0.00055
O21 -0.01262 0.01484 0.02371
O22 0.00181 0.00339 0.00592
O23 -0.00811 -0.00745 0.00414
O24 0.00210 0.00035 0.00101
Cr1 0.02173 0.12588 0.21609
Cr2 -0.00208 -0.00355 -0.00131
Cr3 0.00302 0.01030 0.00187
Cr4 -0.00007 0.00360 -0.00420
Cr5 -0.00139 -0.00452 0.00943
Cr6 0.00261 -0.00623 -0.00508
Cu1 -0.00096 -0.00021 -0.00265
Pa1 0.00164 0.00456 -0.01794
Pa2 0.00705 -0.01099 0.00244

O2 moved by 0.00072 0.00511 -0.01408; energy -68084.572333
Li1 0.00021 0.00330 -0.01033
O1 0.00145 -0.00783 -0.00610
O2 0.02220 0.14267 0.23442
O3 -0.00014 -0.00054 -0.00007
O4 -0.00655 0.00471 -0.00414
O5 0.00023 0.00128 -0.00298
O6 0.00221 -0.00391 0.00353
O7 -0.00009 0.00083 -0.00108
O8 0.00000 0.00300 0.00396
O9 0.00028 -0.00219 0.00211
O10 0.01055 -0.01272 0.03329
O11 0.00045 -0.00288 -0.00122
O12 0.00091 0.00341 -0.00591
O13 0.00125 -0.00038 0.00074
O14 0.00079 -0.00141 0.00052
O15 -0.01901 -0.00789 -0.01559
O16 0.00100 -0.00090 -0.00069
O17 0.00290 0.00340 0.00685
O18 0.00111 0.00161 -0.00134
O19 -0.00088 0.00085 -0.00105
O20 -0.00214 -0.00182 0.00035
O21 0.01214 -0.01482 -0.02274
O22 -0.00176 -0.00259 -0.00537
O23 0.00868 0.00787 -0.00382
O24 -0.00008 -0.00068 -0.00065
Cr1 -0.01969 -0.12060 -0.21702
Cr2 -0.00094 0.00353 0.00133
Cr3 -0.00399 -0.01104 -0.00272
Cr4 0.00006 -0.00270 0.00356
Cr5 -0.00043 0.00349 -0.00766
Cr6 -0.00326 0.00744 0.00284
Cu1 0.00025 0.00157 0.00125
Pa1 -0.00173 -0.00337 0.01857
Pa2 -0.00600 0.00933 -0.00284

O3 moved by 0.01500 -0.00001 -0.00003; energy -68084.573035
Li1 -0.00093 -0.00018 -0.00057
O1 0.00672 -0.00594 0.00306
O2 -0.00001 0.00049 0.00022
O3 -0.07640 -0.04085 -0.03315
O4 -0.00049 0.00115 0.00183
O5 0.01098 -0.00075 0.00074
O6 -0.00081 0.00110 -0.00125
O7 0.00084 -0.00112 -0.00137
O8 0.00020 -0.00010 -0.00011
O9 0.00053 -0.00056 -0.00001
O10 0.00041 0.00054 0.00105
O11 -0.00411 0.00300 -0.00294
O12 -0.00005 0.00060 -0.00074
O13 0.00060 -0.00035 0.00040
O14 0.00692 0.00468 -0.00287
O15 -0.00073 0.00025 -0.00056
O16 -0.01513 -0.01648 -0.01016
O17 0.00001 0.00003 0.00015
O18 0.00081 0.00043 -0.00057
O19 0.00092 0.00185 -0.00029
O20 0.00035 0.00005 -0.00035
O21 0.00005 -0.00003 0.00018
O22 0.00057 -0.00028 0.00002
O23 -0.00008 0.00017 0.00031
O24 -0.00223 0.02075 0.01858
Cr1 0.00082 -0.00082 -0.00027
Cr2 0.08007 0.03028 0.03700
Cr3 0.00006 -0.00109 -0.00035
Cr4 -0.00554 -0.00128 0.00149
Cr5 -0.00118 -0.00032 0.00095
Cr6 -0.00742 0.00286 -0.00077
Cu1 0.00423 0.00189 -0.00953
Pa1 0.00113 -0.00077 0.00173
Pa2 -0.00112 0.00082 -0.00182

O3 moved by -0.01500 0.00001 0.00003; energy -68084.573039
Li1 -0.00024 0.00011 0.00076
O1 -0.00706 0.00624 -0.00384
O2 -0.00002 -0.00042 -0.00043
O3 0.07537 0.03836 0.03188
O4 0.00207 -0.00124 -0.00150
O5 -0.01073 -0.00001 -0.00007
O6 0.00109 0.00045 0.00036
O7 -0.00091 0.00169 0.00182
O8 0.00031 -0.00051 -0.00008
O9 0.00023 0.00009 -0.00088
O10 -0.00022 -0.00240 -0.00033
O11 0.00386 -0.00167 0.00332
O12 -0.00004 -0.00042 0.00083
O13 -0.00033 0.00076 -0.00029
O14 -0.00647 -0.00818 0.00527
O15 0.00020 0.00007 0.00071
O16 0.01582 0.01649 0.00895
O17 -0.00022 0.00025 0.00070
O18 -0.00125 -0.00065 0.00019
O19 -0.00085 -0.00260 0.00004
O20 0.00022 0.00027 0.00015
O21 -0.00050 -0.00052 0.00057
O22 -0.00055 0.00107 0.00051
O23 0.00054 0.00014 0.00009
O24 0.00430 -0.02140 -0.01880
Cr1 0.00035 0.00236 -0.00082
Cr2 -0.08204 -0.02761 -0.03358
Cr3 -0.00102 0.00043 -0.00045
Cr4 0.00546 0.00208 -0.00211
Cr5 -0.00061 -0.00058 0.00092
Cr6 0.00679 -0.00160 -0.00145
Cu1 -0.00465 -0.00037 0.00749
Pa1 -0.00109 0.00174 -0.00131
Pa2 0.00220 -0.00236 0.00142

O3 moved by -0.00189 0.01488 0.00002; energy -68084.571181
Li1 -0.00078 0.00011 -0.00191
O1 -0.00059 -0.00093 -0.00118
O2 0.00021 0.00089 0.00089
O3 -0.02890 -0.32744 -0.23170
O4 0.00015 0.00474 0.00805
O5 -0.00258 0.00467 -0.00152
O6 0.00083 0.00034 -0.00280
O7 0.00031 -0.00580 -0.00714
O8 -0.00014 -0.00031 -0.00434
O9 -0.00002 -0.00092 0.00112
O10 0.00034 0.00152 0.00171
O11 -0.00363 0.03780 0.00663
O12 0.00013 0.00182 -0.00081
O13 0.00084 -0.00106 0.00020
O14 0.00226 -0.00102 -0.00014
O15 0.00062 0.00163 0.00175
O16 -0.02144 -0.00830 0.01721
O17 0.00163 0.00313 0.00565
O18 0.00174 0.00574 -0.00085
O19 0.00016 0.00753 -0.00112
O20 -0.00117 -0.00180 -0.00004
O21 0.00059 0.00068 -0.00052
O22 -0.00136 0.00044 -0.00133
O23 0.00118 0.00041 0.00090
O24 0.02684 -0.01762 0.00722
Cr1 -0.00113 -0.00225 -0.00150
Cr2 0.01751 0.30564 0.23818
Cr3 -0.00005 -0.00526 -0.00530
Cr4 -0.00209 -0.00726 0.00825
Cr5 0.00068 0.00024 0.00577
Cr6 -0.00069 0.00234 -0.00046
Cu1 0.00061 0.01569 -0.03153
Pa1 0.00711 -0.02116 0.00307
Pa2 0.00081 0.00581 -0.01235

O3 moved by 0.00189 -0.01488 -0.00002; energy -68084.571123
Li1 -0.00038 -0.00016 0.00213
O1 0.00014 0.00137 0.00030
O2 -0.00025 -0.00084 -0.00111
O3 0.03199 0.33898 0.24941
O4 0.00150 -0.00476 -0.00759
O5 0.00289 -0.00569 0.00220
O6 -0.00057 0.00119 0.00194
O7 -0.00039 0.00638 0.00764
O8 0.00066 -0.00029 0.00420
O9 0.00079 0.00050 -0.00209
O10 -0.00015 -0.00334 -0.00098
O11 0.00347 -0.03789 -0.00648
O12 -0.00022 -0.00165 0.00091
O13 -0.00051 0.00142 -0.00009
O14 -0.00175 -0.00237 0.00244
O15 -0.00120 -0.00133 -0.00166
O16 0.02248 0.00865 -0.01811
O17 -0.00183 -0.00284 -0.00478
O18 -0.00228 -0.00599 0.00048
O19 0.00000 -0.00831 0.00086
O20 0.00170 0.00209 -0.00015
O21 -0.00105 -0.00122 0.00129
O22 0.00142 0.00042 0.00193
O23 -0.00074 -0.00012 -0.00050
O24 -0.02525 0.01779 -0.00667
Cr1 0.00236 0.00377 0.00043
Cr2 -0.02333 -0.31756 -0.25511
Cr3 -0.00090 0.00464 0.00449
Cr4 0.00208 0.00835 -0.00899
Cr5 -0.00251 -0.00111 -0.00392
Cr6 0.00007 -0.00131 -0.00176
Cu1 -0.00124 -0.01376 0.03011
Pa1 -0.00730 0.02232 -0.00268
Pa2 0.00027 -0.00734 0.01193

O3 moved by -0.00072 -0.00511 0.01408; energy -68084.572141
Li1 -0.00068 0.00012 -0.00098
O1 0.01257 -0.00813 0.00755
O2 -0.00018 -0.00026 -0.00014
O3 -0.01326 -0.10971 -0.24990
O4 0.00191 0.01257 0.00966
O5 -0.00245 0.00400 -0.00350
O6 0.00281 0.00319 -0.01051
O7 0.00005 -0.00214 -0.00338
O8 -0.00018 -0.00264 -0.00280
O9 -0.00059 -0.00079 0.00134
O10 -0.00015 0.00122 0.00130
O11 -0.00377 -0.00641 -0.02252
O12 -0.00003 0.00014 0.00051
O13 -0.00343 0.00311 0.00037
O14 -0.01155 -0.01453 0.00999
O15 -0.00127 0.00023 -0.00087
O16 -0.00294 0.01211 0.01580
O17 0.00137 0.00252 0.00493
O18 0.00111 0.00052 -0.00063
O19 -0.00066 -0.00049 -0.00054
O20 0.00244 0.00186 0.00010
O21 0.00031 0.00010 -0.00026
O22 0.00048 0.00056 -0.00004
O23 -0.00016 -0.00175 0.00029
O24 0.01168 0.00746 0.01234
Cr1 0.00129 -0.00060 0.00011
Cr2 0.01226 0.11220 0.19018
Cr3 0.00289 -0.00131 -0.00443
Cr4 0.00021 -0.00282 0.00670
Cr5 0.00118 -0.00479 0.00389
Cr6 0.00030 0.00518 -0.00212
Cu1 -0.01166 -0.00776 0.04046
Pa1 -0.00094 0.00021 0.00366
Pa2 0.00104 -0.00315 -0.00654

O3 moved by 0.00072 0.00511 -0.01408; energy -68084.572171
Li1 -0.00049 -0.00017 0.00119
O1 -0.01272 0.00841 -0.00823
O2 0.00013 0.00028 -0.00012
O3 0.01465 0.11643 0.24523
O4 -0.00020 -0.01241 -0.00920
O5 0.00278 -0.00497 0.00412
O6 -0.00249 -0.00156 0.00947
O7 -0.00014 0.00271 0.00389
O8 0.00066 0.00197 0.00248
O9 0.00136 0.00040 -0.00233
O10 0.00033 -0.00301 -0.00061
O11 0.00397 0.00644 0.02364
O12 -0.00006 -0.00006 -0.00029
O13 0.00354 -0.00257 -0.00028
O14 0.01186 0.01088 -0.00748
O15 0.00067 0.00006 0.00095
O16 0.00402 -0.01256 -0.01723
O17 -0.00158 -0.00223 -0.00409
O18 -0.00163 -0.00088 0.00026
O19 0.00078 -0.00042 0.00030
O20 -0.00175 -0.00142 -0.00033
O21 -0.00074 -0.00068 0.00100
O22 -0.00033 0.00037 0.00078
O23 0.00060 0.00201 0.00010
O24 -0.00985 -0.00810 -0.01223
Cr1 -0.00004 0.00218 -0.00109
Cr2 -0.01614 -0.11623 -0.19179
Cr3 -0.00383 0.00081 0.00360
Cr4 -0.00018 0.00390 -0.00738
Cr5 -0.00291 0.00373 -0.00189
Cr6 -0.00097 -0.00416 -0.00023
Cu1 0.01014 0.00816 -0.03537
Pa1 0.00057 0.00138 -0.00321
Pa2 -0.00001 0.00132 0.00643

O4 moved by 0.01500 -0.00001 -0.00003; energy -68084.571424
Li1 0.00324 -0.00413 0.00052
O1 0.00587 -0.00962 -0.00196
O2 0.00408 0.00238 0.00874
O3 -0.00126 -0.00070 0.00101
O4 -0.29046 0.20100 0.05607
O5 0.00233 0.00196 -0.00414
O6 0.00137 0.00568 -0.00634
O7 -0.00014 -0.00048 -0.00105
O8 0.00036 0.00003 0.00016
O9 -0.00100 -0.00284 0.00286
O10 -0.00209 0.00442 -0.00173
O11 0.00119 -0.00345 0.00162
O12 -0.01080 -0.01996 0.03489
O13 0.00314 -0.00403 -0.00039
O14 0.00300 0.00076 0.00131
O15 0.00225 0.00034 0.00131
O16 0.00318 -0.00005 -0.00355
O17 -0.02430 -0.01415 -0.03220
O18 0.00398 0.00309 0.00125
O19 -0.00234 0.00391 -0.00376
O20 -0.00124 -0.00160 -0.00009
O21 -0.00187 -0.00021 0.00136
O22 -0.00227 -0.00237 -0.00194
O23 0.04292 -0.00875 -0.00462
O24 -0.00020 0.00001 -0.00064
Cr1 -0.00228 -0.00791 -0.00428
Cr2 -0.00288 0.00259 0.00164
Cr3 0.24385 -0.19356 -0.04985
Cr4 -0.00306 -0.00458 0.00305
Cr5 -0.00222 0.00235 0.00181
Cr6 -0.00349 0.00736 0.00020
Cu1 0.01510 0.03055 0.00554
Pa1 0.00413 0.00127 -0.01422
Pa2 0.01192 0.01072 0.00742

O4 moved by -0.01500 0.00001 0.00003; energy -68084.571369
Li1 -0.00264 0.00321 -0.00013
O1 -0.00628 0.00990 0.00108
O2 -0.00411 -0.00232 -0.00890
O3 0.00130 0.00102 -0.00044
O4 0.29813 -0.21336 -0.05954
O5 -0.00197 -0.00286 0.00469
O6 -0.00103 -0.00405 0.00538
O7 0.00006 0.00107 0.00155
O8 0.00014 -0.00068 -0.00040
O9 0.00179 0.00243 -0.00383
O10 0.00228 -0.00622 0.00244
O11 -0.00130 0.00437 -0.00106
O12 0.01100 0.02024 -0.03521
O13 -0.00292 0.00449 0.00048
O14 -0.00254 -0.00418 0.00104
O15 -0.00277 -0.00004 -0.00119
O16 -0.00242 0.00012 0.00266
O17 0.02451 0.01440 0.03354
O18 -0.00445 -0.00338 -0.00162
O19 0.00240 -0.00479 0.00353
O20 0.00186 0.00197 -0.00013
O21 0.00140 -0.00036 -0.00058
O22 0.00237 0.00324 0.00261
O23 -0.04351 0.00984 0.00529
O24 0.00227 -0.00033 0.00103
Cr1 0.00350 0.00942 0.00322
Cr2 -0.00016 -0.00269 -0.00165
Cr3 -0.25271 0.20594 0.05242
Cr4 0.00309 0.00548 -0.00372
Cr5 0.00045 -0.00335 0.00016
Cr6 0.00280 -0.00621 -0.00249
Cu1 -0.01536 -0.02979 -0.00706
Pa1 -0.00429 -0.00006 0.01464
Pa2 -0.01088 -0.01245 -0.00779

O4 moved by -0.00189 0.01488 0.00002; energy -68084.570663
Li1 0.00673 0.00472 0.00060
O1 -0.01588 0.02014 0.00230
O2 -0.00409 -0.00304 -0.00738
O3 0.00141 0.00525 0.01527
O4 0.25375 -0.36602 -0.06788
O5 -0.00164 -0.00270 0.00184
O6 0.01144 0.01253 -0.01871
O7 -0.00021 -0.00018 -0.00106
O8 -0.00075 -0.00335 -0.00405
O9 0.00150 0.00407 -0.00173
O10 0.00143 -0.00570 0.00434
O11 -0.00331 0.01120 -0.00295
O12 -0.00376 0.03319 -0.03859
O13 -0.01012 0.01062 0.00119
O14 -0.00996 -0.00671 0.00134
O15 -0.00137 -0.00031 -0.00050
O16 -0.00437 0.00037 0.00408
O17 0.01604 0.02763 0.04157
O18 -0.00338 -0.00362 -0.00194
O19 0.00172 -0.00347 -0.00011
O20 0.00585 0.00580 0.00051
O21 0.00084 -0.00061 -0.00032
O22 0.00217 0.00344 0.00086
O23 -0.03195 -0.03483 -0.00386
O24 0.00429 -0.00037 0.00180
Cr1 0.00225 0.01046 0.00024
Cr2 0.00011 -0.00661 -0.00090
Cr3 -0.22786 0.31799 0.06591
Cr4 0.00234 0.00618 0.00038
Cr5 0.00458 -0.00844 0.00163
Cr6 0.00496 -0.00839 -0.00253
Cu1 0.01206 0.00490 -0.00078
Pa1 -0.00270 -0.00154 0.02285
Pa2 -0.01212 -0.02259 -0.01340

O4 moved by 0.00189 -0.01488 -0.00002; energy -68084.570752
Li1 -0.00709 -0.00502 -0.00034
O1 0.01578 -0.02009 -0.00320
O2 0.00401 0.00311 0.00712
O3 -0.00137 -0.00476 -0.01465
O4 -0.23132 0.35129 0.06283
O5 0.00193 0.00179 -0.00125
O6 -0.01130 -0.01081 0.01779
O7 0.00013 0.00080 0.00160
O8 0.00127 0.00272 0.00384
O9 -0.00072 -0.00444 0.00067
O10 -0.00124 0.00382 -0.00366
O11 0.00316 -0.01018 0.00346
O12 0.00344 -0.03204 0.03775
O13 0.01033 -0.01014 -0.00110
O14 0.01044 0.00321 0.00098
O15 0.00081 0.00062 0.00061
O16 0.00506 -0.00031 -0.00488
O17 -0.01586 -0.02689 -0.03974
O18 0.00285 0.00326 0.00158
O19 -0.00166 0.00253 0.00002
O20 -0.00523 -0.00545 -0.00072
O21 -0.00129 0.00006 0.00108
O22 -0.00204 -0.00253 -0.00014
O23 0.03128 0.03343 0.00403
O24 -0.00221 0.00003 -0.00139
Cr1 -0.00096 -0.00889 -0.00123
Cr2 -0.00312 0.00634 0.00078
Cr3 0.20816 -0.29922 -0.06075
Cr4 -0.00222 -0.00528 -0.00113
Cr5 -0.00635 0.00734 0.00040
Cr6 -0.00563 0.00948 0.00024
Cu1 -0.01450 -0.00732 -0.00136
Pa1 0.00244 0.00278 -0.02216
Pa2 0.01298 0.02078 0.01295

O4 moved by -0.00072 -0.00511 0.01408; energy -68084.573030
Li1 0.00082 -0.00214 0.00343
O1 0.00233 -0.00286 -0.00181
O2 0.00372 0.00082 0.00603
O3 0.00124 0.00603 0.00731
O4 -0.00263 0.05061 -0.06359
O5 -0.00019 -0.00108 0.00179
O6 -0.00881 -0.01565 0.01528
O7 0.00014 0.00108 0.00232
O8 0.00045 0.00124 0.00284
O9 0.00028 -0.00040 -0.00149
O10 -0.00059 0.00108 -0.00076
O11 -0.00007 0.00043 0.00054
O12 0.01397 -0.01448 -0.00751
O13 0.00276 -0.00189 -0.00012
O14 0.00148 -0.00110 0.00057
O15 0.00124 0.00023 0.00172
O16 -0.00087 -0.00017 0.00087
O17 -0.01227 0.01105 -0.00570
O18 -0.00100 -0.00117 0.00041
O19 -0.00017 -0.00373 0.00411
O20 -0.00204 -0.00195 0.00018
O21 -0.00181 -0.00038 0.00219
O22 -0.00034 -0.00014 -0.00024
O23 0.00076 0.00684 -0.00183
O24 0.00233 -0.00034 0.00143
Cr1 -0.00121 -0.00394 -0.00491
Cr2 -0.00194 -0.00177 -0.00245
Cr3 0.00662 -0.03154 0.05552
Cr4 0.00015 0.00061 -0.00306
Cr5 -0.00214 0.00508 -0.00395
Cr6 -0.00108 0.00152 0.00014
Cu1 -0.00306 -0.00504 0.00017
Pa1 0.00124 0.00255 -0.00673
Pa2 0.00068 0.00063 -0.00266

O4 moved by 0.00072 0.00511 -0.01408; energy -68084.573026
Li1 -0.00213 0.00214 -0.00328
O1 -0.00277 0.00328 0.00093
O2 -0.00365 -0.00078 -0.00614
O3 -0.00123 -0.00588 -0.00682
O4 0.00198 -0.04828 0.06468
O5 0.00050 0.00019 -0.00115
O6 0.00882 0.01681 -0.01593
O7 -0.00022 -0.00047 -0.00178
O8 0.00005 -0.00183 -0.00302
O9 0.00048 -0.00006 0.00057
O10 0.00075 -0.00287 0.00144
O11 -0.00004 0.00049 0.00002
O12 -0.01425 0.01508 0.00772
O13 -0.00248 0.00229 0.00021
O14 -0.00103 -0.00234 0.00176
O15 -0.00178 0.00008 -0.00159
O16 0.00166 0.00024 -0.00177
O17 0.01202 -0.01056 0.00649
O18 0.00051 0.00087 -0.00077
O19 0.00030 0.00298 -0.00449
O20 0.00259 0.00226 -0.00039
O21 0.00135 -0.00018 -0.00143
O22 0.00042 0.00098 0.00086
O23 -0.00007 -0.00644 0.00218
O24 -0.00029 0.00002 -0.00105
Cr1 0.00240 0.00541 0.00385
Cr2 -0.00109 0.00169 0.00251
Cr3 -0.00508 0.02765 -0.05701
Cr4 -0.00009 0.00033 0.00229
Cr5 0.00036 -0.00597 0.00581
Cr6 0.00047 -0.00034 -0.00243
Cu1 0.00253 0.00677 -0.00164
Pa1 -0.00139 -0.00130 0.00706
Pa2 0.00042 -0.00220 0.00234

O5 moved by 0.01500 -0.00001 -0.00003; energy -68084.573043
Li1 0.00257 -0.00101 -0.00392
O1 -0.00006 0.00691 -0.00368
O2 -0.00004 -0.00009 -0.00022
O3 0.01094 -0.00133 -0.00258
O4 0.00295 -0.00151 -0.00062
O5 -0.07558 0.05722 -0.04805
O6 0.00026 0.00064 -0.00020
O7 -0.00347 -0.00113 0.00656
O8 0.00017 0.00006 0.00046
O9 0.00018 -0.00005 -0.00067
O10 0.00019 -0.00149 0.00043
O11 0.00039 -0.00069 0.00038
O12 0.00000 -0.00018 -0.00201
O13 0.00006 0.00049 0.00017
O14 -0.00107 -0.00613 0.00257
O15 -0.00029 0.00001 0.00012
O16 0.00142 0.00063 -0.00119
O17 0.00024 0.00043 0.00106
O18 -0.01446 0.01385 -0.01776
O19 0.00255 -0.01887 0.01625
O20 -0.00031 0.00012 0.00010
O21 -0.00071 -0.00069 0.00113
O22 -0.00022 -0.00033 -0.00044
O23 0.00259 0.00383 0.00386
O24 0.00185 -0.00045 -0.00039
Cr1 0.00111 0.00143 -0.00094
Cr2 -0.00296 0.00083 0.00090
Cr3 -0.00397 -0.00105 -0.00009
Cr4 0.07840 -0.05492 0.05275
Cr5 -0.00113 -0.00037 0.00030
Cr6 0.00431 0.00059 -0.00156
Cu1 -0.00367 0.00158 -0.00162
Pa1 -0.00359 0.00373 -0.00045
Pa2 0.00134 -0.00202 -0.00063

O5 moved by -0.01500 0.00001 0.00003; energy -68084.573049
Li1 -0.00365 0.00093 0.00413
O1 -0.00032 -0.00665 0.00290
O2 0.00000 0.00015 0.00001
O3 -0.01075 0.00142 0.00290
O4 -0.00137 0.00152 0.00101
O5 0.07381 -0.05537 0.04603
O6 0.00004 0.00090 -0.00072
O7 0.00346 0.00206 -0.00563
O8 0.00034 -0.00067 -0.00062
O9 0.00058 -0.00042 -0.00020
O10 -0.00002 -0.00032 0.00028
O11 -0.00049 0.00155 0.00018
O12 -0.00008 0.00034 0.00210
O13 0.00023 -0.00007 -0.00006
O14 0.00153 0.00264 -0.00020
O15 -0.00027 0.00029 -0.00001
O16 -0.00057 -0.00054 0.00023
O17 -0.00043 -0.00013 -0.00019
O18 0.01391 -0.01377 0.01725
O19 -0.00241 0.01844 -0.01674
O20 0.00088 0.00022 -0.00031
O21 0.00027 0.00013 -0.00038
O22 0.00028 0.00114 0.00104
O23 -0.00214 -0.00351 -0.00346
O24 0.00013 0.00016 0.00071
Cr1 0.00009 0.00013 -0.00011
Cr2 -0.00003 -0.00086 -0.00072
Cr3 0.00301 0.00040 -0.00069
Cr4 -0.07654 0.05215 -0.05070
Cr5 -0.00068 -0.00054 0.00154
Cr6 -0.00494 0.00065 -0.00074
Cu1 0.00294 -0.00020 0.00018
Pa1 0.00345 -0.00242 0.00086
Pa2 -0.00028 0.00029 0.00018

O5 moved by -0.00189 0.01488 0.00002; energy -68084.570405
Li1 -0.00464 0.00270 0.01199
O1 0.00165 0.01131 -0.00714
O2 -0.00002 -0.00034 -0.00207
O3 -0.00168 0.00550 0.00720
O4 0.00297 -0.00177 -0.00099
O5 0.06744 -0.42466 0.31859
O6 -0.00030 0.00156 -0.00123
O7 -0.00249 -0.04164 -0.03328
O8 -0.00050 -0.00286 -0.00576
O9 0.00113 0.00359 -0.00650
O10 -0.00003 0.00127 0.00003
O11 -0.00224 0.00714 0.00044
O12 -0.00081 -0.00082 0.00875
O13 -0.00087 0.00010 -0.00100
O14 0.00069 0.00546 -0.00340
O15 -0.00210 0.00202 -0.00263
O16 -0.00422 -0.00225 0.00371
O17 -0.00063 -0.00019 -0.00047
O18 0.02888 0.02557 -0.00715
O19 -0.02930 0.02775 -0.00561
O20 0.00173 0.00002 -0.00105
O21 0.00121 0.00129 -0.00151
O22 0.00389 0.00810 0.00664
O23 -0.00044 -0.00089 0.00384
O24 0.00288 -0.00130 0.00523
Cr1 0.00175 -0.00155 0.00294
Cr2 -0.00006 -0.00781 -0.00955
Cr3 0.00070 0.00521 -0.00372
Cr4 -0.06406 0.41199 -0.29538
Cr5 -0.00012 -0.00005 0.00598
Cr6 -0.00084 -0.01426 0.00089
Cu1 0.00306 -0.00040 0.00261
Pa1 -0.00232 -0.02724 0.00131
Pa2 -0.00033 0.00747 0.00830

O5 moved by 0.00189 -0.01488 -0.00002; energy -68084.570510
Li1 0.00346 -0.00292 -0.01155
O1 -0.00216 -0.01087 0.00643
O2 -0.00001 0.00039 0.00181
O3 0.00176 -0.00509 -0.00664
O4 -0.00124 0.00173 0.00130
O5 -0.06382 0.40584 -0.29534
O6 0.00059 0.00000 0.00030
O7 0.00238 0.04087 0.03322
O8 0.00100 0.00222 0.00552
O9 -0.00036 -0.00404 0.00555
O10 0.00022 -0.00308 0.00067
O11 0.00212 -0.00621 0.00012
O12 0.00071 0.00088 -0.00843
O13 0.00112 0.00034 0.00110
O14 -0.00015 -0.00908 0.00589
O15 0.00151 -0.00169 0.00271
O16 0.00495 0.00230 -0.00460
O17 0.00037 0.00039 0.00121
O18 -0.02883 -0.02545 0.00668
O19 0.02873 -0.02802 0.00529
O20 -0.00111 0.00033 0.00084
O21 -0.00162 -0.00183 0.00223
O22 -0.00381 -0.00729 -0.00599
O23 0.00068 0.00106 -0.00351
O24 -0.00076 0.00097 -0.00488
Cr1 -0.00054 0.00308 -0.00393
Cr2 -0.00298 0.00759 0.00948
Cr3 -0.00146 -0.00558 0.00296
Cr4 0.06084 -0.39235 0.27242
Cr5 -0.00169 -0.00089 -0.00409
Cr6 0.00030 0.01539 -0.00330
Cu1 -0.00382 0.00171 -0.00399
Pa1 0.00222 0.02828 -0.00095
Pa2 0.00142 -0.00895 -0.00848

O5 moved by -0.00072 -0.00511 0.01408; energy -68084.569586
Li1 0.00053 0.00055 -0.00317
O1 -0.00199 -0.01714 0.00635
O2 0.00006 0.00094 0.00413
O3 0.00000 -0.00319 -0.00622
O4 -0.00423 0.00165 0.00225
O5 -0.05673 0.40648 -0.42107
O6 0.00070 -0.00095 0.00154
O7 0.00637 0.00777 0.04960
O8 0.00111 0.00307 0.00770
O9 -0.00023 -0.00395 0.00619
O10 0.00040 -0.00349 0.00127
O11 0.00248 -0.00706 0.00012
O12 0.00070 0.00489 -0.01419
O13 0.00188 0.00039 0.00173
O14 -0.00002 -0.00822 0.00474
O15 0.00252 -0.00202 0.00388
O16 0.00367 0.00178 -0.00331
O17 0.00257 0.00329 0.00589
O18 -0.04256 -0.03176 -0.00187
O19 0.04267 -0.02547 -0.01630
O20 -0.00135 0.00044 0.00111
O21 -0.00302 -0.00220 0.00378
O22 -0.00458 -0.00865 -0.00869
O23 0.01423 0.01387 0.00979
O24 -0.00157 0.00151 -0.00280
Cr1 -0.00059 0.00313 -0.00687
Cr2 -0.00175 0.00620 0.00767
Cr3 -0.00958 -0.01346 0.00147
Cr4 0.05486 -0.37239 0.39209
Cr5 -0.00200 -0.00043 -0.00659
Cr6 -0.00224 0.01751 -0.00030
Cu1 -0.00436 0.00348 -0.00406
Pa1 0.00270 0.03660 -0.00108
Pa2 -0.00063 -0.01314 -0.01474

O5 moved by 0.00072 0.00511 -0.01408; energy -68084.569413
Li1 -0.00217 -0.00044 0.00489
O1 0.00145 0.01740 -0.00708
O2 -0.00010 -0.00086 -0.00433
O3 0.00005 0.00362 0.00687
O4 0.00589 -0.00171 -0.00190
O5 0.06428 -0.43971 0.44445
O6 -0.00041 0.00250 -0.00244
O7 -0.00672 -0.00733 -0.05063
O8 -0.00060 -0.00373 -0.00795
O9 0.00100 0.00352 -0.00714
O10 -0.00022 0.00172 -0.00057
O11 -0.00264 0.00814 0.00042
O12 -0.00083 -0.00476 0.01436
O13 -0.00166 0.00004 -0.00164
O14 0.00055 0.00466 -0.00235
O15 -0.00308 0.00234 -0.00378
O16 -0.00296 -0.00172 0.00252
O17 -0.00278 -0.00301 -0.00502
O18 0.04306 0.03198 0.00179
O19 -0.04346 0.02481 0.01677
O20 0.00195 -0.00012 -0.00131
O21 0.00261 0.00167 -0.00305
O22 0.00469 0.00956 0.00936
O23 -0.01393 -0.01359 -0.00950
O24 0.00358 -0.00182 0.00328
Cr1 0.00178 -0.00168 0.00583
Cr2 -0.00123 -0.00655 -0.00781
Cr3 0.00876 0.01297 -0.00227
Cr4 -0.06118 0.40529 -0.41682
Cr5 0.00023 -0.00047 0.00847
Cr6 0.00164 -0.01651 -0.00201
Cu1 0.00356 -0.00209 0.00270
Pa1 -0.00280 -0.03582 0.00154
Pa2 0.00170 0.01170 0.01441

O6 moved by 0.01500 -0.00001 -0.00003; energy -68084.573049
Li1 -0.00275 0.00088 -0.00053
O1 0.00418 -0.00293 -0.00180
O2 0.00979 -0.00041 -0.00189
O3 -0.00094 0.00071 0.00327
O4 0.00199 0.01172 -0.00499
O5 0.00027 -0.00088 0.00074
O6 -0.07415 0.03987 -0.02877
O7 -0.00008 0.00063 0.00107
O8 -0.00414 -0.00272 0.00522
O9 0.00063 0.00099 -0.00296
O10 0.00064 -0.00225 0.00063
O11 -0.00034 0.00107 0.00017
O12 -0.00025 0.00061 -0.00068
O13 0.00211 -0.01795 0.01496
O14 0.00316 0.00222 0.00652
O15 0.00053 0.00011 -0.00019
O16 -0.00102 -0.00046 0.00115
O17 -0.00030 -0.00065 -0.00019
O18 -0.00076 -0.00011 0.00005
O19 -0.00005 -0.00017 -0.00002
O20 -0.01638 0.01067 -0.01648
O21 0.00040 0.00022 0.00006
O22 0.00039 0.00123 0.00118
O23 -0.00194 -0.00389 0.00102
O24 0.00189 -0.00032 0.00077
Cr1 -0.00059 0.00140 -0.00042
Cr2 -0.00119 -0.00098 -0.00189
Cr3 0.00535 -0.00035 -0.00048
Cr4 -0.00016 0.00081 -0.00131
Cr5 0.07254 -0.03756 0.04245
Cr6 -0.00491 -0.00092 -0.00157
Cu1 0.00763 -0.00223 -0.01370
Pa1 0.00073 -0.00153 -0.00038
Pa2 -0.00228 0.00319 -0.00097

O6 moved by -0.01500 0.00001 0.00003; energy -68084.573036
Li1 0.00161 -0.00097 0.00076
O1 -0.00449 0.00327 0.00084
O2 -0.00990 0.00058 0.00184
O3 0.00095 -0.00045 -0.00275
O4 -0.00041 -0.01157 0.00525
O5 0.00004 -0.00001 -0.00014
O6 0.07604 -0.04103 0.03051
O7 0.00001 -0.00003 -0.00058
O8 0.00452 0.00181 -0.00579
O9 0.00015 -0.00145 0.00212
O10 -0.00047 0.00046 0.00008
O11 0.00026 -0.00024 0.00040
O12 0.00016 -0.00043 0.00076
O13 -0.00208 0.01807 -0.01464
O14 -0.00265 -0.00569 -0.00419
O15 -0.00103 0.00017 0.00035
O16 0.00186 0.00054 -0.00210
O17 0.00012 0.00097 0.00107
O18 0.00026 -0.00021 -0.00042
O19 0.00015 -0.00071 -0.00024
O20 0.01703 -0.01059 0.01647
O21 -0.00090 -0.00080 0.00075
O22 -0.00034 -0.00041 -0.00059
O23 0.00238 0.00423 -0.00066
O24 0.00011 0.00000 -0.00043
Cr1 0.00176 0.00013 -0.00075
Cr2 -0.00186 0.00093 0.00193
Cr3 -0.00629 -0.00036 -0.00031
Cr4 0.00016 0.00013 0.00067
Cr5 -0.07550 0.04007 -0.04357
Cr6 0.00429 0.00212 -0.00072
Cu1 -0.00847 0.00359 0.01251
Pa1 -0.00087 0.00291 0.00092
Pa2 0.00338 -0.00500 0.00068

O6 moved by -0.00189 0.01488 0.00002; energy -68084.570840
Li1 0.00152 -0.00059 0.00283
O1 0.00130 -0.00159 -0.00204
O2 -0.00070 0.00514 0.00692
O3 0.00046 -0.00034 0.00220
O4 0.00556 0.01080 -0.01171
O5 0.00002 0.00036 -0.00129
O6 0.04897 -0.36418 0.24919
O7 -0.00038 -0.00125 -0.00323
O8 -0.00139 -0.03630 -0.02449
O9 0.00010 -0.00016 0.00511
O10 -0.00189 0.00534 0.00009
O11 -0.00039 0.00277 -0.00002
O12 0.00069 0.00355 -0.00529
O13 -0.02058 0.02397 -0.00563
O14 0.00403 0.00026 0.00585
O15 0.00229 -0.00121 0.00499
O16 0.00100 0.00146 -0.00142
O17 0.00281 0.00581 0.00445
O18 -0.00011 -0.00115 -0.00080
O19 0.00047 -0.00126 -0.00082
O20 0.02536 0.02274 -0.00639
O21 -0.00493 -0.00214 0.00474
O22 0.00038 0.00103 0.00099
O23 0.00282 0.00639 -0.00389
O24 -0.00034 0.00160 -0.00191
Cr1 0.00153 -0.00716 -0.00975
Cr2 -0.00041 -0.00419 0.00109
Cr3 -0.00344 -0.01152 0.00341
Cr4 0.00011 0.00127 0.00356
Cr5 -0.04980 0.34258 -0.24837
Cr6 -0.00161 0.00307 -0.00320
Cu1 -0.01088 0.01184 0.02970
Pa1 -0.00103 0.00641 0.00449
Pa2 -0.00154 -0.02333 0.00065

O6 moved by 0.00189 -0.01488 -0.00002; energy -68084.570745
Li1 -0.00268 0.00056 -0.00265
O1 -0.00181 0.00207 0.00124
O2 0.00063 -0.00528 -0.00724
O3 -0.00043 0.00058 -0.00176
O4 -0.00375 -0.01081 0.01184
O5 0.00030 -0.00127 0.00192
O6 -0.05082 0.38013 -0.26989
O7 0.00030 0.00185 0.00371
O8 0.00195 0.03687 0.02469
O9 0.00066 -0.00027 -0.00605
O10 0.00207 -0.00716 0.00062
O11 0.00031 -0.00199 0.00061
O12 -0.00078 -0.00338 0.00541
O13 0.02114 -0.02390 0.00591
O14 -0.00349 -0.00362 -0.00343
O15 -0.00290 0.00151 -0.00488
O16 -0.00013 -0.00139 0.00045
O17 -0.00298 -0.00544 -0.00355
O18 -0.00040 0.00083 0.00042
O19 -0.00037 0.00038 0.00055
O20 -0.02495 -0.02252 0.00630
O21 0.00455 0.00158 -0.00403
O22 -0.00027 -0.00015 -0.00032
O23 -0.00249 -0.00598 0.00415
O24 0.00230 -0.00192 0.00223
Cr1 -0.00032 0.00889 0.00885
Cr2 -0.00262 0.00421 -0.00106
Cr3 0.00246 0.01089 -0.00414
Cr4 -0.00010 -0.00033 -0.00421
Cr5 0.05003 -0.35926 0.26970
Cr6 0.00092 -0.00209 0.00079
Cu1 0.01026 -0.00995 -0.03124
Pa1 0.00086 -0.00518 -0.00404
Pa2 0.00254 0.02154 -0.00085

O6 moved by -0.00072 -0.00511 0.01408; energy -68084.569736
Li1 -0.00323 0.00113 -0.00286
O1 -0.00889 0.00411 0.00351
O2 -0.00056 -0.00395 -0.00723
O3 -0.00080 -0.00209 -0.01157
O4 -0.00621 -0.02275 0.01334
O5 0.00043 -0.00142 0.00261
O6 -0.04180 0.38246 -0.41722
O7 0.00025 0.00176 0.00293
O8 0.00237 0.00325 0.03731
O9 0.00013 -0.00021 -0.00497
O10 0.00149 -0.00574 0.00006
O11 0.00190 -0.00635 0.00230
O12 -0.00064 -0.00386 0.00746
O13 0.02126 -0.01084 -0.01259
O14 0.01571 0.01866 0.01789
O15 -0.00330 0.00139 -0.00354
O16 0.00330 -0.00085 -0.00261
O17 -0.00271 -0.00469 -0.00429
O18 -0.00025 0.00091 0.00045
O19 0.00027 0.00028 0.00093
O20 -0.03166 -0.02116 -0.00121
O21 0.00327 0.00068 -0.00320
O22 0.00093 0.00067 0.00170
O23 -0.00248 -0.00314 0.00368
O24 -0.00038 -0.00125 0.00032
Cr1 0.00087 0.00725 0.00831
Cr2 -0.00292 0.00975 0.00226
Cr3 -0.00158 0.00927 -0.00410
Cr4 -0.00035 -0.00023 -0.00430
Cr5 0.05526 -0.35785 0.37599
Cr6 -0.00586 -0.00440 -0.00131
Cu1 0.00289 -0.00578 0.00416
Pa1 -0.00160 -0.00339 -0.00664
Pa2 0.00487 0.01840 0.00246

O6 moved by 0.00072 0.00511 -0.01408; energy -68084.569895
Li1 0.00210 -0.00118 0.00302
O1 0.00852 -0.00366 -0.00437
O2 0.00052 0.00379 0.00679
O3 0.00088 0.00234 0.01206
O4 0.00820 0.02279 -0.01328
O5 -0.00011 0.00045 -0.00192
O6 0.03556 -0.35137 0.39725
O7 -0.00031 -0.00109 -0.00224
O8 -0.00152 -0.00359 -0.03574
O9 0.00073 -0.00007 0.00361
O10 -0.00122 0.00366 0.00067
O11 -0.00208 0.00739 -0.00180
O12 0.00054 0.00400 -0.00727
O13 -0.01940 0.01043 0.01202
O14 -0.01493 -0.02207 -0.01544
O15 0.00276 -0.00107 0.00355
O16 -0.00277 0.00084 0.00192
O17 0.00240 0.00475 0.00492
O18 -0.00023 -0.00115 -0.00080
O19 -0.00017 -0.00110 -0.00115
O20 0.03090 0.02069 0.00069
O21 -0.00364 -0.00120 0.00386
O22 -0.00079 0.00027 -0.00097
O23 0.00295 0.00353 -0.00335
O24 0.00261 0.00086 0.00021
Cr1 0.00027 -0.00537 -0.00915
Cr2 -0.00008 -0.00989 -0.00237
Cr3 0.00047 -0.00956 0.00347
Cr4 0.00033 0.00116 0.00345
Cr5 -0.05266 0.32809 -0.34988
Cr6 0.00497 0.00514 -0.00086
Cu1 -0.00240 0.00711 -0.01068
Pa1 0.00150 0.00404 0.00678
Pa2 -0.00391 -0.01893 -0.00297

O7 moved by 0.01500 -0.00001 -0.00003; energy -68084.572980
Li1 -0.00043 0.00019 -0.00067
O1 -0.00020 0.00001 -0.00046
O2 -0.00011 -0.00009 -0.00011
O3 0.00090 0.00061 0.00061
O4 0.00070 -0.00019 0.00029
O5 -0.00334 -0.00317 0.00594
O6 0.00010 0.00044 -0.00031
O7 -0.08324 -0.01926 -0.06012
O8 0.00451 -0.00405 0.00029
O9 0.00031 -0.00030 0.00025
O10 -0.00006 -0.00015 0.00068
O11 -0.00040 0.00208 -0.00014
O12 0.00086 -0.00024 0.00194
O13 0.00663 -0.00154 0.00823
O14 0.00029 -0.00169 0.00127
O15 -0.00051 0.00017 -0.00034
O16 0.00921 0.01051 -0.00299
O17 0.00028 0.00059 0.00116
O18 0.00254 0.01330 0.02103
O19 -0.01340 -0.00349 -0.01610
O20 0.01156 0.00044 -0.01115
O21 0.00012 -0.00017 -0.00002
O22 0.00029 0.00064 0.00070
O23 0.00044 0.00042 0.00039
O24 0.00941 -0.01022 0.00241
Cr1 0.00099 0.00079 -0.00015
Cr2 -0.00992 -0.00038 0.00158
Cr3 -0.00069 -0.00004 -0.00215
Cr4 0.06993 0.02516 0.05410
Cr5 -0.00619 -0.00074 0.00193
Cr6 -0.00022 0.00083 -0.00153
Cu1 -0.00063 0.00082 -0.00080
Pa1 -0.00584 -0.00349 0.00187
Pa2 0.00610 -0.00780 -0.00760

O7 moved by -0.01500 0.00001 0.00003; energy -68084.572972
Li1 -0.00075 -0.00026 0.00090
O1 -0.00018 0.00037 -0.00041
O2 0.00008 0.00016 -0.00011
O3 -0.00086 -0.00035 -0.00007
O4 0.00091 0.00019 0.00007
O5 0.00359 0.00246 -0.00537
O6 0.00019 0.00112 -0.00062
O7 0.08488 0.02076 0.06384
O8 -0.00419 0.00361 -0.00032
O9 0.00045 -0.00017 -0.00113
O10 0.00021 -0.00162 0.00002
O11 0.00031 -0.00126 0.00072
O12 -0.00094 0.00038 -0.00181
O13 -0.00638 0.00199 -0.00825
O14 0.00018 -0.00174 0.00106
O15 -0.00006 0.00013 0.00045
O16 -0.00851 -0.01067 0.00211
O17 -0.00046 -0.00029 -0.00029
O18 -0.00306 -0.01332 -0.02097
O19 0.01358 0.00274 0.01598
O20 -0.01077 -0.00010 0.01064
O21 -0.00056 -0.00040 0.00077
O22 -0.00022 0.00018 -0.00009
O23 -0.00001 -0.00014 0.00000
O24 -0.00730 0.00967 -0.00202
Cr1 0.00021 0.00073 -0.00089
Cr2 0.00691 0.00031 -0.00162
Cr3 -0.00022 -0.00060 0.00134
Cr4 -0.07135 -0.02585 -0.05840
Cr5 0.00429 -0.00029 -0.00032
Cr6 -0.00039 0.00035 -0.00075
Cu1 -0.00007 0.00052 -0.00062
Pa1 0.00565 0.00484 -0.00148
Pa2 -0.00516 0.00657 0.00768

O7 moved by -0.00189 0.01488 0.00002; energy -68084.572469
Li1 0.00042 0.00045 -0.00359
O1 0.00013 -0.00215 0.00024
O2 0.00004 0.00083 -0.00039
O3 -0.00148 -0.00611 -0.00463
O4 0.00006 -0.00057 0.00073
O5 -0.00101 -0.04183 -0.00749
O6 0.00047 -0.00069 0.00049
O7 -0.01026 -0.15372 -0.18160
O8 -0.00444 -0.00384 -0.00878
O9 -0.00109 -0.00457 0.01007
O10 -0.00538 0.01228 -0.00143
O11 -0.00302 0.01116 -0.00178
O12 -0.00031 -0.00181 0.00884
O13 0.00929 -0.00748 0.00357
O14 0.00077 -0.00188 0.00197
O15 -0.00250 0.00208 -0.00294
O16 0.01844 0.01340 -0.00721
O17 0.00702 0.00864 0.01038
O18 0.02793 0.02178 0.00832
O19 -0.02052 0.02035 0.01219
O20 -0.01290 -0.00765 0.00617
O21 0.00312 0.00189 -0.00389
O22 0.00212 0.00485 0.00481
O23 0.00257 0.00155 0.00147
O24 -0.01825 0.01488 -0.00723
Cr1 -0.00049 -0.00725 0.00561
Cr2 0.00006 -0.00014 0.01849
Cr3 -0.00308 0.00009 -0.01078
Cr4 0.01603 0.13938 0.15552
Cr5 0.00028 0.01146 0.00671
Cr6 -0.00152 0.00377 -0.00741
Cu1 -0.00074 0.00147 -0.00131
Pa1 -0.00121 -0.02655 0.00706
Pa2 -0.00059 -0.00405 -0.01215

O7 moved by 0.00189 -0.01488 -0.00002; energy -68084.572451
Li1 -0.00161 -0.00053 0.00384
O1 -0.00051 0.00254 -0.00111
O2 -0.00008 -0.00078 0.00016
O3 0.00157 0.00656 0.00528
O4 0.00158 0.00057 -0.00038
O5 0.00133 0.04043 0.00811
O6 -0.00019 0.00225 -0.00141
O7 0.00928 0.15598 0.17845
O8 0.00492 0.00336 0.00898
O9 0.00189 0.00420 -0.01122
O10 0.00565 -0.01432 0.00217
O11 0.00297 -0.01047 0.00238
O12 0.00021 0.00200 -0.00886
O13 -0.00932 0.00818 -0.00346
O14 -0.00031 -0.00158 0.00036
O15 0.00199 -0.00182 0.00311
O16 -0.01824 -0.01369 0.00648
O17 -0.00735 -0.00851 -0.00970
O18 -0.02871 -0.02244 -0.00835
O19 0.02099 -0.02147 -0.01200
O20 0.01370 0.00825 -0.00638
O21 -0.00363 -0.00246 0.00472
O22 -0.00209 -0.00412 -0.00429
O23 -0.00219 -0.00129 -0.00111
O24 0.02091 -0.01568 0.00779
Cr1 0.00169 0.00892 -0.00676
Cr2 -0.00311 -0.00008 -0.01883
Cr3 0.00220 -0.00073 0.01017
Cr4 -0.01526 -0.13832 -0.15279
Cr5 -0.00207 -0.01269 -0.00523
Cr6 0.00091 -0.00262 0.00526
Cu1 0.00004 -0.00012 -0.00008
Pa1 0.00111 0.02832 -0.00675
Pa2 0.00171 0.00216 0.01149

O7 moved by -0.00072 -0.00511 0.01408; energy -68084.570937
Li1 0.00119 0.00116 -0.00632
O1 0.00009 -0.00239 0.00093
O2 -0.00035 -0.00361 0.00008
O3 -0.00105 -0.00493 -0.00439
O4 -0.00013 -0.00123 0.00145
O5 0.00679 -0.01690 0.04247
O6 0.00080 -0.00186 0.00065
O7 -0.05026 -0.12814 -0.43076
O8 0.00214 -0.00680 -0.01137
O9 -0.00116 -0.00469 0.01058
O10 -0.00464 0.00933 -0.00024
O11 -0.00309 0.01070 -0.00186
O12 -0.00026 -0.00207 0.00979
O13 0.01983 -0.00409 0.01461
O14 0.00118 -0.00179 0.00266
O15 -0.00501 0.00162 -0.00505
O16 0.00773 0.00223 -0.00921
O17 0.00749 0.00958 0.01234
O18 0.04156 0.03076 -0.01813
O19 -0.04015 0.03230 -0.00269
O20 -0.02426 -0.00405 0.01234
O21 0.00592 0.00012 -0.00575
O22 0.00279 0.00644 0.00659
O23 0.00472 0.00325 0.00339
O24 -0.00462 0.00101 -0.00710
Cr1 0.00127 0.00218 0.00589
Cr2 -0.00178 -0.00129 0.01490
Cr3 -0.00506 -0.00073 -0.01387
Cr4 0.04037 0.11536 0.38835
Cr5 0.00253 0.01628 0.00960
Cr6 -0.00174 0.00412 -0.01073
Cu1 -0.00154 0.00226 -0.00144
Pa1 -0.00224 -0.03241 0.01574
Pa2 0.00091 -0.03172 -0.02340

O7 moved by 0.00072 0.00511 -0.01408; energy -68084.571005
Li1 -0.00233 -0.00120 0.00648
O1 -0.00048 0.00276 -0.00179
O2 0.00031 0.00369 -0.00030
O3 0.00109 0.00516 0.00489
O4 0.00177 0.00119 -0.00110
O5 -0.00623 0.01594 -0.04038
O6 -0.00053 0.00343 -0.00158
O7 0.04633 0.11661 0.41125
O8 -0.00158 0.00618 0.01135
O9 0.00194 0.00426 -0.01153
O10 0.00484 -0.01117 0.00093
O11 0.00294 -0.00967 0.00240
O12 0.00015 0.00223 -0.00971
O13 -0.01997 0.00449 -0.01485
O14 -0.00069 -0.00165 -0.00032
O15 0.00446 -0.00130 0.00517
O16 -0.00688 -0.00205 0.00836
O17 -0.00770 -0.00931 -0.01150
O18 -0.04145 -0.03074 0.01712
O19 0.03964 -0.03276 0.00223
O20 0.02526 0.00440 -0.01266
O21 -0.00637 -0.00068 0.00652
O22 -0.00271 -0.00556 -0.00595
O23 -0.00424 -0.00292 -0.00298
O24 0.00646 -0.00115 0.00745
Cr1 -0.00006 -0.00065 -0.00701
Cr2 -0.00121 0.00110 -0.01468
Cr3 0.00408 0.00006 0.01309
Cr4 -0.03668 -0.10293 -0.36872
Cr5 -0.00441 -0.01728 -0.00809
Cr6 0.00111 -0.00296 0.00845
Cu1 0.00083 -0.00089 0.00004
Pa1 0.00218 0.03342 -0.01529
Pa2 0.00013 0.02996 0.02274

O8 moved by 0.01500 -0.00001 -0.00003; energy -68084.572984
Li1 -0.00058 0.00005 0.00014
O1 -0.00009 -0.00029 -0.00041
O2 0.00064 0.00092 0.00053
O3 -0.00004 -0.00028 -0.00033
O4 0.00091 -0.00101 0.00004
O5 0.00007 -0.00122 0.00093
O6 -0.00417 -0.00147 0.00052
O7 0.00440 -0.00393 0.00092
O8 -0.08356 -0.02142 -0.06452
O9 0.00112 -0.00005 -0.00023
O10 -0.00039 0.00101 -0.00019
O11 -0.00059 0.00246 0.00039
O12 -0.00011 -0.00004 0.00113
O13 -0.01002 -0.00585 -0.01540
O14 0.00063 -0.00077 0.00118
O15 0.00881 -0.01006 0.00260
O16 -0.00072 -0.00011 0.00025
O17 -0.00031 -0.00030 -0.00023
O18 0.01086 0.00064 -0.01036
O19 0.00609 -0.00212 0.00779
O20 0.00046 0.01090 0.01934
O21 0.00886 0.01050 -0.00191
O22 0.00050 0.00101 0.00131
O23 0.00095 0.00047 0.00032
O24 0.00197 -0.00041 0.00066
Cr1 -0.00770 -0.00012 0.00098
Cr2 -0.00097 -0.00041 0.00011
Cr3 -0.00127 0.00021 -0.00027
Cr4 -0.00518 0.00045 0.00020
Cr5 0.06889 0.03061 0.06500
Cr6 -0.00049 0.00031 -0.00188
Cu1 -0.00022 0.00123 0.00105
Pa1 0.00595 -0.00944 -0.01017
Pa2 -0.00471 -0.00144 0.00053

O8 moved by -0.01500 0.00001 0.00003; energy -68084.572985
Li1 -0.00058 -0.00011 0.00008
O1 -0.00029 0.00064 -0.00046
O2 -0.00068 -0.00088 -0.00077
O3 0.00007 0.00052 0.00086
O4 0.00069 0.00097 0.00033
O5 0.00024 0.00029 -0.00029
O6 0.00452 0.00287 -0.00146
O7 -0.00430 0.00437 -0.00053
O8 0.08225 0.01988 0.06129
O9 -0.00036 -0.00037 -0.00071
O10 0.00055 -0.00274 0.00087
O11 0.00052 -0.00160 0.00018
O12 0.00002 0.00022 -0.00104
O13 0.01026 0.00612 0.01539
O14 -0.00012 -0.00265 0.00117
O15 -0.00944 0.01060 -0.00250
O16 0.00149 0.00017 -0.00114
O17 0.00009 0.00058 0.00105
O18 -0.01154 -0.00093 0.01027
O19 -0.00596 0.00121 -0.00793
O20 0.00013 -0.01085 -0.01997
O21 -0.00921 -0.01082 0.00264
O22 -0.00046 -0.00019 -0.00072
O23 -0.00048 -0.00017 0.00008
O24 0.00009 0.00009 -0.00028
Cr1 0.00890 0.00167 -0.00195
Cr2 -0.00207 0.00037 -0.00009
Cr3 0.00031 -0.00084 -0.00051
Cr4 0.00527 0.00059 -0.00065
Cr5 -0.06921 -0.02993 -0.05963
Cr6 -0.00016 0.00087 -0.00038
Cu1 -0.00050 0.00012 -0.00242
Pa1 -0.00592 0.01024 0.01011
Pa2 0.00587 -0.00026 -0.00085

O8 moved by -0.00189 0.01488 0.00002; energy -68084.572472
Li1 -0.00064 0.00058 0.00039
O1 -0.00033 -0.00071 0.00003
O2 -0.00156 -0.00699 -0.00626
O3 0.00023 0.00019 -0.00209
O4 0.00116 -0.00291 0.00075
O5 0.00054 -0.00289 0.00297
O6 -0.00156 -0.03549 -0.01051
O7 -0.00439 -0.00333 -0.00857
O8 -0.00977 -0.15315 -0.17557
O9 0.00039 -0.00086 0.00548
O10 -0.00360 0.01252 -0.00279
O11 -0.00741 0.01849 -0.00198
O12 -0.00187 -0.00485 0.01273
O13 -0.01518 0.01737 0.01104
O14 0.00214 -0.00048 0.00235
O15 -0.02076 0.01681 -0.00681
O16 0.00087 0.00175 -0.00255
O17 0.00111 0.00348 0.00283
O18 -0.01387 -0.00819 0.00662
O19 0.00821 -0.00746 0.00327
O20 0.02537 0.01987 0.00674
O21 0.01793 0.01343 -0.00540
O22 0.00844 0.01082 0.01277
O23 0.00191 0.00062 0.00092
O24 0.00141 0.00149 -0.00117
Cr1 0.00308 -0.00002 0.01967
Cr2 -0.00258 -0.00971 0.00606
Cr3 -0.00315 0.00331 -0.00592
Cr4 0.00172 0.01332 0.00438
Cr5 0.01459 0.13530 0.15382
Cr6 -0.00240 -0.00007 -0.01125
Cu1 -0.00082 0.00111 0.00155
Pa1 0.00026 -0.00963 -0.01867
Pa2 0.00053 -0.02369 0.00521

O8 moved by 0.00189 -0.01488 -0.00002; energy -68084.572489
Li1 -0.00053 -0.00064 -0.00017
O1 -0.00003 0.00104 -0.00089
O2 0.00148 0.00681 0.00588
O3 -0.00019 0.00007 0.00260
O4 0.00048 0.00283 -0.00040
O5 -0.00022 0.00193 -0.00230
O6 0.00190 0.03772 0.00940
O7 0.00433 0.00380 0.00871
O8 0.01132 0.15128 0.17966
O9 0.00039 0.00042 -0.00639
O10 0.00372 -0.01407 0.00343
O11 0.00716 -0.01722 0.00248
O12 0.00174 0.00492 -0.01233
O13 0.01530 -0.01688 -0.01140
O14 -0.00158 -0.00290 0.00001
O15 0.01956 -0.01599 0.00674
O16 -0.00011 -0.00167 0.00164
O17 -0.00130 -0.00314 -0.00195
O18 0.01315 0.00762 -0.00697
O19 -0.00783 0.00633 -0.00353
O20 -0.02461 -0.01927 -0.00727
O21 -0.01779 -0.01362 0.00601
O22 -0.00821 -0.00978 -0.01192
O23 -0.00142 -0.00030 -0.00052
O24 0.00067 -0.00178 0.00154
Cr1 -0.00187 0.00172 -0.02027
Cr2 -0.00045 0.00945 -0.00594
Cr3 0.00213 -0.00390 0.00503
Cr4 -0.00172 -0.01205 -0.00471
Cr5 -0.01738 -0.13670 -0.15576
Cr6 0.00171 0.00120 0.00882
Cu1 0.00005 0.00022 -0.00279
Pa1 -0.00039 0.01085 0.01912
Pa2 0.00054 0.02171 -0.00551

O8 moved by -0.00072 -0.00511 0.01408; energy -68084.571162
Li1 -0.00048 0.00103 -0.00158
O1 -0.00028 -0.00138 0.00040
O2 -0.00135 -0.00463 -0.00472
O3 -0.00007 -0.00389 -0.00295
O4 0.00097 -0.00266 0.00159
O5 0.00056 -0.00486 0.00531
O6 0.00625 -0.00906 0.03073
O7 0.00128 -0.00646 -0.01134
O8 -0.04680 -0.11534 -0.38892
O9 0.00027 -0.00107 0.00495
O10 -0.00253 0.00886 -0.00189
O11 -0.00750 0.01775 -0.00141
O12 -0.00183 -0.00494 0.01340
O13 -0.02959 0.02544 -0.00319
O14 0.00413 0.00155 0.00379
O15 -0.00602 0.00159 -0.00726
O16 0.00170 -0.00052 -0.00307
O17 0.00147 0.00423 0.00398
O18 -0.02246 -0.00203 0.01239
O19 0.01635 -0.00234 0.01474
O20 0.03443 0.02445 -0.01738
O21 0.00772 0.00280 -0.00846
O22 0.00872 0.01179 0.01450
O23 0.00253 0.00085 0.00164
O24 0.00065 0.00025 -0.00231
Cr1 0.00053 -0.00145 0.01423
Cr2 -0.00080 -0.00090 0.00627
Cr3 -0.00359 0.00356 -0.00912
Cr4 0.00462 0.01665 0.00619
Cr5 0.03472 0.10420 0.35803
Cr6 -0.00372 -0.00075 -0.01249
Cu1 -0.00178 0.00019 -0.00029
Pa1 0.00240 -0.04102 -0.02798
Pa2 -0.00052 -0.02188 0.01222

O8 moved by 0.00072 0.00511 -0.01408; energy -68084.571095
Li1 -0.00068 -0.00109 0.00175
O1 -0.00010 0.00176 -0.00126
O2 0.00131 0.00468 0.00450
O3 0.00011 0.00415 0.00356
O4 0.00068 0.00258 -0.00124
O5 -0.00023 0.00391 -0.00465
O6 -0.00615 0.01071 -0.03312
O7 -0.00142 0.00705 0.01162
O8 0.05111 0.12680 0.40742
O9 0.00051 0.00062 -0.00584
O10 0.00276 -0.01083 0.00263
O11 0.00736 -0.01679 0.00197
O12 0.00172 0.00507 -0.01322
O13 0.03036 -0.02530 0.00348
O14 -0.00366 -0.00502 -0.00148
O15 0.00562 -0.00145 0.00735
O16 -0.00090 0.00058 0.00215
O17 -0.00168 -0.00397 -0.00313
O18 0.02155 0.00172 -0.01264
O19 -0.01585 0.00148 -0.01463
O20 -0.03442 -0.02437 0.01777
O21 -0.00819 -0.00347 0.00912
O22 -0.00861 -0.01091 -0.01382
O23 -0.00209 -0.00056 -0.00124
O24 0.00137 -0.00059 0.00266
Cr1 0.00063 0.00313 -0.01542
Cr2 -0.00224 0.00081 -0.00619
Cr3 0.00261 -0.00415 0.00829
Cr4 -0.00453 -0.01559 -0.00650
Cr5 -0.04010 -0.11662 -0.37518
Cr6 0.00311 0.00193 0.01016
Cu1 0.00101 0.00116 -0.00100
Pa1 -0.00251 0.04218 0.02867
Pa2 0.00154 0.02042 -0.01254

O9 moved by 0.01500 -0.00001 -0.00003; energy -68084.573022
Li1 -0.00060 -0.00107 -0.00007
O1 -0.00899 -0.00668 0.01113
O2 -0.00003 0.00024 0.00008
O3 0.00017 -0.00027 -0.00092
O4 -0.00058 0.00094 0.00034
O5 -0.00004 0.00028 -0.00010
O6 0.00039 0.00051 -0.00086
O7 -0.00012 -0.00123 -0.00197
O8 0.00099 -0.00021 -0.00015
O9 -0.07813 -0.02089 0.01837
O10 -0.00183 0.00013 0.00205
O11 -0.00033 0.00130 -0.00019
O12 0.00344 0.00298 0.00507
O13 0.01463 -0.01364 -0.00631
O14 -0.00284 0.01841 -0.02002
O15 -0.00043 0.00022 -0.00035
O16 0.00398 0.00060 -0.00328
O17 0.00876 0.01109 -0.00017
O18 -0.00021 -0.00025 -0.00011
O19 0.00042 -0.00119 -0.00028
O20 0.00697 0.00933 0.01191
O21 0.00045 -0.00026 -0.00050
O22 -0.00592 -0.00625 -0.00632
O23 0.00237 0.00047 0.00050
O24 -0.00248 0.00061 -0.00323
Cr1 0.00008 -0.00005 0.00069
Cr2 -0.00165 -0.00028 0.00284
Cr3 -0.00293 -0.00220 -0.00503
Cr4 -0.00022 0.00068 0.00130
Cr5 -0.01054 0.00042 0.00128
Cr6 0.06235 0.00209 -0.00115
Cu1 -0.00138 -0.00044 0.00098
Pa1 0.00326 0.00405 0.00157
Pa2 0.01099 0.00058 -0.00705

O9 moved by -0.01500 0.00001 0.00003; energy -68084.573009
Li1 -0.00056 0.00103 0.00029
O1 0.00865 0.00724 -0.01210
O2 -0.00001 -0.00020 -0.00030
O3 -0.00013 0.00051 0.00145
O4 0.00221 -0.00096 0.00001
O5 0.00036 -0.00119 0.00073
O6 -0.00010 0.00104 -0.00010
O7 0.00004 0.00182 0.00248
O8 -0.00049 -0.00037 -0.00001
O9 0.07911 0.02217 -0.02118
O10 0.00200 -0.00198 -0.00132
O11 0.00024 -0.00041 0.00076
O12 -0.00361 -0.00287 -0.00508
O13 -0.01469 0.01436 0.00668
O14 0.00328 -0.02131 0.02189
O15 -0.00012 0.00009 0.00048
O16 -0.00315 -0.00053 0.00234
O17 -0.00912 -0.01105 0.00115
O18 -0.00029 -0.00006 -0.00026
O19 -0.00031 0.00032 0.00003
O20 -0.00639 -0.00885 -0.01197
O21 -0.00090 -0.00030 0.00128
O22 0.00605 0.00717 0.00710
O23 -0.00192 -0.00019 -0.00011
O24 0.00448 -0.00094 0.00359
Cr1 0.00114 0.00162 -0.00176
Cr2 -0.00139 0.00023 -0.00280
Cr3 0.00194 0.00151 0.00429
Cr4 0.00022 0.00028 -0.00198
Cr5 0.00884 -0.00144 0.00062
Cr6 -0.06299 -0.00340 0.00154
Cu1 0.00070 0.00175 -0.00239
Pa1 -0.00344 -0.00289 -0.00119
Pa2 -0.00967 -0.00217 0.00589

O9 moved by -0.00189 0.01488 0.00002; energy -68084.571647
Li1 -0.00077 -0.00598 -0.00172
O1 -0.01478 0.02560 -0.00815
O2 0.00038 0.00289 0.00300
O3 -0.00033 -0.00057 -0.00052
O4 -0.00163 0.00378 0.00127
O5 0.00037 0.00330 -0.00219
O6 0.00135 0.00100 -0.00036
O7 -0.00011 -0.00390 -0.00579
O8 0.00031 -0.00097 -0.00124
O9 -0.01144 -0.26610 0.18162
O10 -0.00520 0.02028 -0.01145
O11 -0.00062 0.00198 -0.00189
O12 0.00247 -0.00306 0.01142
O13 0.00659 -0.00674 0.00320
O14 0.02753 0.00785 -0.00202
O15 -0.00412 0.00079 -0.00355
O16 0.00812 0.00160 -0.00823
O17 0.01588 0.01466 0.00265
O18 0.00003 0.00022 0.00039
O19 0.00104 -0.00212 0.00047
O20 -0.00518 -0.00977 0.00538
O21 0.00540 0.00034 -0.00599
O22 -0.01483 -0.03428 -0.02767
O23 -0.00161 0.00165 0.00102
O24 -0.00524 0.00109 -0.00600
Cr1 -0.00022 -0.01154 0.00634
Cr2 -0.00155 -0.00149 0.00849
Cr3 -0.00272 -0.00757 -0.01420
Cr4 -0.00051 -0.00241 0.00328
Cr5 -0.00146 0.00631 -0.00007
Cr6 0.00409 0.24170 -0.18366
Cu1 -0.00139 -0.00155 -0.00062
Pa1 0.01084 0.01370 0.00768
Pa2 -0.01069 0.00935 0.04910

O9 moved by 0.00189 -0.01488 -0.00002; energy -68084.571698
Li1 -0.00041 0.00587 0.00191
O1 0.01386 -0.02423 0.00679
O2 -0.00042 -0.00287 -0.00326
O3 0.00035 0.00082 0.00103
O4 0.00322 -0.00383 -0.00091
O5 -0.00004 -0.00418 0.00279
O6 -0.00101 0.00050 -0.00059
O7 0.00002 0.00445 0.00624
O8 0.00019 0.00028 0.00095
O9 0.01098 0.25685 -0.16892
O10 0.00542 -0.02222 0.01234
O11 0.00049 -0.00099 0.00241
O12 -0.00262 0.00330 -0.01133
O13 -0.00614 0.00700 -0.00319
O14 -0.02634 -0.01103 0.00436
O15 0.00358 -0.00048 0.00367
O16 -0.00725 -0.00150 0.00725
O17 -0.01631 -0.01440 -0.00166
O18 -0.00051 -0.00052 -0.00076
O19 -0.00093 0.00122 -0.00073
O20 0.00553 0.00986 -0.00573
O21 -0.00585 -0.00090 0.00674
O22 0.01462 0.03428 0.02796
O23 0.00208 -0.00136 -0.00063
O24 0.00722 -0.00140 0.00630
Cr1 0.00142 0.01312 -0.00736
Cr2 -0.00149 0.00135 -0.00835
Cr3 0.00183 0.00692 0.01342
Cr4 0.00050 0.00336 -0.00388
Cr5 -0.00031 -0.00693 0.00198
Cr6 -0.00342 -0.23124 0.16851
Cu1 0.00072 0.00278 -0.00076
Pa1 -0.01084 -0.01239 -0.00720
Pa2 0.01184 -0.01146 -0.04936

O9 moved by -0.00072 -0.00511 0.01408; energy -68084.570614
Li1 0.00009 0.00915 0.00389
O1 0.02901 -0.03041 -0.01407
O2 -0.00074 -0.00366 -0.00481
O3 0.00054 0.00201 0.00310
O4 0.00493 -0.00211 -0.00135
O5 -0.00010 -0.00759 0.00581
O6 -0.00271 0.00576 -0.00319
O7 0.00067 0.01213 0.01746
O8 0.00041 0.00556 0.00779
O9 0.02914 0.24902 -0.32831
O10 0.01233 -0.04066 0.01364
O11 0.00198 -0.00717 0.00589
O12 0.00368 0.01276 -0.01255
O13 -0.03631 0.03145 0.00174
O14 -0.04564 -0.02126 -0.00141
O15 0.00638 -0.00072 0.00671
O16 -0.02176 -0.00478 0.02039
O17 -0.02700 -0.03049 -0.01894
O18 0.00001 0.00066 0.00001
O19 -0.00349 0.00447 0.00038
O20 0.04254 0.03889 0.01415
O21 -0.01119 -0.00100 0.01321
O22 0.02872 0.03317 0.06346
O23 0.00010 -0.00152 -0.00214
O24 0.01951 -0.00379 0.01764
Cr1 0.00311 0.02066 -0.01407
Cr2 -0.00205 0.00589 -0.02057
Cr3 0.00270 0.00473 0.03147
Cr4 0.00153 0.00159 -0.01341
Cr5 -0.00326 -0.03206 0.00148
Cr6 -0.01780 -0.21634 0.24360
Cu1 -0.00008 0.00351 -0.00218
Pa1 -0.02219 -0.02696 -0.02473
Pa2 0.00692 -0.01086 -0.01007

O9 moved by 0.00072 0.00511 -0.01408; energy -68084.570501
Li1 -0.00126 -0.00925 -0.00366
O1 -0.03052 0.03140 0.01398
O2 0.00069 0.00362 0.00447
O3 -0.00049 -0.00168 -0.00252
O4 -0.00326 0.00217 0.00171
O5 0.00042 0.00660 -0.00512
O6 0.00293 -0.00408 0.00205
O7 -0.00074 -0.01131 -0.01663
O8 0.00010 -0.00613 -0.00789
O9 -0.02921 -0.27229 0.34550
O10 -0.01178 0.03792 -0.01277
O11 -0.00213 0.00808 -0.00528
O12 -0.00357 -0.01217 0.01273
O13 0.03600 -0.03053 -0.00194
O14 0.04744 0.01809 0.00429
O15 -0.00682 0.00101 -0.00648
O16 0.02214 0.00478 -0.02094
O17 0.02603 0.02999 0.01904
O18 -0.00046 -0.00092 -0.00035
O19 0.00354 -0.00526 -0.00056
O20 -0.04136 -0.03793 -0.01453
O21 0.01058 0.00043 -0.01228
O22 -0.02874 -0.03231 -0.06369
O23 0.00023 0.00184 0.00248
O24 -0.01711 0.00340 -0.01696
Cr1 -0.00186 -0.01879 0.01286
Cr2 -0.00101 -0.00599 0.02037
Cr3 -0.00366 -0.00565 -0.03151
Cr4 -0.00151 -0.00075 0.01248
Cr5 0.00161 0.03089 0.00050
Cr6 0.01887 0.24085 -0.26945
Cu1 -0.00062 -0.00245 0.00081
Pa1 0.02212 0.02812 0.02463
Pa2 -0.00658 0.00835 0.01469

O10 moved by 0.01500 -0.00001 -0.00003; energy -68084.572873
Li1 -0.00007 -0.00037 0.00350
O1 0.00057 -0.00147 -0.00112
O2 -0.00548 -0.00667 -0.01386
O3 0.00033 0.00041 0.00012
O4 -0.00132 0.00102 -0.00025
O5 0.00026 -0.00057 0.00060
O6 0.00069 -0.00114 0.00030
O7 -0.00019 -0.00523 -0.00678
O8 -0.00022 -0.00401 -0.00426
O9 -0.00150 -0.00580 0.01017
O10 -0.09771 0.03391 0.01258
O11 -0.00121 0.00558 0.00071
O12 -0.00080 -0.00104 0.00328
O13 0.00964 -0.00895 0.00232
O14 0.00010 -0.00176 0.00122
O15 0.00897 -0.02394 0.02060
O16 0.00678 0.00348 -0.00647
O17 0.02674 0.00488 0.01897
O18 -0.00272 -0.00343 0.00126
O19 0.00173 -0.00243 0.00034
O20 -0.01028 -0.00717 0.00069
O21 -0.01968 0.01833 0.00288
O22 0.00175 0.00311 0.00472
O23 0.00930 0.00215 -0.00572
O24 -0.00397 0.00350 0.00039
Cr1 0.06087 0.02375 -0.00968
Cr2 -0.00416 -0.00503 0.00151
Cr3 -0.00532 -0.00873 -0.01236
Cr4 0.00126 0.00401 0.00162
Cr5 -0.00022 0.00826 0.00436
Cr6 -0.00125 0.00386 -0.00651
Cu1 -0.00041 0.00077 -0.00009
Pa1 -0.00146 0.00397 -0.01598
Pa2 0.02898 -0.03320 -0.00902

O10 moved by -0.01500 0.00001 0.00003; energy -68084.572868
Li1 -0.00110 0.00032 -0.00337
O1 -0.00096 0.00187 0.00027
O2 0.00547 0.00694 0.01389
O3 -0.00030 -0.00017 0.00041
O4 0.00303 -0.00112 0.00062
O5 0.00006 -0.00034 0.00002
O6 -0.00041 0.00272 -0.00126
O7 0.00011 0.00591 0.00738
O8 0.00074 0.00348 0.00415
O9 0.00231 0.00541 -0.01124
O10 0.09822 -0.03957 -0.01071
O11 0.00112 -0.00477 -0.00016
O12 0.00073 0.00124 -0.00324
O13 -0.00947 0.00946 -0.00222
O14 0.00039 -0.00166 0.00112
O15 -0.00968 0.02374 -0.02025
O16 -0.00604 -0.00347 0.00563
O17 -0.02770 -0.00465 -0.01862
O18 0.00225 0.00315 -0.00165
O19 -0.00165 0.00160 -0.00061
O20 0.01105 0.00766 -0.00091
O21 0.01950 -0.01898 -0.00219
O22 -0.00170 -0.00232 -0.00419
O23 -0.00892 -0.00193 0.00608
O24 0.00599 -0.00394 -0.00008
Cr1 -0.05909 -0.01952 0.00719
Cr2 0.00117 0.00503 -0.00147
Cr3 0.00434 0.00828 0.01171
Cr4 -0.00126 -0.00310 -0.00232
Cr5 -0.00160 -0.00934 -0.00255
Cr6 0.00065 -0.00274 0.00432
Cu1 -0.00030 0.00059 -0.00133
Pa1 0.00125 -0.00281 0.01667
Pa2 -0.02818 0.03307 0.00895

O10 moved by -0.00189 0.01488 0.00002; energy -68084.570688
Li1 -0.00043 0.00131 -0.01151
O1 -0.00260 0.00627 0.00224
O2 0.00287 0.04722 0.03120
O3 0.00144 0.00273 0.00357
O4 0.00638 -0.00421 0.00112
O5 -0.00043 0.00164 -0.00171
O6 -0.00127 0.00717 -0.00344
O7 0.00075 0.01444 0.01695
O8 0.00222 0.01373 0.01588
O9 0.00164 0.02202 -0.03579
O10 0.04976 -0.38158 0.13413
O11 0.00455 -0.02333 -0.00097
O12 0.00186 0.00383 -0.01123
O13 -0.02050 0.02411 -0.00459
O14 0.00086 -0.00117 0.00139
O15 -0.06617 0.00617 -0.04624
O16 -0.01484 -0.00812 0.01436
O17 -0.02325 -0.02092 -0.02590
O18 0.00769 0.01085 -0.00495
O19 -0.00638 0.00884 -0.00347
O20 0.02802 0.02990 -0.00160
O21 0.06161 0.00026 -0.05464
O22 -0.00683 -0.01087 -0.01736
O23 -0.00876 -0.00553 0.00462
O24 0.02215 0.00159 0.03144
Cr1 -0.01335 0.28764 -0.11084
Cr2 -0.01220 0.01579 -0.01467
Cr3 0.00390 0.01306 0.01971
Cr4 -0.00186 -0.01418 -0.00377
Cr5 -0.00870 -0.03276 -0.01094
Cr6 0.00288 -0.01159 0.01946
Cu1 -0.00055 -0.00001 -0.00293
Pa1 -0.00651 -0.00991 0.06729
Pa2 -0.00395 0.00563 0.00323

O10 moved by 0.00189 -0.01488 -0.00002; energy -68084.570607
Li1 -0.00072 -0.00154 0.01163
O1 0.00217 -0.00585 -0.00310
O2 -0.00310 -0.04854 -0.03178
O3 -0.00141 -0.00243 -0.00299
O4 -0.00471 0.00424 -0.00072
O5 0.00076 -0.00260 0.00239
O6 0.00155 -0.00548 0.00241
O7 -0.00082 -0.01371 -0.01627
O8 -0.00170 -0.01422 -0.01596
O9 -0.00084 -0.02222 0.03424
O10 -0.04812 0.40175 -0.14904
O11 -0.00472 0.02425 0.00150
O12 -0.00199 -0.00379 0.01159
O13 0.02057 -0.02352 0.00468
O14 -0.00033 -0.00226 0.00096
O15 0.06661 -0.00557 0.04696
O16 0.01529 0.00807 -0.01500
O17 0.02292 0.02062 0.02651
O18 -0.00820 -0.01114 0.00460
O19 0.00650 -0.00971 0.00326
O20 -0.02694 -0.02910 0.00136
O21 -0.06308 -0.00011 0.05596
O22 0.00689 0.01168 0.01793
O23 0.00880 0.00576 -0.00408
O24 -0.02004 -0.00218 -0.03095
Cr1 0.01620 -0.31200 0.12388
Cr2 0.00941 -0.01588 0.01483
Cr3 -0.00458 -0.01349 -0.02059
Cr4 0.00183 0.01510 0.00294
Cr5 0.00679 0.03153 0.01277
Cr6 -0.00351 0.01265 -0.02160
Cu1 -0.00015 0.00131 0.00149
Pa1 0.00644 0.01118 -0.06730
Pa2 0.00223 -0.00277 -0.00248

O10 moved by -0.00072 -0.00511 0.01408; energy -68084.571359
Li1 -0.00039 -0.00324 0.00538
O1 0.00131 -0.00339 -0.00172
O2 -0.00447 -0.01242 -0.04240
O3 0.00014 0.00055 0.00062
O4 -0.00288 0.00488 -0.00002
O5 0.00043 -0.00148 0.00182
O6 0.00084 -0.00145 0.00010
O7 0.00001 -0.00573 -0.00602
O8 -0.00088 -0.00781 -0.00861
O9 0.00168 -0.01831 0.01986
O10 0.00214 0.27485 -0.22188
O11 -0.00171 0.00984 0.00110
O12 -0.00148 -0.00397 0.00963
O13 0.00720 -0.00888 0.00108
O14 -0.00117 -0.00274 0.00109
O15 0.03532 -0.00917 0.02437
O16 0.00776 0.00324 -0.00844
O17 0.01414 0.00617 0.01030
O18 -0.00382 -0.00518 0.00261
O19 0.00283 -0.00486 0.00233
O20 -0.01045 -0.01324 0.00000
O21 -0.03316 -0.01941 0.03675
O22 0.00393 0.00641 0.01068
O23 -0.00638 0.00435 0.00577
O24 0.00203 0.01002 0.00519
Cr1 0.00940 -0.26964 0.18665
Cr2 -0.00542 -0.00629 0.00328
Cr3 0.00260 -0.00506 -0.01161
Cr4 0.00075 0.00662 -0.00046
Cr5 0.00315 0.01455 0.00820
Cr6 -0.00129 0.00926 -0.01448
Cu1 -0.00003 0.00039 0.00027
Pa1 0.00483 0.00710 -0.03872
Pa2 -0.02698 0.04410 0.01731

O10 moved by 0.00072 0.00511 -0.01408; energy -68084.571397
Li1 -0.00079 0.00315 -0.00509
O1 -0.00170 0.00374 0.00083
O2 0.00422 0.01245 0.04084
O3 -0.00013 -0.00034 -0.00011
O4 0.00445 -0.00491 0.00037
O5 -0.00010 0.00054 -0.00117
O6 -0.00054 0.00298 -0.00103
O7 -0.00009 0.00624 0.00644
O8 0.00138 0.00711 0.00832
O9 -0.00101 0.01801 -0.02078
O10 -0.00346 -0.25865 0.21687
O11 0.00154 -0.00870 -0.00056
O12 0.00136 0.00410 -0.00942
O13 -0.00680 0.00915 -0.00094
O14 0.00170 -0.00066 0.00126
O15 -0.03511 0.00931 -0.02381
O16 -0.00686 -0.00318 0.00744
O17 -0.01420 -0.00586 -0.00915
O18 0.00326 0.00481 -0.00295
O19 -0.00266 0.00390 -0.00255
O20 0.01087 0.01343 -0.00018
O21 0.03188 0.01833 -0.03514
O22 -0.00383 -0.00552 -0.00999
O23 0.00695 -0.00412 -0.00546
O24 -0.00028 -0.01028 -0.00507
Cr1 -0.00668 0.25336 -0.18088
Cr2 0.00264 0.00608 -0.00297
Cr3 -0.00352 0.00438 0.01054
Cr4 -0.00076 -0.00554 -0.00022
Cr5 -0.00492 -0.01529 -0.00625
Cr6 0.00062 -0.00805 0.01213
Cu1 -0.00068 0.00096 -0.00167
Pa1 -0.00479 -0.00583 0.03859
Pa2 0.02799 -0.04509 -0.01820

O11 moved by 0.01500 -0.00001 -0.00003; energy -68084.572864
Li1 -0.00046 0.00030 -0.00009
O1 -0.00107 -0.00013 -0.00142
O2 0.00018 -0.00017 -0.00071
O3 -0.00398 -0.00404 -0.00547
O4 0.00206 -0.00315 -0.00091
O5 0.00061 -0.00261 0.00230
O6 -0.00015 0.00039 0.00149
O7 -0.00041 -0.00278 -0.00412
O8 -0.00033 -0.00776 -0.01080
O9 0.00010 -0.00083 0.00153
O10 -0.00108 0.00366 0.00020
O11 -0.09874 0.02701 0.01924
O12 -0.00231 -0.00694 0.01397
O13 -0.00102 0.00053 0.00018
O14 0.00904 0.00012 -0.00405
O15 -0.00665 0.00365 -0.00109
O16 -0.01227 0.01920 -0.00242
O17 0.00098 0.00191 0.00283
O18 -0.01129 -0.00752 0.00075
O19 0.00900 -0.00915 0.00207
O20 0.00037 -0.00065 0.00081
O21 0.00749 0.00296 -0.00676
O22 0.03078 0.00777 0.02330
O23 0.00100 0.00076 0.00031
O24 0.00420 -0.02218 0.01652
Cr1 -0.00158 -0.00337 0.00275
Cr2 0.05466 0.03032 -0.01562
Cr3 -0.00277 0.00433 -0.00604
Cr4 0.00079 0.00846 0.00224
Cr5 0.00134 0.00180 0.00441
Cr6 -0.00680 -0.00795 -0.01505
Cu1 -0.00036 0.00150 -0.00261
Pa1 0.02989 -0.03479 -0.00979
Pa2 -0.00120 -0.00062 -0.00792

O11 moved by -0.01500 0.00001 0.00003; energy -68084.572866
Li1 -0.00070 -0.00037 0.00029
O1 0.00061 0.00056 0.00053
O2 -0.00021 0.00022 0.00049
O3 0.00400 0.00418 0.00604
O4 -0.00042 0.00306 0.00125
O5 -0.00028 0.00167 -0.00164
O6 0.00044 0.00117 -0.00242
O7 0.00032 0.00333 0.00457
O8 0.00083 0.00705 0.01047
O9 0.00066 0.00035 -0.00237
O10 0.00125 -0.00542 0.00050
O11 0.09852 -0.02240 -0.01964
O12 0.00217 0.00703 -0.01365
O13 0.00124 -0.00009 -0.00007
O14 -0.00850 -0.00347 0.00643
O15 0.00610 -0.00322 0.00128
O16 0.01295 -0.01903 0.00148
O17 -0.00118 -0.00162 -0.00196
O18 0.01061 0.00707 -0.00111
O19 -0.00881 0.00820 -0.00232
O20 0.00026 0.00102 -0.00101
O21 -0.00785 -0.00347 0.00743
O22 -0.02992 -0.00683 -0.02210
O23 -0.00053 -0.00045 0.00009
O24 -0.00212 0.02236 -0.01640
Cr1 0.00273 0.00488 -0.00377
Cr2 -0.05860 -0.03294 0.01678
Cr3 0.00178 -0.00488 0.00516
Cr4 -0.00076 -0.00738 -0.00289
Cr5 -0.00311 -0.00275 -0.00248
Cr6 0.00622 0.00893 0.01256
Cu1 -0.00035 -0.00014 0.00112
Pa1 -0.02967 0.03439 0.00990
Pa2 0.00234 -0.00101 0.00750

O11 moved by -0.00189 0.01488 0.00002; energy -68084.570884
Li1 -0.00088 -0.00087 -0.00072
O1 0.00264 -0.00142 0.00062
O2 0.00178 0.00485 0.00528
O3 0.00292 0.03964 0.00874
O4 -0.00315 0.01045 0.00376
O5 -0.00101 0.00628 -0.00557
O6 0.00083 0.00337 -0.00715
O7 0.00169 0.01162 0.01552
O8 0.00238 0.01861 0.02598
O9 0.00127 0.00152 -0.00827
O10 0.00537 -0.02460 0.00202
O11 0.03599 -0.36545 0.12701
O12 0.00187 0.02626 -0.04326
O13 0.00251 0.00231 -0.00231
O14 -0.00617 -0.00636 0.00398
O15 0.02272 0.00292 0.03462
O16 0.04402 -0.00071 -0.04179
O17 -0.00462 -0.00777 -0.00990
O18 0.02844 0.03035 -0.00189
O19 -0.01895 0.02150 -0.00435
O20 0.00067 0.00386 -0.00337
O21 -0.01618 -0.00707 0.01566
O22 -0.02837 -0.02670 -0.03703
O23 -0.00243 -0.00168 0.00015
O24 -0.04734 0.00431 -0.03828
Cr1 -0.01271 0.01359 -0.01943
Cr2 -0.00971 0.28825 -0.10220
Cr3 0.00738 -0.01639 0.01987
Cr4 -0.00870 -0.02905 -0.00936
Cr5 -0.00603 -0.01074 -0.00681
Cr6 0.00567 0.01461 0.02533
Cu1 -0.00216 -0.00051 0.00744
Pa1 0.00569 -0.00480 0.00417
Pa2 -0.00544 -0.00013 0.04159

O11 moved by 0.00189 -0.01488 -0.00002; energy -68084.570972
Li1 -0.00028 0.00088 0.00090
O1 -0.00308 0.00176 -0.00146
O2 -0.00181 -0.00485 -0.00553
O3 -0.00277 -0.03767 -0.00699
O4 0.00490 -0.01072 -0.00344
O5 0.00135 -0.00735 0.00635
O6 -0.00052 -0.00167 0.00598
O7 -0.00179 -0.01117 -0.01525
O8 -0.00191 -0.01941 -0.02653
O9 -0.00047 -0.00182 0.00707
O10 -0.00518 0.02283 -0.00134
O11 -0.03814 0.34561 -0.11225
O12 -0.00200 -0.02639 0.04413
O13 -0.00246 -0.00171 0.00235
O14 0.00708 0.00299 -0.00177
O15 -0.02334 -0.00229 -0.03460
O16 -0.04215 0.00005 0.04041
O17 0.00444 0.00809 0.01078
O18 -0.02940 -0.03110 0.00155
O19 0.01915 -0.02244 0.00410
O20 0.00009 -0.00337 0.00311
O21 0.01613 0.00664 -0.01521
O22 0.02857 0.02826 0.03806
O23 0.00285 0.00195 0.00025
O24 0.04822 -0.00484 0.03810
Cr1 0.01365 -0.01206 0.01831
Cr2 0.00567 -0.26405 0.08883
Cr3 -0.00843 0.01603 -0.02083
Cr4 0.00887 0.03026 0.00873
Cr5 0.00436 0.00958 0.00898
Cr6 -0.00658 -0.01375 -0.02761
Cu1 0.00146 0.00223 -0.00905
Pa1 -0.00300 0.00129 -0.00487
Pa2 0.00651 -0.00177 -0.04123

O11 moved by -0.00072 -0.00511 0.01408; energy -68084.571617
Li1 -0.00049 -0.00002 -0.00031
O1 -0.00241 0.00297 -0.00119
O2 0.00023 0.00002 0.00024
O3 -0.00352 -0.00684 -0.02235
O4 0.00334 -0.00624 -0.00167
O5 0.00062 -0.00242 0.00209
O6 -0.00016 -0.00034 0.00348
O7 -0.00101 -0.00532 -0.00748
O8 -0.00033 -0.00820 -0.01052
O9 -0.00033 -0.00284 0.00678
O10 -0.00117 0.00558 0.00026
O11 0.01471 0.22786 -0.19731
O12 0.00131 -0.02042 0.02434
O13 -0.00169 -0.00026 0.00185
O14 -0.00422 0.00354 0.00628
O15 -0.00001 0.01057 0.00538
O16 -0.02024 -0.01704 0.02550
O17 0.00275 0.00443 0.00714
O18 -0.01118 -0.01353 -0.00019
O19 0.00597 -0.00778 0.00057
O20 0.00065 -0.00089 0.00176
O21 0.00854 0.00248 -0.00894
O22 0.01624 0.00973 0.01561
O23 0.00060 0.00060 0.00027
O24 0.02474 -0.00851 0.01862
Cr1 -0.00378 -0.00276 0.00428
Cr2 -0.00102 -0.23472 0.15579
Cr3 -0.00374 0.01003 -0.01367
Cr4 0.00466 0.01284 0.00541
Cr5 0.00145 0.00275 0.00281
Cr6 0.00063 -0.00439 -0.01539
Cu1 -0.00036 -0.00200 -0.00602
Pa1 -0.03460 0.05059 0.01991
Pa2 0.00383 0.00056 -0.02329

O11 moved by 0.00072 0.00511 -0.01408; energy -68084.571564
Li1 -0.00068 -0.00003 0.00049
O1 0.00205 -0.00260 0.00037
O2 -0.00025 0.00009 -0.00039
O3 0.00367 0.00724 0.02422
O4 -0.00170 0.00622 0.00205
O5 -0.00030 0.00154 -0.00148
O6 0.00046 0.00195 -0.00453
O7 0.00094 0.00599 0.00807
O8 0.00085 0.00769 0.01045
O9 0.00109 0.00240 -0.00774
O10 0.00142 -0.00766 0.00049
O11 -0.01385 -0.24324 0.20266
O12 -0.00129 0.02040 -0.02421
O13 0.00189 0.00078 -0.00178
O14 0.00458 -0.00691 -0.00384
O15 -0.00027 -0.01036 -0.00501
O16 0.02174 0.01762 -0.02710
O17 -0.00296 -0.00416 -0.00631
O18 0.01086 0.01339 -0.00021
O19 -0.00601 0.00707 -0.00086
O20 -0.00001 0.00130 -0.00199
O21 -0.00908 -0.00301 0.00976
O22 -0.01636 -0.00895 -0.01534
O23 -0.00020 -0.00034 0.00012
O24 -0.02334 0.00840 -0.01862
Cr1 0.00470 0.00443 -0.00562
Cr2 -0.00297 0.25066 -0.16183
Cr3 0.00284 -0.01067 0.01291
Cr4 -0.00468 -0.01209 -0.00615
Cr5 -0.00323 -0.00386 -0.00093
Cr6 -0.00125 0.00561 0.01336
Cu1 -0.00032 0.00335 0.00448
Pa1 0.03454 -0.05005 -0.01880
Pa2 -0.00291 -0.00220 0.02337

O12 moved by 0.01500 -0.00001 -0.00003; energy -68084.573000
Li1 -0.00058 -0.00132 -0.00028
O1 -0.00094 0.00103 -0.00019
O2 -0.00009 -0.00041 -0.00130
O3 0.00001 0.00030 0.00033
O4 -0.01018 -0.00504 0.01290
O5 0.00020 -0.00124 0.00091
O6 -0.00006 0.00150 -0.00086
O7 0.00086 0.00012 -0.00002
O8 0.00018 -0.00215 -0.00268
O9 0.00395 0.00279 0.00475
O10 -0.00068 0.00095 -0.00054
O11 -0.00231 0.00220 0.00212
O12 -0.08071 -0.02978 0.02791
O13 0.00053 -0.00081 -0.00015
O14 0.00185 -0.00182 0.00148
O15 -0.00329 0.00089 -0.00313
O16 0.00090 0.00013 -0.00130
O17 -0.00713 -0.00807 -0.00779
O18 0.00658 0.00885 0.01105
O19 0.01472 -0.01424 -0.00710
O20 0.00021 -0.00007 -0.00002
O21 0.00287 0.00021 -0.00198
O22 0.00945 0.01240 -0.00029
O23 -0.00207 0.02178 -0.02187
O24 0.00111 -0.00006 -0.00011
Cr1 0.00056 -0.00015 0.00282
Cr2 -0.00216 -0.00122 0.00137
Cr3 0.06562 0.00873 -0.00753
Cr4 -0.01015 0.00136 -0.00026
Cr5 -0.00113 0.00016 0.00283
Cr6 -0.00269 -0.00126 -0.00602
Cu1 0.00011 0.00040 -0.00090
Pa1 0.00957 0.00092 -0.00561
Pa2 0.00488 0.00295 0.00146

O12 moved by -0.01500 0.00001 0.00003; energy -68084.573003
Li1 -0.00057 0.00123 0.00048
O1 0.00054 -0.00064 -0.00067
O2 0.00005 0.00047 0.00107
O3 0.00002 -0.00006 0.00020
O4 0.01168 0.00489 -0.01249
O5 0.00011 0.00031 -0.00022
O6 0.00036 0.00005 -0.00009
O7 -0.00094 0.00045 0.00048
O8 0.00033 0.00155 0.00249
O9 -0.00310 -0.00318 -0.00552
O10 0.00086 -0.00277 0.00124
O11 0.00222 -0.00127 -0.00158
O12 0.08030 0.02822 -0.02592
O13 -0.00026 0.00123 0.00025
O14 -0.00137 -0.00161 0.00086
O15 0.00274 -0.00058 0.00323
O16 -0.00010 -0.00006 0.00038
O17 0.00685 0.00826 0.00846
O18 -0.00704 -0.00926 -0.01155
O19 -0.01436 0.01311 0.00660
O20 0.00037 0.00041 -0.00019
O21 -0.00334 -0.00078 0.00275
O22 -0.00922 -0.01130 0.00077
O23 0.00257 -0.02207 0.02281
O24 0.00092 -0.00027 0.00047
Cr1 0.00064 0.00169 -0.00386
Cr2 -0.00088 0.00114 -0.00131
Cr3 -0.06641 -0.00687 0.00407
Cr4 0.01009 -0.00035 -0.00048
Cr5 -0.00068 -0.00110 -0.00096
Cr6 0.00210 0.00248 0.00367
Cu1 -0.00080 0.00095 -0.00049
Pa1 -0.00994 0.00022 0.00682
Pa2 -0.00375 -0.00448 -0.00175

O12 moved by -0.00189 0.01488 0.00002; energy -68084.571641
Li1 0.00030 -0.00646 -0.00030
O1 -0.00095 0.00421 0.00053
O2 -0.00034 -0.00102 -0.00384
O3 0.00053 0.00193 0.00107
O4 -0.01748 0.03010 -0.00696
O5 -0.00011 -0.00120 0.00493
O6 0.00068 0.00420 -0.00324
O7 -0.00046 -0.00156 -0.00262
O8 0.00012 -0.00493 -0.00678
O9 0.00290 -0.00345 0.01119
O10 -0.00094 0.00250 -0.00250
O11 -0.00671 0.02568 -0.01271
O12 -0.01758 -0.26510 0.17641
O13 0.00105 -0.00182 0.00056
O14 -0.00173 -0.00158 0.00190
O15 -0.00533 0.00134 -0.00546
O16 0.00400 0.00053 -0.00570
O17 -0.01656 -0.03493 -0.02899
O18 -0.00304 -0.00764 0.00547
O19 0.00284 -0.00463 0.00388
O20 0.00052 0.00028 0.00053
O21 0.00650 0.00120 -0.00657
O22 0.01632 0.01570 0.00246
O23 0.02695 0.00965 -0.00128
O24 -0.00100 0.00026 -0.00264
Cr1 0.00067 -0.00127 0.00927
Cr2 -0.00247 -0.01312 0.00812
Cr3 0.01311 0.23797 -0.17541
Cr4 0.00052 0.00662 -0.00331
Cr5 -0.00133 -0.00234 0.00463
Cr6 -0.00437 -0.00588 -0.01458
Cu1 0.00057 -0.00467 -0.00121
Pa1 -0.00963 0.00637 0.04652
Pa2 0.01248 0.01312 0.00667

O12 moved by 0.00189 -0.01488 -0.00002; energy -68084.571595
Li1 -0.00150 0.00645 0.00054
O1 0.00061 -0.00382 -0.00139
O2 0.00031 0.00109 0.00367
O3 -0.00050 -0.00162 -0.00048
O4 0.01954 -0.03124 0.00773
O5 0.00041 0.00036 -0.00442
O6 -0.00040 -0.00268 0.00232
O7 0.00040 0.00226 0.00327
O8 0.00039 0.00436 0.00666
O9 -0.00207 0.00293 -0.01207
O10 0.00112 -0.00436 0.00323
O11 0.00657 -0.02468 0.01308
O12 0.01915 0.27434 -0.19019
O13 -0.00081 0.00228 -0.00045
O14 0.00223 -0.00182 0.00045
O15 0.00485 -0.00105 0.00565
O16 -0.00321 -0.00046 0.00482
O17 0.01665 0.03602 0.03016
O18 0.00274 0.00754 -0.00570
O19 -0.00287 0.00389 -0.00406
O20 0.00007 0.00007 -0.00073
O21 -0.00706 -0.00179 0.00743
O22 -0.01604 -0.01486 -0.00200
O23 -0.02720 -0.00952 0.00166
O24 0.00302 -0.00058 0.00302
Cr1 0.00055 0.00284 -0.01045
Cr2 -0.00057 0.01300 -0.00814
Cr3 -0.01579 -0.24806 0.18782
Cr4 -0.00055 -0.00598 0.00264
Cr5 -0.00045 0.00140 -0.00284
Cr6 0.00366 0.00708 0.01229
Cu1 -0.00121 0.00616 -0.00014
Pa1 0.00945 -0.00465 -0.04624
Pa2 -0.01149 -0.01489 -0.00711

O12 moved by -0.00072 -0.00511 0.01408; energy -68084.570374
Li1 -0.00246 0.01150 0.00204
O1 0.00207 -0.00439 -0.00228
O2 0.00065 0.00282 0.00809
O3 -0.00089 -0.00134 0.00009
O4 0.04150 -0.04243 -0.01648
O5 -0.00170 0.00775 -0.01278
O6 -0.00068 -0.00560 0.00595
O7 0.00181 0.00950 0.01415
O8 0.00135 0.01328 0.01995
O9 0.00387 0.01180 -0.01323
O10 0.00356 -0.01257 0.00728
O11 0.01518 -0.04753 0.01496
O12 0.03923 0.28447 -0.35833
O13 -0.00221 0.00501 0.00081
O14 0.00247 0.00031 -0.00065
O15 0.01574 -0.00345 0.01631
O16 -0.00595 -0.00031 0.00983
O17 0.03041 0.03381 0.06686
O18 0.03391 0.03113 0.01366
O19 -0.02560 0.02226 0.00166
O20 -0.00022 0.00099 0.00011
O21 -0.02055 -0.00495 0.01955
O22 -0.02705 -0.03216 -0.01984
O23 -0.04630 -0.01971 -0.00394
O24 0.00348 -0.00048 0.00511
Cr1 -0.00035 0.00802 -0.02411
Cr2 0.00106 0.02163 -0.01589
Cr3 -0.03831 -0.24693 0.27811
Cr4 -0.00516 -0.02867 0.00232
Cr5 -0.00004 -0.00107 -0.01319
Cr6 0.00324 0.00554 0.03026
Cu1 -0.00212 0.00749 0.00012
Pa1 0.00343 0.00470 -0.01181
Pa2 -0.02337 -0.03041 -0.02464

O12 moved by 0.00072 0.00511 -0.01408; energy -68084.570501
Li1 0.00130 -0.01152 -0.00185
O1 -0.00246 0.00468 0.00143
O2 -0.00070 -0.00283 -0.00838
O3 0.00094 0.00173 0.00054
O4 -0.03896 0.04159 0.01587
O5 0.00204 -0.00874 0.01355
O6 0.00098 0.00721 -0.00694
O7 -0.00191 -0.00902 -0.01384
O8 -0.00088 -0.01419 -0.02056
O9 -0.00329 -0.01262 0.01222
O10 -0.00343 0.01097 -0.00667
O11 -0.01574 0.04958 -0.01462
O12 -0.03777 -0.26080 0.33995
O13 0.00235 -0.00454 -0.00078
O14 -0.00191 -0.00385 0.00303
O15 -0.01650 0.00381 -0.01641
O16 0.00676 0.00040 -0.01080
O17 -0.03044 -0.03348 -0.06495
O18 -0.03497 -0.03204 -0.01389
O19 0.02612 -0.02354 -0.00162
O20 0.00089 -0.00061 -0.00034
O21 0.02036 0.00446 -0.01900
O22 0.02791 0.03384 0.02124
O23 0.04533 0.01984 0.00379
O24 -0.00144 0.00016 -0.00478
Cr1 0.00159 -0.00659 0.02325
Cr2 -0.00412 -0.02219 0.01609
Cr3 0.03516 0.22234 -0.25509
Cr4 0.00513 0.02983 -0.00297
Cr5 -0.00170 0.00019 0.01532
Cr6 -0.00385 -0.00411 -0.03329
Cu1 0.00151 -0.00565 -0.00133
Pa1 -0.00271 -0.00280 0.00722
Pa2 0.02441 0.02853 0.02468

O13 moved by 0.01500 -0.00001 -0.00003; energy -68084.571562
Li1 -0.00108 0.00028 -0.00028
O1 -0.00024 -0.00114 -0.00076
O2 0.00094 0.00131 -0.00080
O3 0.00048 0.00091 -0.00306
O4 0.00386 -0.00994 -0.00048
O5 0.00008 -0.00149 0.00184
O6 0.00222 -0.01962 0.01317
O7 0.00645 0.01051 0.02553
O8 -0.00962 -0.01688 -0.03817
O9 0.01511 0.00812 -0.03557
O10 0.00967 -0.02045 0.00124
O11 -0.00118 0.00283 -0.00083
O12 0.00034 0.00108 -0.00199
O13 -0.27038 0.15818 0.05369
O14 0.00751 0.00388 0.00336
O15 0.00586 -0.00273 0.00278
O16 -0.02180 -0.00238 0.01641
O17 -0.01402 -0.02010 -0.02246
O18 0.00494 0.00281 -0.00195
O19 -0.00750 0.00365 -0.00237
O20 0.08861 0.04360 -0.01028
O21 -0.00363 -0.00136 0.00260
O22 -0.00166 -0.00131 -0.00179
O23 0.00145 0.00003 0.00087
O24 0.01627 -0.00172 0.01153
Cr1 -0.00126 0.00827 -0.00737
Cr2 0.00263 -0.00313 -0.00627
Cr3 -0.00421 0.01047 0.01437
Cr4 0.00087 -0.00742 -0.01033
Cr5 0.19072 -0.12705 -0.03813
Cr6 -0.00438 -0.01411 0.01032
Cu1 -0.00104 0.00225 0.00644
Pa1 0.00131 0.01051 0.01345
Pa2 -0.01733 -0.01785 0.00536

O13 moved by -0.01500 0.00001 0.00003; energy -68084.571496
Li1 -0.00008 -0.00034 0.00049
O1 -0.00033 0.00160 0.00003
O2 -0.00102 -0.00139 0.00051
O3 -0.00044 -0.00058 0.00380
O4 -0.00221 0.00991 0.00083
O5 0.00024 0.00054 -0.00118
O6 -0.00195 0.02194 -0.01535
O7 -0.00663 -0.00982 -0.02484
O8 0.01076 0.01638 0.03880
O9 -0.01413 -0.00853 0.03395
O10 -0.00943 0.01852 -0.00050
O11 0.00108 -0.00191 0.00139
O12 -0.00045 -0.00090 0.00213
O13 0.28308 -0.16804 -0.05936
O14 -0.00694 -0.00734 -0.00102
O15 -0.00644 0.00305 -0.00266
O16 0.02250 0.00259 -0.01744
O17 0.01360 0.02050 0.02325
O18 -0.00540 -0.00310 0.00157
O19 0.00763 -0.00456 0.00208
O20 -0.08931 -0.04358 0.01024
O21 0.00318 0.00080 -0.00182
O22 0.00174 0.00219 0.00245
O23 -0.00101 0.00027 -0.00049
O24 -0.01409 0.00135 -0.01107
Cr1 0.00250 -0.00657 0.00636
Cr2 -0.00587 0.00297 0.00632
Cr3 0.00324 -0.01116 -0.01521
Cr4 -0.00086 0.00839 0.00970
Cr5 -0.20705 0.13828 0.04527
Cr6 0.00390 0.01491 -0.01261
Cu1 0.00027 -0.00076 -0.00775
Pa1 -0.00144 -0.00946 -0.01323
Pa2 0.02132 0.01385 -0.00459

O13 moved by -0.00189 0.01488 0.00002; energy -68084.571900
Li1 0.00001 -0.00126 0.00090
O1 0.00170 -0.00027 -0.00345
O2 0.00221 0.00786 0.00359
O3 -0.00058 -0.00124 0.00327
O4 -0.00373 0.01098 0.00137
O5 0.00045 -0.00041 0.00029
O6 -0.01837 0.02546 -0.00694
O7 -0.00272 -0.00899 -0.01058
O8 -0.00435 0.01830 0.03764
O9 -0.01520 -0.00980 0.03245
O10 -0.01020 0.02409 -0.00150
O11 0.00039 0.00220 0.00063
O12 -0.00109 -0.00217 0.00448
O13 0.20085 -0.20454 -0.03903
O14 -0.00477 -0.00661 -0.00008
O15 -0.00480 0.00314 -0.00181
O16 0.02379 0.00824 -0.02585
O17 0.01228 0.03214 0.02898
O18 -0.00388 -0.00182 0.00185
O19 0.00480 -0.00273 0.00289
O20 -0.05947 -0.06700 0.00390
O21 0.00149 0.00117 -0.00070
O22 0.00119 0.00180 0.00193
O23 0.00038 0.00124 -0.00042
O24 -0.01276 0.00204 -0.01179
Cr1 0.00204 -0.01435 0.00296
Cr2 -0.01090 0.00087 0.01140
Cr3 0.00265 -0.01391 -0.02152
Cr4 -0.00065 0.00609 0.00391
Cr5 -0.11449 0.15074 0.02910
Cr6 0.00228 0.01684 -0.01337
Cu1 0.00085 -0.00200 -0.00656
Pa1 0.00061 -0.01242 -0.01572
Pa2 0.00999 0.03635 -0.01218

O13 moved by 0.00189 -0.01488 -0.00002; energy -68084.571916
Li1 -0.00117 0.00124 -0.00067
O1 -0.00225 0.00073 0.00271
O2 -0.00228 -0.00793 -0.00391
O3 0.00063 0.00158 -0.00258
O4 0.00547 -0.01121 -0.00109
O5 -0.00013 -0.00050 0.00033
O6 0.01785 -0.02311 0.00526
O7 0.00245 0.00965 0.01081
O8 0.00485 -0.01858 -0.03692
O9 0.01617 0.00964 -0.03409
O10 0.01046 -0.02613 0.00225
O11 -0.00051 -0.00131 -0.00007
O12 0.00101 0.00245 -0.00446
O13 -0.19236 0.20170 0.03514
O14 0.00541 0.00324 0.00244
O15 0.00424 -0.00283 0.00194
O16 -0.02337 -0.00823 0.02531
O17 -0.01278 -0.03262 -0.02875
O18 0.00328 0.00144 -0.00220
O19 -0.00460 0.00175 -0.00318
O20 0.06009 0.06660 -0.00439
O21 -0.00195 -0.00172 0.00148
O22 -0.00107 -0.00088 -0.00122
O23 0.00006 -0.00094 0.00079
O24 0.01496 -0.00242 0.01231
Cr1 -0.00081 0.01611 -0.00398
Cr2 0.00793 -0.00105 -0.01152
Cr3 -0.00368 0.01337 0.02118
Cr4 0.00070 -0.00498 -0.00443
Cr5 0.10213 -0.14497 -0.02423
Cr6 -0.00285 -0.01610 0.01116
Cu1 -0.00169 0.00355 0.00534
Pa1 -0.00078 0.01350 0.01590
Pa2 -0.00543 -0.04102 0.01336

O13 moved by -0.00072 -0.00511 0.01408; energy -68084.572864
Li1 -0.00055 0.00103 -0.00050
O1 -0.00387 0.00141 0.00366
O2 -0.00102 -0.00402 -0.00247
O3 0.00052 0.00073 -0.00003
O4 0.00172 -0.00191 0.00001
O5 0.00017 -0.00137 0.00153
O6 0.01994 -0.00925 -0.01263
O7 0.00816 0.00694 0.01854
O8 -0.01175 0.00370 -0.01032
O9 -0.00166 0.00462 -0.00638
O10 0.00491 -0.01191 0.00056
O11 0.00001 -0.00258 0.00129
O12 0.00010 0.00123 -0.00033
O13 0.00929 0.02740 -0.09462
O14 0.00134 -0.00159 0.00161
O15 0.00029 -0.00036 0.00019
O16 -0.01008 -0.00794 0.01446
O17 -0.00528 -0.00709 -0.00912
O18 0.00248 0.00185 -0.00073
O19 -0.00395 0.00325 0.00050
O20 0.01440 0.01977 -0.00563
O21 -0.00039 -0.00063 0.00048
O22 0.00163 0.00280 0.00355
O23 0.00021 -0.00010 0.00037
O24 0.00543 -0.00108 0.00445
Cr1 0.00065 0.00694 -0.00032
Cr2 0.00473 0.00184 -0.00809
Cr3 -0.00085 0.00178 0.00447
Cr4 -0.00014 -0.00428 -0.00728
Cr5 -0.06322 0.01563 0.06986
Cr6 -0.00170 -0.00476 0.00046
Cu1 -0.00162 0.00323 0.00017
Pa1 -0.00175 0.00142 0.00305
Pa2 0.03186 -0.04668 0.02927

O13 moved by 0.00072 0.00511 -0.01408; energy -68084.572858
Li1 -0.00062 -0.00109 0.00070
O1 0.00359 -0.00098 -0.00476
O2 0.00097 0.00405 0.00224
O3 -0.00047 -0.00046 0.00053
O4 -0.00007 0.00184 0.00035
O5 0.00014 0.00044 -0.00088
O6 -0.01987 0.01099 0.01165
O7 -0.00797 -0.00619 -0.01760
O8 0.01215 -0.00424 0.01004
O9 0.00242 -0.00503 0.00544
O10 -0.00470 0.01003 0.00017
O11 -0.00012 0.00344 -0.00073
O12 -0.00019 -0.00109 0.00047
O13 -0.01185 -0.02595 0.09637
O14 -0.00086 -0.00183 0.00074
O15 -0.00082 0.00065 -0.00006
O16 0.01066 0.00776 -0.01500
O17 0.00499 0.00730 0.00983
O18 -0.00294 -0.00213 0.00034
O19 0.00398 -0.00407 -0.00078
O20 -0.01359 -0.01924 0.00537
O21 -0.00006 0.00006 0.00029
O22 -0.00156 -0.00196 -0.00292
O23 0.00025 0.00041 0.00002
O24 -0.00338 0.00073 -0.00409
Cr1 0.00055 -0.00534 -0.00074
Cr2 -0.00761 -0.00189 0.00802
Cr3 -0.00014 -0.00236 -0.00520
Cr4 0.00018 0.00516 0.00656
Cr5 0.06320 -0.01732 -0.06954
Cr6 0.00113 0.00596 -0.00285
Cu1 0.00092 -0.00185 -0.00141
Pa1 0.00162 -0.00016 -0.00257
Pa2 -0.02994 0.04440 -0.02997

O14 moved by 0.01500 -0.00001 -0.00003; energy -68084.569792
Li1 0.00260 0.00221 0.00065
O1 0.04366 -0.02193 -0.00642
O2 -0.00041 0.00035 -0.00059
O3 0.00669 0.00306 -0.01080
O4 0.00357 -0.00993 -0.00195
O5 -0.00109 -0.00031 0.00013
O6 0.00297 0.00496 0.01727
O7 0.00001 0.00087 0.00149
O8 0.00064 0.00160 0.00476
O9 -0.00244 0.02624 -0.03982
O10 -0.00005 -0.00035 -0.00097
O11 0.00867 -0.00507 -0.00601
O12 0.00154 -0.00174 0.00187
O13 0.00731 -0.00396 0.00008
O14 -0.50335 -0.21447 0.00114
O15 -0.00171 0.00010 -0.00098
O16 0.00508 0.00036 -0.00437
O17 0.00018 -0.00081 -0.00293
O18 0.00072 0.00104 0.00020
O19 -0.00185 0.00208 0.00040
O20 -0.00767 -0.00610 0.00008
O21 -0.00147 0.00026 0.00326
O22 0.00807 0.02188 0.03548
O23 0.00301 0.00170 0.00024
O24 -0.00239 0.00032 -0.00252
Cr1 0.00338 0.00015 -0.00008
Cr2 -0.00491 0.00098 0.00358
Cr3 -0.00638 0.00291 -0.00029
Cr4 0.00095 -0.00238 -0.00202
Cr5 -0.00293 0.00530 -0.00837
Cr6 0.44940 0.17089 0.00424
Cu1 0.00419 0.02271 0.00177
Pa1 -0.01376 -0.00722 -0.00949
Pa2 -0.00226 0.00436 0.02103

O14 moved by -0.01500 0.00001 0.00003; energy -68084.569618
Li1 -0.00393 -0.00223 -0.00042
O1 -0.04519 0.02332 0.00584
O2 0.00038 -0.00034 0.00033
O3 -0.00667 -0.00271 0.01139
O4 -0.00194 0.00993 0.00230
O5 0.00150 -0.00083 0.00069
O6 -0.00287 -0.00329 -0.01855
O7 -0.00008 -0.00022 -0.00089
O8 -0.00013 -0.00223 -0.00496
O9 0.00374 -0.02741 0.04015
O10 0.00024 -0.00151 0.00169
O11 -0.00884 0.00604 0.00653
O12 -0.00169 0.00185 -0.00164
O13 -0.00713 0.00445 0.00006
O14 0.53729 0.22632 0.00120
O15 0.00116 0.00021 0.00110
O16 -0.00437 -0.00029 0.00351
O17 -0.00046 0.00101 0.00369
O18 -0.00129 -0.00140 -0.00056
O19 0.00205 -0.00304 -0.00065
O20 0.00834 0.00653 -0.00029
O21 0.00107 -0.00083 -0.00258
O22 -0.00786 -0.02150 -0.03606
O23 -0.00252 -0.00140 0.00015
O24 0.00444 -0.00064 0.00293
Cr1 -0.00221 0.00144 -0.00093
Cr2 0.00197 -0.00116 -0.00374
Cr3 0.00543 -0.00345 -0.00047
Cr4 -0.00101 0.00350 0.00119
Cr5 0.00125 -0.00644 0.01045
Cr6 -0.48570 -0.18821 -0.00687
Cu1 -0.00229 -0.01812 -0.00278
Pa1 0.01392 0.00867 0.00999
Pa2 0.00343 -0.00600 -0.02177

O14 moved by -0.00189 0.01488 0.00002; energy -68084.572582
Li1 0.00299 -0.00142 -0.00025
O1 -0.01760 -0.03019 -0.00446
O2 -0.00017 0.00023 -0.00027
O3 0.00555 0.00125 -0.01093
O4 0.00292 -0.00336 -0.00045
O5 -0.00409 0.00631 -0.00431
O6 0.00378 0.00266 0.02001
O7 -0.00003 0.00008 -0.00003
O8 0.00115 0.00077 0.00330
O9 0.02017 0.00827 -0.01075
O10 0.00007 -0.00045 -0.00038
O11 0.00060 -0.00328 0.00506
O12 -0.00033 0.00041 0.00207
O13 0.00477 -0.00346 -0.00107
O14 -0.15319 -0.15585 -0.00806
O15 -0.00072 0.00044 -0.00021
O16 0.00197 -0.00036 -0.00178
O17 -0.00087 -0.00082 -0.00254
O18 0.00165 0.00171 0.00010
O19 -0.00205 0.00182 0.00034
O20 -0.00293 -0.00151 -0.00066
O21 -0.00052 0.00006 0.00136
O22 0.01266 0.00800 0.01155
O23 0.00266 0.00195 0.00031
O24 0.00040 -0.00020 -0.00039
Cr1 0.00134 -0.00010 -0.00049
Cr2 -0.00357 0.00576 0.00100
Cr3 -0.00317 -0.00089 0.00088
Cr4 0.00068 -0.00412 0.00111
Cr5 -0.00295 0.00583 -0.00344
Cr6 0.11195 0.13073 -0.00200
Cu1 0.02146 0.03206 0.00133
Pa1 -0.00435 -0.00525 -0.00630
Pa2 -0.00023 0.00293 0.01039

O14 moved by 0.00189 -0.01488 -0.00002; energy -68084.572651
Li1 -0.00408 0.00129 0.00044
O1 0.01678 0.03095 0.00373
O2 0.00013 -0.00016 0.00007
O3 -0.00544 -0.00100 0.01137
O4 -0.00128 0.00343 0.00084
O5 0.00428 -0.00705 0.00479
O6 -0.00341 -0.00114 -0.02069
O7 -0.00005 0.00051 0.00053
O8 -0.00065 -0.00139 -0.00349
O9 -0.01992 -0.00890 0.01007
O10 0.00012 -0.00138 0.00109
O11 -0.00073 0.00421 -0.00452
O12 0.00025 -0.00025 -0.00194
O13 -0.00455 0.00391 0.00118
O14 0.15243 0.14888 0.01001
O15 0.00016 -0.00013 0.00032
O16 -0.00120 0.00042 0.00089
O17 0.00065 0.00109 0.00338
O18 -0.00209 -0.00197 -0.00048
O19 0.00213 -0.00268 -0.00059
O20 0.00351 0.00186 0.00043
O21 0.00006 -0.00061 -0.00059
O22 -0.01281 -0.00720 -0.01094
O23 -0.00214 -0.00164 0.00008
O24 0.00166 -0.00013 0.00077
Cr1 -0.00013 0.00164 -0.00058
Cr2 0.00050 -0.00584 -0.00096
Cr3 0.00222 0.00026 -0.00167
Cr4 -0.00068 0.00501 -0.00175
Cr5 0.00121 -0.00674 0.00529
Cr6 -0.11271 -0.12809 -0.00044
Cu1 -0.01975 -0.02901 -0.00252
Pa1 0.00423 0.00641 0.00671
Pa2 0.00129 -0.00455 -0.01080

O14 moved by -0.00072 -0.00511 0.01408; energy -68084.572992
Li1 -0.00143 -0.00063 0.00096
O1 -0.00302 0.00843 -0.00430
O2 0.00021 0.00064 0.00089
O3 -0.00619 -0.00219 0.01294
O4 -0.00004 0.00228 0.00008
O5 0.00298 -0.00695 0.00396
O6 0.00377 0.00482 0.00961
O7 0.00006 0.00109 0.00201
O8 -0.00009 0.00023 0.00132
O9 -0.02621 -0.01132 0.00090
O10 0.00016 -0.00091 0.00072
O11 -0.00591 0.00427 0.00470
O12 0.00020 0.00086 -0.00235
O13 -0.00010 0.00096 0.00064
O14 0.09900 0.06178 -0.06117
O15 0.00060 0.00035 0.00119
O16 -0.00191 -0.00022 0.00188
O17 -0.00057 -0.00040 0.00107
O18 -0.00155 -0.00130 -0.00030
O19 0.00169 -0.00213 -0.00032
O20 -0.00025 -0.00051 0.00224
O21 -0.00047 -0.00031 0.00038
O22 0.01549 0.00455 -0.01275
O23 -0.00064 -0.00047 0.00002
O24 0.00224 -0.00063 0.00236
Cr1 -0.00035 0.00014 -0.00211
Cr2 0.00049 -0.00292 -0.00422
Cr3 0.00091 -0.00057 0.00058
Cr4 -0.00092 0.00431 -0.00310
Cr5 -0.00137 0.00078 -0.00488
Cr6 -0.07887 -0.05762 0.06076
Cu1 -0.00404 -0.00830 -0.00383
Pa1 0.00319 0.00109 0.00109
Pa2 0.00293 0.00081 -0.01092

O14 moved by 0.00072 0.00511 -0.01408; energy -68084.572934
Li1 0.00028 0.00059 -0.00075
O1 0.00268 -0.00813 0.00342
O2 -0.00025 -0.00059 -0.00113
O3 0.00643 0.00256 -0.01258
O4 0.00165 -0.00224 0.00030
O5 -0.00274 0.00615 -0.00337
O6 -0.00336 -0.00314 -0.01063
O7 -0.00013 -0.00050 -0.00151
O8 0.00057 -0.00088 -0.00154
O9 0.02639 0.01052 -0.00184
O10 0.00002 -0.00091 -0.00002
O11 0.00597 -0.00350 -0.00430
O12 -0.00029 -0.00070 0.00247
O13 0.00030 -0.00048 -0.00054
O14 -0.10049 -0.06609 0.06473
O15 -0.00117 -0.00005 -0.00109
O16 0.00271 0.00029 -0.00281
O17 0.00036 0.00068 -0.00021
O18 0.00107 0.00101 -0.00007
O19 -0.00160 0.00127 0.00007
O20 0.00080 0.00079 -0.00241
O21 0.00002 -0.00025 0.00039
O22 -0.01544 -0.00389 0.01341
O23 0.00109 0.00076 0.00037
O24 -0.00020 0.00032 -0.00203
Cr1 0.00157 0.00141 0.00107
Cr2 -0.00359 0.00288 0.00437
Cr3 -0.00182 -0.00007 -0.00137
Cr4 0.00093 -0.00340 0.00244
Cr5 -0.00036 -0.00172 0.00675
Cr6 0.08071 0.06037 -0.06413
Cu1 0.00306 0.00931 0.00266
Pa1 -0.00336 0.00011 -0.00068
Pa2 -0.00184 -0.00245 0.01061

O15 moved by 0.01500 -0.00001 -0.00003; energy -68084.570563
Li1 0.00018 0.00054 -0.00785
O1 -0.00066 0.00241 0.00165
O2 -0.00262 0.03057 0.03062
O3 -0.00045 0.00097 -0.00048
O4 0.00331 -0.00079 0.00163
O5 0.00016 -0.00227 0.00263
O6 0.00092 0.00355 -0.00267
O7 -0.00028 -0.00198 -0.00564
O8 0.00934 -0.01960 -0.01284
O9 0.00023 -0.00414 0.00516
O10 0.00959 -0.06619 0.01440
O11 -0.00658 0.02282 0.00806
O12 -0.00305 -0.00548 0.01515
O13 0.00629 -0.00357 -0.00041
O14 -0.00117 -0.00233 0.00181
O15 -0.40086 0.04199 -0.17061
O16 0.00560 0.00387 -0.00350
O17 0.00559 0.00275 0.00424
O18 -0.01117 -0.00970 0.00258
O19 0.00782 -0.00620 0.00009
O20 -0.00530 -0.00461 -0.00023
O21 0.08168 0.00587 -0.04980
O22 0.00669 0.00804 0.00566
O23 -0.00399 -0.00140 0.00160
O24 -0.00697 -0.00099 -0.00760
Cr1 0.35922 -0.02385 0.16822
Cr2 0.00590 -0.01643 0.00752
Cr3 0.00096 0.00401 -0.00756
Cr4 0.00521 0.00571 0.00307
Cr5 -0.00151 0.00355 0.01501
Cr6 0.00208 0.00048 -0.00859
Cu1 -0.00078 0.00022 -0.00124
Pa1 -0.04517 0.00179 -0.01967
Pa2 -0.02026 0.03042 0.00963

O15 moved by -0.01500 0.00001 0.00003; energy -68084.570424
Li1 -0.00137 -0.00063 0.00808
O1 0.00026 -0.00203 -0.00252
O2 0.00318 -0.03151 -0.03137
O3 0.00049 -0.00073 0.00101
O4 -0.00170 0.00077 -0.00127
O5 0.00017 0.00137 -0.00200
O6 -0.00063 -0.00187 0.00173
O7 0.00021 0.00258 0.00611
O8 -0.00884 0.01867 0.01248
O9 0.00053 0.00366 -0.00603
O10 -0.00899 0.06517 -0.01381
O11 0.00611 -0.02184 -0.00773
O12 0.00292 0.00556 -0.01481
O13 -0.00600 0.00398 0.00052
O14 0.00169 -0.00108 0.00053
O15 0.42980 -0.04524 0.18840
O16 -0.00484 -0.00380 0.00257
O17 -0.00579 -0.00249 -0.00333
O18 0.01052 0.00949 -0.00314
O19 -0.00745 0.00512 -0.00028
O20 0.00587 0.00493 0.00004
O21 -0.08288 -0.00642 0.05093
O22 -0.00648 -0.00707 -0.00489
O23 0.00439 0.00168 -0.00117
O24 0.00899 0.00058 0.00794
Cr1 -0.38840 0.02942 -0.18660
Cr2 -0.00885 0.01659 -0.00728
Cr3 -0.00184 -0.00458 0.00660
Cr4 -0.00544 -0.00480 -0.00364
Cr5 -0.00018 -0.00471 -0.01308
Cr6 -0.00273 0.00067 0.00623
Cu1 0.00008 0.00113 -0.00017
Pa1 0.04586 -0.00057 0.02004
Pa2 0.02136 -0.03197 -0.01007

O15 moved by -0.00189 0.01488 0.00002; energy -68084.572883
Li1 -0.00056 -0.00024 0.00247
O1 0.00002 -0.00035 -0.00091
O2 0.02296 -0.02023 -0.00014
O3 0.00017 0.00150 0.00097
O4 0.00069 -0.00035 -0.00006
O5 0.00002 0.00160 -0.00161
O6 0.00003 -0.00091 0.00060
O7 0.00002 0.00253 0.00323
O8 -0.01089 0.01693 0.00800
O9 0.00047 0.00090 -0.00184
O10 -0.02500 0.01014 -0.01150
O11 0.00420 0.00065 0.01174
O12 0.00105 0.00205 -0.00514
O13 -0.00348 0.00328 0.00037
O14 0.00035 -0.00137 0.00140
O15 0.09438 -0.08512 0.03555
O16 0.00117 0.00293 0.00065
O17 -0.00187 -0.00035 -0.00269
O18 0.00525 0.00984 -0.00906
O19 -0.00092 0.00104 -0.00028
O20 0.00293 0.00275 -0.00031
O21 -0.01674 -0.00674 0.01608
O22 -0.00269 -0.00283 -0.00167
O23 0.00113 0.00048 -0.00051
O24 0.00199 0.00297 0.00183
Cr1 -0.07975 0.07766 -0.03783
Cr2 -0.00356 -0.00470 -0.00540
Cr3 -0.00096 -0.00084 0.00425
Cr4 -0.00508 -0.00604 -0.00040
Cr5 0.00006 -0.00438 -0.00955
Cr6 -0.00092 0.00058 0.00048
Cu1 -0.00027 0.00067 -0.00050
Pa1 0.00983 0.01085 0.00218
Pa2 0.00597 -0.01487 -0.00037

O15 moved by 0.00189 -0.01488 -0.00002; energy -68084.572868
Li1 -0.00060 0.00018 -0.00230
O1 -0.00040 0.00072 0.00006
O2 -0.02297 0.02034 -0.00019
O3 -0.00014 -0.00127 -0.00045
O4 0.00094 0.00033 0.00044
O5 0.00030 -0.00254 0.00226
O6 0.00029 0.00249 -0.00159
O7 -0.00009 -0.00193 -0.00273
O8 0.01185 -0.01806 -0.00828
O9 0.00030 -0.00136 0.00092
O10 0.02463 -0.01208 0.01189
O11 -0.00426 0.00015 -0.01097
O12 -0.00114 -0.00191 0.00526
O13 0.00380 -0.00290 -0.00028
O14 0.00012 -0.00206 0.00095
O15 -0.09631 0.08696 -0.03567
O16 -0.00031 -0.00280 -0.00156
O17 0.00166 0.00062 0.00352
O18 -0.00586 -0.01032 0.00891
O19 0.00096 -0.00185 0.00002
O20 -0.00237 -0.00245 0.00011
O21 0.01655 0.00619 -0.01552
O22 0.00276 0.00365 0.00227
O23 -0.00071 -0.00019 0.00092
O24 0.00000 -0.00323 -0.00148
Cr1 0.08255 -0.07713 0.03759
Cr2 0.00051 0.00464 0.00537
Cr3 0.00003 0.00022 -0.00507
Cr4 0.00514 0.00703 -0.00029
Cr5 -0.00187 0.00344 0.01155
Cr6 0.00032 0.00061 -0.00275
Cu1 -0.00043 0.00067 -0.00092
Pa1 -0.01032 -0.00951 -0.00203
Pa2 -0.00494 0.01338 0.00008

O15 moved by -0.00072 -0.00511 0.01408; energy -68084.572433
Li1 -0.00039 0.00016 -0.00590
O1 -0.00058 0.00153 0.00112
O2 0.01156 0.01454 0.01750
O3 -0.00060 0.00112 -0.00028
O4 0.00181 -0.00022 0.00172
O5 0.00028 -0.00357 0.00373
O6 -0.00015 0.00580 -0.00254
O7 -0.00042 -0.00320 -0.00650
O8 0.00571 -0.01071 -0.01125
O9 -0.00002 -0.00376 0.00487
O10 0.02671 -0.04050 0.01297
O11 -0.00206 0.03138 0.01273
O12 -0.00314 -0.00581 0.01477
O13 0.00339 -0.00196 -0.00029
O14 -0.00064 -0.00215 0.00200
O15 -0.16161 0.03845 -0.16100
O16 0.00410 -0.00023 -0.00473
O17 0.00315 0.00042 0.00655
O18 -0.01086 -0.01907 0.01183
O19 0.00546 -0.00680 0.00083
O20 -0.00233 -0.00251 -0.00040
O21 0.02578 0.00848 -0.05273
O22 0.00636 0.00897 0.00682
O23 -0.00326 -0.00153 0.00247
O24 -0.00462 -0.00113 -0.00545
Cr1 0.11379 -0.02531 0.13008
Cr2 0.00260 -0.01329 0.01251
Cr3 0.00191 0.00470 -0.01246
Cr4 0.00833 0.01116 0.00201
Cr5 -0.00131 -0.00110 0.01186
Cr6 0.00130 0.00078 -0.00856
Cu1 -0.00053 0.00037 -0.00170
Pa1 -0.01812 -0.00910 0.00929
Pa2 -0.01159 0.02410 0.00814

O15 moved by 0.00072 0.00511 -0.01408; energy -68084.572439
Li1 -0.00077 -0.00023 0.00600
O1 0.00019 -0.00113 -0.00195
O2 -0.01195 -0.01441 -0.01761
O3 0.00062 -0.00084 0.00084
O4 -0.00017 0.00017 -0.00134
O5 0.00005 0.00257 -0.00302
O6 0.00042 -0.00416 0.00155
O7 0.00034 0.00373 0.00685
O8 -0.00519 0.01001 0.01084
O9 0.00078 0.00325 -0.00570
O10 -0.02702 0.03856 -0.01238
O11 0.00181 -0.02961 -0.01198
O12 0.00299 0.00586 -0.01440
O13 -0.00310 0.00238 0.00038
O14 0.00114 -0.00127 0.00036
O15 0.16559 -0.03772 0.16007
O16 -0.00327 0.00025 0.00375
O17 -0.00332 -0.00013 -0.00561
O18 0.00998 0.01810 -0.01181
O19 -0.00524 0.00579 -0.00101
O20 0.00290 0.00284 0.00019
O21 -0.02584 -0.00898 0.05346
O22 -0.00615 -0.00794 -0.00603
O23 0.00366 0.00180 -0.00204
O24 0.00652 0.00074 0.00570
Cr1 -0.11715 0.02662 -0.13182
Cr2 -0.00549 0.01306 -0.01213
Cr3 -0.00284 -0.00524 0.01144
Cr4 -0.00816 -0.00996 -0.00259
Cr5 -0.00043 0.00005 -0.00990
Cr6 -0.00191 0.00038 0.00614
Cu1 -0.00018 0.00098 0.00027
Pa1 0.01865 0.00996 -0.00810
Pa2 0.01253 -0.02545 -0.00840

O16 moved by 0.01500 -0.00001 -0.00003; energy -68084.571593
Li1 -0.00033 0.00097 0.00095
O1 -0.00121 0.00003 -0.00171
O2 0.00007 -0.00044 -0.00093
O3 -0.01508 -0.02359 -0.01279
O4 0.00363 -0.00448 -0.00264
O5 0.00117 -0.00500 0.00229
O6 -0.00129 0.00121 0.00276
O7 0.00885 0.02005 0.01573
O8 -0.00085 0.00004 0.00139
O9 0.00396 0.00809 -0.02089
O10 0.00662 -0.01557 0.00329
O11 -0.01236 0.04210 -0.00761
O12 0.00045 0.00380 -0.00535
O13 -0.02233 0.02137 -0.00452
O14 0.00501 0.00051 -0.00026
O15 0.00505 0.00159 0.00481
O16 -0.26600 -0.02753 0.18355
O17 -0.01060 -0.01350 -0.02420
O18 0.00594 0.00422 -0.00024
O19 -0.00326 0.00099 0.00001
O20 0.01733 0.01469 0.00042
O21 0.00095 -0.00545 0.00232
O22 -0.00033 0.00053 0.00188
O23 0.00036 0.00054 -0.00035
O24 0.07388 -0.00514 0.02794
Cr1 -0.00527 0.00438 -0.00443
Cr2 0.22339 0.01366 -0.16593
Cr3 -0.00151 0.00526 0.01533
Cr4 -0.00399 -0.00165 -0.01500
Cr5 0.00769 -0.01226 -0.00339
Cr6 -0.00328 -0.00617 0.00442
Cu1 -0.00082 0.00019 -0.00543
Pa1 0.00986 -0.01216 -0.00726
Pa2 -0.02568 -0.01125 0.01588

O16 moved by -0.01500 0.00001 0.00003; energy -68084.571506
Li1 -0.00083 -0.00102 -0.00074
O1 0.00085 0.00031 0.00085
O2 -0.00011 0.00048 0.00070
O3 0.01590 0.02465 0.01377
O4 -0.00196 0.00434 0.00297
O5 -0.00083 0.00400 -0.00162
O6 0.00159 0.00044 -0.00384
O7 -0.00894 -0.01915 -0.01499
O8 0.00135 -0.00067 -0.00154
O9 -0.00311 -0.00840 0.01961
O10 -0.00622 0.01322 -0.00253
O11 0.01285 -0.04174 0.00805
O12 -0.00054 -0.00363 0.00548
O13 0.02203 -0.02063 0.00464
O14 -0.00445 -0.00391 0.00259
O15 -0.00543 -0.00122 -0.00462
O16 0.28167 0.02853 -0.19997
O17 0.01009 0.01358 0.02494
O18 -0.00637 -0.00447 -0.00014
O19 0.00333 -0.00182 -0.00026
O20 -0.01637 -0.01414 -0.00066
O21 -0.00152 0.00486 -0.00148
O22 0.00040 0.00035 -0.00126
O23 0.00013 -0.00022 0.00074
O24 -0.07246 0.00482 -0.02721
Cr1 0.00640 -0.00262 0.00316
Cr2 -0.24294 -0.01523 0.18142
Cr3 0.00047 -0.00582 -0.01602
Cr4 0.00397 0.00266 0.01421
Cr5 -0.00944 0.01118 0.00517
Cr6 0.00262 0.00725 -0.00657
Cu1 0.00002 0.00123 0.00387
Pa1 -0.00998 0.01299 0.00777
Pa2 0.02784 0.00986 -0.01645

O16 moved by -0.00189 0.01488 0.00002; energy -68084.573122
Li1 -0.00045 -0.00015 -0.00060
O1 -0.00004 0.00002 -0.00034
O2 0.00018 0.00119 0.00137
O3 -0.01448 -0.00747 0.01050
O4 0.00036 0.00086 0.00042
O5 0.00062 -0.00211 0.00115
O6 -0.00016 0.00209 -0.00132
O7 0.00951 0.01284 0.00655
O8 0.00025 0.00134 -0.00028
O9 0.00048 0.00035 -0.00228
O10 0.00269 -0.00668 0.00077
O11 0.02030 -0.00285 -0.01511
O12 -0.00001 0.00011 0.00058
O13 0.00049 0.00552 -0.00498
O14 -0.00003 -0.00233 0.00098
O15 0.00283 0.00329 0.00060
O16 0.00635 -0.06401 -0.00954
O17 -0.00016 0.00026 0.00824
O18 0.00347 0.00351 -0.00021
O19 -0.00186 0.00161 -0.00014
O20 -0.00091 0.00061 -0.00040
O21 -0.00464 0.00331 0.00238
O22 -0.00072 0.00030 -0.00246
O23 0.00056 0.00023 0.00039
O24 -0.00264 -0.00535 0.00431
Cr1 0.00019 0.00268 -0.00614
Cr2 -0.02492 0.06183 0.01260
Cr3 -0.00086 -0.00152 -0.00302
Cr4 -0.00311 -0.00320 -0.00732
Cr5 0.00186 -0.00588 0.00324
Cr6 0.00015 0.00113 0.00126
Cu1 -0.00074 0.00037 -0.00086
Pa1 0.00109 -0.01547 0.00577
Pa2 0.00434 0.01362 -0.00608

O16 moved by 0.00189 -0.01488 -0.00002; energy -68084.573120
Li1 -0.00072 0.00009 0.00081
O1 -0.00034 0.00035 -0.00053
O2 -0.00022 -0.00114 -0.00162
O3 0.01431 0.00754 -0.00967
O4 0.00126 -0.00090 -0.00008
O5 -0.00029 0.00116 -0.00051
O6 0.00045 -0.00054 0.00039
O7 -0.00929 -0.01193 -0.00593
O8 0.00025 -0.00196 0.00004
O9 0.00028 -0.00080 0.00142
O10 -0.00255 0.00497 -0.00006
O11 -0.02074 0.00373 0.01607
O12 -0.00008 0.00004 -0.00044
O13 -0.00022 -0.00497 0.00493
O14 0.00052 -0.00110 0.00137
O15 -0.00346 -0.00305 -0.00050
O16 -0.00768 0.06434 0.00990
O17 -0.00005 0.00007 -0.00746
O18 -0.00391 -0.00379 -0.00017
O19 0.00194 -0.00248 -0.00012
O20 0.00140 -0.00035 0.00020
O21 0.00431 -0.00396 -0.00167
O22 0.00081 0.00057 0.00314
O23 -0.00010 0.00008 0.00000
O24 0.00486 0.00495 -0.00372
Cr1 0.00101 -0.00123 0.00519
Cr2 0.02471 -0.06198 -0.01502
Cr3 -0.00010 0.00090 0.00224
Cr4 0.00307 0.00418 0.00658
Cr5 -0.00357 0.00492 -0.00132
Cr6 -0.00079 0.00004 -0.00357
Cu1 0.00003 0.00098 -0.00060
Pa1 -0.00120 0.01688 -0.00552
Pa2 -0.00391 -0.01560 0.00624

O16 moved by -0.00072 -0.00511 0.01408; energy -68084.571758
Li1 -0.00081 -0.00135 -0.00103
O1 0.00041 0.00047 0.00095
O2 -0.00022 -0.00031 -0.00030
O3 -0.00259 0.02066 0.02001
O4 -0.00216 0.00389 0.00290
O5 -0.00076 0.00433 -0.00169
O6 0.00190 -0.00035 -0.00296
O7 -0.00653 -0.01250 -0.01455
O8 0.00100 -0.00279 -0.00339
O9 -0.00255 -0.00879 0.01960
O10 -0.00697 0.01530 -0.00350
O11 -0.00800 -0.04171 0.01858
O12 -0.00087 -0.00533 0.00876
O13 0.01766 -0.02531 0.00950
O14 -0.00375 -0.00342 0.00288
O15 -0.00461 -0.00033 -0.00465
O16 0.20892 0.03846 -0.23857
O17 0.00704 0.01870 0.03555
O18 -0.00455 -0.00371 -0.00017
O19 0.00208 -0.00149 -0.00014
O20 -0.01253 -0.01271 -0.00034
O21 0.00350 0.00168 -0.00527
O22 0.00171 0.00002 0.00441
O23 0.00181 0.00078 0.00073
O24 -0.04438 0.01014 -0.05334
Cr1 0.00266 -0.00423 0.00732
Cr2 -0.15062 -0.03204 0.20599
Cr3 -0.00205 -0.00636 -0.01954
Cr4 0.00290 -0.00003 0.01179
Cr5 -0.01214 0.01589 0.00434
Cr6 0.00183 0.00665 -0.01199
Cu1 0.00000 0.00121 0.00101
Pa1 -0.01087 0.02538 0.00605
Pa2 0.02353 -0.00080 0.00108

O16 moved by 0.00072 0.00511 -0.01408; energy -68084.571808
Li1 -0.00035 0.00131 0.00125
O1 -0.00078 -0.00012 -0.00183
O2 0.00019 0.00037 0.00010
O3 0.00255 -0.02000 -0.01890
O4 0.00386 -0.00404 -0.00259
O5 0.00107 -0.00531 0.00234
O6 -0.00162 0.00199 0.00193
O7 0.00639 0.01312 0.01528
O8 -0.00050 0.00220 0.00331
O9 0.00337 0.00849 -0.02086
O10 0.00737 -0.01769 0.00423
O11 0.00746 0.04202 -0.01755
O12 0.00080 0.00555 -0.00874
O13 -0.01796 0.02655 -0.00971
O14 0.00432 0.00003 -0.00056
O15 0.00422 0.00072 0.00486
O16 -0.19550 -0.03867 0.23037
O17 -0.00748 -0.01896 -0.03547
O18 0.00403 0.00339 -0.00021
O19 -0.00199 0.00063 -0.00012
O20 0.01336 0.01326 0.00009
O21 -0.00414 -0.00220 0.00619
O22 -0.00165 0.00088 -0.00387
O23 -0.00141 -0.00051 -0.00033
O24 0.04624 -0.01037 0.05295
Cr1 -0.00149 0.00600 -0.00870
Cr2 0.13463 0.03184 -0.19697
Cr3 0.00112 0.00586 0.01900
Cr4 -0.00285 0.00109 -0.01250
Cr5 0.01063 -0.01716 -0.00262
Cr6 -0.00249 -0.00559 0.00992
Cu1 -0.00080 0.00018 -0.00261
Pa1 0.01066 -0.02440 -0.00550
Pa2 -0.02127 -0.00044 -0.00212

O17 moved by 0.01500 -0.00001 -0.00003; energy -68084.572802
Li1 0.00022 -0.00422 0.00110
O1 -0.00180 0.00232 -0.00014
O2 0.00041 -0.00239 -0.00417
O3 0.00014 0.00188 0.00249
O4 -0.02353 0.01286 -0.00924
O5 0.00050 -0.00092 0.00301
O6 -0.00007 0.00369 -0.00217
O7 0.00036 0.00761 0.01105
O8 0.00006 0.00088 0.00200
O9 0.00936 0.01732 -0.02209
O10 0.02770 -0.02098 0.00978
O11 0.00102 -0.00396 0.00177
O12 -0.00698 -0.01758 0.02574
O13 -0.01374 0.01110 -0.00221
O14 0.00057 -0.00244 0.00043
O15 0.00548 -0.00092 0.00345
O16 -0.00997 -0.00138 0.00621
O17 -0.10739 -0.04881 -0.05521
O18 0.00168 0.00137 0.00189
O19 -0.00223 0.00064 0.00207
O20 0.01112 0.00913 -0.00166
O21 -0.00284 -0.00115 0.00323
O22 -0.00285 -0.00371 -0.00405
O23 0.00750 0.01412 0.02489
O24 0.00847 -0.00193 0.00692
Cr1 -0.00391 0.01428 -0.00505
Cr2 -0.00160 0.00118 -0.00599
Cr3 0.07278 0.01122 0.00903
Cr4 -0.00094 -0.00242 -0.00870
Cr5 0.00177 -0.00807 -0.00030
Cr6 0.00046 -0.00524 0.01007
Cu1 0.00077 -0.00147 -0.00188
Pa1 0.00413 0.00771 -0.01976
Pa2 0.02333 0.01034 0.01752

O17 moved by -0.01500 0.00001 0.00003; energy -68084.572812
Li1 -0.00137 0.00409 -0.00088
O1 0.00139 -0.00192 -0.00072
O2 -0.00044 0.00240 0.00385
O3 -0.00010 -0.00160 -0.00189
O4 0.02515 -0.01295 0.00973
O5 -0.00018 0.00001 -0.00235
O6 0.00036 -0.00208 0.00118
O7 -0.00043 -0.00690 -0.01038
O8 0.00044 -0.00149 -0.00218
O9 -0.00845 -0.01745 0.02075
O10 -0.02668 0.01856 -0.00879
O11 -0.00113 0.00484 -0.00119
O12 0.00688 0.01759 -0.02528
O13 0.01376 -0.01052 0.00225
O14 -0.00008 -0.00100 0.00191
O15 -0.00589 0.00119 -0.00323
O16 0.01059 0.00140 -0.00703
O17 0.10574 0.04791 0.05429
O18 -0.00213 -0.00164 -0.00221
O19 0.00231 -0.00151 -0.00229
O20 -0.01039 -0.00867 0.00144
O21 0.00231 0.00059 -0.00240
O22 0.00287 0.00448 0.00462
O23 -0.00694 -0.01418 -0.02520
O24 -0.00631 0.00158 -0.00646
Cr1 0.00509 -0.01246 0.00392
Cr2 -0.00144 -0.00126 0.00590
Cr3 -0.07396 -0.01124 -0.00861
Cr4 0.00091 0.00333 0.00790
Cr5 -0.00355 0.00699 0.00218
Cr6 -0.00106 0.00637 -0.01221
Cu1 -0.00144 0.00288 0.00045
Pa1 -0.00419 -0.00641 0.01983
Pa2 -0.02166 -0.01091 -0.01688

O17 moved by -0.00189 0.01488 0.00002; energy -68084.572663
Li1 0.00039 -0.00612 -0.00013
O1 -0.00197 0.00326 0.00006
O2 -0.00061 -0.00073 -0.00346
O3 -0.00010 0.00289 0.00360
O4 -0.01031 0.02365 0.02096
O5 0.00041 -0.00066 0.00324
O6 -0.00064 0.00598 -0.00332
O7 0.00038 0.00804 0.01209
O8 -0.00016 0.00282 0.00518
O9 0.01029 0.01357 -0.02352
O10 0.00140 -0.01866 -0.00159
O11 0.00157 -0.00675 0.00193
O12 -0.00722 -0.03414 0.01883
O13 -0.01846 0.02906 0.00256
O14 -0.00070 -0.00270 0.00026
O15 0.00160 0.00013 -0.00001
O16 -0.01180 -0.00146 0.01745
O17 -0.03499 -0.13122 -0.12398
O18 0.00275 0.00279 0.00229
O19 -0.00248 0.00122 0.00236
O20 0.01060 0.00985 -0.00110
O21 -0.00177 -0.00052 0.00069
O22 -0.00397 -0.00558 -0.00496
O23 0.01923 0.00848 0.00623
O24 0.00889 -0.00227 0.00815
Cr1 0.00086 0.00816 0.00065
Cr2 0.00277 0.00241 -0.00954
Cr3 0.01711 0.10113 0.08199
Cr4 -0.00158 -0.00418 -0.01019
Cr5 0.00929 -0.01660 -0.00338
Cr6 0.00147 -0.00544 0.01190
Cu1 0.00142 -0.00363 -0.00231
Pa1 0.00399 0.00715 -0.01931
Pa2 0.00232 0.01012 0.00641

O17 moved by 0.00189 -0.01488 -0.00002; energy -68084.572661
Li1 -0.00157 0.00602 0.00033
O1 0.00158 -0.00287 -0.00091
O2 0.00055 0.00081 0.00322
O3 0.00013 -0.00262 -0.00303
O4 0.01185 -0.02407 -0.02131
O5 -0.00008 -0.00025 -0.00258
O6 0.00093 -0.00436 0.00231
O7 -0.00046 -0.00738 -0.01150
O8 0.00065 -0.00338 -0.00528
O9 -0.00933 -0.01396 0.02230
O10 -0.00122 0.01675 0.00219
O11 -0.00166 0.00759 -0.00136
O12 0.00720 0.03456 -0.01864
O13 0.01836 -0.02791 -0.00237
O14 0.00120 -0.00074 0.00208
O15 -0.00217 0.00018 0.00009
O16 0.01245 0.00145 -0.01820
O17 0.03485 0.13086 0.12767
O18 -0.00320 -0.00305 -0.00264
O19 0.00256 -0.00207 -0.00259
O20 -0.01001 -0.00951 0.00089
O21 0.00133 -0.00003 0.00006
O22 0.00401 0.00636 0.00556
O23 -0.01893 -0.00819 -0.00604
O24 -0.00678 0.00192 -0.00770
Cr1 0.00038 -0.00667 -0.00163
Cr2 -0.00577 -0.00247 0.00953
Cr3 -0.01878 -0.10204 -0.08536
Cr4 0.00155 0.00509 0.00944
Cr5 -0.01082 0.01552 0.00517
Cr6 -0.00208 0.00659 -0.01410
Cu1 -0.00207 0.00511 0.00089
Pa1 -0.00409 -0.00593 0.01964
Pa2 -0.00057 -0.01131 -0.00610

O17 moved by -0.00072 -0.00511 0.01408; energy -68084.571836
Li1 0.00029 -0.00585 0.00144
O1 -0.00124 0.00151 -0.00050
O2 0.00001 -0.00276 -0.00616
O3 -0.00020 0.00393 0.00522
O4 -0.02373 0.02490 -0.00122
O5 0.00065 -0.00108 0.00427
O6 -0.00016 0.00245 -0.00265
O7 0.00049 0.00652 0.01060
O8 -0.00018 0.00067 0.00219
O9 -0.00445 -0.00465 -0.00883
O10 0.01476 -0.01552 0.00252
O11 0.00153 -0.00616 0.00297
O12 -0.00448 -0.01543 0.04558
O13 -0.01373 0.01395 -0.00227
O14 -0.00258 -0.00452 0.00088
O15 0.00209 -0.00224 0.00512
O16 -0.01756 0.00519 0.02892
O17 -0.02886 -0.07148 -0.27747
O18 0.00218 0.00173 0.00321
O19 -0.00207 0.00063 0.00256
O20 0.00940 0.00894 -0.00053
O21 -0.00307 -0.00253 0.00626
O22 -0.00271 -0.00240 0.00165
O23 0.02565 0.01012 -0.00999
O24 0.00594 -0.00077 0.00471
Cr1 -0.00139 0.01417 -0.00305
Cr2 0.00879 0.00082 -0.01513
Cr3 0.04492 0.07802 0.24968
Cr4 -0.00137 -0.00272 -0.01052
Cr5 0.00411 -0.00864 -0.00093
Cr6 0.00300 0.00201 0.00173
Cu1 0.00169 -0.00166 -0.00140
Pa1 0.00368 0.01024 -0.03217
Pa2 -0.02143 -0.03737 -0.00668

O17 moved by 0.00072 0.00511 -0.01408; energy -68084.571782
Li1 -0.00145 0.00588 -0.00123
O1 0.00089 -0.00120 -0.00037
O2 -0.00006 0.00282 0.00596
O3 0.00024 -0.00365 -0.00465
O4 0.02593 -0.02549 0.00183
O5 -0.00033 0.00015 -0.00368
O6 0.00046 -0.00090 0.00169
O7 -0.00058 -0.00601 -0.01021
O8 0.00069 -0.00134 -0.00247
O9 0.00522 0.00401 0.00813
O10 -0.01467 0.01385 -0.00195
O11 -0.00166 0.00714 -0.00242
O12 0.00438 0.01586 -0.04692
O13 0.01404 -0.01372 0.00230
O14 0.00306 0.00107 0.00149
O15 -0.00270 0.00254 -0.00501
O16 0.01825 -0.00497 -0.02956
O17 0.03208 0.08037 0.29085
O18 -0.00274 -0.00209 -0.00363
O19 0.00220 -0.00151 -0.00283
O20 -0.00890 -0.00868 0.00034
O21 0.00266 0.00196 -0.00549
O22 0.00289 0.00336 -0.00086
O23 -0.02601 -0.00998 0.01092
O24 -0.00395 0.00046 -0.00441
Cr1 0.00261 -0.01277 0.00205
Cr2 -0.01178 -0.00096 0.01520
Cr3 -0.04893 -0.08692 -0.26330
Cr4 0.00141 0.00374 0.00994
Cr5 -0.00597 0.00784 0.00290
Cr6 -0.00366 -0.00069 -0.00432
Cu1 -0.00241 0.00323 -0.00001
Pa1 -0.00392 -0.00919 0.03290
Pa2 0.02271 0.03582 0.00685

O18 moved by 0.01500 -0.00001 -0.00003; energy -68084.571257
Li1 -0.00296 0.00056 0.00806
O1 -0.00109 0.00446 -0.00180
O2 -0.00009 -0.00265 -0.00252
O3 0.00107 0.00232 0.00258
O4 0.00503 -0.00261 -0.00137
O5 -0.01362 0.02671 -0.03561
O6 -0.00037 0.00087 -0.00048
O7 0.00302 0.02903 0.05461
O8 0.01145 -0.01257 -0.02761
O9 0.00043 0.00004 -0.00010
O10 -0.00238 0.00677 -0.00075
O11 -0.01114 0.02838 -0.00193
O12 0.00671 -0.00206 0.03658
O13 0.00531 -0.00275 0.00213
O14 0.00126 0.00029 0.00056
O15 -0.01120 0.00432 -0.01002
O16 0.00655 0.00455 -0.00308
O17 0.00181 0.00337 0.00431
O18 -0.31050 -0.19557 0.00046
O19 0.10461 -0.06024 0.00056
O20 -0.01037 -0.00564 0.00338
O21 0.01003 -0.00072 -0.00614
O22 0.00998 0.01007 0.01190
O23 -0.00782 -0.00369 -0.00312
O24 -0.00410 0.00247 -0.00114
Cr1 0.00732 0.00032 0.00501
Cr2 -0.00213 -0.01597 0.00855
Cr3 0.00504 0.01357 -0.01280
Cr4 0.22111 0.15607 0.00598
Cr5 0.00468 0.01246 0.01103
Cr6 -0.00064 -0.00682 -0.00361
Cu1 -0.00014 -0.00002 0.00103
Pa1 -0.03037 0.02768 -0.02342
Pa2 0.00352 -0.02298 -0.02121

O18 moved by -0.01500 0.00001 0.00003; energy -68084.571187
Li1 0.00180 -0.00065 -0.00785
O1 0.00069 -0.00405 0.00093
O2 0.00006 0.00269 0.00230
O3 -0.00101 -0.00199 -0.00203
O4 -0.00338 0.00260 0.00170
O5 0.01481 -0.02795 0.03716
O6 0.00065 0.00070 -0.00045
O7 -0.00272 -0.02856 -0.05502
O8 -0.01087 0.01176 0.02701
O9 0.00034 -0.00051 -0.00080
O10 0.00259 -0.00863 0.00146
O11 0.01074 -0.02711 0.00250
O12 -0.00698 0.00216 -0.03586
O13 -0.00505 0.00316 -0.00202
O14 -0.00077 -0.00375 0.00179
O15 0.01052 -0.00417 0.01022
O16 -0.00576 -0.00446 0.00216
O17 -0.00201 -0.00310 -0.00345
O18 0.32545 0.20952 -0.00069
O19 -0.10506 0.05912 -0.00061
O20 0.01087 0.00597 -0.00351
O21 -0.01019 0.00018 0.00676
O22 -0.00972 -0.00910 -0.01115
O23 0.00811 0.00396 0.00346
O24 0.00613 -0.00278 0.00150
Cr1 -0.00629 0.00132 -0.00612
Cr2 -0.00092 0.01569 -0.00846
Cr3 -0.00581 -0.01402 0.01202
Cr4 -0.23947 -0.17097 -0.00674
Cr5 -0.00633 -0.01336 -0.00926
Cr6 0.00000 0.00799 0.00124
Cu1 -0.00059 0.00136 -0.00244
Pa1 0.03261 -0.02445 0.02338
Pa2 -0.00248 0.02144 0.02090

O18 moved by -0.00189 0.01488 0.00002; energy -68084.572406
Li1 -0.00191 0.00060 0.00596
O1 -0.00098 0.00337 -0.00147
O2 -0.00028 -0.00285 -0.00284
O3 0.00043 0.00583 0.00293
O4 0.00348 -0.00273 -0.00165
O5 0.01525 0.02312 -0.01808
O6 0.00027 -0.00023 0.00026
O7 0.01281 0.02035 0.03492
O8 -0.00046 -0.00655 -0.00132
O9 0.00029 0.00009 0.00046
O10 -0.00287 0.00874 -0.00112
O11 -0.00593 0.02699 -0.00325
O12 0.00816 -0.00624 0.02713
O13 0.00240 -0.00066 0.00158
O14 0.00134 0.00003 0.00082
O15 -0.00852 0.00854 -0.01571
O16 0.00394 0.00367 -0.00214
O17 0.00115 0.00284 0.00315
O18 -0.15776 -0.18081 -0.00203
O19 0.04404 -0.06514 -0.00039
O20 -0.00470 -0.00060 0.00292
O21 0.00620 0.00095 -0.00531
O22 0.00676 0.00793 0.00990
O23 -0.00461 -0.00165 -0.00230
O24 -0.00256 0.00222 -0.00090
Cr1 0.00940 -0.00183 0.00824
Cr2 -0.00106 -0.01845 0.00508
Cr3 0.00315 0.01120 -0.00731
Cr4 0.08851 0.15507 -0.00164
Cr5 0.00067 0.00435 0.00076
Cr6 -0.00037 -0.00561 -0.00437
Cu1 -0.00020 -0.00044 0.00170
Pa1 -0.01846 0.02933 -0.01783
Pa2 0.00243 -0.02141 -0.01613

O18 moved by 0.00189 -0.01488 -0.00002; energy -68084.572401
Li1 0.00073 -0.00068 -0.00572
O1 0.00058 -0.00298 0.00062
O2 0.00024 0.00286 0.00259
O3 -0.00040 -0.00550 -0.00233
O4 -0.00187 0.00268 0.00198
O5 -0.01564 -0.02452 0.01890
O6 0.00004 0.00177 -0.00121
O7 -0.01311 -0.01988 -0.03474
O8 0.00086 0.00596 0.00129
O9 0.00048 -0.00055 -0.00137
O10 0.00302 -0.01047 0.00181
O11 0.00576 -0.02561 0.00374
O12 -0.00822 0.00619 -0.02671
O13 -0.00215 0.00112 -0.00148
O14 -0.00083 -0.00344 0.00153
O15 0.00782 -0.00813 0.01550
O16 -0.00312 -0.00359 0.00121
O17 -0.00137 -0.00257 -0.00233
O18 0.16370 0.18312 0.00151
O19 -0.04356 0.06438 0.00031
O20 0.00532 0.00101 -0.00312
O21 -0.00660 -0.00148 0.00606
O22 -0.00665 -0.00705 -0.00926
O23 0.00495 0.00191 0.00263
O24 0.00454 -0.00252 0.00124
Cr1 -0.00808 0.00340 -0.00928
Cr2 -0.00195 0.01813 -0.00497
Cr3 -0.00397 -0.01168 0.00656
Cr4 -0.09491 -0.15727 0.00132
Cr5 -0.00247 -0.00535 0.00101
Cr6 -0.00026 0.00677 0.00204
Cu1 -0.00051 0.00176 -0.00310
Pa1 0.01898 -0.02749 0.01797
Pa2 -0.00135 0.01972 0.01584

O18 moved by -0.00072 -0.00511 0.01408; energy -68084.572863
Li1 0.00028 0.00067 -0.00360
O1 0.00022 -0.00147 0.00025
O2 -0.00008 0.00157 0.00229
O3 -0.00059 -0.00268 -0.00153
O4 0.00085 -0.00035 0.00105
O5 -0.02065 -0.01999 0.00409
O6 0.00038 0.00056 -0.00029
O7 0.01500 0.00117 -0.02958
O8 -0.01007 0.00806 0.01663
O9 0.00048 0.00020 -0.00043
O10 0.00268 -0.00920 0.00222
O11 0.00381 -0.01259 0.00119
O12 0.00721 0.00911 0.00426
O13 -0.00276 0.00248 -0.00066
O14 0.00014 -0.00216 0.00137
O15 0.00617 -0.01107 0.01511
O16 -0.00141 -0.00163 0.00037
O17 0.00122 0.00148 0.00356
O18 0.08405 0.07915 -0.07205
O19 -0.03371 0.02873 -0.00517
O20 0.00542 0.00362 -0.00213
O21 -0.00219 -0.00083 0.00232
O22 -0.00478 -0.00442 -0.00530
O23 0.00337 0.00152 0.00327
O24 0.00258 -0.00149 0.00031
Cr1 -0.00827 0.00540 -0.00837
Cr2 -0.00108 0.00881 -0.00188
Cr3 -0.00388 -0.00334 -0.00494
Cr4 -0.04200 -0.06500 0.05882
Cr5 -0.00352 -0.00894 -0.00620
Cr6 -0.00025 0.00292 0.00032
Cu1 -0.00097 0.00197 -0.00177
Pa1 0.00581 -0.02031 0.01928
Pa2 -0.00347 0.00810 0.00723

O18 moved by 0.00072 0.00511 -0.01408; energy -68084.572862
Li1 -0.00145 -0.00074 0.00383
O1 -0.00060 0.00185 -0.00111
O2 0.00005 -0.00153 -0.00253
O3 0.00061 0.00296 0.00208
O4 0.00077 0.00033 -0.00070
O5 0.02029 0.01862 -0.00365
O6 -0.00009 0.00099 -0.00064
O7 -0.01499 -0.00059 0.03005
O8 0.01083 -0.00883 -0.01707
O9 0.00028 -0.00063 -0.00051
O10 -0.00254 0.00750 -0.00154
O11 -0.00394 0.01358 -0.00064
O12 -0.00722 -0.00878 -0.00410
O13 0.00305 -0.00208 0.00078
O14 0.00034 -0.00126 0.00097
O15 -0.00683 0.01179 -0.01545
O16 0.00223 0.00173 -0.00128
O17 -0.00144 -0.00122 -0.00276
O18 -0.08509 -0.07974 0.07268
O19 0.03396 -0.02972 0.00489
O20 -0.00493 -0.00330 0.00200
O21 0.00167 0.00029 -0.00148
O22 0.00485 0.00524 0.00589
O23 -0.00290 -0.00125 -0.00282
O24 -0.00055 0.00118 0.00007
Cr1 0.00965 -0.00391 0.00736
Cr2 -0.00197 -0.00894 0.00194
Cr3 0.00294 0.00268 0.00426
Cr4 0.04290 0.06658 -0.05993
Cr5 0.00180 0.00812 0.00805
Cr6 -0.00038 -0.00175 -0.00258
Cu1 0.00028 -0.00062 0.00037
Pa1 -0.00618 0.02132 -0.01874
Pa2 0.00459 -0.00982 -0.00766

O19 moved by 0.01500 -0.00001 -0.00003; energy -68084.571280
Li1 0.00166 -0.00050 -0.00860
O1 0.00149 -0.00575 0.00024
O2 0.00037 0.00250 0.00179
O3 0.00092 0.00037 -0.00035
O4 -0.00148 0.00136 0.00025
O5 0.00260 -0.02975 0.03631
O6 0.00005 0.00120 -0.00011
O7 -0.01394 -0.02239 -0.05163
O8 0.00636 0.00847 0.02045
O9 0.00075 0.00081 -0.00381
O10 0.00178 -0.00720 0.00108
O11 0.00881 -0.01756 0.00054
O12 0.01435 0.00483 -0.02471
O13 -0.00746 0.00401 -0.00318
O14 -0.00170 -0.00407 0.00198
O15 0.00729 0.00018 0.00610
O16 -0.00291 -0.00230 0.00070
O17 -0.00239 -0.00270 -0.00300
O18 0.10523 0.05758 -0.01010
O19 -0.31241 0.18335 0.07243
O20 0.00581 0.00269 -0.00277
O21 -0.01337 -0.00126 0.01006
O22 -0.01159 -0.01730 -0.01813
O23 0.00722 0.00448 0.00337
O24 0.00713 -0.00398 0.00171
Cr1 0.00415 0.00033 -0.00597
Cr2 -0.00298 0.00856 -0.00545
Cr3 -0.00349 -0.01266 0.00577
Cr4 0.22908 -0.15150 -0.05971
Cr5 0.00012 -0.00967 -0.00538
Cr6 0.00059 0.01144 0.01027
Cu1 -0.00083 0.00065 -0.00248
Pa1 -0.03045 -0.02473 0.00929
Pa2 -0.00077 0.02052 0.02307

O19 moved by -0.01500 0.00001 0.00003; energy -68084.571350
Li1 -0.00279 0.00037 0.00881
O1 -0.00188 0.00612 -0.00112
O2 -0.00040 -0.00245 -0.00202
O3 -0.00084 -0.00001 0.00094
O4 0.00326 -0.00144 -0.00002
O5 -0.00241 0.02821 -0.03474
O6 0.00025 0.00038 -0.00086
O7 0.01321 0.02281 0.05116
O8 -0.00576 -0.00917 -0.02080
O9 0.00003 -0.00128 0.00288
O10 -0.00160 0.00535 -0.00037
O11 -0.00899 0.01859 -0.00001
O12 -0.01467 -0.00467 0.02547
O13 0.00768 -0.00354 0.00331
O14 0.00220 0.00064 0.00037
O15 -0.00801 0.00015 -0.00609
O16 0.00368 0.00237 -0.00160
O17 0.00218 0.00296 0.00384
O18 -0.10453 -0.05751 0.00953
O19 0.29808 -0.17258 -0.06611
O20 -0.00526 -0.00237 0.00258
O21 0.01301 0.00056 -0.00918
O22 0.01188 0.01808 0.01883
O23 -0.00687 -0.00420 -0.00301
O24 -0.00509 0.00365 -0.00133
Cr1 -0.00275 0.00123 0.00484
Cr2 -0.00006 -0.00878 0.00545
Cr3 0.00246 0.01234 -0.00656
Cr4 -0.21272 0.13904 0.05315
Cr5 -0.00192 0.00872 0.00719
Cr6 -0.00120 -0.01020 -0.01254
Cu1 0.00009 0.00067 0.00108
Pa1 0.02790 0.02796 -0.00980
Pa2 0.00185 -0.02197 -0.02324

O19 moved by -0.00189 0.01488 0.00002; energy -68084.571807
Li1 -0.00229 0.00002 0.00865
O1 -0.00289 0.00691 -0.00065
O2 -0.00049 -0.00306 -0.00274
O3 0.00215 0.00836 0.00344
O4 0.00549 -0.00268 -0.00410
O5 -0.01822 0.02844 -0.02238
O6 0.00043 -0.00006 -0.00006
O7 -0.00131 0.02349 0.04796
O8 -0.00208 -0.00854 -0.00720
O9 -0.00041 -0.00218 0.00446
O10 -0.00213 0.00896 -0.00121
O11 -0.00981 0.02372 -0.00048
O12 -0.01553 -0.00664 0.02486
O13 0.00512 -0.00194 0.00393
O14 0.00305 0.00117 0.00034
O15 -0.00691 0.00091 -0.00743
O16 0.00220 0.00255 -0.00083
O17 0.00124 0.00225 0.00266
O18 -0.07291 -0.07950 0.00279
O19 0.21044 -0.21372 -0.04088
O20 -0.00400 -0.00142 0.00269
O21 0.01463 0.00656 -0.01790
O22 0.01102 0.03004 0.02481
O23 -0.00444 -0.00346 -0.00201
O24 -0.00335 0.00357 -0.00055
Cr1 -0.00749 -0.00077 0.01035
Cr2 -0.00084 -0.01541 0.00191
Cr3 0.00083 0.01412 -0.00711
Cr4 -0.11540 0.15763 0.03413
Cr5 -0.00184 0.00622 0.00208
Cr6 -0.00184 -0.01256 -0.01866
Cu1 -0.00024 -0.00048 0.00226
Pa1 0.01394 0.05118 -0.01904
Pa2 0.00387 -0.02366 -0.02405

O19 moved by 0.00189 -0.01488 -0.00002; energy -68084.571798
Li1 0.00113 -0.00017 -0.00836
O1 0.00244 -0.00644 -0.00019
O2 0.00044 0.00307 0.00248
O3 -0.00207 -0.00799 -0.00285
O4 -0.00369 0.00257 0.00434
O5 0.01943 -0.02998 0.02310
O6 -0.00014 0.00162 -0.00086
O7 0.00129 -0.02316 -0.04829
O8 0.00276 0.00787 0.00732
O9 0.00117 0.00163 -0.00530
O10 0.00229 -0.01066 0.00188
O11 0.00962 -0.02258 0.00099
O12 0.01520 0.00658 -0.02413
O13 -0.00494 0.00246 -0.00378
O14 -0.00253 -0.00459 0.00200
O15 0.00627 -0.00057 0.00745
O16 -0.00143 -0.00248 -0.00005
O17 -0.00148 -0.00202 -0.00187
O18 0.07203 0.07963 -0.00293
O19 -0.21941 0.21618 0.04484
O20 0.00467 0.00181 -0.00290
O21 -0.01478 -0.00705 0.01834
O22 -0.01066 -0.02845 -0.02362
O23 0.00476 0.00371 0.00235
O24 0.00540 -0.00389 0.00094
Cr1 0.00863 0.00231 -0.01130
Cr2 -0.00221 0.01511 -0.00191
Cr3 -0.00181 -0.01440 0.00630
Cr4 0.12667 -0.16320 -0.03769
Cr5 -0.00001 -0.00727 -0.00041
Cr6 0.00120 0.01367 0.01599
Cu1 -0.00049 0.00178 -0.00364
Pa1 -0.01703 -0.04715 0.01799
Pa2 -0.00272 0.02205 0.02378

O19 moved by -0.00072 -0.00511 0.01408; energy -68084.572820
Li1 -0.00061 0.00213 -0.00297
O1 0.00031 -0.00098 -0.00035
O2 0.00031 0.00116 0.00164
O3 -0.00094 -0.00364 -0.00151
O4 -0.00403 0.00020 0.00566
O5 0.02197 -0.01107 -0.01214
O6 0.00017 0.00039 0.00016
O7 -0.01334 0.00387 -0.01126
O8 0.00783 0.00578 0.01691
O9 0.00048 0.00089 -0.00116
O10 0.00114 -0.00680 0.00213
O11 0.00452 -0.00957 -0.00004
O12 -0.00251 0.00484 -0.00370
O13 -0.00296 0.00322 0.00052
O14 -0.00003 -0.00196 0.00140
O15 0.00148 -0.00022 0.00296
O16 0.00021 -0.00061 -0.00043
O17 0.00170 0.00227 0.00370
O18 0.01541 0.02149 -0.00534
O19 0.02029 0.02452 -0.10189
O20 0.00233 0.00150 -0.00077
O21 -0.00710 -0.00751 0.01215
O22 -0.00441 -0.00576 -0.00761
O23 0.00243 0.00045 0.00122
O24 0.00134 -0.00082 -0.00002
Cr1 0.00588 0.00365 -0.00869
Cr2 -0.00116 0.00559 0.00043
Cr3 -0.00272 -0.00505 -0.00061
Cr4 -0.07080 0.01566 0.07830
Cr5 -0.00124 -0.00525 -0.00505
Cr6 0.00023 0.00207 0.00273
Cu1 -0.00041 0.00219 -0.00170
Pa1 0.02627 -0.04584 0.03127
Pa2 -0.00203 0.00323 0.00413

O19 moved by 0.00072 0.00511 -0.01408; energy -68084.572827
Li1 -0.00056 -0.00218 0.00322
O1 -0.00070 0.00138 -0.00052
O2 -0.00036 -0.00113 -0.00188
O3 0.00098 0.00392 0.00205
O4 0.00554 -0.00031 -0.00509
O5 -0.02143 0.01004 0.01251
O6 0.00013 0.00116 -0.00109
O7 0.01342 -0.00329 0.01196
O8 -0.00757 -0.00652 -0.01747
O9 0.00029 -0.00132 0.00025
O10 -0.00097 0.00507 -0.00145
O11 -0.00464 0.01052 0.00058
O12 0.00243 -0.00470 0.00379
O13 0.00329 -0.00283 -0.00038
O14 0.00053 -0.00146 0.00094
O15 -0.00200 0.00053 -0.00282
O16 0.00059 0.00069 -0.00048
O17 -0.00189 -0.00197 -0.00285
O18 -0.01633 -0.02216 0.00502
O19 -0.01735 -0.02638 0.09988
O20 -0.00178 -0.00117 0.00059
O21 0.00679 0.00718 -0.01169
O22 0.00454 0.00665 0.00832
O23 -0.00198 -0.00017 -0.00084
O24 0.00066 0.00052 0.00039
Cr1 -0.00479 -0.00213 0.00775
Cr2 -0.00187 -0.00571 -0.00038
Cr3 0.00170 0.00439 -0.00003
Cr4 0.06913 -0.01404 -0.07721
Cr5 -0.00060 0.00439 0.00692
Cr6 -0.00086 -0.00096 -0.00505
Cu1 -0.00029 -0.00085 0.00031
Pa1 -0.02718 0.04789 -0.03057
Pa2 0.00313 -0.00502 -0.00462

O20 moved by 0.01500 -0.00001 -0.00003; energy -68084.571215
Li1 -0.00005 -0.00050 0.00083
O1 0.00128 -0.00021 -0.00106
O2 0.00087 0.00049 0.00268
O3 0.00009 -0.00128 0.00205
O4 -0.00071 0.00533 -0.00043
O5 -0.00043 0.00089 -0.00097
O6 -0.01689 0.02420 -0.02671
O7 0.01105 -0.01155 -0.02968
O8 0.00029 0.02485 0.04617
O9 0.00722 -0.00478 0.04249
O10 -0.01042 0.02523 -0.00199
O11 -0.00002 0.00078 0.00073
O12 -0.00013 0.00031 -0.00046
O13 0.08934 -0.04862 0.00163
O14 -0.00768 -0.00597 -0.00133
O15 -0.00586 0.00211 -0.00229
O16 0.01703 0.00102 -0.01291
O17 0.01058 0.01178 0.01487
O18 -0.01082 -0.00655 0.00243
O19 0.00558 -0.00409 0.00102
O20 -0.32181 -0.20038 -0.00006
O21 0.00609 0.00285 -0.00310
O22 0.00138 0.00262 0.00308
O23 -0.00065 0.00050 -0.00014
O24 -0.01581 0.00542 -0.01426
Cr1 0.00089 -0.01258 0.00850
Cr2 0.00426 0.00158 0.00680
Cr3 0.00195 -0.00742 -0.00526
Cr4 0.00550 0.01198 0.01263
Cr5 0.25381 0.16669 0.00561
Cr6 0.00622 0.01557 -0.01745
Cu1 0.00102 0.00104 -0.00348
Pa1 0.00069 -0.01194 -0.01317
Pa2 -0.03385 0.01068 -0.01675

O20 moved by -0.01500 0.00001 0.00003; energy -68084.571287
Li1 -0.00111 0.00045 -0.00062
O1 -0.00168 0.00058 0.00022
O2 -0.00091 -0.00055 -0.00296
O3 -0.00004 0.00160 -0.00140
O4 0.00239 -0.00543 0.00076
O5 0.00076 -0.00184 0.00162
O6 0.01655 -0.02234 0.02471
O7 -0.01119 0.01235 0.03063
O8 -0.00015 -0.02541 -0.04545
O9 -0.00624 0.00445 -0.04410
O10 0.01089 -0.02744 0.00268
O11 -0.00013 0.00019 -0.00018
O12 0.00003 -0.00012 0.00058
O13 -0.08853 0.04922 -0.00175
O14 0.00832 0.00252 0.00370
O15 0.00531 -0.00181 0.00242
O16 -0.01660 -0.00099 0.01222
O17 -0.01099 -0.01168 -0.01422
O18 0.01043 0.00628 -0.00287
O19 -0.00550 0.00325 -0.00127
O20 0.30636 0.18614 -0.00029
O21 -0.00656 -0.00341 0.00389
O22 -0.00129 -0.00175 -0.00244
O23 0.00112 -0.00020 0.00053
O24 0.01798 -0.00557 0.01452
Cr1 0.00034 0.01435 -0.00959
Cr2 -0.00708 -0.00181 -0.00677
Cr3 -0.00292 0.00685 0.00459
Cr4 -0.00565 -0.01105 -0.01325
Cr5 -0.23698 -0.15152 -0.00357
Cr6 -0.00703 -0.01461 0.01515
Cu1 -0.00184 0.00039 0.00217
Pa1 -0.00077 0.01302 0.01349
Pa2 0.03271 -0.01410 0.01689

O20 moved by -0.00189 0.01488 0.00002; energy -68084.572488
Li1 -0.00005 -0.00064 0.00057
O1 0.00076 -0.00099 -0.00148
O2 -0.00010 0.00565 0.00368
O3 -0.00010 -0.00162 0.00108
O4 -0.00074 0.00468 -0.00011
O5 0.00019 -0.00079 0.00072
O6 0.01313 0.02202 -0.01029
O7 -0.00114 -0.00609 -0.00327
O8 0.01122 0.01747 0.02819
O9 0.00862 -0.00821 0.03175
O10 -0.00587 0.02409 -0.00342
O11 -0.00088 0.00391 0.00030
O12 -0.00027 0.00013 0.00099
O13 0.03199 -0.05504 0.00031
O14 -0.00495 -0.00364 -0.00038
O15 -0.00427 0.00190 -0.00196
O16 0.01247 0.00220 -0.01097
O17 0.00736 0.00938 0.01219
O18 -0.00468 -0.00092 0.00228
O19 0.00188 -0.00128 0.00080
O20 -0.15488 -0.17031 -0.00266
O21 0.00368 0.00235 -0.00209
O22 0.00130 0.00265 0.00282
O23 -0.00002 0.00081 0.00005
O24 -0.01219 0.00958 -0.01941
Cr1 0.00150 -0.01637 0.00484
Cr2 0.00649 -0.00077 0.00960
Cr3 0.00157 -0.00655 -0.00584
Cr4 0.00184 0.00422 0.00154
Cr5 0.10106 0.14553 -0.00191
Cr6 0.00401 0.01304 -0.01169
Cu1 0.00043 -0.00022 -0.00367
Pa1 -0.00017 -0.01330 -0.01031
Pa2 -0.01918 0.01720 -0.01221

O20 moved by 0.00189 -0.01488 -0.00002; energy -68084.572493
Li1 -0.00112 0.00059 -0.00035
O1 -0.00112 0.00135 0.00063
O2 0.00007 -0.00567 -0.00397
O3 0.00015 0.00194 -0.00051
O4 0.00240 -0.00477 0.00044
O5 0.00013 -0.00012 -0.00009
O6 -0.01211 -0.02005 0.00896
O7 0.00119 0.00669 0.00371
O8 -0.01049 -0.01800 -0.02805
O9 -0.00787 0.00805 -0.03312
O10 0.00614 -0.02639 0.00419
O11 0.00078 -0.00303 0.00026
O12 0.00018 0.00004 -0.00086
O13 -0.03194 0.05519 -0.00039
O14 0.00558 0.00025 0.00279
O15 0.00379 -0.00161 0.00213
O16 -0.01184 -0.00217 0.01016
O17 -0.00764 -0.00922 -0.01148
O18 0.00414 0.00053 -0.00265
O19 -0.00174 0.00037 -0.00105
O20 0.14912 0.16811 0.00262
O21 -0.00419 -0.00292 0.00292
O22 -0.00119 -0.00178 -0.00215
O23 0.00050 -0.00049 0.00033
O24 0.01446 -0.01003 0.02018
Cr1 -0.00032 0.01817 -0.00601
Cr2 -0.00964 0.00062 -0.00962
Cr3 -0.00258 0.00597 0.00517
Cr4 -0.00184 -0.00319 -0.00217
Cr5 -0.09679 -0.14328 0.00358
Cr6 -0.00481 -0.01204 0.00940
Cu1 -0.00120 0.00165 0.00240
Pa1 0.00007 0.01453 0.01055
Pa2 0.01975 -0.01925 0.01209

O20 moved by -0.00072 -0.00511 0.01408; energy -68084.572883
Li1 -0.00081 0.00091 -0.00051
O1 -0.00017 0.00005 0.00035
O2 -0.00044 -0.00269 -0.00242
O3 -0.00019 0.00090 0.00005
O4 0.00152 -0.00155 0.00083
O5 0.00040 -0.00134 0.00120
O6 -0.01778 -0.01631 0.00058
O7 -0.01098 0.00829 0.01801
O8 0.01490 0.00033 -0.02726
O9 0.00816 0.00957 0.00175
O10 0.00389 -0.01334 0.00153
O11 0.00109 -0.00378 0.00108
O12 0.00012 0.00064 0.00026
O13 -0.02863 0.02633 -0.00522
O14 0.00295 -0.00116 0.00408
O15 0.00148 -0.00084 0.00059
O16 -0.00480 -0.00104 0.00403
O17 -0.00513 -0.00526 -0.00589
O18 0.00552 0.00397 -0.00202
O19 -0.00361 0.00254 -0.00051
O20 0.08137 0.07364 -0.07168
O21 -0.00208 -0.00141 0.00146
O22 0.00125 0.00213 0.00335
O23 0.00028 -0.00012 0.00035
O24 0.01082 -0.01291 0.01822
Cr1 0.00072 0.00899 -0.00250
Cr2 -0.01015 0.00338 -0.00775
Cr3 -0.00093 0.00183 0.00171
Cr4 -0.00254 -0.00752 -0.00841
Cr5 -0.04673 -0.06103 0.05921
Cr6 -0.00316 -0.00247 -0.00450
Cu1 -0.00078 0.00123 -0.00107
Pa1 -0.00289 0.00495 0.00538
Pa2 0.00732 -0.01692 0.01575

O20 moved by 0.00072 0.00511 -0.01408; energy -68084.572894
Li1 -0.00037 -0.00097 0.00071
O1 -0.00021 0.00031 -0.00121
O2 0.00041 0.00272 0.00218
O3 0.00021 -0.00063 0.00048
O4 0.00011 0.00151 -0.00046
O5 -0.00008 0.00042 -0.00057
O6 0.01881 0.01833 -0.00145
O7 0.01065 -0.00753 -0.01721
O8 -0.01447 -0.00090 0.02717
O9 -0.00745 -0.01018 -0.00275
O10 -0.00367 0.01141 -0.00082
O11 -0.00117 0.00459 -0.00051
O12 -0.00021 -0.00049 -0.00010
O13 0.02884 -0.02587 0.00535
O14 -0.00249 -0.00228 -0.00178
O15 -0.00204 0.00115 -0.00049
O16 0.00560 0.00109 -0.00498
O17 0.00491 0.00552 0.00673
O18 -0.00591 -0.00424 0.00158
O19 0.00366 -0.00336 0.00025
O20 -0.08019 -0.07302 0.07050
O21 0.00161 0.00082 -0.00069
O22 -0.00115 -0.00126 -0.00267
O23 0.00017 0.00042 0.00005
O24 -0.00863 0.01215 -0.01737
Cr1 0.00050 -0.00738 0.00143
Cr2 0.00695 -0.00341 0.00775
Cr3 -0.00003 -0.00246 -0.00251
Cr4 0.00247 0.00836 0.00771
Cr5 0.04384 0.05948 -0.05695
Cr6 0.00252 0.00368 0.00210
Cu1 0.00005 0.00013 -0.00029
Pa1 0.00273 -0.00372 -0.00493
Pa2 -0.00598 0.01563 -0.01621

O21 moved by 0.01500 -0.00001 -0.00003; energy -68084.571460
Li1 -0.00045 -0.00021 0.00872
O1 0.00133 -0.00312 -0.00281
O2 -0.01736 -0.02976 -0.02494
O3 0.00029 0.00099 0.00116
O4 -0.00082 0.00085 -0.00127
O5 -0.00033 0.00090 -0.00220
O6 0.00079 -0.00389 0.00153
O7 0.00031 0.00374 0.00802
O8 0.00932 0.01867 0.01569
O9 0.00104 0.00553 -0.00991
O10 -0.01976 0.05973 -0.01329
O11 0.00751 -0.01465 0.00447
O12 0.00299 0.00731 -0.01883
O13 -0.00327 0.00150 0.00017
O14 -0.00103 -0.00217 0.00068
O15 0.08251 -0.00620 0.02936
O16 0.00168 -0.00432 0.00207
O17 -0.00268 -0.00174 -0.00341
O18 0.00974 0.00753 0.00108
O19 -0.01296 0.01264 -0.00344
O20 0.00660 0.00492 -0.00001
O21 -0.28773 -0.02889 0.21676
O22 -0.00952 -0.01292 -0.02293
O23 0.00572 0.00243 -0.00200
O24 0.00710 0.00196 0.00683
Cr1 0.23928 0.00852 -0.18021
Cr2 -0.00854 0.00171 -0.00693
Cr3 -0.00384 -0.00671 0.00930
Cr4 0.00593 -0.00673 -0.00573
Cr5 -0.00458 -0.00174 -0.01338
Cr6 0.00088 0.00481 0.01502
Cu1 0.00006 0.00099 0.00044
Pa1 -0.02665 0.00291 -0.00094
Pa2 0.01643 -0.02457 -0.00904

O21 moved by -0.01500 0.00001 0.00003; energy -68084.571534
Li1 -0.00071 0.00013 -0.00853
O1 -0.00173 0.00350 0.00195
O2 0.01657 0.02912 0.02464
O3 -0.00027 -0.00074 -0.00062
O4 0.00245 -0.00089 0.00164
O5 0.00066 -0.00184 0.00286
O6 -0.00051 0.00552 -0.00250
O7 -0.00040 -0.00316 -0.00763
O8 -0.00883 -0.01960 -0.01610
O9 -0.00028 -0.00603 0.00907
O10 0.01944 -0.06125 0.01419
O11 -0.00785 0.01603 -0.00399
O12 -0.00315 -0.00723 0.01922
O13 0.00355 -0.00110 -0.00007
O14 0.00153 -0.00125 0.00167
O15 -0.08234 0.00653 -0.02959
O16 -0.00079 0.00441 -0.00305
O17 0.00251 0.00203 0.00435
O18 -0.01053 -0.00797 -0.00145
O19 0.01346 -0.01372 0.00318
O20 -0.00606 -0.00462 -0.00019
O21 0.27375 0.02764 -0.20080
O22 0.00988 0.01394 0.02362
O23 -0.00533 -0.00214 0.00243
O24 -0.00526 -0.00236 -0.00657
Cr1 -0.22282 -0.00560 0.16348
Cr2 0.00561 -0.00194 0.00720
Cr3 0.00291 0.00614 -0.01026
Cr4 -0.00592 0.00770 0.00522
Cr5 0.00281 0.00074 0.01536
Cr6 -0.00150 -0.00364 -0.01741
Cu1 -0.00076 0.00035 -0.00185
Pa1 0.02538 -0.00211 0.00197
Pa2 -0.01546 0.02343 0.00861

O21 moved by -0.00189 0.01488 0.00002; energy -68084.573097
Li1 -0.00089 -0.00015 0.00020
O1 -0.00045 0.00057 -0.00034
O2 -0.01615 -0.00783 0.01340
O3 0.00023 0.00099 0.00094
O4 0.00108 -0.00045 0.00015
O5 -0.00018 0.00088 -0.00088
O6 0.00057 -0.00040 -0.00037
O7 0.00004 0.00204 0.00050
O8 0.00957 0.01199 0.00707
O9 0.00031 -0.00034 0.00023
O10 0.02122 -0.00610 -0.01614
O11 0.00218 -0.00411 0.00046
O12 0.00005 0.00072 -0.00192
O13 -0.00049 0.00136 0.00009
O14 0.00095 -0.00125 0.00137
O15 -0.00475 -0.00469 0.00362
O16 -0.00491 0.00361 0.00211
O17 -0.00064 0.00002 -0.00164
O18 -0.00192 0.00007 -0.00054
O19 0.00080 0.00451 -0.00500
O20 0.00257 0.00258 -0.00003
O21 0.00850 -0.06705 -0.01360
O22 -0.00043 0.00033 0.00837
O23 0.00005 -0.00028 0.00005
O24 0.00467 0.00282 0.00104
Cr1 -0.02354 0.06701 0.01338
Cr2 -0.00169 0.00140 -0.00515
Cr3 -0.00020 0.00018 0.00173
Cr4 0.00263 -0.00476 0.00205
Cr5 -0.00412 -0.00377 -0.00568
Cr6 -0.00117 -0.00053 -0.00336
Cu1 -0.00042 0.00053 -0.00032
Pa1 0.00491 0.01420 -0.00560
Pa2 0.00163 -0.01408 0.00384

O21 moved by 0.00189 -0.01488 -0.00002; energy -68084.573107
Li1 -0.00028 0.00008 -0.00003
O1 0.00006 -0.00019 -0.00051
O2 0.01637 0.00809 -0.01389
O3 -0.00019 -0.00075 -0.00041
O4 0.00053 0.00044 0.00022
O5 0.00051 -0.00179 0.00150
O6 -0.00029 0.00199 -0.00057
O7 -0.00011 -0.00145 0.00004
O8 -0.00934 -0.01288 -0.00737
O9 0.00045 -0.00011 -0.00114
O10 -0.02067 0.00419 0.01647
O11 -0.00224 0.00488 0.00009
O12 -0.00013 -0.00055 0.00198
O13 0.00078 -0.00094 0.00001
O14 -0.00047 -0.00219 0.00097
O15 0.00398 0.00507 -0.00372
O16 0.00559 -0.00345 -0.00298
O17 0.00043 0.00025 0.00245
O18 0.00155 -0.00027 0.00016
O19 -0.00074 -0.00550 0.00490
O20 -0.00203 -0.00227 -0.00017
O21 -0.00684 0.06626 0.01299
O22 0.00050 0.00045 -0.00772
O23 0.00039 0.00057 0.00035
O24 -0.00257 -0.00308 -0.00067
Cr1 0.02191 -0.06536 -0.01190
Cr2 -0.00133 -0.00135 0.00513
Cr3 -0.00072 -0.00082 -0.00252
Cr4 -0.00272 0.00572 -0.00277
Cr5 0.00234 0.00281 0.00759
Cr6 0.00055 0.00170 0.00106
Cu1 -0.00028 0.00081 -0.00110
Pa1 -0.00439 -0.01266 0.00561
Pa2 -0.00061 0.01233 -0.00402

O21 moved by -0.00072 -0.00511 0.01408; energy -68084.571625
Li1 -0.00053 -0.00017 -0.00856
O1 -0.00195 0.00374 0.00215
O2 -0.00111 0.02487 0.02726
O3 -0.00027 -0.00114 -0.00100
O4 0.00178 -0.00050 0.00199
O5 0.00105 -0.00276 0.00383
O6 -0.00037 0.00576 -0.00276
O7 -0.00049 -0.00475 -0.00827
O8 -0.00594 -0.01196 -0.01505
O9 -0.00048 -0.00689 0.01071
O10 -0.00267 -0.05652 0.02416
O11 -0.00829 0.01741 -0.00489
O12 -0.00257 -0.00778 0.01924
O13 0.00274 -0.00107 -0.00005
O14 0.00291 -0.00053 0.00174
O15 -0.05361 0.01139 -0.05573
O16 0.00395 0.00134 -0.00650
O17 0.00300 0.00097 0.00780
O18 -0.00670 -0.00712 -0.00081
O19 0.01021 -0.01969 0.00859
O20 -0.00435 -0.00388 -0.00024
O21 0.21168 0.03804 -0.25567
O22 0.00633 0.02028 0.03680
O23 -0.00475 -0.00195 0.00274
O24 -0.00397 -0.00152 -0.00602
Cr1 -0.14582 -0.02690 0.20993
Cr2 0.00154 -0.00363 0.01027
Cr3 0.00242 0.00577 -0.01443
Cr4 -0.00951 0.01351 0.00343
Cr5 0.00124 -0.00175 0.01282
Cr6 -0.00359 -0.00510 -0.02102
Cu1 -0.00083 0.00008 -0.00227
Pa1 0.02367 -0.01037 0.01247
Pa2 -0.01473 0.03285 0.00735

O21 moved by 0.00072 0.00511 -0.01408; energy -68084.571569
Li1 -0.00063 0.00009 0.00872
O1 0.00153 -0.00333 -0.00299
O2 0.00114 -0.02521 -0.02775
O3 0.00030 0.00138 0.00153
O4 -0.00016 0.00046 -0.00161
O5 -0.00071 0.00178 -0.00314
O6 0.00068 -0.00415 0.00180
O7 0.00040 0.00530 0.00861
O8 0.00653 0.01138 0.01471
O9 0.00123 0.00637 -0.01150
O10 0.00337 0.05516 -0.02391
O11 0.00796 -0.01603 0.00540
O12 0.00244 0.00785 -0.01889
O13 -0.00247 0.00150 0.00015
O14 -0.00233 -0.00285 0.00060
O15 0.05324 -0.01114 0.05669
O16 -0.00298 -0.00133 0.00545
O17 -0.00316 -0.00071 -0.00680
O18 0.00608 0.00672 0.00046
O19 -0.00976 0.01819 -0.00856
O20 0.00496 0.00423 0.00003
O21 -0.22546 -0.03821 0.26485
O22 -0.00608 -0.01893 -0.03547
O23 0.00516 0.00224 -0.00231
O24 0.00583 0.00110 0.00628
Cr1 0.16078 0.02842 -0.22127
Cr2 -0.00451 0.00340 -0.00992
Cr3 -0.00336 -0.00634 0.01340
Cr4 0.00929 -0.01238 -0.00391
Cr5 -0.00310 0.00069 -0.01097
Cr6 0.00287 0.00620 0.01854
Cu1 0.00012 0.00126 0.00084
Pa1 -0.02503 0.01105 -0.01120
Pa2 0.01581 -0.03414 -0.00783

O22 moved by 0.01500 -0.00001 -0.00003; energy -68084.572822
Li1 -0.00090 -0.00351 -0.00021
O1 -0.02032 0.00778 -0.01248
O2 0.00026 0.00223 0.00256
O3 0.00057 -0.00119 0.00029
O4 -0.00149 0.00181 0.00032
O5 -0.00009 0.00335 -0.00319
O6 0.00051 0.00114 0.00058
O7 0.00022 0.00242 0.00394
O8 0.00076 0.00803 0.01208
O9 -0.00554 -0.01571 0.02387
O10 0.00179 -0.00753 0.00212
O11 0.02983 -0.02395 0.01000
O12 0.00918 0.01744 -0.02211
O13 -0.00156 0.00113 0.00197
O14 0.00813 0.01226 0.02339
O15 0.00626 -0.00175 0.00631
O16 0.00004 -0.00078 0.00100
O17 -0.00294 -0.00418 -0.00425
O18 0.00952 0.00778 -0.00190
O19 -0.01154 0.00888 -0.00204
O20 0.00161 0.00158 0.00173
O21 -0.00979 -0.00197 0.00575
O22 -0.10434 -0.04547 -0.04604
O23 0.00154 0.00116 -0.00037
O24 0.00382 -0.00080 0.00211
Cr1 0.00016 0.00299 -0.00685
Cr2 -0.00591 0.01443 -0.00616
Cr3 0.00047 -0.00667 0.01098
Cr4 0.00202 -0.00744 -0.00141
Cr5 -0.00189 -0.00430 -0.00718
Cr6 0.06355 0.00880 0.00366
Cu1 -0.00011 -0.00148 -0.00088
Pa1 0.02208 0.01743 0.01956
Pa2 0.00410 0.00613 -0.01712

O22 moved by -0.01500 0.00001 0.00003; energy -68084.572814
Li1 -0.00026 0.00350 0.00042
O1 0.01976 -0.00730 0.01156
O2 -0.00030 -0.00221 -0.00284
O3 -0.00056 0.00146 0.00033
O4 0.00313 -0.00184 0.00005
O5 0.00042 -0.00434 0.00388
O6 -0.00022 0.00041 -0.00155
O7 -0.00031 -0.00185 -0.00347
O8 -0.00026 -0.00877 -0.01245
O9 0.00631 0.01542 -0.02513
O10 -0.00163 0.00580 -0.00144
O11 -0.03079 0.02560 -0.00976
O12 -0.00942 -0.01759 0.02265
O13 0.00182 -0.00070 -0.00190
O14 -0.00775 -0.01532 -0.02042
O15 -0.00691 0.00208 -0.00626
O16 0.00077 0.00085 -0.00193
O17 0.00279 0.00454 0.00516
O18 -0.01013 -0.00819 0.00153
O19 0.01184 -0.00988 0.00184
O20 -0.00105 -0.00126 -0.00198
O21 0.00949 0.00147 -0.00506
O22 0.10584 0.04769 0.04871
O23 -0.00110 -0.00087 0.00077
O24 -0.00187 0.00051 -0.00181
Cr1 0.00104 -0.00146 0.00593
Cr2 0.00289 -0.01486 0.00628
Cr3 -0.00145 0.00609 -0.01194
Cr4 -0.00202 0.00855 0.00073
Cr5 0.00012 0.00341 0.00918
Cr6 -0.06377 -0.00836 -0.00733
Cu1 -0.00058 0.00278 -0.00053
Pa1 -0.02281 -0.01745 -0.02025
Pa2 -0.00307 -0.00786 0.01706

O22 moved by -0.00189 0.01488 0.00002; energy -68084.572660
Li1 -0.00113 -0.00517 -0.00003
O1 -0.00669 0.01910 0.01942
O2 0.00011 0.00370 0.00415
O3 -0.00070 0.00020 0.00033
O4 -0.00167 0.00238 0.00039
O5 -0.00054 0.00663 -0.00610
O6 0.00091 0.00143 -0.00011
O7 0.00018 0.00450 0.00772
O8 0.00082 0.00897 0.01411
O9 -0.00555 -0.03361 0.01799
O10 0.00256 -0.01098 0.00260
O11 0.00338 -0.02297 -0.00031
O12 0.01039 0.01466 -0.02515
O13 -0.00140 0.00122 0.00264
O14 0.02091 0.00694 0.00781
O15 0.00638 -0.00189 0.00771
O16 0.00051 0.00001 -0.00112
O17 -0.00381 -0.00577 -0.00458
O18 0.00805 0.00758 -0.00142
O19 -0.01588 0.02510 0.00243
O20 0.00230 0.00247 0.00246
O21 -0.01226 -0.00179 0.01907
O22 -0.03330 -0.13151 -0.12845
O23 0.00041 0.00110 -0.00066
O24 0.00103 -0.00012 -0.00043
Cr1 0.00500 0.00409 -0.01167
Cr2 -0.00096 0.00919 -0.00127
Cr3 0.00188 -0.00762 0.01339
Cr4 0.00967 -0.01556 -0.00388
Cr5 -0.00279 -0.00590 -0.00951
Cr6 0.00945 0.10390 0.08460
Cu1 -0.00080 -0.00285 -0.00049
Pa1 -0.00014 0.01624 0.00744
Pa2 0.00368 0.00637 -0.01904

O22 moved by 0.00189 -0.01488 -0.00002; energy -68084.572645
Li1 -0.00004 0.00512 0.00024
O1 0.00622 -0.01835 -0.01954
O2 -0.00015 -0.00367 -0.00439
O3 0.00077 0.00002 0.00026
O4 0.00330 -0.00243 -0.00003
O5 0.00088 -0.00763 0.00682
O6 -0.00063 0.00013 -0.00085
O7 -0.00025 -0.00397 -0.00734
O8 -0.00032 -0.00965 -0.01441
O9 0.00625 0.03284 -0.01896
O10 -0.00240 0.00925 -0.00190
O11 -0.00348 0.02399 0.00098
O12 -0.01067 -0.01455 0.02558
O13 0.00164 -0.00078 -0.00255
O14 -0.02025 -0.01027 -0.00525
O15 -0.00699 0.00222 -0.00767
O16 0.00025 0.00005 0.00023
O17 0.00363 0.00611 0.00544
O18 -0.00852 -0.00784 0.00106
O19 0.01627 -0.02662 -0.00277
O20 -0.00172 -0.00214 -0.00269
O21 0.01193 0.00132 -0.01844
O22 0.03336 0.13281 0.12603
O23 0.00003 -0.00081 0.00106
O24 0.00104 -0.00022 0.00084
Cr1 -0.00382 -0.00259 0.01066
Cr2 -0.00210 -0.00924 0.00121
Cr3 -0.00285 0.00703 -0.01426
Cr4 -0.00991 0.01663 0.00328
Cr5 0.00103 0.00499 0.01146
Cr6 -0.00934 -0.10226 -0.08413
Cu1 0.00014 0.00412 -0.00094
Pa1 -0.00070 -0.01555 -0.00773
Pa2 -0.00261 -0.00802 0.01876

O22 moved by -0.00072 -0.00511 0.01408; energy -68084.571850
Li1 -0.00098 -0.00420 -0.00051
O1 -0.01842 0.01864 -0.00466
O2 0.00002 0.00484 0.00610
O3 -0.00001 -0.00134 -0.00070
O4 -0.00028 -0.00077 -0.00048
O5 -0.00028 0.00266 -0.00408
O6 0.00069 0.00126 0.00095
O7 0.00026 0.00302 0.00525
O8 0.00101 0.00756 0.01244
O9 -0.00325 -0.01470 0.04506
O10 0.00327 -0.01301 0.00410
O11 0.01738 -0.02216 0.00433
O12 -0.00505 -0.00436 -0.00912
O13 -0.00121 0.00104 0.00256
O14 0.02641 0.00909 -0.00927
O15 0.00183 -0.00022 0.00312
O16 0.00185 -0.00234 0.00296
O17 -0.00269 -0.00297 0.00155
O18 0.00688 0.00696 -0.00086
O19 -0.01075 0.01065 -0.00213
O20 0.00213 0.00196 0.00298
O21 -0.01694 0.00512 0.03008
O22 -0.02567 -0.07991 -0.28122
O23 -0.00098 -0.00025 0.00025
O24 -0.00062 -0.00192 0.00285
Cr1 0.01112 0.00400 -0.01744
Cr2 -0.00387 0.01647 -0.00502
Cr3 0.00220 0.00051 0.00278
Cr4 0.00386 -0.00809 -0.00203
Cr5 -0.00270 -0.00531 -0.00928
Cr6 0.03742 0.08876 0.25344
Cu1 -0.00057 -0.00104 -0.00006
Pa1 -0.02477 -0.02958 -0.00505
Pa2 0.00271 0.00967 -0.02884

O22 moved by 0.00072 0.00511 -0.01408; energy -68084.571886
Li1 -0.00019 0.00406 0.00073
O1 0.01745 -0.01786 0.00360
O2 -0.00006 -0.00481 -0.00635
O3 0.00005 0.00162 0.00132
O4 0.00185 0.00080 0.00085
O5 0.00060 -0.00355 0.00469
O6 -0.00039 0.00031 -0.00190
O7 -0.00033 -0.00237 -0.00465
O8 -0.00050 -0.00809 -0.01252
O9 0.00404 0.01405 -0.04462
O10 -0.00309 0.01118 -0.00340
O11 -0.01735 0.02289 -0.00362
O12 0.00495 0.00472 0.00901
O13 0.00141 -0.00056 -0.00246
O14 -0.02518 -0.01234 0.01112
O15 -0.00231 0.00050 -0.00291
O16 -0.00108 0.00243 -0.00389
O17 0.00239 0.00314 -0.00087
O18 -0.00729 -0.00719 0.00047
O19 0.01077 -0.01132 0.00195
O20 -0.00145 -0.00155 -0.00315
O21 0.01657 -0.00585 -0.02960
O22 0.02272 0.07242 0.27009
O23 0.00147 0.00058 0.00012
O24 0.00266 0.00161 -0.00248
Cr1 -0.00995 -0.00244 0.01634
Cr2 0.00083 -0.01644 0.00494
Cr3 -0.00311 -0.00130 -0.00327
Cr4 -0.00378 0.00890 0.00126
Cr5 0.00088 0.00428 0.01109
Cr6 -0.03534 -0.07956 -0.24363
Cu1 -0.00013 0.00227 -0.00140
Pa1 0.02440 0.03072 0.00492
Pa2 -0.00150 -0.01124 0.02825

O23 moved by 0.01500 -0.00001 -0.00003; energy -68084.569102
Li1 -0.00373 0.00081 -0.00071
O1 0.00150 0.00142 0.00024
O2 0.00397 -0.00060 -0.00910
O3 -0.00030 0.00107 0.00016
O4 0.04452 -0.02694 -0.00689
O5 0.00261 -0.00075 0.01541
O6 -0.00206 0.00329 -0.00265
O7 0.00020 0.00272 0.00590
O8 0.00098 0.00144 0.00301
O9 0.00255 -0.00178 -0.00103
O10 0.00923 -0.00860 -0.00910
O11 0.00069 -0.00209 -0.00020
O12 -0.00266 0.02749 -0.03961
O13 0.00133 0.00056 0.00020
O14 0.00304 0.00107 0.00140
O15 -0.00447 0.00056 -0.00371
O16 0.00048 0.00038 0.00143
O17 0.00706 0.02042 0.03620
O18 -0.00822 -0.00601 0.00063
O19 0.00709 -0.00419 0.00120
O20 -0.00057 -0.00019 -0.00023
O21 0.00531 0.00026 -0.00443
O22 0.00138 0.00082 -0.00075
O23 -0.60754 -0.22424 0.00194
O24 -0.00154 -0.00012 -0.00129
Cr1 -0.00268 0.00367 0.01194
Cr2 0.00084 0.00073 -0.00094
Cr3 0.56299 0.20965 0.00904
Cr4 -0.00220 0.00730 -0.01706
Cr5 -0.00129 -0.00338 0.00096
Cr6 -0.00186 -0.00014 -0.00263
Cu1 0.00127 -0.00549 -0.00220
Pa1 -0.00457 0.00576 0.01893
Pa2 -0.01339 -0.00487 -0.00602

O23 moved by -0.01500 0.00001 0.00003; energy -68084.569296
Li1 0.00145 -0.00208 0.00080
O1 -0.00186 -0.00109 -0.00111
O2 -0.00399 0.00063 0.00883
O3 0.00033 -0.00078 0.00033
O4 -0.04188 0.02576 0.00694
O5 -0.00216 -0.00017 -0.01457
O6 0.00226 -0.00154 0.00163
O7 -0.00028 -0.00211 -0.00540
O8 -0.00048 -0.00209 -0.00326
O9 -0.00174 0.00139 0.00003
O10 -0.00896 0.00677 0.00977
O11 -0.00082 0.00303 0.00074
O12 0.00204 -0.02663 0.03857
O13 -0.00113 -0.00008 -0.00011
O14 -0.00249 -0.00447 0.00095
O15 0.00393 -0.00025 0.00380
O16 0.00025 -0.00030 -0.00226
O17 -0.00744 -0.01976 -0.03419
O18 0.00770 0.00564 -0.00099
O19 -0.00698 0.00329 -0.00149
O20 0.00121 0.00057 0.00002
O21 -0.00574 -0.00082 0.00517
O22 -0.00125 0.00009 0.00145
O23 0.56804 0.20616 -0.00192
O24 0.00359 -0.00021 0.00166
Cr1 0.00379 -0.00216 -0.01280
Cr2 -0.00383 -0.00084 0.00095
Cr3 -0.52313 -0.19064 -0.00932
Cr4 0.00209 -0.00625 0.01628
Cr5 -0.00047 0.00232 0.00105
Cr6 0.00115 0.00124 0.00032
Cu1 -0.00183 0.00692 0.00081
Pa1 0.00440 -0.00457 -0.01824
Pa2 0.01423 0.00307 0.00560

O23 moved by -0.00189 0.01488 0.00002; energy -68084.572791
Li1 0.00464 0.00913 0.00008
O1 -0.00010 0.00129 -0.00012
O2 0.00267 -0.00084 -0.00720
O3 0.00007 0.00027 -0.00159
O4 -0.01378 -0.03207 -0.00527
O5 0.00350 -0.00092 0.01282
O6 -0.00354 0.00606 -0.00184
O7 0.00022 0.00144 0.00332
O8 0.00048 -0.00004 0.00044
O9 0.00043 0.00152 -0.00157
O10 0.00095 -0.00531 0.00418
O11 0.00044 -0.00094 0.00023
O12 0.02222 0.00905 -0.01034
O13 -0.00015 0.00125 0.00015
O14 0.00142 -0.00010 0.00129
O15 -0.00126 0.00024 -0.00124
O16 0.00076 0.00011 0.00005
O17 0.01318 0.00767 0.01090
O18 -0.00299 -0.00166 0.00017
O19 0.00345 -0.00299 -0.00085
O20 0.00075 0.00090 -0.00010
O21 0.00133 -0.00048 -0.00114
O22 0.00087 0.00145 0.00045
O23 -0.13861 -0.12675 -0.00679
O24 0.00009 0.00006 -0.00027
Cr1 -0.00109 0.00719 0.00507
Cr2 -0.00096 0.00044 -0.00048
Cr3 0.11331 0.12590 -0.00014
Cr4 -0.00143 0.00681 -0.00636
Cr5 -0.00063 -0.00407 0.00302
Cr6 -0.00065 -0.00303 -0.00112
Cu1 0.00015 0.00033 -0.00096
Pa1 -0.00178 0.00291 0.00887
Pa2 -0.00398 -0.00480 -0.00363

O23 moved by 0.00189 -0.01488 -0.00002; energy -68084.572774
Li1 -0.00647 -0.00966 0.00008
O1 -0.00030 -0.00094 -0.00075
O2 -0.00275 0.00092 0.00708
O3 -0.00004 -0.00004 0.00215
O4 0.01564 0.03188 0.00552
O5 -0.00325 0.00006 -0.01242
O6 0.00396 -0.00465 0.00096
O7 -0.00030 -0.00086 -0.00286
O8 0.00002 -0.00059 -0.00066
O9 0.00032 -0.00198 0.00069
O10 -0.00079 0.00353 -0.00345
O11 -0.00056 0.00189 0.00032
O12 -0.02176 -0.00885 0.01040
O13 0.00039 -0.00082 -0.00005
O14 -0.00095 -0.00338 0.00105
O15 0.00073 0.00006 0.00137
O16 0.00003 -0.00005 -0.00097
O17 -0.01319 -0.00748 -0.01019
O18 0.00260 0.00141 -0.00053
O19 -0.00338 0.00214 0.00060
O20 -0.00017 -0.00057 -0.00010
O21 -0.00180 -0.00008 0.00192
O22 -0.00081 -0.00062 0.00016
O23 0.13959 0.12990 0.00741
O24 0.00197 -0.00039 0.00065
Cr1 0.00231 -0.00572 -0.00619
Cr2 -0.00209 -0.00053 0.00054
Cr3 -0.11509 -0.12867 -0.00054
Cr4 0.00137 -0.00596 0.00576
Cr5 -0.00115 0.00318 -0.00116
Cr6 0.00004 0.00425 -0.00116
Cu1 -0.00093 0.00119 -0.00040
Pa1 0.00170 -0.00176 -0.00851
Pa2 0.00513 0.00322 0.00332

O23 moved by -0.00072 -0.00511 0.01408; energy -68084.572971
Li1 -0.00116 -0.00293 0.00209
O1 -0.00036 -0.00034 -0.00088
O2 -0.00401 -0.00066 0.00673
O3 0.00013 0.00066 0.00125
O4 -0.00279 0.00911 -0.00114
O5 0.00222 0.00358 0.00580
O6 0.00246 -0.00504 0.00244
O7 0.00004 0.00093 0.00233
O8 0.00023 0.00012 0.00112
O9 0.00046 0.00015 -0.00204
O10 -0.00667 0.00481 0.00655
O11 -0.00019 0.00115 0.00041
O12 -0.02802 -0.00934 0.00079
O13 0.00074 -0.00066 0.00003
O14 -0.00039 -0.00244 0.00097
O15 0.00177 -0.00044 0.00301
O16 -0.00027 0.00009 -0.00024
O17 0.01830 0.00463 -0.01247
O18 -0.00162 -0.00179 0.00151
O19 0.00122 -0.00090 0.00056
O20 -0.00009 -0.00022 -0.00002
O21 -0.00336 -0.00068 0.00364
O22 -0.00089 -0.00084 0.00009
O23 0.10464 0.05798 -0.06424
O24 0.00214 -0.00006 0.00122
Cr1 0.00335 -0.00201 -0.00796
Cr2 -0.00210 -0.00107 -0.00090
Cr3 -0.08825 -0.06262 0.06721
Cr4 -0.00114 0.00071 -0.00514
Cr5 -0.00170 0.00312 -0.00234
Cr6 -0.00012 0.00159 0.00062
Cu1 -0.00050 0.00215 -0.00025
Pa1 0.00218 0.00368 -0.00985
Pa2 0.00375 -0.00242 -0.00088

O23 moved by 0.00072 0.00511 -0.01408; energy -68084.572976
Li1 0.00012 0.00299 -0.00193
O1 -0.00005 0.00072 0.00002
O2 0.00381 0.00063 -0.00678
O3 -0.00010 -0.00042 -0.00072
O4 0.00430 -0.00902 0.00151
O5 -0.00195 -0.00461 -0.00527
O6 -0.00210 0.00650 -0.00334
O7 -0.00011 -0.00032 -0.00181
O8 0.00028 -0.00075 -0.00132
O9 0.00031 -0.00057 0.00110
O10 0.00665 -0.00644 -0.00569
O11 0.00008 -0.00022 0.00016
O12 0.02865 0.00987 -0.00066
O13 -0.00049 0.00109 0.00007
O14 0.00086 -0.00102 0.00137
O15 -0.00230 0.00073 -0.00284
O16 0.00103 -0.00003 -0.00065
O17 -0.01835 -0.00412 0.01332
O18 0.00119 0.00155 -0.00191
O19 -0.00114 0.00002 -0.00082
O20 0.00068 0.00057 -0.00019
O21 0.00288 0.00011 -0.00283
O22 0.00099 0.00170 0.00055
O23 -0.10142 -0.05657 0.06318
O24 -0.00008 -0.00027 -0.00084
Cr1 -0.00206 0.00348 0.00679
Cr2 -0.00094 0.00099 0.00094
Cr3 0.08391 0.06009 -0.06676
Cr4 0.00111 0.00021 0.00449
Cr5 -0.00011 -0.00401 0.00419
Cr6 -0.00050 -0.00044 -0.00291
Cu1 -0.00022 -0.00068 -0.00111
Pa1 -0.00231 -0.00249 0.01021
Pa2 -0.00264 0.00076 0.00054

O24 moved by 0.01500 -0.00001 -0.00003; energy -68084.570559
Li1 -0.00091 -0.00048 -0.00094
O1 0.00177 -0.00010 0.00034
O2 -0.00025 0.00249 0.00193
O3 -0.00354 0.02639 0.02122
O4 -0.00039 0.00306 0.00264
O5 0.00102 0.00140 -0.00167
O6 0.00103 -0.00041 -0.00249
O7 0.00829 -0.01817 -0.01186
O8 0.00118 0.00018 -0.00023
O9 -0.00304 -0.00690 0.01624
O10 -0.00468 0.01957 0.00888
O11 0.00288 -0.04771 0.00875
O12 0.00005 -0.00193 0.00195
O13 0.01512 -0.01168 0.00111
O14 -0.00312 -0.00277 0.00190
O15 -0.00826 0.00018 -0.00627
O16 0.07368 0.00558 -0.04296
O17 0.00721 0.00886 0.00914
O18 -0.00534 -0.00437 -0.00032
O19 0.00613 -0.00404 -0.00077
O20 -0.01646 -0.01540 0.00381
O21 0.00595 0.00416 -0.00289
O22 0.00289 0.00080 -0.00115
O23 -0.00233 -0.00112 0.00079
O24 -0.41249 0.05086 -0.18579
Cr1 0.00684 -0.01671 0.00382
Cr2 0.38218 -0.04198 0.19290
Cr3 0.00307 -0.00190 -0.00800
Cr4 -0.00109 0.00518 0.01333
Cr5 0.00238 0.00882 0.00242
Cr6 0.00070 0.00580 -0.00408
Cu1 -0.00028 0.00106 0.00217
Pa1 -0.01477 0.02112 0.00986
Pa2 -0.04542 0.01018 -0.03374

O24 moved by -0.01500 0.00001 0.00003; energy -68084.570671
Li1 -0.00026 0.00043 0.00114
O1 -0.00213 0.00044 -0.00119
O2 0.00020 -0.00244 -0.00215
O3 0.00299 -0.02524 -0.02004
O4 0.00206 -0.00318 -0.00229
O5 -0.00068 -0.00248 0.00232
O6 -0.00074 0.00201 0.00147
O7 -0.00836 0.01912 0.01259
O8 -0.00069 -0.00081 0.00006
O9 0.00385 0.00657 -0.01746
O10 0.00523 -0.02155 -0.00797
O11 -0.00338 0.04770 -0.00809
O12 -0.00014 0.00209 -0.00183
O13 -0.01520 0.01237 -0.00108
O14 0.00369 -0.00062 0.00043
O15 0.00770 0.00020 0.00639
O16 -0.07240 -0.00557 0.04184
O17 -0.00758 -0.00876 -0.00852
O18 0.00489 0.00409 -0.00007
O19 -0.00609 0.00322 0.00051
O20 0.01728 0.01570 -0.00383
O21 -0.00637 -0.00471 0.00366
O22 -0.00279 0.00009 0.00180
O23 0.00279 0.00142 -0.00039
O24 0.38589 -0.04701 0.16802
Cr1 -0.00569 0.01809 -0.00507
Cr2 -0.35566 0.03747 -0.17548
Cr3 -0.00406 0.00135 0.00731
Cr4 0.00098 -0.00400 -0.01412
Cr5 -0.00394 -0.00980 -0.00062
Cr6 -0.00142 -0.00474 0.00190
Cu1 -0.00043 0.00036 -0.00367
Pa1 0.01456 -0.01991 -0.00935
Pa2 0.04590 -0.01190 0.03382

O24 moved by -0.00189 0.01488 0.00002; energy -68084.572866
Li1 -0.00039 0.00005 -0.00045
O1 -0.00007 -0.00037 -0.00042
O2 0.00007 0.00116 0.00071
O3 0.02133 -0.01818 0.00160
O4 0.00114 -0.00057 -0.00037
O5 -0.00027 -0.00188 0.00191
O6 -0.00013 0.00268 -0.00070
O7 -0.01114 0.01691 0.00757
O8 -0.00012 0.00123 0.00093
O9 0.00158 0.00198 -0.00584
O10 0.00442 -0.00110 0.01097
O11 -0.02224 0.00819 -0.01000
O12 0.00004 0.00076 -0.00033
O13 -0.00328 0.00373 -0.00038
O14 0.00114 -0.00157 0.00061
O15 -0.00005 0.00313 0.00091
O16 -0.01381 -0.00646 0.01339
O17 -0.00278 -0.00327 -0.00226
O18 0.00302 0.00311 -0.00047
O19 -0.00454 0.00331 0.00023
O20 0.00792 0.01272 -0.00983
O21 0.00113 0.00236 0.00068
O22 -0.00096 0.00036 -0.00139
O23 0.00060 0.00055 0.00032
O24 0.10017 -0.08664 0.03918
Cr1 -0.00124 -0.00279 -0.00499
Cr2 -0.08951 0.07785 -0.04238
Cr3 -0.00140 -0.00001 0.00109
Cr4 0.00158 -0.00388 -0.01064
Cr5 -0.00561 -0.00852 0.00146
Cr6 -0.00079 0.00002 0.00231
Cu1 -0.00085 0.00008 -0.00213
Pa1 0.00395 -0.01192 0.00130
Pa2 0.01110 0.00702 0.00748

O24 moved by 0.00189 -0.01488 -0.00002; energy -68084.572884
Li1 -0.00078 -0.00011 0.00065
O1 -0.00032 0.00073 -0.00045
O2 -0.00010 -0.00109 -0.00092
O3 -0.02135 0.01841 -0.00087
O4 0.00049 0.00055 0.00074
O5 0.00055 0.00094 -0.00123
O6 0.00041 -0.00110 -0.00023
O7 0.01064 -0.01581 -0.00694
O8 0.00061 -0.00185 -0.00113
O9 -0.00081 -0.00241 0.00491
O10 -0.00426 -0.00068 -0.01048
O11 0.02272 -0.00732 0.01093
O12 -0.00014 -0.00061 0.00048
O13 0.00357 -0.00335 0.00048
O14 -0.00065 -0.00188 0.00172
O15 -0.00049 -0.00289 -0.00080
O16 0.01440 0.00651 -0.01415
O17 0.00256 0.00356 0.00311
O18 -0.00347 -0.00336 0.00009
O19 0.00456 -0.00411 -0.00048
O20 -0.00719 -0.01217 0.00939
O21 -0.00162 -0.00298 0.00007
O22 0.00106 0.00051 0.00205
O23 -0.00013 -0.00024 0.00007
O24 -0.09701 0.08470 -0.03870
Cr1 0.00247 0.00434 0.00400
Cr2 0.08508 -0.07674 0.04164
Cr3 0.00044 -0.00063 -0.00191
Cr4 -0.00157 0.00483 0.00981
Cr5 0.00375 0.00752 0.00042
Cr6 0.00015 0.00115 -0.00461
Cu1 0.00017 0.00128 0.00067
Pa1 -0.00409 0.01305 -0.00090
Pa2 -0.00966 -0.00875 -0.00742

O24 moved by -0.00072 -0.00511 0.01408; energy -68084.572442
Li1 -0.00073 -0.00051 -0.00138
O1 0.00066 0.00012 0.00047
O2 -0.00047 0.00212 0.00121
O3 0.01076 0.01284 0.01441
O4 0.00005 0.00127 0.00184
O5 -0.00028 0.00453 -0.00137
O6 0.00072 -0.00160 -0.00083
O7 0.00500 -0.01039 -0.01065
O8 0.00072 -0.00209 -0.00331
O9 -0.00286 -0.00654 0.01457
O10 -0.00062 0.02643 0.01167
O11 0.02313 -0.03215 0.01021
O12 -0.00035 -0.00268 0.00396
O13 0.01041 -0.00985 0.00122
O14 -0.00228 -0.00254 0.00303
O15 -0.00687 -0.00021 -0.00532
O16 0.02426 0.00889 -0.05061
O17 0.00636 0.00869 0.00830
O18 -0.00215 -0.00206 -0.00044
O19 0.00248 -0.00190 -0.00051
O20 -0.01401 -0.02276 0.01233
O21 0.00498 0.00003 -0.00462
O22 0.00198 0.00006 0.00366
O23 -0.00104 -0.00048 0.00083
O24 -0.16548 0.04063 -0.15889
Cr1 0.00431 -0.01267 0.01005
Cr2 0.12289 -0.03240 0.13763
Cr3 0.00137 -0.00052 -0.00795
Cr4 -0.00024 -0.00001 0.01081
Cr5 0.00649 0.01234 0.00261
Cr6 0.00149 0.00569 -0.01076
Cu1 -0.00020 0.00099 -0.00068
Pa1 -0.00977 0.01917 0.00902
Pa2 -0.02072 -0.00241 -0.00046

O24 moved by 0.00072 0.00511 -0.01408; energy -68084.572434
Li1 -0.00044 0.00046 0.00162
O1 -0.00106 0.00025 -0.00135
O2 0.00044 -0.00213 -0.00147
O3 -0.01036 -0.01260 -0.01371
O4 0.00161 -0.00137 -0.00152
O5 0.00063 -0.00553 0.00205
O6 -0.00042 0.00325 -0.00017
O7 -0.00507 0.01111 0.01142
O8 -0.00023 0.00150 0.00320
O9 0.00368 0.00625 -0.01580
O10 0.00092 -0.02907 -0.01114
O11 -0.02266 0.03289 -0.00945
O12 0.00026 0.00286 -0.00386
O13 -0.01040 0.01052 -0.00120
O14 0.00284 -0.00086 -0.00072
O15 0.00645 0.00057 0.00555
O16 -0.02374 -0.00888 0.04962
O17 -0.00673 -0.00863 -0.00771
O18 0.00164 0.00174 0.00008
O19 -0.00238 0.00102 0.00026
O20 0.01512 0.02392 -0.01294
O21 -0.00551 -0.00056 0.00548
O22 -0.00189 0.00081 -0.00305
O23 0.00152 0.00079 -0.00045
O24 0.16201 -0.04123 0.15959
Cr1 -0.00322 0.01440 -0.01143
Cr2 -0.12068 0.03254 -0.13657
Cr3 -0.00237 -0.00005 0.00731
Cr4 0.00018 0.00107 -0.01162
Cr5 -0.00844 -0.01362 -0.00080
Cr6 -0.00214 -0.00464 0.00864
Cu1 -0.00055 0.00038 -0.00084
Pa1 0.00967 -0.01804 -0.00872
Pa2 0.02134 0.00091 -0.00026

Cr1 moved by 0.01500 -0.00001 -0.00003; energy -68084.567049
Li1 -0.00308 -0.00041 0.00225
O1 -0.00087 0.00043 -0.00079
O2 0.09196 0.04175 0.04245
O3 0.00025 -0.00159 0.00038
O4 -0.00210 0.00123 -0.00141
O5 0.00067 0.00075 -0.00046
O6 -0.00104 0.00169 0.00003
O7 0.00036 -0.00075 0.00062
O8 -0.00807 0.00121 -0.00005
O9 -0.00015 -0.00112 0.00183
O10 0.06020 -0.00842 0.01008
O11 -0.00231 -0.01305 -0.00934
O12 -0.00010 0.00009 -0.00088
O13 -0.00181 0.00144 0.00044
O14 0.00307 -0.00060 0.00069
O15 0.38908 -0.03653 0.13870
O16 -0.00542 -0.00118 0.00101
O17 -0.00465 -0.00030 -0.00199
O18 0.00654 0.00957 -0.00591
O19 0.00355 -0.00815 0.00296
O20 0.00065 0.00118 0.00038
O21 0.22309 0.00564 -0.14038
O22 -0.00035 0.00482 0.01310
O23 -0.00300 -0.00199 0.00217
O24 0.00731 -0.00127 0.00414
Cr1 -0.87799 0.01023 -0.05764
Cr2 -0.00335 0.02015 0.00020
Cr3 0.00945 0.00128 0.00003
Cr4 -0.01375 0.00023 -0.00054
Cr5 0.00717 -0.00424 -0.00125
Cr6 -0.00420 -0.00230 -0.00687
Cu1 -0.00004 0.00112 -0.00063
Pa1 0.11898 0.00231 0.00969
Pa2 0.00995 -0.02320 -0.00298

Cr1 moved by -0.01500 0.00001 0.00003; energy -68084.567122
Li1 0.00193 0.00035 -0.00191
O1 0.00048 -0.00010 -0.00012
O2 -0.09042 -0.04139 -0.04005
O3 -0.00022 0.00186 0.00015
O4 0.00367 -0.00124 0.00180
O5 -0.00034 -0.00168 0.00110
O6 0.00131 0.00008 -0.00099
O7 -0.00042 0.00137 -0.00004
O8 0.00854 -0.00159 -0.00006
O9 0.00091 0.00069 -0.00280
O10 -0.05976 0.00594 -0.00740
O11 0.00205 0.01400 0.00974
O12 0.00000 0.00001 0.00107
O13 0.00191 -0.00095 -0.00033
O14 -0.00254 -0.00282 0.00164
O15 -0.35831 0.03250 -0.12030
O16 0.00623 0.00112 -0.00195
O17 0.00436 0.00037 0.00298
O18 -0.00703 -0.00976 0.00544
O19 -0.00339 0.00727 -0.00319
O20 0.00012 -0.00072 -0.00057
O21 -0.23905 -0.00772 0.15875
O22 0.00045 -0.00398 -0.01254
O23 0.00352 0.00230 -0.00174
O24 -0.00524 0.00087 -0.00372
Cr1 0.86091 -0.00219 0.01549
Cr2 0.00024 -0.02003 0.00005
Cr3 -0.01040 -0.00187 -0.00117
Cr4 0.01364 0.00066 -0.00015
Cr5 -0.00895 0.00273 0.00294
Cr6 0.00352 0.00351 0.00467
Cu1 -0.00065 0.00021 -0.00079
Pa1 -0.11876 -0.00138 -0.00843
Pa2 -0.00833 0.02158 0.00247

Cr1 moved by -0.00189 0.01488 0.00002; energy -68084.566750
Li1 -0.00010 -0.00474 0.01864
O1 0.00233 -0.00720 -0.00460
O2 0.02668 0.35801 0.25102
O3 -0.00161 -0.00287 -0.00247
O4 -0.00741 0.00840 -0.00186
O5 0.00074 -0.00286 0.00219
O6 0.00090 -0.00723 0.00326
O7 -0.00007 -0.00766 -0.00136
O8 0.00040 -0.00155 -0.00300
O9 -0.00034 -0.01263 0.01562
O10 0.01329 0.31565 -0.17435
O11 -0.00392 0.01471 0.00195
O12 -0.00096 -0.00215 0.00717
O13 0.00777 -0.01422 0.00167
O14 -0.00073 -0.00279 0.00019
O15 -0.07269 0.07916 -0.01806
O16 0.00464 0.00263 -0.00505
O17 0.01386 0.00928 0.01905
O18 -0.00172 -0.00420 0.00447
O19 -0.00073 -0.00118 0.00196
O20 -0.01318 -0.01897 0.00092
O21 -0.02252 0.06612 0.01431
O22 0.00237 0.00359 0.00368
O23 0.00346 0.00723 -0.00027
O24 -0.01729 -0.00592 -0.01781
Cr1 0.11760 -0.90943 -0.07909
Cr2 0.01778 -0.00536 0.01723
Cr3 -0.00052 -0.01415 -0.01903
Cr4 0.00311 0.00905 -0.00885
Cr5 0.00333 0.02839 0.00090
Cr6 -0.00280 0.01299 -0.00667
Cu1 0.00075 0.00080 0.00167
Pa1 -0.01441 -0.00403 -0.03349
Pa2 -0.05802 0.11316 0.01011

Cr1 moved by 0.00189 -0.01488 -0.00002; energy -68084.566799
Li1 -0.00106 0.00473 -0.01862
O1 -0.00275 0.00766 0.00382
O2 -0.03060 -0.37371 -0.27331
O3 0.00162 0.00312 0.00299
O4 0.00907 -0.00846 0.00227
O5 -0.00042 0.00191 -0.00152
O6 -0.00065 0.00890 -0.00425
O7 -0.00001 0.00821 0.00156
O8 0.00009 0.00071 0.00258
O9 0.00112 0.01203 -0.01632
O10 -0.01411 -0.29136 0.15836
O11 0.00370 -0.01327 -0.00137
O12 0.00083 0.00221 -0.00678
O13 -0.00740 0.01466 -0.00159
O14 0.00127 -0.00060 0.00217
O15 0.07379 -0.07754 0.01804
O16 -0.00375 -0.00245 0.00401
O17 -0.01386 -0.00897 -0.01798
O18 0.00096 0.00358 -0.00478
O19 0.00105 0.00006 -0.00215
O20 0.01359 0.01920 -0.00113
O21 0.02225 -0.06630 -0.01487
O22 -0.00215 -0.00250 -0.00268
O23 -0.00319 -0.00697 0.00078
O24 0.01888 0.00531 0.01769
Cr1 -0.11261 0.89736 0.11942
Cr2 -0.02035 0.00487 -0.01676
Cr3 -0.00039 0.01355 0.01794
Cr4 -0.00308 -0.00779 0.00843
Cr5 -0.00499 -0.02932 0.00120
Cr6 0.00216 -0.01192 0.00403
Cu1 -0.00148 0.00054 -0.00309
Pa1 0.01436 0.00584 0.03221
Pa2 0.05813 -0.11327 -0.01026

Cr1 moved by -0.00072 -0.00511 0.01408; energy -68084.567284
Li1 -0.00024 0.00452 0.01445
O1 0.00090 -0.00235 -0.00284
O2 0.01850 0.13689 0.22120
O3 0.00081 0.00045 0.00153
O4 0.00039 -0.00276 -0.00342
O5 -0.00048 0.00346 -0.00545
O6 0.00014 -0.00533 0.00373
O7 0.00030 0.00904 0.00935
O8 0.00239 0.01906 0.02271
O9 0.00183 0.01069 -0.01714
O10 -0.01867 -0.20678 0.19541
O11 0.00444 -0.02059 -0.00062
O12 0.00335 0.01054 -0.02216
O13 -0.00875 0.00753 0.00023
O14 0.00073 -0.00134 0.00002
O15 0.16067 -0.03789 0.12930
O16 -0.00406 -0.00655 0.00668
O17 -0.00870 -0.00252 -0.00838
O18 0.00476 0.00930 -0.00562
O19 -0.00496 0.01004 -0.00609
O20 0.01337 0.01284 0.00023
O21 -0.18250 -0.03195 0.21872
O22 -0.00671 -0.01232 -0.02326
O23 0.01074 0.00463 -0.00399
O24 0.01082 -0.00192 0.01547
Cr1 0.01113 0.20482 -0.82129
Cr2 -0.00770 0.01786 -0.00739
Cr3 -0.01075 -0.00941 0.02089
Cr4 -0.00015 -0.01941 0.00540
Cr5 -0.00418 -0.01060 -0.02595
Cr6 -0.00001 0.00104 0.02087
Cu1 -0.00026 0.00226 0.00116
Pa1 -0.02966 -0.01782 0.09465
Pa2 0.04249 -0.07543 -0.02836

Cr1 moved by 0.00072 0.00511 -0.01408; energy -68084.567292
Li1 -0.00094 -0.00482 -0.01442
O1 -0.00128 0.00270 0.00195
O2 -0.02023 -0.14177 -0.22346
O3 -0.00077 -0.00015 -0.00091
O4 0.00127 0.00276 0.00381
O5 0.00081 -0.00438 0.00610
O6 0.00014 0.00686 -0.00470
O7 -0.00038 -0.00838 -0.00880
O8 -0.00187 -0.01957 -0.02285
O9 -0.00104 -0.01124 0.01625
O10 0.01703 0.22488 -0.20264
O11 -0.00468 0.02152 0.00126
O12 -0.00348 -0.01048 0.02243
O13 0.00901 -0.00711 -0.00013
O14 -0.00023 -0.00208 0.00232
O15 -0.15494 0.03904 -0.12787
O16 0.00487 0.00664 -0.00760
O17 0.00843 0.00259 0.00902
O18 -0.00536 -0.00955 0.00523
O19 0.00522 -0.01101 0.00587
O20 -0.01278 -0.01253 -0.00044
O21 0.16628 0.03232 -0.20709
O22 0.00686 0.01319 0.02388
O23 -0.01082 -0.00452 0.00463
O24 -0.00884 0.00151 -0.01520
Cr1 0.00360 -0.22022 0.81814
Cr2 0.00472 -0.01801 0.00736
Cr3 0.01020 0.00908 -0.02166
Cr4 0.00004 0.02021 -0.00604
Cr5 0.00239 0.00974 0.02775
Cr6 -0.00063 0.00020 -0.02317
Cu1 -0.00043 -0.00093 -0.00257
Pa1 0.02939 0.01929 -0.09473
Pa2 -0.04159 0.07426 0.02831

Cr2 moved by 0.01500 -0.00001 -0.00003; energy -68084.567209
Li1 -0.00042 -0.00048 0.00089
O1 -0.00307 0.00241 -0.00119
O2 0.00016 -0.00213 -0.00149
O3 0.08055 0.03029 0.02936
O4 -0.00054 0.00141 0.00020
O5 -0.00129 0.00073 0.00044
O6 0.00047 0.00194 -0.00153
O7 -0.00845 0.00069 -0.00035
O8 0.00079 -0.00135 0.00023
O9 0.00026 -0.00024 -0.00108
O10 -0.00253 -0.01215 -0.00808
O11 0.05668 0.00005 0.00298
O12 -0.00068 -0.00101 0.00250
O13 0.00428 -0.00870 0.00358
O14 -0.00325 -0.00423 0.00226
O15 0.00706 -0.00093 0.00426
O16 0.24214 0.00572 -0.14803
O17 -0.00018 0.00442 0.01295
O18 -0.00094 0.00015 0.00038
O19 -0.00133 0.00005 0.00035
O20 0.00601 0.00903 -0.00566
O21 -0.00729 -0.00130 0.00284
O22 -0.00429 0.00057 -0.00242
O23 0.00256 0.00103 0.00002
O24 0.35458 -0.03899 0.12436
Cr1 -0.00113 0.01967 -0.00043
Cr2 -0.84900 0.01529 -0.01393
Cr3 -0.00297 -0.00361 -0.00646
Cr4 0.00891 -0.00162 -0.00118
Cr5 -0.01496 0.00014 0.00123
Cr6 0.01040 0.00191 -0.00035
Cu1 -0.00082 -0.00029 0.00454
Pa1 0.00827 -0.02166 -0.00334
Pa2 0.12002 0.00321 0.00215

Cr2 moved by -0.01500 0.00001 0.00003; energy -68084.567181
Li1 -0.00075 0.00044 -0.00069
O1 0.00274 -0.00207 0.00036
O2 -0.00020 0.00213 0.00124
O3 -0.08150 -0.03005 -0.03007
O4 0.00218 -0.00152 0.00018
O5 0.00164 -0.00189 0.00024
O6 -0.00019 -0.00037 0.00061
O7 0.00839 -0.00029 0.00082
O8 -0.00031 0.00066 -0.00060
O9 0.00052 -0.00012 0.00002
O10 0.00285 0.01026 0.00892
O11 -0.05660 0.00104 -0.00405
O12 0.00060 0.00109 -0.00222
O13 -0.00424 0.00926 -0.00351
O14 0.00366 0.00079 0.00006
O15 -0.00770 0.00129 -0.00426
O16 -0.22426 -0.00392 0.12946
O17 -0.00009 -0.00417 -0.01212
O18 0.00028 -0.00058 -0.00077
O19 0.00158 -0.00097 -0.00061
O20 -0.00529 -0.00866 0.00553
O21 0.00683 0.00086 -0.00206
O22 0.00452 0.00054 0.00302
O23 -0.00211 -0.00071 0.00038
O24 -0.38303 0.04368 -0.14262
Cr1 0.00246 -0.01825 -0.00077
Cr2 0.86085 -0.02294 0.05414
Cr3 0.00199 0.00302 0.00559
Cr4 -0.00896 0.00309 0.00062
Cr5 0.01332 -0.00113 0.00069
Cr6 -0.01106 -0.00084 -0.00170
Cu1 0.00022 0.00188 -0.00678
Pa1 -0.00914 0.02318 0.00396
Pa2 -0.11919 -0.00472 -0.00298

Cr2 moved by -0.00189 0.01488 0.00002; energy -68084.567396
Li1 -0.00042 0.00010 0.00291
O1 -0.00725 0.00675 -0.00361
O2 -0.00160 -0.00418 -0.00535
O3 0.02060 0.31791 0.24314
O4 0.00363 -0.00632 -0.00376
O5 0.00121 -0.00828 0.00432
O6 -0.00083 -0.00366 0.00839
O7 0.00070 0.00027 -0.00085
O8 -0.00021 -0.00976 -0.00436
O9 0.00017 -0.00163 0.00520
O10 -0.00450 0.01547 0.00016
O11 0.02411 0.26831 -0.14556
O12 -0.00111 -0.01290 0.01787
O13 -0.00352 0.00202 0.00159
O14 0.00181 0.00451 0.00013
O15 -0.01738 -0.00628 -0.01738
O16 -0.01524 0.06286 0.00816
O17 0.00106 0.00209 0.00064
O18 -0.01580 -0.02042 0.00096
O19 0.00880 -0.01469 0.00108
O20 0.00136 -0.00131 0.00408
O21 0.00242 0.00141 -0.00289
O22 0.01503 0.01143 0.02262
O23 0.00065 0.00058 -0.00063
O24 -0.08527 0.07652 -0.02639
Cr1 0.02054 -0.00404 0.01823
Cr2 0.12363 -0.81618 -0.10000
Cr3 -0.00363 0.01066 -0.00540
Cr4 0.00363 0.02817 -0.00092
Cr5 0.00289 0.00846 -0.00777
Cr6 -0.00062 -0.01068 -0.02102
Cu1 0.00171 -0.00567 0.02193
Pa1 -0.06291 0.12007 0.00821
Pa2 -0.01364 -0.01157 -0.02371

Cr2 moved by 0.00189 -0.01488 -0.00002; energy -68084.567310
Li1 -0.00074 -0.00015 -0.00268
O1 0.00682 -0.00634 0.00278
O2 0.00159 0.00424 0.00519
O3 -0.01779 -0.30499 -0.22324
O4 -0.00195 0.00631 0.00409
O5 -0.00084 0.00727 -0.00370
O6 0.00112 0.00530 -0.00942
O7 -0.00075 0.00049 0.00156
O8 0.00073 0.00923 0.00455
O9 0.00062 0.00126 -0.00635
O10 0.00479 -0.01773 0.00057
O11 -0.02399 -0.29220 0.16142
O12 0.00102 0.01328 -0.01807
O13 0.00363 -0.00141 -0.00155
O14 -0.00118 -0.00798 0.00213
O15 0.01730 0.00693 0.01806
O16 0.01544 -0.06336 -0.00754
O17 -0.00136 -0.00198 -0.00002
O18 0.01544 0.02023 -0.00133
O19 -0.00874 0.01376 -0.00133
O20 -0.00062 0.00186 -0.00432
O21 -0.00295 -0.00206 0.00378
O22 -0.01523 -0.01064 -0.02232
O23 -0.00030 -0.00036 0.00101
O24 0.08593 -0.07842 0.02702
Cr1 -0.01985 0.00591 -0.01977
Cr2 -0.12868 0.83227 0.06270
Cr3 0.00277 -0.01125 0.00491
Cr4 -0.00378 -0.02716 0.00011
Cr5 -0.00471 -0.00965 0.00937
Cr6 -0.00001 0.01180 0.01909
Cu1 -0.00233 0.00686 -0.02325
Pa1 0.06400 -0.12074 -0.00801
Pa2 0.01458 0.00946 0.02460

Cr2 moved by -0.00072 -0.00511 0.01408; energy -68084.567584
Li1 -0.00027 0.00150 0.00228
O1 -0.00073 -0.00076 -0.00229
O2 0.00081 0.00044 0.00004
O3 0.02071 0.13096 0.19831
O4 0.00153 0.00145 -0.00106
O5 0.00070 -0.00682 0.00349
O6 -0.00132 0.00302 -0.00096
O7 0.00204 0.01809 0.02204
O8 0.00045 0.00865 0.00956
O9 0.00311 0.00867 -0.01981
O10 0.00336 -0.01939 -0.00066
O11 -0.02777 -0.19762 0.18071
O12 0.00159 0.01256 -0.01932
O13 -0.00517 0.01071 -0.00554
O14 0.00366 -0.00220 -0.00226
O15 0.01197 -0.00169 0.01691
O16 -0.17068 -0.03038 0.19502
O17 -0.00620 -0.01070 -0.01988
O18 0.01318 0.01260 -0.00002
O19 -0.00798 0.00560 -0.00001
O20 0.00597 0.00990 -0.00487
O21 -0.00713 -0.00651 0.00898
O22 -0.01054 -0.00513 -0.01293
O23 -0.00102 -0.00068 -0.00069
O24 0.16623 -0.04127 0.13577
Cr1 -0.00608 0.01692 -0.00852
Cr2 -0.00603 0.20827 -0.78056
Cr3 0.00198 -0.00242 0.02082
Cr4 -0.00425 -0.00787 -0.02553
Cr5 -0.00168 -0.01848 0.00370
Cr6 -0.00577 -0.00688 0.02095
Cu1 0.00083 0.00886 0.02773
Pa1 0.04868 -0.07794 -0.02864
Pa2 -0.02418 -0.02144 0.08726

Cr2 moved by 0.00072 0.00511 -0.01408; energy -68084.567597
Li1 -0.00089 -0.00153 -0.00209
O1 0.00035 0.00105 0.00145
O2 -0.00087 -0.00049 -0.00037
O3 -0.01903 -0.12423 -0.19398
O4 0.00012 -0.00143 0.00147
O5 -0.00038 0.00592 -0.00281
O6 0.00164 -0.00141 -0.00008
O7 -0.00213 -0.01757 -0.02160
O8 0.00001 -0.00943 -0.01002
O9 -0.00230 -0.00899 0.01868
O10 -0.00309 0.01754 0.00126
O11 0.02908 0.17973 -0.17315
O12 -0.00172 -0.01238 0.01959
O13 0.00500 -0.00995 0.00557
O14 -0.00281 -0.00110 0.00450
O15 -0.01253 0.00205 -0.01675
O16 0.18676 0.02959 -0.20566
O17 0.00588 0.01091 0.02060
O18 -0.01366 -0.01285 -0.00034
O19 0.00801 -0.00640 -0.00024
O20 -0.00507 -0.00940 0.00465
O21 0.00668 0.00591 -0.00824
O22 0.01075 0.00627 0.01396
O23 0.00153 0.00099 0.00109
O24 -0.17152 0.04037 -0.13717
Cr1 0.00728 -0.01524 0.00762
Cr2 -0.00825 -0.19435 0.78144
Cr3 -0.00298 0.00183 -0.02161
Cr4 0.00428 0.00868 0.02487
Cr5 0.00008 0.01747 -0.00172
Cr6 0.00480 0.00774 -0.02341
Cu1 -0.00162 -0.00752 -0.02969
Pa1 -0.04882 0.07899 0.02874
Pa2 0.02540 0.01927 -0.08654

Cr3 moved by 0.01500 -0.00001 -0.00003; energy -68084.566457
Li1 0.02889 0.00898 0.00231
O1 -0.00426 0.00346 -0.00011
O2 -0.00527 -0.00013 0.00312
O3 0.00057 0.00069 0.00410
O4 0.25321 -0.19603 -0.05121
O5 -0.00332 0.00019 -0.00916
O6 0.00593 -0.00133 -0.00214
O7 -0.00028 -0.00233 -0.00551
O8 -0.00054 -0.00306 -0.00441
O9 -0.00196 -0.00288 0.00171
O10 -0.00456 0.00262 0.00452
O11 -0.00234 0.00815 -0.00056
O12 0.06540 0.02276 -0.02791
O13 -0.00367 0.00303 0.00047
O14 -0.00568 -0.00521 0.00106
O15 0.00104 -0.00017 0.00248
O16 -0.00070 -0.00046 -0.00222
O17 0.07300 0.02721 0.06399
O18 0.00508 0.00405 -0.00195
O19 -0.00285 0.00045 -0.00219
O20 0.00274 0.00258 0.00040
O21 -0.00350 -0.00045 0.00316
O22 0.00104 0.00293 0.00418
O23 0.52231 0.17431 0.00255
O24 0.00458 -0.00065 0.00218
Cr1 0.01050 0.00201 -0.01045
Cr2 -0.00390 -0.00363 0.00115
Cr3 -0.94667 -0.02962 0.00755
Cr4 0.00684 -0.00123 0.01572
Cr5 0.00020 0.00014 -0.00003
Cr6 0.00445 0.00255 -0.00548
Cu1 -0.00744 -0.01562 -0.00287
Pa1 -0.00142 -0.00650 -0.00298
Pa2 0.01257 0.00320 0.00860

Cr3 moved by -0.01500 0.00001 0.00003; energy -68084.566289
Li1 -0.03021 -0.00991 -0.00214
O1 0.00390 -0.00302 -0.00073
O2 0.00524 0.00015 -0.00369
O3 -0.00053 -0.00031 -0.00349
O4 -0.24333 0.18052 0.04779
O5 0.00369 -0.00113 0.01024
O6 -0.00570 0.00314 0.00106
O7 0.00021 0.00300 0.00612
O8 0.00106 0.00244 0.00423
O9 0.00288 0.00228 -0.00282
O10 0.00503 -0.00460 -0.00418
O11 0.00219 -0.00715 0.00107
O12 -0.06652 -0.02363 0.02752
O13 0.00386 -0.00249 -0.00037
O14 0.00614 0.00174 0.00128
O15 -0.00180 0.00050 -0.00252
O16 0.00134 0.00056 0.00154
O17 -0.07392 -0.02700 -0.06187
O18 -0.00580 -0.00454 0.00163
O19 0.00313 -0.00148 0.00211
O20 -0.00217 -0.00225 -0.00062
O21 0.00328 -0.00009 -0.00257
O22 -0.00086 -0.00202 -0.00335
O23 -0.56374 -0.19454 -0.00279
O24 -0.00259 0.00031 -0.00184
Cr1 -0.00930 -0.00050 0.01001
Cr2 0.00104 0.00345 -0.00123
Cr3 0.98217 0.06730 -0.00494
Cr4 -0.00686 0.00232 -0.01693
Cr5 -0.00192 -0.00125 0.00203
Cr6 -0.00507 -0.00135 0.00306
Cu1 0.00669 0.01705 0.00143
Pa1 0.00090 0.00774 0.00408
Pa2 -0.01240 -0.00520 -0.00909

Cr3 moved by -0.00189 0.01488 0.00002; energy -68084.567184
Li1 -0.01216 0.01610 0.00051
O1 0.00444 -0.00941 -0.00252
O2 0.00228 0.00460 0.01242
O3 -0.00080 -0.00491 -0.00315
O4 -0.21794 0.29666 0.06429
O5 -0.00016 0.00474 -0.01055
O6 -0.00055 -0.00991 0.00546
O7 0.00025 0.00106 0.00069
O8 0.00088 0.00364 0.00579
O9 -0.00122 -0.00746 0.00185
O10 -0.00776 0.01083 -0.00118
O11 0.00477 -0.01611 0.00590
O12 0.00039 0.24646 -0.16237
O13 0.01123 -0.01236 -0.00176
O14 0.00411 -0.00150 0.00103
O15 0.00381 0.00021 0.00521
O16 0.00596 -0.00043 -0.00655
O17 0.00317 0.10016 0.12016
O18 0.01278 0.01250 0.00234
O19 -0.01201 0.01211 -0.00082
O20 -0.00703 -0.00724 -0.00089
O21 -0.00617 -0.00058 0.00598
O22 -0.00635 -0.00791 -0.00231
O23 0.12929 0.12981 0.00017
O24 -0.00100 0.00000 -0.00033
Cr1 0.00091 -0.01298 -0.01386
Cr2 -0.00449 0.01090 0.00123
Cr3 0.06087 -0.85311 0.00220
Cr4 -0.00132 -0.01507 0.01117
Cr5 -0.00590 0.01675 -0.00606
Cr6 0.00166 0.01774 0.00035
Cu1 0.00144 0.04350 0.00888
Pa1 0.01117 0.00322 -0.06905
Pa2 0.02544 0.02804 0.02581

Cr3 moved by 0.00189 -0.01488 -0.00002; energy -68084.567134
Li1 0.01142 -0.01608 -0.00032
O1 -0.00494 0.00984 0.00168
O2 -0.00240 -0.00459 -0.01276
O3 0.00087 0.00532 0.00380
O4 0.24091 -0.31762 -0.07137
O5 0.00042 -0.00572 0.01112
O6 0.00090 0.01194 -0.00667
O7 -0.00034 -0.00048 -0.00024
O8 -0.00039 -0.00436 -0.00615
O9 0.00186 0.00688 -0.00299
O10 0.00791 -0.01272 0.00190
O11 -0.00491 0.01704 -0.00527
O12 0.00187 -0.23561 0.14746
O13 -0.01120 0.01293 0.00179
O14 -0.00369 -0.00205 0.00133
O15 -0.00434 0.00009 -0.00508
O16 -0.00531 0.00047 0.00574
O17 -0.00122 -0.09887 -0.11461
O18 -0.01320 -0.01275 -0.00268
O19 0.01201 -0.01298 0.00069
O20 0.00778 0.00769 0.00063
O21 0.00567 0.00001 -0.00517
O22 0.00653 0.00892 0.00324
O23 -0.13043 -0.12874 -0.00061
O24 0.00315 -0.00035 0.00078
Cr1 0.00038 0.01465 0.01278
Cr2 0.00144 -0.01105 -0.00134
Cr3 -0.08616 0.86109 0.01604
Cr4 0.00140 0.01605 -0.01176
Cr5 0.00419 -0.01790 0.00829
Cr6 -0.00218 -0.01648 -0.00290
Cu1 -0.00223 -0.04223 -0.01032
Pa1 -0.01127 -0.00220 0.06893
Pa2 -0.02448 -0.03013 -0.02592

Cr3 moved by -0.00072 -0.00511 0.01408; energy -68084.567618
Li1 -0.00230 -0.00401 -0.00411
O1 0.00012 0.00204 0.00111
O2 -0.00033 0.00092 -0.00152
O3 0.00029 -0.00281 -0.00461
O4 0.00894 -0.03372 0.05453
O5 0.00086 -0.00541 0.00561
O6 -0.00022 0.00838 -0.00493
O7 -0.00180 -0.00984 -0.01665
O8 0.00019 -0.00658 -0.01232
O9 -0.00329 -0.01129 0.02479
O10 -0.00808 0.01227 -0.00473
O11 -0.00678 0.02402 -0.00833
O12 -0.00970 -0.24480 0.24768
O13 0.01039 -0.01408 -0.00055
O14 -0.00045 -0.00030 0.00265
O15 -0.00837 0.00375 -0.01290
O16 0.01324 -0.00040 -0.01696
O17 0.00319 0.04861 0.24781
O18 -0.01674 -0.01286 -0.00888
O19 0.01015 -0.01037 -0.00167
O20 -0.00196 -0.00326 -0.00013
O21 0.01122 0.00304 -0.01406
O22 0.01295 0.01752 0.00978
O23 -0.08475 -0.05865 0.06693
O24 -0.00576 0.00033 -0.00760
Cr1 0.00016 -0.01203 0.01989
Cr2 -0.00594 -0.00908 0.01839
Cr3 0.06319 0.27273 -0.74340
Cr4 0.00706 0.02158 0.00928
Cr5 -0.00650 -0.00080 0.01525
Cr6 -0.00611 -0.00468 -0.02408
Cu1 -0.00055 -0.00473 -0.00182
Pa1 -0.02222 -0.02909 0.12364
Pa2 0.04991 0.06361 0.04195

Cr3 moved by 0.00072 0.00511 -0.01408; energy -68084.567500
Li1 0.00101 0.00428 0.00422
O1 -0.00052 -0.00175 -0.00198
O2 0.00029 -0.00084 0.00139
O3 -0.00025 0.00301 0.00505
O4 -0.00749 0.03544 -0.05459
O5 -0.00055 0.00456 -0.00511
O6 0.00050 -0.00667 0.00398
O7 0.00172 0.01041 0.01710
O8 0.00030 0.00598 0.01213
O9 0.00388 0.01065 -0.02578
O10 0.00827 -0.01428 0.00551
O11 0.00667 -0.02319 0.00897
O12 0.01214 0.27130 -0.27113
O13 -0.01036 0.01463 0.00061
O14 0.00096 -0.00320 -0.00031
O15 0.00803 -0.00344 0.01308
O16 -0.01246 0.00038 0.01597
O17 0.00023 -0.03814 -0.23215
O18 0.01654 0.01269 0.00875
O19 -0.01022 0.00965 0.00148
O20 0.00265 0.00366 -0.00009
O21 -0.01180 -0.00360 0.01489
O22 -0.01287 -0.01671 -0.00907
O23 0.08589 0.06133 -0.06807
O24 0.00788 -0.00067 0.00801
Cr1 0.00098 0.01360 -0.02110
Cr2 0.00282 0.00907 -0.01828
Cr3 -0.07105 -0.31542 0.75373
Cr4 -0.00718 -0.02091 -0.00981
Cr5 0.00481 -0.00028 -0.01329
Cr6 0.00550 0.00607 0.02173
Cu1 -0.00003 0.00686 0.00060
Pa1 0.02235 0.03049 -0.12435
Pa2 -0.04863 -0.06498 -0.04203

Cr4 moved by 0.01500 -0.00001 -0.00003; energy -68084.567968
Li1 -0.00227 0.00070 0.00220
O1 -0.00097 0.00281 -0.00021
O2 -0.00013 0.00053 0.00001
O3 -0.00544 -0.00241 -0.00078
O4 -0.00224 0.00188 0.00080
O5 0.07703 -0.05174 0.04623
O6 -0.00001 0.00084 -0.00076
O7 0.07118 0.02545 0.05339
O8 -0.00497 0.00075 0.00510
O9 0.00016 -0.00078 0.00098
O10 0.00135 -0.00260 0.00061
O11 0.00070 -0.00823 0.00209
O12 -0.01016 -0.00072 -0.00620
O13 0.00091 -0.00031 -0.00027
O14 0.00121 -0.00093 0.00053
O15 0.00505 -0.00436 0.00751
O16 -0.00364 -0.00358 0.00111
O17 -0.00102 -0.00153 -0.00169
O18 0.23952 0.13060 0.01061
O19 0.21227 -0.08700 -0.09416
O20 0.00588 0.00278 -0.00150
O21 0.00569 0.00315 -0.00802
O22 0.00210 0.01052 0.00816
O23 -0.00186 -0.00146 -0.00170
O24 0.00007 0.00128 0.00045
Cr1 -0.01308 0.00214 -0.00089
Cr2 0.00738 0.00458 -0.00246
Cr3 0.00632 -0.00081 0.00744
Cr4 -0.75209 -0.01358 -0.04317
Cr5 -0.00120 -0.00455 -0.00124
Cr6 -0.00128 -0.00453 -0.00787
Cu1 0.00153 0.00060 -0.00006
Pa1 0.16527 -0.00546 0.01957
Pa2 -0.00325 0.00601 0.00421

Cr4 moved by -0.01500 0.00001 0.00003; energy -68084.567975
Li1 0.00123 -0.00081 -0.00219
O1 0.00058 -0.00248 -0.00068
O2 0.00010 -0.00043 -0.00020
O3 0.00558 0.00321 0.00143
O4 0.00392 -0.00192 -0.00054
O5 -0.07786 0.05382 -0.04550
O6 0.00031 0.00069 -0.00010
O7 -0.07006 -0.02315 -0.05172
O8 0.00546 -0.00135 -0.00482
O9 0.00061 0.00031 -0.00189
O10 -0.00116 0.00078 0.00010
O11 -0.00084 0.00924 -0.00156
O12 0.01010 0.00076 0.00631
O13 -0.00087 0.00084 0.00037
O14 -0.00075 -0.00255 0.00180
O15 -0.00562 0.00460 -0.00732
O16 0.00426 0.00363 -0.00193
O17 0.00080 0.00180 0.00253
O18 -0.22100 -0.11305 -0.01050
O19 -0.22939 0.10100 0.10098
O20 -0.00520 -0.00234 0.00137
O21 -0.00617 -0.00377 0.00892
O22 -0.00200 -0.00974 -0.00756
O23 0.00237 0.00188 0.00210
O24 0.00220 -0.00167 -0.00001
Cr1 0.01430 -0.00064 -0.00031
Cr2 -0.01049 -0.00514 0.00207
Cr3 -0.00735 0.00025 -0.00798
Cr4 0.75068 -0.02467 0.03384
Cr5 -0.00053 0.00342 0.00255
Cr6 0.00066 0.00581 0.00559
Cu1 -0.00226 0.00072 -0.00130
Pa1 -0.16591 0.00817 -0.01954
Pa2 0.00427 -0.00722 -0.00427

Cr4 moved by -0.00189 0.01488 0.00002; energy -68084.566467
Li1 0.00415 -0.00292 -0.01801
O1 0.00234 -0.00892 0.00186
O2 0.00035 0.00347 0.00448
O3 -0.00094 -0.00744 -0.00604
O4 -0.00374 0.00481 0.00180
O5 -0.06133 0.39148 -0.26308
O6 0.00050 0.00164 -0.00086
O7 0.01613 0.13861 0.15898
O8 0.00090 0.01224 0.02101
O9 0.00063 -0.00297 -0.00055
O10 0.00348 -0.01494 0.00178
O11 0.00768 -0.02710 0.00323
O12 0.00204 0.00661 -0.02765
O13 -0.00789 0.00487 -0.00367
O14 -0.00278 -0.00671 0.00336
O15 0.00425 -0.00515 0.00841
O16 -0.00135 -0.00354 -0.00267
O17 -0.00287 -0.00467 -0.00470
O18 0.13698 0.16318 0.00160
O19 -0.17811 0.15652 0.07454
O20 0.01108 0.00504 -0.00587
O21 -0.00813 -0.00692 0.01263
O22 -0.00816 -0.01794 -0.01628
O23 0.00712 0.00752 0.00361
O24 0.00565 -0.00410 -0.00145
Cr1 0.00217 0.00899 -0.01847
Cr2 -0.00487 0.02662 0.00122
Cr3 -0.00302 -0.01600 0.01530
Cr4 0.10159 -0.94528 0.04625
Cr5 -0.00508 -0.01675 -0.01088
Cr6 0.00034 0.02182 0.00556
Cu1 -0.00289 0.00215 -0.00634
Pa1 -0.01465 0.10259 -0.01743
Pa2 -0.00159 0.03321 0.03835

Cr4 moved by 0.00189 -0.01488 -0.00002; energy -68084.566401
Li1 -0.00540 0.00292 0.01844
O1 -0.00272 0.00943 -0.00278
O2 -0.00038 -0.00338 -0.00471
O3 0.00104 0.00786 0.00672
O4 0.00545 -0.00489 -0.00151
O5 0.06502 -0.41268 0.28724
O6 -0.00021 -0.00004 -0.00009
O7 -0.01762 -0.13941 -0.16492
O8 -0.00039 -0.01280 -0.02100
O9 0.00017 0.00260 -0.00057
O10 -0.00326 0.01303 -0.00105
O11 -0.00783 0.02803 -0.00265
O12 -0.00212 -0.00646 0.02780
O13 0.00804 -0.00436 0.00374
O14 0.00329 0.00335 -0.00107
O15 -0.00486 0.00548 -0.00829
O16 0.00198 0.00349 0.00195
O17 0.00264 0.00492 0.00553
O18 -0.12924 -0.15969 -0.00171
O19 0.16546 -0.15127 -0.07019
O20 -0.01036 -0.00465 0.00564
O21 0.00766 0.00628 -0.01167
O22 0.00831 0.01879 0.01688
O23 -0.00684 -0.00735 -0.00332
O24 -0.00375 0.00384 0.00199
Cr1 -0.00080 -0.00747 0.01722
Cr2 0.00203 -0.02688 -0.00141
Cr3 0.00213 0.01544 -0.01602
Cr4 -0.09839 0.95723 -0.06949
Cr5 0.00324 0.01566 0.01265
Cr6 -0.00097 -0.02084 -0.00767
Cu1 0.00219 -0.00078 0.00498
Pa1 0.01394 -0.10123 0.01764
Pa2 0.00254 -0.03414 -0.03827

Cr4 moved by -0.00072 -0.00511 0.01408; energy -68084.565844
Li1 -0.00637 -0.00442 0.02560
O1 -0.00137 0.00860 -0.00364
O2 0.00014 0.00211 -0.00439
O3 0.00259 0.01149 0.01281
O4 0.00597 -0.00080 -0.00260
O5 0.06705 -0.41375 0.41434
O6 -0.00090 0.00407 -0.00295
O7 0.03967 0.09587 0.36556
O8 0.00098 -0.00047 0.00005
O9 0.00184 0.00440 -0.01219
O10 0.00066 0.00114 -0.00126
O11 -0.00047 0.00270 0.00198
O12 0.00020 -0.00506 0.01209
O13 -0.00659 0.00147 -0.00498
O14 -0.00030 0.00115 -0.00197
O15 0.00074 0.00274 -0.00099
O16 -0.01235 -0.00670 0.00863
O17 -0.00692 -0.00835 -0.01202
O18 -0.05960 -0.06701 0.05809
O19 -0.01433 -0.01758 0.06863
O20 0.00819 0.00160 -0.00419
O21 -0.00303 0.00331 0.00085
O22 0.00178 0.00251 0.00255
O23 -0.01798 -0.01016 -0.00943
O24 0.01236 -0.00693 0.00971
Cr1 0.00117 -0.01030 0.00844
Cr2 -0.00204 -0.01048 -0.02569
Cr3 0.01538 0.01824 0.00841
Cr4 -0.00612 0.40211 -0.95952
Cr5 0.00002 -0.00639 0.01063
Cr6 0.00106 -0.01514 0.00699
Cu1 0.00350 -0.00378 0.00440
Pa1 -0.02734 -0.01751 -0.01829
Pa2 0.00243 0.04132 0.04437

Cr4 moved by 0.00072 0.00511 -0.01408; energy -68084.565955
Li1 0.00503 0.00431 -0.02465
O1 0.00094 -0.00788 0.00274
O2 -0.00018 -0.00222 0.00405
O3 -0.00253 -0.01101 -0.01210
O4 -0.00411 0.00062 0.00287
O5 -0.06051 0.37919 -0.38960
O6 0.00118 -0.00247 0.00195
O7 -0.04352 -0.10883 -0.38685
O8 -0.00035 -0.00036 -0.00049
O9 -0.00107 -0.00482 0.01122
O10 -0.00049 -0.00290 0.00194
O11 0.00018 -0.00131 -0.00147
O12 -0.00043 0.00492 -0.01137
O13 0.00695 -0.00098 0.00522
O14 0.00084 -0.00447 0.00428
O15 -0.00148 -0.00241 0.00092
O16 0.01320 0.00689 -0.00953
O17 0.00668 0.00859 0.01280
O18 0.06163 0.06750 -0.05771
O19 0.01354 0.01674 -0.06933
O20 -0.00773 -0.00123 0.00408
O21 0.00289 -0.00385 -0.00035
O22 -0.00148 -0.00124 -0.00147
O23 0.01779 0.01009 0.00944
O24 -0.01042 0.00672 -0.00933
Cr1 0.00005 0.01203 -0.00933
Cr2 -0.00099 0.00991 0.02571
Cr3 -0.01589 -0.01824 -0.00938
Cr4 0.00178 -0.35320 0.95546
Cr5 -0.00183 0.00558 -0.00879
Cr6 -0.00165 0.01582 -0.00956
Cu1 -0.00420 0.00510 -0.00569
Pa1 0.02743 0.01686 0.01919
Pa2 -0.00127 -0.04345 -0.04485

Cr5 moved by 0.01500 -0.00001 -0.00003; energy -68084.568088
Li1 0.00034 -0.00035 -0.00011
O1 -0.00210 0.00244 0.00018
O2 -0.00629 -0.00361 -0.00227
O3 -0.00027 0.00169 0.00310
O4 -0.00052 0.00545 0.00075
O5 -0.00008 0.00032 -0.00062
O6 0.07443 -0.04120 0.04538
O7 -0.00526 0.00077 0.00356
O8 0.06865 0.02333 0.05069
O9 -0.00932 -0.00200 -0.00409
O10 0.00078 -0.00867 0.00190
O11 0.00219 -0.00456 0.00110
O12 -0.00028 -0.00038 0.00075
O13 0.20665 -0.09063 -0.09087
O14 -0.00196 -0.00423 -0.00033
O15 -0.00111 0.00110 -0.00020
O16 0.00905 0.00392 -0.01089
O17 0.00261 0.01071 0.00985
O18 0.00518 0.00207 -0.00193
O19 0.00120 -0.00130 -0.00070
O20 0.23610 0.12230 0.01126
O21 -0.00379 -0.00400 0.00106
O22 -0.00097 -0.00160 -0.00237
O23 -0.00023 0.00031 -0.00059
O24 0.00411 -0.00445 0.00663
Cr1 0.00872 0.00631 -0.00140
Cr2 -0.01566 0.00203 -0.00086
Cr3 0.00066 -0.00530 -0.00825
Cr4 -0.00035 -0.00362 -0.00060
Cr5 -0.73425 -0.00462 -0.04037
Cr6 0.00565 0.00035 0.00462
Cu1 -0.00460 0.00105 -0.00455
Pa1 -0.00468 0.01174 0.00844
Pa2 0.16540 -0.01537 0.02176

Cr5 moved by -0.01500 0.00001 0.00003; energy -68084.568097
Li1 -0.00149 0.00032 0.00027
O1 0.00161 -0.00193 -0.00094
O2 0.00614 0.00296 0.00181
O3 0.00028 -0.00143 -0.00237
O4 0.00216 -0.00522 -0.00035
O5 0.00038 -0.00119 0.00119
O6 -0.07360 0.04006 -0.04633
O7 0.00520 -0.00023 -0.00361
O8 -0.06937 -0.02553 -0.05203
O9 0.01008 0.00161 0.00336
O10 -0.00057 0.00670 -0.00113
O11 -0.00225 0.00532 -0.00052
O12 0.00018 0.00058 -0.00070
O13 -0.19095 0.07727 0.08478
O14 0.00220 0.00046 0.00264
O15 0.00027 -0.00071 0.00019
O16 -0.00809 -0.00376 0.00973
O17 -0.00277 -0.01023 -0.00879
O18 -0.00577 -0.00248 0.00147
O19 -0.00088 0.00030 0.00042
O20 -0.25464 -0.13974 -0.01203
O21 0.00354 0.00342 -0.00045
O22 0.00103 0.00245 0.00297
O23 0.00059 -0.00011 0.00099
O24 -0.00222 0.00420 -0.00644
Cr1 -0.00741 -0.00411 0.00086
Cr2 0.01263 -0.00205 0.00099
Cr3 -0.00143 0.00456 0.00733
Cr4 0.00031 0.00478 0.00055
Cr5 0.73615 0.04165 0.04967
Cr6 -0.00608 0.00074 -0.00730
Cu1 0.00402 0.00037 0.00343
Pa1 0.00456 -0.01078 -0.00809
Pa2 -0.16381 0.01178 -0.02154

Cr5 moved by -0.00189 0.01488 0.00002; energy -68084.566966
Li1 -0.00252 0.00103 -0.00381
O1 -0.00345 0.00327 0.00059
O2 -0.00141 -0.00721 -0.00701
O3 0.00019 0.00066 -0.00427
O4 0.00382 -0.00834 0.00335
O5 0.00027 -0.00016 0.00066
O6 -0.04878 0.36078 -0.25508
O7 0.00045 0.01224 0.02182
O8 0.02285 0.13725 0.16607
O9 0.00247 0.00684 -0.03087
O10 0.00876 -0.03105 0.00510
O11 0.00188 -0.00870 0.00017
O12 0.00058 -0.00169 -0.00121
O13 -0.14999 0.13850 0.06740
O14 0.00647 0.00569 0.00551
O15 0.00398 -0.00339 -0.00162
O16 -0.01236 -0.00732 0.01519
O17 -0.00802 -0.01824 -0.01608
O18 0.01184 0.00605 -0.00596
O19 -0.00921 0.00526 -0.00357
O20 0.12305 0.14618 0.00243
O21 -0.00093 -0.00320 -0.00239
O22 -0.00365 -0.00520 -0.00672
O23 -0.00253 -0.00387 0.00248
O24 0.00996 -0.00650 0.01109
Cr1 -0.00396 0.02863 -0.00093
Cr2 0.00080 0.00880 -0.01545
Cr3 0.00006 0.01783 0.00665
Cr4 -0.00392 -0.01564 -0.01284
Cr5 0.06609 -0.88499 0.05170
Cr6 -0.00329 -0.01348 0.01845
Cu1 0.00717 -0.00233 -0.02672
Pa1 -0.00053 0.03053 0.04030
Pa2 -0.01614 0.11181 -0.02437

Cr5 moved by 0.00189 -0.01488 -0.00002; energy -68084.567012
Li1 0.00135 -0.00109 0.00397
O1 0.00308 -0.00292 -0.00143
O2 0.00131 0.00712 0.00663
O3 -0.00013 -0.00036 0.00485
O4 -0.00217 0.00809 -0.00298
O5 0.00006 -0.00085 0.00008
O6 0.04741 -0.34151 0.23276
O7 -0.00054 -0.01169 -0.02147
O8 -0.02078 -0.13624 -0.15962
O9 -0.00171 -0.00717 0.02967
O10 -0.00851 0.02912 -0.00441
O11 -0.00209 0.00982 0.00033
O12 -0.00071 0.00177 0.00157
O13 0.16302 -0.14480 -0.07158
O14 -0.00570 -0.00895 -0.00317
O15 -0.00442 0.00365 0.00157
O16 0.01301 0.00744 -0.01616
O17 0.00768 0.01840 0.01680
O18 -0.01239 -0.00634 0.00562
O19 0.00931 -0.00612 0.00336
O20 -0.13058 -0.14971 -0.00291
O21 0.00066 0.00277 0.00298
O22 0.00381 0.00616 0.00747
O23 0.00300 0.00415 -0.00206
O24 -0.00774 0.00612 -0.01065
Cr1 0.00496 -0.02690 0.00007
Cr2 -0.00397 -0.00896 0.01560
Cr3 -0.00109 -0.01821 -0.00750
Cr4 0.00399 0.01670 0.01217
Cr5 -0.07289 0.87603 -0.03008
Cr6 0.00253 0.01448 -0.02070
Cu1 -0.00821 0.00346 0.02550
Pa1 0.00054 -0.03026 -0.04046
Pa2 0.01791 -0.11316 0.02422

Cr5 moved by -0.00072 -0.00511 0.01408; energy -68084.566387
Li1 0.00105 -0.00312 0.00428
O1 0.00342 -0.00171 -0.00270
O2 0.00307 0.01194 0.01431
O3 0.00001 0.00447 0.00608
O4 0.00072 0.00279 -0.00555
O5 -0.00043 0.00403 -0.00552
O6 0.04828 -0.34096 0.34474
O7 0.00129 0.00203 0.00365
O8 0.04792 0.11090 0.37506
O9 0.00092 -0.00322 0.01007
O10 0.00039 -0.00088 0.00207
O11 0.00227 -0.00294 -0.00031
O12 0.00151 0.00447 -0.01228
O13 -0.00275 -0.02069 0.05938
O14 -0.01032 -0.00911 -0.00821
O15 0.01161 -0.00709 0.00918
O16 -0.00025 0.00383 -0.00082
O17 0.00104 0.00104 0.00144
O18 0.00465 -0.00140 -0.00432
O19 -0.00282 -0.00192 -0.00507
O20 -0.06255 -0.06512 0.05502
O21 -0.01316 -0.00699 0.00955
O22 -0.00628 -0.00830 -0.01149
O23 0.00116 0.00346 -0.00305
O24 -0.00072 0.00304 -0.00197
Cr1 -0.00063 -0.00938 -0.02733
Cr2 -0.00079 -0.01146 0.00514
Cr3 -0.00179 -0.01277 0.00976
Cr4 -0.00039 -0.00500 0.00948
Cr5 -0.00036 0.31567 -0.90809
Cr6 0.01007 0.01598 0.00606
Cu1 -0.00794 -0.00198 0.04296
Pa1 -0.00007 0.04902 0.04498
Pa2 -0.02814 -0.01861 -0.01644

Cr5 moved by 0.00072 0.00511 -0.01408; energy -68084.566252
Li1 -0.00226 0.00310 -0.00411
O1 -0.00389 0.00217 0.00188
O2 -0.00314 -0.01211 -0.01479
O3 0.00003 -0.00406 -0.00568
O4 0.00100 -0.00324 0.00592
O5 0.00077 -0.00500 0.00622
O6 -0.05303 0.37415 -0.37014
O7 -0.00147 -0.00121 -0.00282
O8 -0.04351 -0.09799 -0.35465
O9 -0.00005 0.00312 -0.01173
O10 -0.00005 -0.00132 -0.00134
O11 -0.00242 0.00393 0.00085
O12 -0.00161 -0.00436 0.01250
O13 0.00398 0.02102 -0.05899
O14 0.01120 0.00598 0.01085
O15 -0.01204 0.00729 -0.00903
O16 0.00061 -0.00382 0.00031
O17 -0.00152 -0.00125 -0.00116
O18 -0.00505 0.00106 0.00388
O19 0.00284 0.00099 0.00472
O20 0.06045 0.06461 -0.05610
O21 0.01260 0.00633 -0.00875
O22 0.00641 0.00921 0.01222
O23 -0.00072 -0.00321 0.00346
O24 0.00306 -0.00343 0.00262
Cr1 0.00184 0.01136 0.02631
Cr2 -0.00224 0.01118 -0.00526
Cr3 0.00070 0.01258 -0.01020
Cr4 0.00039 0.00588 -0.01020
Cr5 0.00162 -0.36246 0.91535
Cr6 -0.01102 -0.01544 -0.00809
Cu1 0.00754 0.00339 -0.04486
Pa1 -0.00008 -0.04750 -0.04468
Pa2 0.02904 0.01910 0.01550

Cr6 moved by 0.01500 -0.00001 -0.00003; energy -68084.566567
Li1 -0.00800 -0.01028 -0.00163
O1 0.26772 -0.20189 -0.05244
O2 0.00105 0.00230 0.00386
O3 -0.00707 -0.00117 0.00023
O4 -0.00232 0.00499 0.00099
O5 0.00480 -0.00055 -0.00143
O6 -0.00449 -0.00106 -0.00729
O7 0.00004 -0.00089 -0.00167
O8 0.00007 -0.00242 -0.00454
O9 0.06340 0.01221 -0.01242
O10 -0.00083 0.00211 0.00045
O11 -0.00668 0.00589 0.00302
O12 -0.00251 -0.00419 0.00220
O13 -0.00419 0.00242 -0.00098
O14 0.48635 0.18106 0.00279
O15 0.00218 -0.00017 0.00181
O16 -0.00270 0.00012 0.00184
O17 0.00059 0.00195 0.00457
O18 -0.00057 -0.00025 -0.00016
O19 0.00099 -0.00191 -0.00001
O20 0.00710 0.00561 -0.00087
O21 0.00101 -0.00101 -0.00334
O22 0.06396 0.01768 0.04728
O23 -0.00125 -0.00039 0.00012
O24 0.00221 -0.00052 0.00215
Cr1 -0.00334 -0.00216 -0.00146
Cr2 0.00920 0.00103 -0.00493
Cr3 0.00430 0.00222 -0.00530
Cr4 -0.00102 0.00111 0.00119
Cr5 0.00501 -0.00280 0.01184
Cr6 -0.94310 -0.02893 0.00889
Cu1 0.05216 0.01284 0.00132
Pa1 0.01703 0.01332 0.01496
Pa2 -0.00113 -0.00622 -0.01102

Cr6 moved by -0.01500 0.00001 0.00003; energy -68084.566722
Li1 0.00685 0.01037 0.00187
O1 -0.27872 0.21990 0.05582
O2 -0.00110 -0.00235 -0.00421
O3 0.00714 0.00141 0.00054
O4 0.00397 -0.00490 -0.00061
O5 -0.00445 -0.00059 0.00224
O6 0.00473 0.00263 0.00606
O7 -0.00012 0.00151 0.00219
O8 0.00041 0.00171 0.00421
O9 -0.06186 -0.01173 0.01230
O10 0.00106 -0.00403 0.00030
O11 0.00627 -0.00468 -0.00222
O12 0.00226 0.00446 -0.00183
O13 0.00413 -0.00173 0.00095
O14 -0.44868 -0.16476 0.00006
O15 -0.00267 0.00048 -0.00165
O16 0.00321 -0.00007 -0.00256
O17 -0.00091 -0.00175 -0.00393
O18 0.00006 -0.00009 -0.00020
O19 -0.00074 0.00085 -0.00025
O20 -0.00620 -0.00500 0.00063
O21 -0.00129 0.00041 0.00384
O22 -0.06349 -0.01689 -0.04805
O23 0.00176 0.00067 0.00026
O24 0.00007 0.00017 -0.00161
Cr1 0.00436 0.00381 0.00053
Cr2 -0.01223 -0.00118 0.00452
Cr3 -0.00522 -0.00286 0.00463
Cr4 0.00088 0.00007 -0.00195
Cr5 -0.00673 0.00167 -0.00955
Cr6 0.91327 -0.00972 -0.01510
Cu1 -0.05263 -0.01080 -0.00271
Pa1 -0.01605 -0.01149 -0.01424
Pa2 0.00264 0.00451 0.00975

Cr6 moved by -0.00189 0.01488 0.00002; energy -68084.567057
Li1 0.00025 0.02552 0.00531
O1 -0.25175 0.33617 0.07605
O2 -0.00101 -0.00870 -0.01102
O3 0.00320 0.00242 0.00612
O4 0.00799 -0.00879 -0.00155
O5 -0.00046 -0.01558 0.01336
O6 -0.00078 0.00343 -0.00378
O7 0.00021 0.00370 0.00548
O8 0.00000 -0.00072 -0.00121
O9 -0.00588 0.22983 -0.14652
O10 0.00349 -0.01296 0.00535
O11 -0.00760 0.01298 -0.00101
O12 -0.00154 -0.00604 0.00250
O13 -0.01368 0.01458 -0.00098
O14 0.12081 0.12861 0.00340
O15 -0.00073 0.00017 -0.00001
O16 -0.00585 -0.00027 0.00525
O17 -0.00599 -0.00689 -0.00155
O18 -0.00764 -0.00733 -0.00065
O19 0.01077 -0.01208 -0.00221
O20 0.01438 0.01390 0.00271
O21 0.00387 -0.00075 -0.00518
O22 -0.00014 0.10178 0.11923
O23 -0.00031 -0.00351 -0.00012
O24 0.00611 -0.00002 0.00569
Cr1 -0.00176 0.01325 0.00439
Cr2 -0.00159 -0.01133 -0.01103
Cr3 0.00083 0.01670 0.00105
Cr4 -0.00506 0.02124 -0.00983
Cr5 -0.00183 -0.01418 0.01107
Cr6 0.11867 -0.86748 -0.02486
Cu1 -0.01496 0.02679 -0.00213
Pa1 0.02507 0.02828 0.02483
Pa2 0.01290 -0.00269 -0.06810

Cr6 moved by 0.00189 -0.01488 -0.00002; energy -68084.567095
Li1 -0.00140 -0.02515 -0.00498
O1 0.22918 -0.31591 -0.06987
O2 0.00097 0.00861 0.01060
O3 -0.00305 -0.00211 -0.00552
O4 -0.00625 0.00861 0.00187
O5 0.00074 0.01411 -0.01228
O6 0.00108 -0.00181 0.00302
O7 -0.00028 -0.00302 -0.00482
O8 0.00053 0.00011 0.00107
O9 0.00480 -0.24072 0.16018
O10 -0.00329 0.01117 -0.00473
O11 0.00753 -0.01198 0.00156
O12 0.00159 0.00635 -0.00220
O13 0.01403 -0.01414 0.00095
O14 -0.11714 -0.13188 -0.00026
O15 0.00009 0.00015 0.00006
O16 0.00668 0.00035 -0.00620
O17 0.00570 0.00704 0.00214
O18 0.00699 0.00691 0.00033
O19 -0.01050 0.01109 0.00203
O20 -0.01387 -0.01361 -0.00297
O21 -0.00423 0.00021 0.00589
O22 -0.00173 -0.10208 -0.12353
O23 0.00069 0.00380 0.00049
O24 -0.00408 -0.00030 -0.00532
Cr1 0.00300 -0.01165 -0.00528
Cr2 -0.00155 0.01111 0.01105
Cr3 -0.00184 -0.01737 -0.00159
Cr4 0.00499 -0.02003 0.00877
Cr5 -0.00002 0.01322 -0.00925
Cr6 -0.09619 0.86033 0.00452
Cu1 0.01380 -0.02587 0.00064
Pa1 -0.02509 -0.02671 -0.02468
Pa2 -0.01187 0.00118 0.06835

Cr6 moved by -0.00072 -0.00511 0.01408; energy -68084.567621
Li1 0.00005 -0.00275 -0.00421
O1 0.00877 -0.03712 0.05917
O2 0.00001 -0.00235 -0.00257
O3 -0.00010 0.00012 -0.00238
O4 -0.00011 0.00147 0.00164
O5 -0.00043 0.00650 -0.00238
O6 0.00050 -0.00191 0.00035
O7 -0.00053 -0.00680 -0.01318
O8 -0.00039 -0.00956 -0.01415
O9 -0.00536 -0.26231 0.26085
O10 -0.00608 0.02183 -0.00818
O11 -0.00985 0.01925 -0.00609
O12 -0.00370 -0.01061 0.02579
O13 0.01608 -0.01520 -0.00109
O14 -0.07782 -0.06328 0.06377
O15 -0.00735 0.00084 -0.00757
O16 0.00800 0.00309 -0.01225
O17 0.01233 0.01603 0.00916
O18 -0.00001 -0.00104 0.00011
O19 0.00708 -0.01139 -0.00041
O20 -0.02063 -0.01704 -0.00956
O21 0.01345 -0.00014 -0.01638
O22 -0.00180 0.03917 0.22530
O23 -0.00088 0.00131 0.00194
O24 -0.00374 0.00275 -0.01068
Cr1 -0.00357 -0.00907 0.01752
Cr2 -0.00180 -0.01527 0.01963
Cr3 -0.00542 -0.00549 -0.02311
Cr4 -0.00451 -0.00117 0.01263
Cr5 0.00459 0.02382 0.01080
Cr6 0.05967 0.30731 -0.73854
Cu1 -0.00457 -0.00504 0.00073
Pa1 0.05132 0.05633 0.04049
Pa2 -0.02322 -0.02225 0.12287

Cr6 moved by 0.00072 0.00511 -0.01408; energy -68084.567784
Li1 -0.00120 0.00247 0.00441
O1 -0.00890 0.03502 -0.05963
O2 -0.00005 0.00244 0.00242
O3 0.00011 0.00013 0.00300
O4 0.00167 -0.00133 -0.00126
O5 0.00077 -0.00756 0.00302
O6 -0.00016 0.00343 -0.00132
O7 0.00044 0.00735 0.01361
O8 0.00088 0.00893 0.01395
O9 0.00435 0.23621 -0.23854
O10 0.00625 -0.02351 0.00879
O11 0.00970 -0.01806 0.00660
O12 0.00380 0.01102 -0.02567
O13 -0.01573 0.01553 0.00110
O14 0.07843 0.05799 -0.06006
O15 0.00677 -0.00052 0.00767
O16 -0.00713 -0.00303 0.01133
O17 -0.01252 -0.01568 -0.00834
O18 -0.00054 0.00071 -0.00047
O19 -0.00686 0.01047 0.00020
O20 0.02096 0.01722 0.00908
O21 -0.01394 -0.00034 0.01728
O22 -0.00122 -0.04824 -0.23865
O23 0.00128 -0.00098 -0.00156
O24 0.00561 -0.00307 0.01102
Cr1 0.00487 0.01050 -0.01865
Cr2 -0.00117 0.01508 -0.01955
Cr3 0.00448 0.00458 0.02237
Cr4 0.00446 0.00222 -0.01335
Cr5 -0.00623 -0.02448 -0.00894
Cr6 -0.05552 -0.26505 0.72467
Cu1 0.00392 0.00579 -0.00211
Pa1 -0.05166 -0.05554 -0.04037
Pa2 0.02406 0.02033 -0.12201

Cu1 moved by 0.01500 -0.00001 -0.00003; energy -68084.573030
Li1 0.01231 0.00363 0.00194
O1 -0.00672 0.01537 0.00756
O2 -0.00082 -0.00096 -0.00117
O3 0.00427 0.00152 -0.01068
O4 0.01579 0.01566 0.00360
O5 -0.00314 0.00252 -0.00288
O6 0.00821 -0.00906 -0.00047
O7 -0.00031 -0.00012 -0.00116
O8 0.00034 -0.00075 -0.00173
O9 -0.00065 -0.00153 -0.00047
O10 0.00004 -0.00114 0.00063
O11 -0.00009 -0.00128 -0.00041
O12 0.00040 0.00105 -0.00154
O13 -0.00066 0.00151 -0.00089
O14 0.00235 0.01793 0.00506
O15 -0.00070 0.00017 -0.00014
O16 -0.00004 -0.00039 -0.00023
O17 0.00103 0.00208 0.00339
O18 -0.00005 0.00001 -0.00077
O19 -0.00037 -0.00040 -0.00019
O20 0.00175 0.00122 -0.00009
O21 0.00020 -0.00030 -0.00012
O22 0.00020 -0.00013 -0.00026
O23 0.00175 0.00084 0.00038
O24 0.00109 -0.00065 0.00016
Cr1 0.00090 0.00196 0.00001
Cr2 -0.00199 0.00195 0.00213
Cr3 -0.00742 0.00051 -0.00071
Cr4 0.00188 -0.00175 0.00294
Cr5 -0.00511 0.00689 -0.00514
Cr6 0.05210 -0.00736 -0.00583
Cu1 -0.07633 -0.04679 0.00593
Pa1 -0.00067 0.00066 0.00233
Pa2 0.00044 -0.00285 -0.00115

Cu1 moved by -0.01500 0.00001 0.00003; energy -68084.573036
Li1 -0.01336 -0.00351 -0.00165
O1 0.00815 -0.01593 -0.00818
O2 0.00079 0.00099 0.00091
O3 -0.00460 -0.00161 0.01103
O4 -0.01464 -0.01489 -0.00309
O5 0.00349 -0.00357 0.00366
O6 -0.00795 0.01034 0.00009
O7 0.00024 0.00073 0.00171
O8 0.00009 0.00009 0.00154
O9 0.00145 0.00087 -0.00008
O10 0.00016 -0.00073 0.00010
O11 -0.00008 0.00240 0.00093
O12 -0.00049 -0.00086 0.00159
O13 0.00070 -0.00092 0.00100
O14 -0.00416 -0.02442 -0.00306
O15 0.00015 0.00014 0.00025
O16 0.00077 0.00048 -0.00070
O17 -0.00120 -0.00173 -0.00248
O18 -0.00048 -0.00035 0.00040
O19 0.00053 -0.00053 -0.00008
O20 -0.00114 -0.00080 -0.00008
O21 -0.00062 -0.00027 0.00084
O22 -0.00026 0.00076 0.00051
O23 -0.00137 -0.00064 -0.00002
O24 0.00096 0.00035 0.00016
Cr1 0.00028 -0.00036 -0.00105
Cr2 -0.00092 -0.00188 -0.00167
Cr3 0.00669 -0.00134 -0.00012
Cr4 -0.00192 0.00287 -0.00374
Cr5 0.00351 -0.00764 0.00668
Cr6 -0.05263 0.00831 0.00357
Cu1 0.07649 0.05190 -0.00776
Pa1 0.00070 0.00066 -0.00175
Pa2 0.00066 0.00113 0.00059

Cu1 moved by -0.00189 0.01488 0.00002; energy -68084.572923
Li1 0.00137 -0.00340 0.00113
O1 0.00960 -0.01203 -0.00464
O2 -0.00037 0.00038 -0.00084
O3 0.00054 0.01462 -0.00156
O4 0.02968 0.00992 -0.00090
O5 0.00147 -0.00178 0.00334
O6 -0.00382 0.01245 -0.00327
O7 0.00015 0.00116 0.00239
O8 0.00077 0.00022 -0.00023
O9 -0.00056 -0.00246 0.00199
O10 0.00019 -0.00154 -0.00019
O11 0.00070 -0.00045 -0.00290
O12 -0.00035 -0.00540 0.00505
O13 0.00166 -0.00249 0.00200
O14 0.01875 0.02788 0.00428
O15 -0.00066 0.00009 -0.00028
O16 -0.00017 -0.00029 -0.00004
O17 -0.00233 -0.00464 -0.00415
O18 -0.00095 -0.00137 0.00078
O19 0.00010 -0.00159 0.00108
O20 0.00049 -0.00082 0.00020
O21 0.00004 -0.00037 -0.00020
O22 -0.00216 -0.00334 -0.00299
O23 -0.00640 -0.00120 0.00095
O24 0.00144 -0.00067 0.00035
Cr1 0.00101 0.00082 0.00115
Cr2 -0.00247 -0.00652 0.00626
Cr3 -0.01563 0.04042 0.00748
Cr4 -0.00031 0.00224 -0.00490
Cr5 -0.00002 -0.00407 -0.00227
Cr6 0.00487 0.02940 0.00441
Cu1 -0.03933 -0.09795 -0.00947
Pa1 0.00107 0.00785 -0.00148
Pa2 0.00163 0.00496 -0.00250

Cu1 moved by 0.00189 -0.01488 -0.00002; energy -68084.572914
Li1 -0.00256 0.00330 -0.00093
O1 -0.00954 0.01241 0.00382
O2 0.00034 -0.00031 0.00066
O3 -0.00057 -0.01465 0.00152
O4 -0.02642 -0.00607 0.00216
O5 -0.00113 0.00088 -0.00275
O6 0.00402 -0.01114 0.00288
O7 -0.00023 -0.00058 -0.00190
O8 -0.00029 -0.00092 -0.00004
O9 0.00134 0.00185 -0.00258
O10 0.00000 -0.00029 0.00094
O11 -0.00091 0.00160 0.00341
O12 0.00030 0.00574 -0.00526
O13 -0.00152 0.00301 -0.00188
O14 -0.02097 -0.03298 -0.00217
O15 0.00014 0.00022 0.00042
O16 0.00077 0.00034 -0.00076
O17 0.00229 0.00513 0.00535
O18 0.00046 0.00105 -0.00117
O19 0.00001 0.00068 -0.00134
O20 0.00021 0.00124 -0.00035
O21 -0.00049 -0.00019 0.00096
O22 0.00215 0.00406 0.00335
O23 0.00631 0.00142 -0.00049
O24 0.00075 0.00032 0.00008
Cr1 0.00017 0.00073 -0.00228
Cr2 -0.00047 0.00672 -0.00590
Cr3 0.01493 -0.04096 -0.00831
Cr4 0.00030 -0.00127 0.00427
Cr5 -0.00177 0.00352 0.00384
Cr6 -0.00540 -0.02820 -0.00672
Cu1 0.03945 0.09681 0.00735
Pa1 -0.00104 -0.00666 0.00213
Pa2 -0.00062 -0.00676 0.00173

Cu1 moved by -0.00072 -0.00511 0.01408; energy -68084.572769
Li1 -0.00078 0.00198 -0.00321
O1 -0.00197 0.00436 0.00056
O2 -0.00064 -0.00150 -0.00231
O3 -0.00823 -0.03489 0.02490
O4 -0.00436 -0.00295 0.00210
O5 -0.00083 0.00272 -0.00276
O6 -0.01223 0.02510 0.01975
O7 -0.00016 -0.00054 -0.00129
O8 0.00168 0.00182 0.00139
O9 0.00246 0.00088 -0.00255
O10 0.00065 -0.00272 0.00079
O11 -0.00205 0.00840 -0.00117
O12 -0.00015 0.00140 -0.00108
O13 0.00631 -0.00375 -0.00111
O14 -0.00489 -0.01208 -0.00282
O15 -0.00062 0.00031 -0.00078
O16 -0.00369 -0.00048 0.00066
O17 -0.00048 0.00003 0.00048
O18 0.00160 0.00270 -0.00056
O19 -0.00159 0.00251 -0.00069
O20 -0.00256 -0.00275 -0.00190
O21 0.00073 0.00025 -0.00070
O22 0.00063 0.00194 0.00218
O23 0.00088 0.00004 0.00012
O24 0.00358 -0.00090 -0.00005
Cr1 0.00052 0.00295 0.00155
Cr2 0.00426 0.02408 0.03477
Cr3 0.00345 -0.00565 -0.00122
Cr4 0.00052 -0.00516 0.00405
Cr5 -0.00447 -0.02516 0.03721
Cr6 -0.00498 -0.00959 -0.00147
Cu1 0.02690 0.03106 -0.10494
Pa1 0.00086 -0.00880 0.00040
Pa2 -0.00037 0.00437 -0.00028

Cu1 moved by 0.00072 0.00511 -0.01408; energy -68084.572784
Li1 -0.00044 -0.00204 0.00338
O1 0.00147 -0.00393 -0.00157
O2 0.00059 0.00149 0.00204
O3 0.00890 0.03594 -0.03125
O4 0.00583 0.00328 -0.00149
O5 0.00115 -0.00368 0.00339
O6 0.01112 -0.02312 -0.01577
O7 0.00009 0.00116 0.00185
O8 -0.00120 -0.00239 -0.00148
O9 -0.00155 -0.00136 0.00161
O10 -0.00046 0.00086 -0.00008
O11 0.00202 -0.00782 0.00172
O12 0.00010 -0.00119 0.00112
O13 -0.00605 0.00416 0.00126
O14 0.00506 0.00848 0.00489
O15 0.00004 -0.00001 0.00087
O16 0.00465 0.00059 -0.00174
O17 0.00033 0.00032 0.00044
O18 -0.00211 -0.00305 0.00018
O19 0.00170 -0.00342 0.00044
O20 0.00312 0.00314 0.00168
O21 -0.00116 -0.00083 0.00144
O22 -0.00048 -0.00106 -0.00152
O23 -0.00036 0.00018 0.00026
O24 -0.00166 0.00063 0.00032
Cr1 0.00070 -0.00132 -0.00255
Cr2 -0.00733 -0.02416 -0.03467
Cr3 -0.00431 0.00480 0.00038
Cr4 -0.00052 0.00620 -0.00481
Cr5 0.00273 0.02405 -0.03512
Cr6 0.00431 0.01091 -0.00076
Cu1 -0.02658 -0.03080 0.10549
Pa1 -0.00108 0.01012 0.00007
Pa2 0.00136 -0.00612 0.00002

Pa1 moved by 0.01500 -0.00001 -0.00003; energy -68084.571939
Li1 0.00000 0.00288 -0.00009
O1 0.00695 -0.00752 -0.00281
O2 -0.00168 0.00094 0.00205
O3 0.00115 0.00760 0.00230
O4 0.00510 -0.00217 0.00105
O5 -0.00333 -0.00316 0.00209
O6 0.00094 -0.00004 -0.00242
O7 -0.00575 -0.00152 -0.00311
O8 0.00619 0.00071 0.00319
O9 0.00370 0.01108 -0.01965
O10 -0.00120 -0.00792 0.00307
O11 0.02905 0.00991 -0.03182
O12 0.00970 -0.00855 0.00104
O13 0.00149 0.00113 -0.00135
O14 -0.01353 -0.00777 0.00173
O15 -0.04604 0.00462 -0.02051
O16 0.01041 0.00245 -0.01061
O17 0.00415 0.00481 0.00651
O18 -0.03305 -0.02418 -0.00352
O19 -0.02768 0.00992 0.03184
O20 0.00100 0.00016 -0.00306
O21 -0.02533 0.00139 0.02470
O22 0.02325 0.00449 -0.02290
O23 -0.00438 -0.00223 0.00154
O24 -0.01379 0.00202 -0.01018
Cr1 0.11952 0.00166 -0.02656
Cr2 0.00726 -0.06298 0.02961
Cr3 -0.00162 0.01119 -0.02057
Cr4 0.16506 0.00631 -0.01857
Cr5 -0.00550 -0.00166 0.00034
Cr6 0.01636 0.02798 0.06452
Cu1 -0.00103 0.00163 0.00062
Pa1 -0.22238 0.01763 0.00039
Pa2 -0.00499 -0.00080 0.02116

Pa1 moved by -0.01500 0.00001 0.00003; energy -68084.571947
Li1 -0.00117 -0.00294 0.00027
O1 -0.00741 0.00797 0.00195
O2 0.00164 -0.00080 -0.00207
O3 -0.00108 -0.00720 -0.00156
O4 -0.00337 0.00202 -0.00069
O5 0.00371 0.00230 -0.00139
O6 -0.00065 0.00167 0.00140
O7 0.00575 0.00226 0.00358
O8 -0.00574 -0.00153 -0.00362
O9 -0.00293 -0.01163 0.01882
O10 0.00144 0.00573 -0.00223
O11 -0.03048 -0.00656 0.03294
O12 -0.00983 0.00839 -0.00041
O13 -0.00119 -0.00069 0.00146
O14 0.01410 0.00438 0.00058
O15 0.04498 -0.00415 0.02013
O16 -0.00944 -0.00240 0.00960
O17 -0.00426 -0.00445 -0.00550
O18 0.02989 0.02147 0.00358
O19 0.03054 -0.01382 -0.03070
O20 -0.00052 0.00015 0.00287
O21 0.02659 -0.00132 -0.02544
O22 -0.02147 -0.00181 0.02484
O23 0.00467 0.00246 -0.00111
O24 0.01563 -0.00238 0.01049
Cr1 -0.11807 0.00021 0.02406
Cr2 -0.01024 0.06297 -0.02962
Cr3 0.00074 -0.01145 0.01928
Cr4 -0.16597 -0.00704 0.01797
Cr5 0.00379 0.00079 0.00193
Cr6 -0.01694 -0.02651 -0.06639
Cu1 0.00034 -0.00032 -0.00208
Pa1 0.22106 -0.01509 -0.00136
Pa2 0.00588 -0.00065 -0.02152

Pa1 moved by -0.00189 0.01488 0.00002; energy -68084.571255
Li1 0.00140 0.00520 -0.00975
O1 0.00506 -0.01219 -0.00244
O2 0.00179 0.00786 0.00670
O3 -0.00135 -0.02253 -0.00836
O4 0.00103 -0.00199 0.00133
O5 0.00374 -0.02770 0.02870
O6 -0.00216 0.00649 -0.00232
O7 -0.00358 -0.02758 -0.04474
O8 -0.01025 -0.01216 -0.04917
O9 0.00338 0.01192 -0.02216
O10 0.00356 -0.00981 0.00326
O11 -0.04006 -0.00567 0.05392
O12 -0.00096 0.00659 0.00628
O13 0.00978 -0.01155 -0.00266
O14 -0.00577 -0.00773 -0.00129
O15 0.00655 0.00998 -0.00361
O16 -0.01327 -0.01828 0.02019
O17 0.00641 0.00701 0.01299
O18 0.02818 0.03365 -0.00873
O19 -0.02038 0.04210 -0.03717
O20 -0.01216 -0.01529 -0.00138
O21 0.00583 0.01328 -0.00914
O22 0.01534 0.01887 -0.02031
O23 0.00592 0.00343 0.00462
O24 0.02331 -0.01035 0.01870
Cr1 -0.01282 -0.00413 -0.01810
Cr2 -0.02532 0.12626 -0.04550
Cr3 -0.00754 0.00036 -0.02918
Cr4 -0.02708 0.10062 0.02024
Cr5 0.01098 0.03114 0.06368
Cr6 0.01003 0.02604 0.06096
Cu1 -0.00033 0.00786 -0.00822
Pa1 0.04425 -0.31108 0.01885
Pa2 -0.00350 0.03940 0.00386

Pa1 moved by 0.00189 -0.01488 -0.00002; energy -68084.571242
Li1 -0.00256 -0.00521 0.01004
O1 -0.00553 0.01265 0.00158
O2 -0.00184 -0.00798 -0.00710
O3 0.00148 0.02311 0.00939
O4 0.00081 0.00157 -0.00109
O5 -0.00334 0.02644 -0.02779
O6 0.00246 -0.00476 0.00127
O7 0.00344 0.02774 0.04459
O8 0.01099 0.01100 0.04896
O9 -0.00260 -0.01226 0.02109
O10 -0.00347 0.00853 -0.00268
O11 0.03601 0.01136 -0.05170
O12 0.00079 -0.00677 -0.00554
O13 -0.00970 0.01210 0.00280
O14 0.00656 0.00443 0.00359
O15 -0.00723 -0.00959 0.00373
O16 0.01415 0.01790 -0.02081
O17 -0.00655 -0.00659 -0.01199
O18 -0.03139 -0.03547 0.00870
O19 0.02462 -0.04662 0.03912
O20 0.01285 0.01572 0.00121
O21 -0.00568 -0.01387 0.00955
O22 -0.01359 -0.01661 0.02244
O23 -0.00553 -0.00316 -0.00424
O24 -0.02119 0.01003 -0.01814
Cr1 0.01359 0.00549 0.01770
Cr2 0.02141 -0.12492 0.04474
Cr3 0.00641 -0.00028 0.02783
Cr4 0.02802 -0.09972 -0.02066
Cr5 -0.01283 -0.03277 -0.06284
Cr6 -0.01073 -0.02511 -0.06313
Cu1 -0.00049 -0.00642 0.00684
Pa1 -0.04412 0.31140 -0.02316
Pa2 0.00476 -0.04132 -0.00426

Pa1 moved by -0.00072 -0.00511 0.01408; energy -68084.571634
Li1 -0.00080 -0.00640 0.01440
O1 0.00023 -0.00059 -0.00381
O2 -0.00246 -0.01967 -0.02718
O3 0.00185 0.01027 0.00773
O4 -0.01314 0.02035 -0.00081
O5 -0.00136 0.01000 -0.01040
O6 0.00026 0.00300 -0.00508
O7 0.00327 0.01657 0.03371
O8 -0.00620 -0.01554 -0.01943
O9 0.00028 0.00168 -0.01310
O10 -0.01630 0.06453 -0.01797
O11 0.00105 0.00610 0.00492
O12 -0.00714 0.04180 0.00661
O13 0.00918 -0.00920 -0.00030
O14 -0.00550 -0.00640 -0.00026
O15 -0.01755 -0.00382 0.00998
O16 -0.00272 0.01037 0.00032
O17 -0.02145 -0.02349 -0.04552
O18 -0.03001 -0.02996 0.01368
O19 0.02036 -0.03396 0.03563
O20 -0.00799 -0.00597 0.00097
O21 -0.00009 -0.01023 0.01020
O22 0.01191 0.00385 0.00951
O23 0.01609 0.00973 -0.00678
O24 0.00367 0.00529 0.00480
Cr1 0.00287 -0.02767 0.09171
Cr2 0.00220 -0.03064 -0.01297
Cr3 -0.00121 -0.06796 0.11211
Cr4 0.01277 -0.04857 -0.02867
Cr5 0.00333 0.02767 0.03872
Cr6 0.00840 0.01440 0.02137
Cu1 0.00160 -0.00329 0.00152
Pa1 0.00489 0.12734 -0.23398
Pa2 0.02971 -0.02954 0.00840

Pa1 moved by 0.00072 0.00511 -0.01408; energy -68084.571649
Li1 -0.00034 0.00623 -0.01430
O1 -0.00069 0.00105 0.00303
O2 0.00241 0.01975 0.02693
O3 -0.00180 -0.00986 -0.00713
O4 0.01479 -0.02044 0.00114
O5 0.00167 -0.01108 0.01129
O6 0.00005 -0.00122 0.00394
O7 -0.00343 -0.01621 -0.03368
O8 0.00681 0.01483 0.01899
O9 0.00044 -0.00242 0.01254
O10 0.01655 -0.06660 0.01862
O11 -0.00121 -0.00441 -0.00475
O12 0.00570 -0.04151 -0.00093
O13 -0.00892 0.00959 0.00038
O14 0.00607 0.00297 0.00265
O15 0.01614 0.00450 -0.01146
O16 0.00376 -0.01050 -0.00149
O17 0.02113 0.02353 0.04620
O18 0.02861 0.02913 -0.01442
O19 -0.01840 0.03150 -0.03573
O20 0.00860 0.00631 -0.00118
O21 0.00184 0.01034 -0.01120
O22 -0.01146 -0.00250 -0.00841
O23 -0.01570 -0.00935 0.00721
O24 -0.00181 -0.00566 -0.00466
Cr1 -0.00185 0.02943 -0.09369
Cr2 -0.00529 0.02959 0.01392
Cr3 0.00008 0.06611 -0.11108
Cr4 -0.01260 0.04993 0.02800
Cr5 -0.00516 -0.02892 -0.03689
Cr6 -0.00909 -0.01332 -0.02458
Cu1 -0.00231 0.00472 -0.00287
Pa1 -0.00609 -0.12406 0.23200
Pa2 -0.02851 0.02859 -0.00835

Pa2 moved by 0.01500 -0.00001 -0.00003; energy -68084.571899
Li1 -0.00116 0.00385 -0.00393
O1 0.00293 -0.00284 0.00048
O2 0.00123 0.01003 0.01052
O3 -0.00164 0.00016 0.00075
O4 0.01218 -0.01119 -0.00313
O5 0.00098 -0.00130 -0.00109
O6 -0.00270 -0.00167 0.00317
O7 0.00564 -0.00004 0.00097
O8 -0.00508 -0.00105 -0.00169
O9 0.01075 -0.01021 0.00339
O10 0.02922 -0.00148 -0.02757
O11 -0.00183 -0.00578 0.00149
O12 0.00423 0.01275 -0.02054
O13 -0.02077 0.00732 0.03307
O14 -0.00257 -0.00286 0.00316
O15 -0.02110 0.00305 -0.01282
O16 -0.02716 0.00045 0.02308
O17 0.02150 0.00359 -0.02095
O18 0.00286 0.00222 -0.00351
O19 -0.00135 0.00278 -0.00180
O20 -0.03171 -0.02249 -0.00362
O21 0.01566 0.00290 -0.01392
O22 0.00362 0.00404 0.00404
O23 -0.01360 -0.00618 0.00062
O24 -0.04445 0.00444 -0.02264
Cr1 0.00977 -0.05677 0.02394
Cr2 0.11801 0.00092 -0.01939
Cr3 0.01212 0.02612 0.06202
Cr4 -0.00381 -0.00222 0.00018
Cr5 0.16411 0.00416 -0.01978
Cr6 -0.00224 0.01284 -0.02194
Cu1 -0.00044 0.00182 -0.00126
Pa1 -0.00541 -0.00438 0.02919
Pa2 -0.22776 0.02701 -0.00044

Pa2 moved by -0.01500 0.00001 0.00003; energy -68084.571874
Li1 0.00000 -0.00392 0.00411
O1 -0.00342 0.00332 -0.00133
O2 -0.00131 -0.01010 -0.01081
O3 0.00168 0.00001 -0.00030
O4 -0.01055 0.01115 0.00353
O5 -0.00064 0.00029 0.00179
O6 0.00294 0.00315 -0.00410
O7 -0.00566 0.00080 -0.00026
O8 0.00550 0.00031 0.00155
O9 -0.00994 0.01009 -0.00477
O10 -0.02791 -0.00263 0.02776
O11 0.00169 0.00689 -0.00101
O12 -0.00433 -0.01251 0.02061
O13 0.01775 -0.00323 -0.03460
O14 0.00320 -0.00055 -0.00083
O15 0.02064 -0.00270 0.01297
O16 0.02632 -0.00103 -0.02242
O17 -0.02334 -0.00508 0.02056
O18 -0.00323 -0.00246 0.00311
O19 0.00138 -0.00363 0.00153
O20 0.03483 0.02513 0.00298
O21 -0.01623 -0.00345 0.01474
O22 -0.00363 -0.00328 -0.00357
O23 0.01399 0.00650 -0.00019
O24 0.04684 -0.00489 0.02341
Cr1 -0.00858 0.05821 -0.02503
Cr2 -0.12111 -0.00123 0.02077
Cr3 -0.01308 -0.02709 -0.06327
Cr4 0.00373 0.00310 -0.00121
Cr5 -0.16493 -0.00345 0.02150
Cr6 0.00154 -0.01199 0.02008
Cu1 -0.00023 -0.00042 -0.00023
Pa1 0.00544 0.00548 -0.02869
Pa2 0.23064 -0.03077 0.00162

Pa2 moved by -0.00189 0.01488 0.00002; energy -68084.571279
Li1 -0.00290 0.00668 0.00916
O1 0.00021 -0.00055 -0.00036
O2 -0.00153 -0.02662 -0.02144
O3 0.00182 0.00700 0.00052
O4 0.01097 -0.01903 -0.00469
O5 -0.00112 0.00775 -0.00981
O6 0.00459 -0.02058 0.01062
O7 -0.00805 -0.00320 -0.03401
O8 0.00032 -0.02275 -0.03016
O9 0.00046 0.01188 -0.00759
O10 -0.03449 -0.00329 0.04847
O11 0.00035 0.00200 0.00188
O12 0.00305 0.01302 -0.02312
O13 -0.01543 0.03815 -0.04093
O14 0.00587 0.00286 0.00447
O15 0.03324 -0.01041 0.02567
O16 -0.00704 0.01316 0.00101
O17 0.00687 0.01107 -0.03127
O18 -0.02279 -0.02389 0.00007
O19 0.02141 -0.02111 -0.00182
O20 0.01790 0.02360 -0.00924
O21 -0.02601 -0.01675 0.03036
O22 0.00649 0.00793 0.01401
O23 -0.00213 -0.00362 -0.00336
O24 0.01778 0.00844 0.00526
Cr1 -0.02234 0.11765 -0.04355
Cr2 -0.01250 -0.01021 -0.02258
Cr3 0.00223 0.02597 0.07055
Cr4 0.00721 0.03553 0.05775
Cr5 -0.03541 0.10981 0.02312
Cr6 -0.00547 -0.00400 -0.02171
Cu1 -0.00237 0.00625 0.00696
Pa1 0.00053 0.04166 -0.01939
Pa2 0.05826 -0.30438 0.01520

Pa2 moved by 0.00189 -0.01488 -0.00002; energy -68084.571303
Li1 0.00174 -0.00678 -0.00904
O1 -0.00064 0.00105 -0.00047
O2 0.00140 0.02657 0.02122
O3 -0.00175 -0.00649 0.00031
O4 -0.00912 0.01862 0.00499
O5 0.00142 -0.00863 0.01035
O6 -0.00428 0.02268 -0.01238
O7 0.00779 0.00466 0.03498
O8 0.00030 0.02254 0.03064
O9 0.00038 -0.01197 0.00589
O10 0.03837 -0.00307 -0.04942
O11 -0.00047 -0.00139 -0.00134
O12 -0.00316 -0.01282 0.02313
O13 0.01127 -0.03394 0.03878
O14 -0.00521 -0.00626 -0.00217
O15 -0.03402 0.01074 -0.02570
O16 0.00708 -0.01317 -0.00144
O17 -0.00848 -0.01206 0.03096
O18 0.02212 0.02349 -0.00049
O19 -0.02112 0.02011 0.00154
O20 -0.01499 -0.02197 0.00868
O21 0.02555 0.01659 -0.02982
O22 -0.00648 -0.00721 -0.01357
O23 0.00229 0.00380 0.00378
O24 -0.01557 -0.00894 -0.00489
Cr1 0.02445 -0.11778 0.04297
Cr2 0.00993 0.01009 0.02200
Cr3 -0.00327 -0.02641 -0.07147
Cr4 -0.00714 -0.03413 -0.05747
Cr5 0.03283 -0.11067 -0.02121
Cr6 0.00481 0.00448 0.02011
Cu1 0.00153 -0.00467 -0.00811
Pa1 -0.00072 -0.04036 0.01999
Pa2 -0.05682 0.30330 -0.01130

Pa2 moved by -0.00072 -0.00511 0.01408; energy -68084.571805
Li1 -0.00117 -0.00329 0.00161
O1 -0.00906 0.01245 -0.00170
O2 0.00154 0.00988 0.00949
O3 -0.00194 -0.01364 -0.01026
O4 0.00355 -0.00420 -0.00424
O5 0.00012 0.00464 -0.00775
O6 -0.00189 0.00917 -0.00207
O7 -0.00512 -0.01026 -0.01561
O8 0.00142 0.01270 0.02487
O9 -0.00593 0.04244 0.00248
O10 0.00159 0.00035 0.00410
O11 -0.00720 0.03859 -0.01013
O12 -0.00001 0.00135 -0.01236
O13 0.00997 -0.02317 0.03625
O14 0.01875 0.00942 -0.00529
O15 -0.00052 0.00447 0.00161
O16 0.01968 -0.00877 -0.00121
O17 0.01112 0.00344 0.00958
O18 -0.01262 -0.00990 0.00006
O19 0.01460 -0.01351 -0.00110
O20 -0.01750 -0.01859 0.01364
O21 -0.00131 0.00789 -0.00032
O22 -0.01853 -0.02222 -0.04111
O23 -0.00321 -0.00198 -0.00108
O24 -0.03221 -0.00066 0.00046
Cr1 0.00526 -0.02460 -0.01338
Cr2 -0.00602 -0.01953 0.08877
Cr3 0.00579 0.01386 0.02170
Cr4 0.00202 0.02559 0.03794
Cr5 0.01613 -0.05942 -0.02703
Cr6 -0.00790 -0.06452 0.10504
Cu1 -0.00058 -0.00343 -0.00437
Pa1 0.02011 -0.00679 0.01577
Pa2 0.00105 0.11230 -0.21434

Pa2 moved by 0.00072 0.00511 -0.01408; energy -68084.571781
Li1 0.00001 0.00333 -0.00131
O1 0.00863 -0.01208 0.00081
O2 -0.00161 -0.01003 -0.00989
O3 0.00208 0.01435 0.01149
O4 -0.00173 0.00396 0.00449
O5 0.00019 -0.00571 0.00852
O6 0.00217 -0.00735 0.00073
O7 0.00494 0.01110 0.01645
O8 -0.00090 -0.01326 -0.02487
O9 0.00814 -0.04291 -0.00931
O10 -0.00139 -0.00283 -0.00316
O11 0.00724 -0.03800 0.01082
O12 -0.00004 -0.00096 0.01228
O13 -0.01211 0.02558 -0.03633
O14 -0.01817 -0.01288 0.00770
O15 0.00024 -0.00417 -0.00128
O16 -0.02040 0.00823 0.00186
O17 -0.01183 -0.00379 -0.00949
O18 0.01207 0.00955 -0.00042
O19 -0.01450 0.01267 0.00089
O20 0.01928 0.01976 -0.01366
O21 0.00043 -0.00829 0.00148
O22 0.01886 0.02343 0.04224
O23 0.00367 0.00228 0.00141
O24 0.03437 0.00013 0.00097
Cr1 -0.00393 0.02706 0.01154
Cr2 0.00299 0.01905 -0.08788
Cr3 -0.00685 -0.01427 -0.02146
Cr4 -0.00197 -0.02441 -0.03867
Cr5 -0.01786 0.05779 0.02910
Cr6 0.00743 0.06682 -0.10927
Cu1 -0.00028 0.00472 0.00261
Pa1 -0.02059 0.00772 -0.01591
Pa2 0.00141 -0.11655 0.21756
```

The force constants are Φ(iα, jβ) = −ΔF(jβ)/Δu(iα), with the forces at rest taken off. In the first cell the force on Li1 changes by -0.04630 eV/Å along its shift, so its spring that way is 0.04630/0.015 = 3.087 eV/Å² from this one sense. The two senses are averaged, and symmetry supplies the other atoms.

An exact Φ is symmetric, and each row sums to zero over the atoms, since moving the whole crystal costs nothing. The raw one is asymmetric by 0.0014 eV/Å² in root mean square and 0.017 at most, and its sums miss zero by up to 0.00029. Both faults were taken out. That repair, weighted by the masses and applied to a mode's eigenvector, measures the mode's noise, which is taken as no less than the root-mean-square asymmetry divided by the mode's mean mass, weighted by the squared displacements. For the lowest mode its size is 0.00026 eV/Å²/amu, which is worth 521.47 × √0.00026 = 8.4 cm⁻¹. A mode whose frequency is under its own noise can't be told from zero.

Each site's own block of Φ gives the springs that hold it when all other atoms stand still, and the frequencies at which it would rattle alone:

| Site | Atoms | Principal springs (eV/Å²) | Lone frequencies (cm⁻¹) |
| --- | --- | --- | --- |
| Li1 | 1 | 1.94 2.77 3.55 | 276 330 373 |
| O1 | 1 | 4.68 5.28 37.42 | 282 299 798 |
| O2 | 1 | 4.62 5.06 45.51 | 280 293 880 |
| O3 | 1 | 4.65 6.83 39.94 | 281 341 824 |
| O4 | 1 | 4.75 7.13 35.83 | 284 348 780 |
| O5 | 1 | 4.35 5.18 46.44 | 272 297 888 |
| O6 | 1 | 4.61 6.56 41.29 | 280 334 838 |
| O7 | 1 | 4.72 5.52 40.60 | 283 306 831 |
| O8 | 1 | 4.48 5.35 39.09 | 276 302 815 |
| O9 | 1 | 5.08 6.65 30.80 | 294 336 723 |
| O10 | 1 | 4.94 8.59 31.07 | 290 382 727 |
| O11 | 1 | 4.91 8.71 27.80 | 289 385 687 |
| O12 | 1 | 5.09 6.68 32.13 | 294 337 739 |
| O13 | 1 | 3.89 6.61 27.52 | 257 335 684 |
| O14 | 1 | 4.24 5.32 41.94 | 268 301 844 |
| O15 | 1 | 4.61 5.79 34.42 | 280 314 765 |
| O16 | 1 | 3.72 4.78 29.92 | 251 285 713 |
| O17 | 1 | 4.10 6.94 28.87 | 264 343 701 |
| O18 | 1 | 3.59 5.18 31.56 | 247 297 732 |
| O19 | 1 | 3.94 6.90 30.19 | 259 342 716 |
| O20 | 1 | 3.49 5.12 30.46 | 243 295 720 |
| O21 | 1 | 3.69 5.06 32.11 | 250 293 739 |
| O22 | 1 | 4.00 7.02 28.23 | 261 345 693 |
| O23 | 1 | 4.13 5.07 45.13 | 265 294 876 |
| O24 | 1 | 4.42 5.55 33.50 | 274 307 755 |
| Cr1 | 1 | 52.97 58.59 67.90 | 526 554 596 |
| Cr2 | 1 | 49.78 57.61 62.47 | 510 549 572 |
| Cr3 | 1 | 53.20 56.69 65.68 | 527 544 586 |
| Cr4 | 1 | 49.67 61.54 69.58 | 510 567 603 |
| Cr5 | 1 | 48.03 58.98 65.39 | 501 555 585 |
| Cr6 | 1 | 52.03 58.17 62.02 | 522 552 570 |
| Cu1 | 1 | 2.52 7.70 9.46 | 104 182 201 |
| Pa1 | 1 | 14.53 15.71 21.35 | 131 136 159 |
| Pa2 | 1 | 14.51 14.99 20.97 | 131 133 157 |

### The modes

Where an element has no stable isotope, one isotope's mass is used: Pa-231. Dividing Φ by the square roots of the two masses gives the dynamical matrix, whose eigenvalues are the squared frequencies. Three are the crystal's rigid translations, which leaves 99 optical modes. The matrix was first split by the point group's representations, so that each mode has a label however close two frequencies lie. By symmetry the optical modes are 99A, allowed in both Raman and infrared spectra.

For the highest mode the eigenvalue is 3.9723 eV/Å²/amu, and 521.47 × √3.9723 = 1039.3 cm⁻¹. These are transverse frequencies, without the field of a long polar wave. The number of atoms that take part is the inverse of the sum of the squares of their shares of the kinetic energy.

| Mode | cm⁻¹ | THz | Symmetry | Allowed in | Atoms taking part | Kinetic energy and motion |
| --- | --- | --- | --- | --- | --- | --- |
| 1 | 50.2 | 1.51 | A | Raman and infrared | 12.2 | O 81%, Cr 17%; turns CrO₄ groups |
| 2 | 57.3 | 1.72 | A | Raman and infrared | 13.2 | O 52%, Pa 30%, Cr 17% |
| 3 | 67.0 | 2.01 | A | Raman and infrared | 15.5 | O 51%, Cr 16%, Pa 16% |
| 4 | 70.0 | 2.10 | A | Raman and infrared | 11.5 | O 40%, Cu 23%, Cr 19% |
| 5 | 74.2 | 2.22 | A | Raman and infrared | 7.6 | Pa 48%, O 36% |
| 6 | 76.7 | 2.30 | A | Raman and infrared | 18.7 | O 75%; turns CrO₄ groups |
| 7 | 90.6 | 2.72 | A | Raman and infrared | 14.9 | O 47%, Pa 27%, Cr 16% |
| 8 | 91.8 | 2.75 | A | Raman and infrared | 8.6 | Pa 40%, O 38% |
| 9 | 97.2 | 2.91 | A | Raman and infrared | 22.5 | O 63%, Cr 22% |
| 10 | 103.5 | 3.10 | A | Raman and infrared | 12.7 | O 56%, Cu 21% |
| 11 | 105.6 | 3.17 | A | Raman and infrared | 22.5 | O 69%, Cr 15% |
| 12 | 109.5 | 3.28 | A | Raman and infrared | 9.4 | O 40%, Pa 34%, Cr 15% |
| 13 | 115.5 | 3.46 | A | Raman and infrared | 21.3 | O 61%, Cr 26% |
| 14 | 118.7 | 3.56 | A | Raman and infrared | 8.6 | O 44%, Cu 29%, Cr 23% |
| 15 | 124.1 | 3.72 | A | Raman and infrared | 21.3 | O 63%, Cr 15% |
| 16 | 125.3 | 3.76 | A | Raman and infrared | 13.3 | O 49%, Pa 28% |
| 17 | 128.0 | 3.84 | A | Raman and infrared | 18.2 | O 56%, Cr 20%, Pa 20% |
| 18 | 130.8 | 3.92 | A | Raman and infrared | 17.6 | O 53%, Cr 26%; shifts CrO₄ groups |
| 19 | 143.2 | 4.29 | A | Raman and infrared | 22.7 | O 67%, Cr 23% |
| 20 | 146.2 | 4.38 | A | Raman and infrared | 16.2 | O 71%, Cr 17% |
| 21 | 149.0 | 4.47 | A | Raman and infrared | 22.6 | O 67%, Cr 19% |
| 22 | 156.8 | 4.70 | A | Raman and infrared | 19.0 | O 63%, Cr 23% |
| 23 | 162.7 | 4.88 | A | Raman and infrared | 13.9 | O 60%, Cr 28% |
| 24 | 167.4 | 5.02 | A | Raman and infrared | 19.0 | O 73%, Cr 18% |
| 25 | 172.1 | 5.16 | A | Raman and infrared | 20.6 | O 68% |
| 26 | 177.8 | 5.33 | A | Raman and infrared | 22.9 | O 72%, Cr 21% |
| 27 | 182.5 | 5.47 | A | Raman and infrared | 18.7 | O 74% |
| 28 | 185.8 | 5.57 | A | Raman and infrared | 23.0 | O 70%, Cr 22% |
| 29 | 192.6 | 5.77 | A | Raman and infrared | 15.2 | O 65%, Cr 27% |
| 30 | 195.9 | 5.87 | A | Raman and infrared | 22.5 | O 67%, Cr 24% |
| 31 | 202.6 | 6.07 | A | Raman and infrared | 17.6 | O 70%, Cr 19% |
| 32 | 211.5 | 6.34 | A | Raman and infrared | 16.8 | O 57%, Cr 36%; shifts CrO₄ groups |
| 33 | 212.7 | 6.38 | A | Raman and infrared | 17.5 | O 71%, Cr 21% |
| 34 | 215.7 | 6.47 | A | Raman and infrared | 18.9 | O 68%, Cr 18% |
| 35 | 228.1 | 6.84 | A | Raman and infrared | 13.8 | O 74%, Cr 17% |
| 36 | 233.9 | 7.01 | A | Raman and infrared | 9.6 | O 79%; turns CrO₄ groups |
| 37 | 235.0 | 7.05 | A | Raman and infrared | 20.0 | O 63%, Cr 16% |
| 38 | 242.8 | 7.28 | A | Raman and infrared | 17.9 | O 72%, Cr 15% |
| 39 | 251.6 | 7.54 | A | Raman and infrared | 19.4 | O 85%; turns CrO₄ groups |
| 40 | 258.6 | 7.75 | A | Raman and infrared | 10.1 | O 80%; turns CrO₄ groups |
| 41 | 263.6 | 7.90 | A | Raman and infrared | 11.7 | O 83%; turns CrO₄ groups |
| 42 | 277.3 | 8.31 | A | Raman and infrared | 15.1 | O 61% |
| 43 | 281.8 | 8.45 | A | Raman and infrared | 2.3 | Li 65%, O 30% |
| 44 | 314.1 | 9.42 | A | Raman and infrared | 17.4 | O 79%; bends CrO₄ groups |
| 45 | 315.4 | 9.45 | A | Raman and infrared | 13.1 | O 70%, Li 21%; bends CrO₄ groups |
| 46 | 322.1 | 9.66 | A | Raman and infrared | 9.7 | O 79%; bends CrO₄ groups |
| 47 | 327.5 | 9.82 | A | Raman and infrared | 14.2 | O 93%; bends CrO₄ groups |
| 48 | 328.0 | 9.83 | A | Raman and infrared | 16.0 | O 93%; bends CrO₄ groups |
| 49 | 336.0 | 10.07 | A | Raman and infrared | 16.8 | O 88%; bends CrO₄ groups |
| 50 | 341.9 | 10.25 | A | Raman and infrared | 15.4 | O 77%; bends CrO₄ groups |
| 51 | 347.7 | 10.42 | A | Raman and infrared | 12.3 | O 75%, Li 17%; bends CrO₄ groups |
| 52 | 348.7 | 10.45 | A | Raman and infrared | 17.0 | O 91%; bends CrO₄ groups |
| 53 | 349.7 | 10.48 | A | Raman and infrared | 14.8 | O 81%; bends CrO₄ groups |
| 54 | 353.2 | 10.59 | A | Raman and infrared | 12.3 | O 84%; bends CrO₄ groups |
| 55 | 356.2 | 10.68 | A | Raman and infrared | 18.5 | O 87%; bends CrO₄ groups |
| 56 | 359.7 | 10.78 | A | Raman and infrared | 13.5 | O 80%; bends CrO₄ groups |
| 57 | 361.5 | 10.84 | A | Raman and infrared | 20.0 | O 80%; bends CrO₄ groups |
| 58 | 369.3 | 11.07 | A | Raman and infrared | 8.9 | O 83%; bends CrO₄ groups |
| 59 | 370.3 | 11.10 | A | Raman and infrared | 18.1 | O 89%; bends CrO₄ groups |
| 60 | 379.0 | 11.36 | A | Raman and infrared | 18.6 | O 80%, Cr 18%; bends CrO₄ groups |
| 61 | 380.3 | 11.40 | A | Raman and infrared | 17.8 | O 89%; bends CrO₄ groups |
| 62 | 385.3 | 11.55 | A | Raman and infrared | 16.3 | O 84%; bends CrO₄ groups |
| 63 | 387.3 | 11.61 | A | Raman and infrared | 21.9 | O 84%; bends CrO₄ groups |
| 64 | 389.3 | 11.67 | A | Raman and infrared | 23.6 | O 84%; bends CrO₄ groups |
| 65 | 392.9 | 11.78 | A | Raman and infrared | 17.9 | O 73%; bends CrO₄ groups |
| 66 | 398.4 | 11.94 | A | Raman and infrared | 22.0 | O 84%; bends CrO₄ groups |
| 67 | 401.9 | 12.05 | A | Raman and infrared | 18.2 | O 82%; bends CrO₄ groups |
| 68 | 402.6 | 12.07 | A | Raman and infrared | 15.2 | O 84%; bends CrO₄ groups |
| 69 | 408.8 | 12.25 | A | Raman and infrared | 19.1 | O 82%; bends CrO₄ groups |
| 70 | 412.4 | 12.36 | A | Raman and infrared | 13.9 | O 82%; bends CrO₄ groups |
| 71 | 414.9 | 12.44 | A | Raman and infrared | 13.2 | O 85%; bends CrO₄ groups |
| 72 | 415.7 | 12.46 | A | Raman and infrared | 15.9 | O 84%; bends CrO₄ groups |
| 73 | 423.7 | 12.70 | A | Raman and infrared | 8.3 | O 82%; bends CrO₄ groups |
| 74 | 435.4 | 13.05 | A | Raman and infrared | 11.2 | O 88%; bends CrO₄ groups |
| 75 | 466.3 | 13.98 | A | Raman and infrared | 11.5 | O 80%, Cr 19%; bends CrO₄ groups |
| 76 | 723.0 | 21.67 | A | Raman and infrared | 3.3 | O 63%, Cr 37%; stretches Cr–O out of phase |
| 77 | 730.9 | 21.91 | A | Raman and infrared | 7.3 | O 61%, Cr 39%; stretches Cr–O out of phase |
| 78 | 752.0 | 22.54 | A | Raman and infrared | 9.4 | O 59%, Cr 41%; stretches Cr–O out of phase |
| 79 | 753.2 | 22.58 | A | Raman and infrared | 9.5 | O 61%, Cr 38%; stretches Cr–O out of phase |
| 80 | 771.9 | 23.14 | A | Raman and infrared | 7.6 | O 67%, Cr 33%; stretches Cr–O out of phase |
| 81 | 795.6 | 23.85 | A | Raman and infrared | 7.5 | O 74%, Cr 26%; stretches Cr–O |
| 82 | 810.1 | 24.29 | A | Raman and infrared | 6.7 | O 70%, Cr 30%; stretches Cr–O out of phase |
| 83 | 814.7 | 24.42 | A | Raman and infrared | 9.9 | O 74%, Cr 25%; stretches Cr–O |
| 84 | 829.4 | 24.86 | A | Raman and infrared | 4.3 | O 65%, Cr 35%; stretches Cr–O out of phase |
| 85 | 838.0 | 25.12 | A | Raman and infrared | 6.6 | O 74%, Cr 26%; stretches Cr–O |
| 86 | 854.3 | 25.61 | A | Raman and infrared | 3.7 | O 78%, Cr 22%; stretches Cr–O |
| 87 | 883.9 | 26.50 | A | Raman and infrared | 14.5 | O 80%, Cr 19%; stretches Cr–O |
| 88 | 889.0 | 26.65 | A | Raman and infrared | 3.3 | O 79%, Cr 21%; stretches Cr–O |
| 89 | 908.3 | 27.23 | A | Raman and infrared | 7.5 | O 84%, Cr 16%; stretches Cr–O |
| 90 | 918.3 | 27.53 | A | Raman and infrared | 4.9 | O 75%, Cr 25%; stretches Cr–O |
| 91 | 927.7 | 27.81 | A | Raman and infrared | 10.8 | O 88%; stretches Cr–O |
| 92 | 940.7 | 28.20 | A | Raman and infrared | 5.8 | O 80%, Cr 20%; stretches Cr–O |
| 93 | 954.8 | 28.62 | A | Raman and infrared | 3.0 | O 75%, Cr 25%; stretches Cr–O out of phase |
| 94 | 966.3 | 28.97 | A | Raman and infrared | 7.9 | O 80%, Cr 19%; stretches Cr–O |
| 95 | 978.5 | 29.34 | A | Raman and infrared | 12.1 | O 80%, Cr 20%; stretches Cr–O |
| 96 | 997.8 | 29.91 | A | Raman and infrared | 2.6 | O 75%, Cr 25%; stretches Cr–O out of phase |
| 97 | 1011.8 | 30.33 | A | Raman and infrared | 10.3 | O 77%, Cr 23%; stretches Cr–O out of phase |
| 98 | 1018.3 | 30.53 | A | Raman and infrared | 10.1 | O 72%, Cr 28%; stretches Cr–O out of phase |
| 99 | 1039.3 | 31.16 | A | Raman and infrared | 6.2 | O 71%, Cr 29%; stretches Cr–O out of phase |

The eigenvectors of the lowest and highest modes follow, weighted by mass and of unit length, with one partner of any degenerate set:

| Atom | 50 cm⁻¹ (A) | 57 cm⁻¹ (A) | 67 cm⁻¹ (A) | 1018 cm⁻¹ (A) | 1039 cm⁻¹ (A) |
| --- | --- | --- | --- | --- | --- |
| Li1 | 0.019 -0.023 -0.014 | -0.006 -0.006 -0.009 | -0.061 0.056 -0.067 | 0.006 0.003 -0.037 | -0.009 0.006 0.007 |
| O1 | -0.002 -0.058 -0.072 | -0.036 -0.052 -0.064 | -0.099 0.006 -0.080 | -0.011 0.008 0.021 | -0.052 0.082 0.015 |
| O2 | -0.138 0.059 -0.032 | 0.026 -0.106 -0.010 | 0.139 -0.025 -0.111 | -0.051 -0.330 -0.310 | -0.037 -0.261 -0.259 |
| O3 | -0.130 0.081 -0.013 | 0.015 0.071 0.018 | -0.125 -0.003 0.040 | -0.008 -0.066 -0.074 | 0.007 0.065 0.068 |
| O4 | 0.036 -0.028 -0.020 | -0.005 0.057 0.060 | -0.131 -0.006 0.028 | 0.005 -0.003 0.014 | 0.034 -0.055 -0.007 |
| O5 | -0.112 -0.074 -0.029 | -0.052 -0.052 -0.052 | 0.054 0.037 -0.014 | -0.048 0.260 -0.252 | 0.068 -0.416 0.383 |
| O6 | -0.071 -0.039 -0.004 | 0.080 0.062 0.046 | -0.043 -0.031 0.107 | -0.006 0.037 -0.050 | -0.014 0.091 -0.090 |
| O7 | 0.099 0.063 -0.041 | 0.139 0.106 -0.054 | 0.164 0.082 -0.023 | -0.033 -0.114 -0.271 | 0.007 0.004 0.049 |
| O8 | 0.033 0.012 -0.014 | -0.163 -0.122 0.058 | -0.112 -0.153 0.089 | -0.027 -0.112 -0.224 | -0.019 -0.075 -0.160 |
| O9 | 0.036 0.001 0.018 | -0.002 -0.049 -0.062 | -0.107 0.027 -0.026 | -0.010 -0.068 0.107 | 0.006 0.036 -0.040 |
| O10 | 0.131 0.053 -0.026 | -0.116 -0.117 0.015 | -0.029 -0.044 -0.021 | -0.032 0.107 -0.048 | 0.002 -0.012 -0.014 |
| O11 | 0.155 0.079 -0.012 | 0.069 0.085 -0.008 | 0.026 -0.002 -0.005 | -0.019 0.097 -0.033 | -0.019 0.092 -0.019 |
| O12 | 0.048 0.014 0.045 | -0.006 0.058 0.057 | 0.070 0.051 0.008 | -0.009 -0.069 0.107 | -0.016 -0.070 0.092 |
| O13 | 0.133 0.100 -0.046 | 0.077 0.052 0.024 | 0.148 0.103 0.039 | 0.080 -0.057 -0.007 | -0.035 0.035 -0.006 |
| O14 | 0.023 -0.009 -0.014 | -0.017 0.035 0.014 | -0.080 0.019 0.051 | -0.008 -0.008 0.012 | 0.064 0.046 0.001 |
| O15 | -0.255 -0.128 0.156 | -0.102 -0.053 0.077 | 0.085 0.012 -0.070 | -0.116 0.009 -0.078 | -0.079 0.006 -0.059 |
| O16 | -0.236 0.266 -0.129 | 0.217 0.082 0.087 | -0.066 0.108 0.021 | 0.096 0.023 -0.093 | -0.037 0.000 0.035 |
| O17 | 0.073 -0.057 0.021 | -0.086 0.057 0.040 | -0.057 0.048 0.013 | 0.034 0.051 0.084 | -0.019 -0.026 -0.039 |
| O18 | 0.113 -0.127 0.134 | -0.099 0.081 0.169 | -0.020 0.148 0.080 | -0.097 -0.068 -0.008 | -0.065 -0.065 0.015 |
| O19 | 0.079 0.058 -0.053 | -0.121 -0.095 -0.009 | -0.021 -0.045 -0.007 | 0.083 -0.062 -0.018 | 0.057 -0.055 0.007 |
| O20 | 0.154 -0.155 0.051 | 0.048 -0.031 -0.197 | 0.143 -0.257 -0.061 | -0.094 -0.066 -0.001 | 0.040 0.035 -0.009 |
| O21 | -0.299 0.221 -0.165 | -0.110 -0.178 -0.027 | 0.075 -0.173 -0.065 | 0.080 0.009 -0.088 | 0.063 0.005 -0.070 |
| O22 | 0.106 -0.089 -0.003 | 0.060 -0.039 -0.040 | 0.018 0.008 -0.055 | 0.032 0.053 0.092 | 0.033 0.059 0.086 |
| O23 | 0.047 -0.026 -0.015 | -0.024 0.013 -0.010 | -0.108 0.172 -0.070 | 0.100 0.041 0.013 | -0.262 -0.120 -0.003 |
| O24 | -0.209 -0.104 0.125 | 0.197 0.085 -0.136 | -0.088 -0.092 0.044 | -0.112 0.024 -0.077 | 0.041 -0.001 0.030 |
| Cr1 | -0.250 0.085 -0.034 | -0.140 -0.206 0.031 | 0.139 -0.105 -0.123 | 0.056 0.141 0.283 | 0.032 0.151 0.208 |
| Cr2 | -0.189 0.137 -0.019 | 0.233 0.152 -0.022 | -0.111 0.006 0.054 | 0.021 -0.017 0.135 | -0.006 -0.073 -0.053 |
| Cr3 | 0.084 -0.043 0.010 | -0.058 0.069 0.080 | -0.117 0.126 -0.014 | -0.066 -0.003 -0.090 | 0.141 0.139 -0.013 |
| Cr4 | 0.073 -0.042 0.001 | -0.082 0.007 0.012 | 0.097 0.102 0.004 | 0.053 -0.039 0.313 | -0.038 0.284 -0.249 |
| Cr5 | 0.111 -0.040 -0.005 | 0.050 -0.005 -0.026 | 0.041 -0.155 0.075 | 0.028 0.083 0.160 | 0.016 -0.041 0.137 |
| Cr6 | 0.063 -0.065 -0.039 | 0.008 -0.033 -0.081 | -0.145 0.028 -0.030 | 0.006 0.016 -0.096 | -0.014 -0.101 -0.033 |
| Cu1 | 0.009 -0.003 0.001 | -0.020 0.089 0.034 | -0.349 0.113 0.137 | -0.003 0.001 -0.005 | 0.002 -0.005 -0.001 |
| Pa1 | -0.016 -0.042 0.074 | -0.293 -0.099 0.228 | 0.299 0.086 -0.149 | -0.001 0.002 -0.009 | 0.000 -0.006 -0.006 |
| Pa2 | 0.108 0.002 0.005 | 0.302 0.074 -0.240 | -0.016 -0.154 0.127 | 0.001 -0.009 -0.005 | 0.001 -0.005 0.005 |

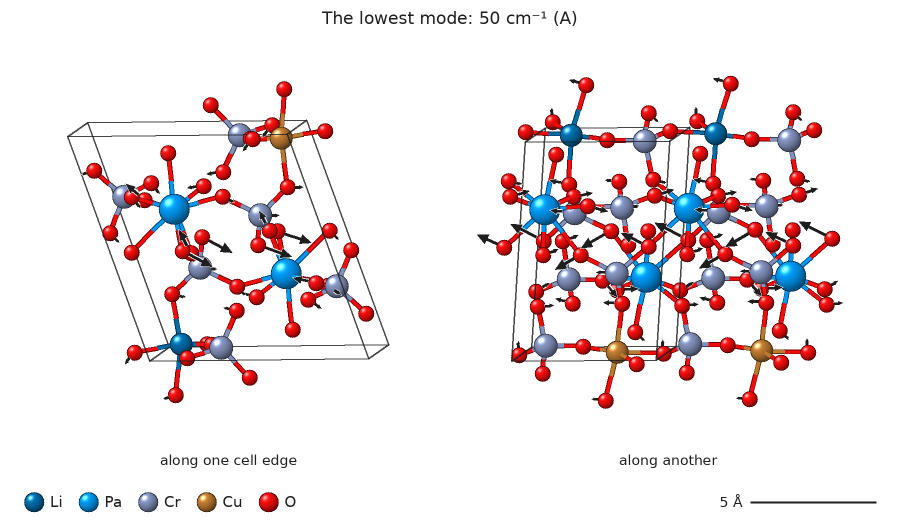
The lowest mode of polymorph S134 of LiPa2Cr6CuO24, at 50 cm⁻¹ (A). Its kinetic energy and motion: O 81%, Cr 17%; turns CrO₄ groups. The arrows give the atoms' displacements, much enlarged and seen along two edges of the cell. Those under 15% of the largest are left out.

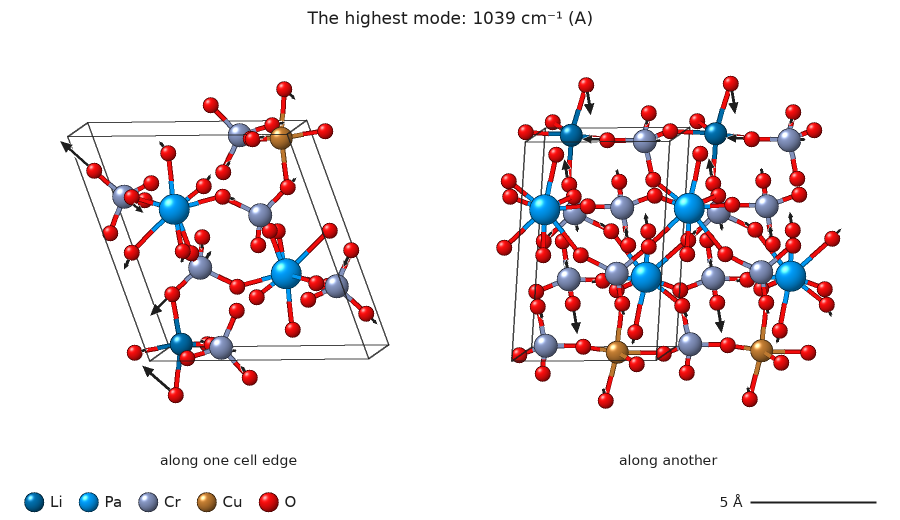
The highest mode of polymorph S134 of LiPa2Cr6CuO24, at 1039 cm⁻¹ (A). Its kinetic energy and motion: O 71%, Cr 29%; stretches Cr–O out of phase. The arrows give the atoms' displacements, much enlarged and seen along two edges of the cell. Those under 15% of the largest are left out.

### Convergence and error bars

To test the settings, a mode was frozen in, by 0.03 Å for the atom that moves most, in both senses. The table has its normal coordinate Q in Å √amu, and the returned forces projected on it, in eV/(Å √amu). The frequency is 521.47 times the root of (F₋ − F₊)/2Q.

| Mode | k-mesh | Cutoff (eV) | Q | F₊ | F₋ | cm⁻¹ |
| --- | --- | --- | --- | --- | --- | --- |
| 109 cm⁻¹ (A) | 5×4×4 | 500 | 0.53588 | -0.023453 | 0.023871 | 109.58 |
| 109 cm⁻¹ (A) | 9×7×6 | 500 | 0.53588 | -0.023452 | 0.023872 | 109.58 |
| 109 cm⁻¹ (A) | 5×4×4 | 650 | 0.53588 | -0.023471 | 0.023920 | 109.66 |
| 1039 cm⁻¹ (A) | 5×4×4 | 500 | 0.21070 | -0.896431 | 0.782471 | 1040.86 |
| 1039 cm⁻¹ (A) | 9×7×6 | 500 | 0.21070 | -0.896431 | 0.782470 | 1040.86 |
| 1039 cm⁻¹ (A) | 5×4×4 | 650 | 0.21070 | -0.896486 | 0.783300 | 1041.13 |

So the mode at 109 cm⁻¹ (A) moves by 0.00 for the finer mesh, 0.08 for the higher cutoff, 0.11 for freezing the mode in place of single atoms and 0.21 for the noise in the force constants, which add in quadrature to ±0.3 cm⁻¹.

So the mode at 1039 cm⁻¹ (A) moves by 0.00 for the finer mesh, 0.27 for the higher cutoff, 1.53 for freezing the mode in place of single atoms and 0.06 for the noise in the force constants, which add in quadrature to ±1.6 cm⁻¹.

The error bars are numerical, and rounded up. They leave out the functional's own error, which is usually the larger, and all effects of temperature.

### Against the learned potential

The search kept no frequencies for this cell, so they can't be compared.


```
Our DFT code, r²SCAN+rVV10, a relaxation of the cell and the atoms: 34 atoms (P1 at rest), 5×4×4 k-points, 500 eV, 50 s on one NVIDIA GB200 GPU
Our DFT code, r²SCAN+rVV10, the forces and stress at rest: 34 atoms (P1 at rest), 5×4×4 k-points, 500 eV, 8 s on one NVIDIA GB200 GPU
Our DFT code, r²SCAN+rVV10, the forces of a displaced cell: 34 atoms (P1 at rest), 5×4×4 k-points, 500 eV, 8 s (median of 204 runs) on one NVIDIA GB200 GPU
Our DFT code, r²SCAN+rVV10, the forces of a frozen mode: 34 atoms (P1 at rest), 5×4×4 k-points, 500 eV, 8 s (median of 4 runs) on one NVIDIA GB200 GPU
Our DFT code, r²SCAN+rVV10, the forces of a frozen mode: 34 atoms (P1 at rest), 9×7×6 k-points, 500 eV, 23 s (median of 4 runs) on one NVIDIA GB200 GPU
Our DFT code, r²SCAN+rVV10, the forces of a frozen mode: 34 atoms (P1 at rest), 5×4×4 k-points, 650 eV, 11 s (median of 4 runs) on one NVIDIA GB200 GPU
```

### Limits

Only Γ was calculated, so these modes say nothing of distortions that enlarge the cell. They are harmonic, at 0 K.

## The vibrations under pressure: polymorph S134 of LiPa2Cr6CuO24

The modes are from r²SCAN+rVV10, in our DFT code.

Pressure shortens bonds and usually raises their frequencies, and a mode that falls instead may point to a coming distortion. The elastic constants and the atoms' shifts under strain, from strained cells, gave the cell and the atoms for a small pressure of each sign. Each of those cells then had its force constants calculated as the relaxed one had, by displacements of 0.015 Å in r²SCAN+rVV10, in our DFT code.

### The squeezed cell

Its vectors, as rows in Å, are:

```
 5.7465  -0.0029  -0.0172
-1.1022   8.6391   0.0232
-0.4642  -3.2215   8.9217
```

It returned this stress in GPa, positive in tension:

```
-0.5827   0.0034  -0.0012
 0.0034  -0.5666   0.0042
-0.0012   0.0042  -0.5723
```

So its pressure is +0.5727 GPa from the relaxed cell's 0.0012, at a volume -1.20% from it. The largest force left on an atom is 8.2 meV/Å. Its displaced cells returned these forces in eV/Å, with the shifts in Å:

```
at rest
Li1 -0.00055 0.00048 0.00043
O1 0.00001 -0.00245 -0.00084
O2 -0.00034 0.00466 0.00317
O3 0.00042 -0.00346 -0.00225
O4 -0.00103 0.00377 0.00155
O5 -0.00163 0.00510 -0.00423
O6 0.00207 -0.00515 0.00379
O7 0.00232 0.00228 0.00677
O8 -0.00222 -0.00293 -0.00733
O9 0.00243 0.00384 -0.00257
O10 -0.00107 -0.00349 0.00391
O11 0.00105 0.00287 -0.00338
O12 -0.00252 -0.00366 0.00157
O13 -0.00285 0.00210 0.00128
O14 -0.00400 -0.00396 0.00212
O15 -0.00328 0.00117 -0.00159
O16 -0.00096 -0.00061 0.00141
O17 -0.00028 -0.00254 -0.00570
O18 -0.00237 -0.00161 -0.00064
O19 0.00292 -0.00177 -0.00198
O20 0.00320 0.00226 0.00041
O21 0.00015 -0.00002 -0.00042
O22 -0.00008 0.00243 0.00558
O23 0.00655 0.00385 -0.00064
O24 0.00397 -0.00139 0.00238
Cr1 -0.00156 0.00017 -0.00457
Cr2 0.00188 0.00027 0.00383
Cr3 -0.00222 -0.00065 0.00212
Cr4 -0.00029 -0.00202 -0.00098
Cr5 -0.00091 0.00226 0.00205
Cr6 0.00167 -0.00128 -0.00311
Cu1 -0.00073 -0.00039 -0.00107
Pa1 0.00250 0.00125 0.00243
Pa2 -0.00224 -0.00135 -0.00348

Li1 moved by 0.01500 -0.00001 -0.00004
Li1 -0.04886 -0.01232 0.00040
O1 0.00703 -0.00471 -0.00136
O2 0.00185 0.00483 0.00247
O3 0.00008 -0.00370 -0.00244
O4 0.00163 0.01086 0.00590
O5 0.00143 0.00138 -0.00409
O6 -0.00013 -0.00325 0.00144
O7 0.00249 0.00328 0.00901
O8 -0.00221 -0.00300 -0.00728
O9 0.00240 0.00364 -0.00191
O10 -0.00056 -0.00324 0.00425
O11 0.00117 0.00260 -0.00338
O12 -0.00254 -0.00281 0.00003
O13 -0.00336 0.00263 0.00148
O14 -0.00067 0.00016 0.00289
O15 -0.00247 0.00127 -0.00129
O16 -0.00072 -0.00045 0.00123
O17 0.00052 -0.00149 -0.00436
O18 -0.00471 -0.00322 -0.00043
O19 0.00508 -0.00318 -0.00242
O20 0.00376 0.00290 0.00041
O21 0.00027 -0.00032 -0.00046
O22 -0.00041 0.00183 0.00492
O23 0.00532 0.01083 0.00021
O24 0.00365 -0.00123 0.00226
Cr1 -0.00417 0.00029 -0.00432
Cr2 0.00205 0.00045 0.00422
Cr3 0.02733 -0.00831 -0.00096
Cr4 -0.00206 0.00260 -0.00544
Cr5 0.00002 0.00031 0.00325
Cr6 -0.00611 -0.00137 -0.00286
Cu1 0.01259 0.00318 0.00070
Pa1 0.00309 0.00332 0.00288
Pa2 -0.00281 -0.00377 -0.00499

Li1 moved by -0.01500 0.00001 0.00004
Li1 0.04901 0.01144 0.00088
O1 -0.00697 -0.00040 -0.00037
O2 -0.00252 0.00461 0.00379
O3 0.00076 -0.00322 -0.00207
O4 -0.00535 -0.00256 -0.00298
O5 -0.00471 0.00887 -0.00448
O6 0.00425 -0.00698 0.00607
O7 0.00215 0.00125 0.00448
O8 -0.00223 -0.00289 -0.00744
O9 0.00245 0.00403 -0.00321
O10 -0.00162 -0.00365 0.00357
O11 0.00092 0.00318 -0.00338
O12 -0.00251 -0.00457 0.00319
O13 -0.00237 0.00158 0.00108
O14 -0.00730 -0.00805 0.00136
O15 -0.00405 0.00105 -0.00187
O16 -0.00122 -0.00078 0.00159
O17 -0.00110 -0.00362 -0.00708
O18 0.00001 0.00001 -0.00086
O19 0.00069 -0.00031 -0.00155
O20 0.00268 0.00166 0.00040
O21 -0.00002 0.00028 -0.00035
O22 0.00026 0.00302 0.00625
O23 0.00858 -0.00203 -0.00142
O24 0.00430 -0.00154 0.00250
Cr1 0.00103 -0.00009 -0.00492
Cr2 0.00170 0.00007 0.00343
Cr3 -0.03185 0.00725 0.00520
Cr4 0.00150 -0.00673 0.00360
Cr5 -0.00184 0.00412 0.00093
Cr6 0.00926 -0.00107 -0.00333
Cu1 -0.01420 -0.00411 -0.00295
Pa1 0.00194 -0.00085 0.00191
Pa2 -0.00163 0.00103 -0.00197

Li1 moved by -0.00190 0.01488 0.00004
Li1 -0.00612 -0.03584 -0.00069
O1 0.00952 -0.00596 -0.00369
O2 -0.00029 0.00929 0.00142
O3 0.00032 -0.00332 -0.00201
O4 -0.00586 0.00750 0.00005
O5 -0.00305 0.00846 -0.00277
O6 0.00323 -0.00577 0.00510
O7 0.00252 0.00261 0.00781
O8 -0.00214 -0.00234 -0.00604
O9 0.00137 -0.00223 0.00478
O10 -0.00151 -0.00207 0.00089
O11 0.00136 0.00213 -0.00367
O12 -0.00381 -0.01044 0.01139
O13 -0.00252 0.00086 0.00194
O14 -0.00220 -0.00563 0.00110
O15 -0.00282 0.00104 -0.00145
O16 -0.00004 -0.00064 0.00009
O17 -0.00451 -0.00917 -0.01470
O18 -0.00137 -0.00063 0.00037
O19 0.00211 -0.00146 0.00040
O20 0.00271 0.00154 0.00115
O21 -0.00003 -0.00011 -0.00063
O22 -0.00352 -0.00297 -0.00088
O23 0.00975 0.01399 -0.00054
O24 0.00355 -0.00139 0.00184
Cr1 -0.00156 -0.00488 -0.00123
Cr2 0.00142 0.00029 0.00538
Cr3 0.00350 0.01778 0.00516
Cr4 0.00078 -0.00572 -0.00595
Cr5 -0.00138 0.00344 -0.00098
Cr6 -0.00762 0.02295 0.00240
Cu1 0.00118 -0.00377 -0.00001
Pa1 0.00532 0.00638 -0.00207
Pa2 0.00172 0.00611 -0.00396

Li1 moved by 0.00190 -0.01488 -0.00004
Li1 0.00514 0.03718 0.00183
O1 -0.00991 0.00001 0.00181
O2 -0.00038 0.00017 0.00491
O3 0.00051 -0.00361 -0.00250
O4 0.00324 0.00019 0.00301
O5 -0.00025 0.00185 -0.00569
O6 0.00091 -0.00456 0.00249
O7 0.00212 0.00193 0.00568
O8 -0.00230 -0.00353 -0.00865
O9 0.00349 0.00994 -0.00999
O10 -0.00066 -0.00483 0.00686
O11 0.00073 0.00362 -0.00307
O12 -0.00120 0.00314 -0.00827
O13 -0.00317 0.00333 0.00060
O14 -0.00581 -0.00222 0.00319
O15 -0.00372 0.00130 -0.00171
O16 -0.00189 -0.00059 0.00273
O17 0.00399 0.00413 0.00333
O18 -0.00332 -0.00256 -0.00166
O19 0.00369 -0.00203 -0.00433
O20 0.00367 0.00298 -0.00034
O21 0.00029 0.00007 -0.00018
O22 0.00341 0.00789 0.01213
O23 0.00424 -0.00564 -0.00071
O24 0.00438 -0.00138 0.00291
Cr1 -0.00155 0.00499 -0.00798
Cr2 0.00233 0.00027 0.00227
Cr3 -0.00803 -0.01908 -0.00092
Cr4 -0.00130 0.00152 0.00407
Cr5 -0.00043 0.00111 0.00510
Cr6 0.01092 -0.02587 -0.00875
Cu1 -0.00258 0.00310 -0.00212
Pa1 -0.00036 -0.00395 0.00687
Pa2 -0.00622 -0.00883 -0.00293

Li1 moved by -0.00073 -0.00509 0.01409
Li1 0.00533 0.01312 -0.03950
O1 -0.00173 -0.00195 0.00304
O2 -0.00282 -0.01060 0.01004
O3 -0.00015 -0.00548 -0.00417
O4 0.00066 0.00223 0.00513
O5 -0.00497 0.01503 -0.00539
O6 0.00127 -0.00255 0.00150
O7 0.00146 -0.00145 -0.00155
O8 -0.00222 -0.00285 -0.00936
O9 0.00263 0.00414 -0.00198
O10 0.00223 -0.01445 0.00644
O11 0.00076 0.00234 -0.00398
O12 -0.00239 -0.00181 -0.00003
O13 -0.00327 0.00319 0.00068
O14 -0.00441 -0.00406 0.00321
O15 -0.01118 0.00249 -0.00774
O16 -0.00052 -0.00120 0.00059
O17 0.00203 -0.00043 -0.00133
O18 0.00492 0.00462 -0.00200
O19 -0.00510 0.00523 -0.00373
O20 0.00401 0.00302 -0.00023
O21 0.00822 0.00111 -0.00811
O22 0.00081 0.00413 0.00714
O23 0.00510 -0.00027 0.00104
O24 0.00313 -0.00205 0.00072
Cr1 0.00080 0.01995 0.01547
Cr2 0.00279 0.00303 0.00654
Cr3 -0.00503 -0.00559 -0.00239
Cr4 0.00148 -0.01834 0.02011
Cr5 -0.00102 -0.00178 0.00583
Cr6 0.00390 -0.00474 -0.00779
Cu1 -0.00086 0.00169 -0.00445
Pa1 0.00147 -0.01001 0.01515
Pa2 -0.00733 0.00432 0.00108

Li1 moved by 0.00073 0.00509 -0.01409
Li1 -0.00685 -0.01178 0.03927
O1 0.00185 -0.00299 -0.00472
O2 0.00204 0.01955 -0.00166
O3 0.00099 -0.00143 -0.00035
O4 -0.00269 0.00531 -0.00196
O5 0.00209 -0.00497 -0.00421
O6 0.00287 -0.00776 0.00611
O7 0.00319 0.00604 0.01514
O8 -0.00221 -0.00298 -0.00527
O9 0.00222 0.00352 -0.00312
O10 -0.00435 0.00737 0.00140
O11 0.00134 0.00338 -0.00279
O12 -0.00262 -0.00547 0.00306
O13 -0.00243 0.00102 0.00189
O14 -0.00357 -0.00389 0.00103
O15 0.00455 -0.00016 0.00452
O16 -0.00141 -0.00003 0.00224
O17 -0.00253 -0.00458 -0.00996
O18 -0.00973 -0.00789 0.00071
O19 0.01101 -0.00882 -0.00020
O20 0.00238 0.00151 0.00105
O21 -0.00786 -0.00114 0.00721
O22 -0.00099 0.00068 0.00396
O23 0.00799 0.00791 -0.00226
O24 0.00480 -0.00072 0.00402
Cr1 -0.00389 -0.01945 -0.02437
Cr2 0.00097 -0.00248 0.00113
Cr3 0.00052 0.00412 0.00661
Cr4 -0.00200 0.01442 -0.02237
Cr5 -0.00079 0.00627 -0.00178
Cr6 -0.00064 0.00232 0.00160
Cu1 -0.00054 -0.00242 0.00233
Pa1 0.00352 0.01260 -0.01017
Pa2 0.00279 -0.00705 -0.00814

O1 moved by 0.01500 -0.00001 -0.00004
Li1 0.00640 0.01135 0.00277
O1 -0.31566 0.23883 0.06238
O2 -0.00135 0.00298 0.00072
O3 0.00734 -0.00292 0.01146
O4 0.00508 -0.01167 -0.00097
O5 -0.00141 0.00735 -0.00563
O6 0.00627 -0.00305 -0.00410
O7 0.00233 0.00263 0.00724
O8 -0.00210 -0.00306 -0.00742
O9 -0.00672 -0.01203 0.02347
O10 -0.00030 -0.00585 0.00475
O11 0.00036 0.00542 -0.00466
O12 -0.00326 -0.00450 0.00362
O13 -0.00254 0.00414 -0.00235
O14 0.04143 -0.01541 -0.00296
O15 -0.00380 0.00132 -0.00202
O16 -0.00196 -0.00057 0.00196
O17 -0.00190 -0.00456 -0.00772
O18 -0.00329 -0.00254 -0.00057
O19 0.00466 -0.00430 -0.00225
O20 0.00473 0.00341 0.00098
O21 0.00170 -0.00008 -0.00224
O22 -0.02018 -0.00646 -0.01815
O23 0.00830 0.00414 -0.00059
O24 0.00599 -0.00107 0.00362
Cr1 -0.00220 0.00275 -0.00251
Cr2 -0.00117 -0.00698 0.00030
Cr3 -0.00644 0.00366 0.00389
Cr4 -0.00107 0.00053 -0.00139
Cr5 -0.00309 -0.00110 0.00437
Cr6 0.28199 -0.21784 -0.05895
Cu1 -0.00878 0.00845 -0.00010
Pa1 0.00975 0.00763 0.00550
Pa2 0.00088 -0.00058 -0.01249

O1 moved by -0.01500 0.00001 0.00004
Li1 -0.00763 -0.01002 -0.00184
O1 0.30756 -0.22946 -0.05957
O2 0.00066 0.00622 0.00547
O3 -0.00653 -0.00393 -0.01615
O4 -0.00706 0.01932 0.00408
O5 -0.00187 0.00265 -0.00264
O6 -0.00226 -0.00721 0.01194
O7 0.00233 0.00197 0.00634
O8 -0.00233 -0.00282 -0.00727
O9 0.01118 0.01938 -0.02772
O10 -0.00182 -0.00119 0.00310
O11 0.00168 0.00044 -0.00215
O12 -0.00181 -0.00291 -0.00038
O13 -0.00323 0.00015 0.00492
O14 -0.04817 0.00687 0.00694
O15 -0.00279 0.00101 -0.00119
O16 0.00000 -0.00066 0.00088
O17 0.00130 -0.00056 -0.00374
O18 -0.00152 -0.00076 -0.00072
O19 0.00130 0.00065 -0.00172
O20 0.00175 0.00121 -0.00015
O21 -0.00134 0.00004 0.00133
O22 0.01936 0.01114 0.02842
O23 0.00475 0.00350 -0.00071
O24 0.00197 -0.00171 0.00116
Cr1 -0.00094 -0.00231 -0.00654
Cr2 0.00490 0.00744 0.00732
Cr3 0.00205 -0.00478 0.00037
Cr4 0.00043 -0.00437 -0.00068
Cr5 0.00124 0.00556 -0.00029
Cr6 -0.26829 0.20022 0.04876
Cu1 0.00498 -0.00808 -0.00233
Pa1 -0.00453 -0.00483 -0.00049
Pa2 -0.00531 -0.00215 0.00528

O1 moved by -0.00190 0.01488 0.00004
Li1 -0.00338 -0.00348 -0.00047
O1 0.26128 -0.34023 -0.06583
O2 0.00157 0.01247 0.01492
O3 -0.00648 -0.00542 -0.01371
O4 -0.01161 0.02514 0.00507
O5 0.00552 0.01701 -0.01801
O6 -0.00160 -0.00756 0.00789
O7 0.00210 -0.00016 0.00302
O8 -0.00272 -0.00388 -0.00947
O9 -0.00330 0.02962 -0.02929
O10 -0.00284 0.00270 0.00203
O11 0.00067 0.00118 -0.00088
O12 -0.00158 0.00067 -0.00188
O13 -0.00441 0.00136 0.00254
O14 -0.03173 -0.03534 -0.00216
O15 -0.00094 0.00091 -0.00004
O16 -0.00105 -0.00082 0.00165
O17 0.00201 0.00101 -0.00272
O18 0.00201 0.00225 -0.00084
O19 -0.00330 0.00457 -0.00130
O20 0.00269 0.00096 -0.00029
O21 -0.00331 -0.00003 0.00331
O22 0.00982 0.02257 0.03492
O23 0.00761 0.00507 -0.00071
O24 0.00345 -0.00197 0.00193
Cr1 -0.00128 -0.00768 -0.01009
Cr2 0.00451 0.00789 0.00584
Cr3 0.00169 -0.01042 0.00071
Cr4 0.00248 -0.01130 0.00454
Cr5 0.00169 0.00590 0.00120
Cr6 -0.23265 0.31401 0.06217
Cu1 0.01456 -0.01146 0.00010
Pa1 -0.00594 -0.01297 -0.00390
Pa2 -0.00555 -0.00255 0.00974

O1 moved by 0.00190 -0.01488 -0.00004
Li1 0.00266 0.00574 0.00158
O1 -0.28180 0.35114 0.06992
O2 -0.00224 -0.00322 -0.00860
O3 0.00733 -0.00151 0.00919
O4 0.00942 -0.01727 -0.00192
O5 -0.00868 -0.00693 0.00953
O6 0.00575 -0.00276 -0.00024
O7 0.00254 0.00469 0.01046
O8 -0.00171 -0.00203 -0.00526
O9 0.00852 -0.02274 0.02484
O10 0.00070 -0.00968 0.00581
O11 0.00141 0.00464 -0.00580
O12 -0.00345 -0.00797 0.00504
O13 -0.00127 0.00290 -0.00017
O14 0.02455 0.02881 0.00663
O15 -0.00562 0.00143 -0.00314
O16 -0.00090 -0.00041 0.00120
O17 -0.00257 -0.00607 -0.00866
O18 -0.00672 -0.00545 -0.00044
O19 0.00910 -0.00809 -0.00265
O20 0.00375 0.00361 0.00109
O21 0.00361 0.00000 -0.00418
O22 -0.01018 -0.01795 -0.02442
O23 0.00552 0.00263 -0.00059
O24 0.00452 -0.00080 0.00286
Cr1 -0.00186 0.00805 0.00098
Cr2 -0.00083 -0.00736 0.00166
Cr3 -0.00613 0.00910 0.00355
Cr4 -0.00307 0.00732 -0.00655
Cr5 -0.00360 -0.00132 0.00301
Cr6 0.25596 -0.33483 -0.07436
Cu1 -0.01695 0.01113 -0.00227
Pa1 0.01107 0.01546 0.00880
Pa2 0.00116 -0.00028 -0.01687

O1 moved by -0.00073 -0.00509 0.01409
Li1 -0.00064 -0.00164 0.00347
O1 -0.00581 0.03615 -0.06513
O2 0.00061 0.00863 0.00772
O3 0.00524 -0.00308 0.00818
O4 0.00058 0.00040 0.00003
O5 -0.00741 -0.00652 0.00505
O6 0.00173 -0.00620 0.00619
O7 0.00239 0.00374 0.00964
O8 -0.00203 -0.00219 -0.00566
O9 0.01625 -0.00927 -0.01133
O10 -0.00121 -0.00290 0.00403
O11 0.00037 0.00406 -0.00452
O12 -0.00254 -0.00410 0.00109
O13 -0.00312 -0.00095 0.00488
O14 -0.00416 0.00290 -0.00182
O15 -0.00198 0.00103 -0.00042
O16 -0.00202 -0.00058 0.00254
O17 -0.00063 -0.00307 -0.00643
O18 -0.00511 -0.00404 -0.00039
O19 0.00556 -0.00387 -0.00214
O20 0.00274 0.00159 0.00099
O21 -0.00107 -0.00021 0.00088
O22 -0.01307 0.01338 -0.00073
O23 0.00668 0.00377 -0.00092
O24 0.00467 -0.00110 0.00341
Cr1 -0.00195 -0.00152 -0.00675
Cr2 0.00051 -0.00475 0.00043
Cr3 -0.00285 0.00034 0.00332
Cr4 -0.00097 0.00325 -0.00524
Cr5 -0.00105 0.00211 0.00043
Cr6 0.00619 -0.02728 0.05893
Cu1 0.00216 -0.00054 -0.00132
Pa1 0.00244 0.00342 -0.00012
Pa2 -0.00051 -0.00096 -0.00826

O1 moved by 0.00073 0.00509 -0.01409
Li1 -0.00050 0.00252 -0.00259
O1 0.00831 -0.04357 0.06259
O2 -0.00127 0.00076 -0.00131
O3 -0.00455 -0.00380 -0.01284
O4 -0.00263 0.00714 0.00309
O5 0.00438 0.01696 -0.01369
O6 0.00242 -0.00412 0.00130
O7 0.00226 0.00080 0.00386
O8 -0.00240 -0.00369 -0.00905
O9 -0.01113 0.01651 0.00622
O10 -0.00093 -0.00408 0.00380
O11 0.00176 0.00168 -0.00221
O12 -0.00249 -0.00321 0.00206
O13 -0.00266 0.00506 -0.00218
O14 -0.00399 -0.01091 0.00614
O15 -0.00457 0.00130 -0.00276
O16 0.00008 -0.00064 0.00029
O17 0.00007 -0.00200 -0.00497
O18 0.00042 0.00086 -0.00090
O19 0.00022 0.00038 -0.00182
O20 0.00369 0.00296 -0.00018
O21 0.00135 0.00017 -0.00170
O22 0.01302 -0.00872 0.01204
O23 0.00642 0.00393 -0.00037
O24 0.00326 -0.00167 0.00134
Cr1 -0.00117 0.00185 -0.00241
Cr2 0.00324 0.00534 0.00723
Cr3 -0.00159 -0.00163 0.00093
Cr4 0.00040 -0.00734 0.00331
Cr5 -0.00078 0.00238 0.00376
Cr6 -0.00587 0.02803 -0.06458
Cu1 -0.00334 -0.00040 -0.00064
Pa1 0.00251 -0.00102 0.00494
Pa2 -0.00393 -0.00181 0.00134

O2 moved by 0.01500 -0.00001 -0.00004
Li1 0.00161 0.00078 -0.00182
O1 -0.00097 -0.00071 0.00072
O2 -0.07626 -0.04081 -0.03862
O3 0.00042 -0.00324 -0.00234
O4 0.00300 0.00028 0.00430
O5 -0.00165 0.00509 -0.00416
O6 0.01273 -0.00482 0.00387
O7 0.00222 0.00234 0.00641
O8 -0.00159 -0.00435 -0.00917
O9 0.00241 0.00423 -0.00316
O10 -0.00632 -0.00164 0.00007
O11 0.00122 0.00466 -0.00247
O12 -0.00258 -0.00397 0.00212
O13 -0.00174 0.00455 0.00115
O14 -0.00441 -0.00417 0.00227
O15 -0.00624 0.02400 0.01868
O16 -0.00087 -0.00040 0.00128
O17 0.00016 -0.00302 -0.00581
O18 -0.00244 -0.00187 -0.00081
O19 0.00331 -0.00218 -0.00176
O20 0.00415 0.00209 0.00000
O21 -0.01663 -0.01874 -0.00907
O22 0.00019 0.00257 0.00565
O23 0.01050 0.00709 -0.00340
O24 0.00372 -0.00135 0.00187
Cr1 0.08814 0.03799 0.03149
Cr2 0.00207 -0.00128 0.00416
Cr3 -0.00747 0.00090 0.00211
Cr4 -0.00040 -0.00166 -0.00066
Cr5 -0.00717 0.00026 0.00422
Cr6 0.00276 -0.00210 -0.00332
Cu1 -0.00153 -0.00085 -0.00192
Pa1 0.00075 0.00278 0.00034
Pa2 -0.00111 -0.00243 -0.00225

O2 moved by -0.01500 0.00001 0.00004
Li1 -0.00275 0.00012 0.00290
O1 0.00101 -0.00421 -0.00240
O2 0.07671 0.05322 0.04713
O3 0.00042 -0.00368 -0.00216
O4 -0.00510 0.00731 -0.00126
O5 -0.00160 0.00510 -0.00430
O6 -0.00856 -0.00562 0.00365
O7 0.00243 0.00222 0.00713
O8 -0.00286 -0.00146 -0.00540
O9 0.00244 0.00342 -0.00195
O10 0.00431 -0.00569 0.00790
O11 0.00087 0.00109 -0.00428
O12 -0.00245 -0.00334 0.00100
O13 -0.00396 -0.00046 0.00141
O14 -0.00360 -0.00376 0.00197
O15 -0.00027 -0.02121 -0.02125
O16 -0.00105 -0.00083 0.00154
O17 -0.00069 -0.00203 -0.00555
O18 -0.00229 -0.00134 -0.00048
O19 0.00253 -0.00135 -0.00221
O20 0.00222 0.00236 0.00082
O21 0.01705 0.01881 0.00851
O22 -0.00035 0.00228 0.00549
O23 0.00262 0.00066 0.00208
O24 0.00419 -0.00143 0.00284
Cr1 -0.09263 -0.04100 -0.04395
Cr2 0.00170 0.00183 0.00352
Cr3 0.00303 -0.00225 0.00211
Cr4 -0.00018 -0.00239 -0.00130
Cr5 0.00545 0.00438 -0.00022
Cr6 0.00057 -0.00043 -0.00288
Cu1 0.00008 0.00008 -0.00021
Pa1 0.00421 -0.00033 0.00455
Pa2 -0.00349 -0.00006 -0.00472

O2 moved by -0.00190 0.01488 0.00004
Li1 -0.00075 0.00494 -0.01363
O1 -0.00147 0.00501 0.00581
O2 -0.04060 -0.39438 -0.29972
O3 0.00086 -0.00256 -0.00220
O4 0.00085 0.00145 0.00119
O5 -0.00175 0.00473 -0.00345
O6 0.00020 -0.00007 0.00162
O7 0.00221 0.00314 0.00304
O8 -0.00145 -0.00968 -0.01458
O9 0.00263 0.00679 -0.00534
O10 -0.00716 0.04403 0.00760
O11 0.00077 0.00758 -0.00174
O12 -0.00296 -0.00476 0.00414
O13 -0.00154 0.01001 0.00005
O14 -0.00358 -0.00369 0.00287
O15 0.02873 -0.01798 0.00768
O16 -0.00145 0.00050 0.00149
O17 -0.00268 -0.00351 -0.00917
O18 -0.00508 -0.00485 -0.00025
O19 0.00540 -0.00455 -0.00165
O20 0.00328 0.00833 -0.00031
O21 -0.02748 -0.00925 0.02198
O22 0.00215 0.00641 0.01237
O23 0.00531 0.00238 -0.00128
O24 0.00641 0.00010 0.00536
Cr1 0.03080 0.38091 0.28560
Cr2 -0.00026 -0.00414 0.00250
Cr3 -0.00168 0.00379 0.00476
Cr4 0.00025 0.00152 0.00269
Cr5 -0.00325 -0.00500 0.01163
Cr6 0.00389 -0.00962 -0.00863
Cu1 -0.00161 -0.00009 -0.00252
Pa1 0.00337 0.00921 -0.01592
Pa2 0.00766 -0.02670 -0.00195

O2 moved by 0.00190 -0.01488 -0.00004
Li1 -0.00033 -0.00418 0.01424
O1 0.00146 -0.00985 -0.00749
O2 0.03581 0.38802 0.28556
O3 -0.00002 -0.00434 -0.00227
O4 -0.00279 0.00601 0.00197
O5 -0.00151 0.00543 -0.00497
O6 0.00394 -0.01011 0.00587
O7 0.00244 0.00142 0.01052
O8 -0.00298 0.00379 -0.00008
O9 0.00222 0.00090 0.00017
O10 0.00494 -0.04961 0.00038
O11 0.00132 -0.00181 -0.00501
O12 -0.00209 -0.00264 -0.00087
O13 -0.00424 -0.00591 0.00249
O14 -0.00443 -0.00424 0.00138
O15 -0.03457 0.01973 -0.01092
O16 -0.00048 -0.00173 0.00133
O17 0.00206 -0.00167 -0.00236
O18 0.00033 0.00160 -0.00102
O19 0.00046 0.00099 -0.00230
O20 0.00324 -0.00385 0.00112
O21 0.02720 0.00883 -0.02262
O22 -0.00229 -0.00152 -0.00116
O23 0.00761 0.00521 0.00004
O24 0.00156 -0.00285 -0.00055
Cr1 -0.03003 -0.36476 -0.27427
Cr2 0.00396 0.00465 0.00513
Cr3 -0.00269 -0.00483 -0.00048
Cr4 -0.00083 -0.00553 -0.00468
Cr5 0.00141 0.00936 -0.00741
Cr6 -0.00052 0.00699 0.00239
Cu1 0.00015 -0.00071 0.00034
Pa1 0.00163 -0.00667 0.02052
Pa2 -0.01193 0.02386 -0.00497

O2 moved by -0.00073 -0.00509 0.01409
Li1 -0.00125 -0.00270 0.00957
O1 -0.00159 0.00564 0.00504
O2 -0.02202 -0.14128 -0.22541
O3 0.00057 -0.00282 -0.00193
O4 0.00606 -0.00087 0.00570
O5 -0.00169 0.00339 -0.00106
O6 -0.00015 -0.00037 -0.00017
O7 0.00237 0.00161 0.00820
O8 -0.00196 -0.00609 -0.01131
O9 0.00251 0.00592 -0.00520
O10 -0.01157 0.00782 -0.02946
O11 0.00050 0.00605 -0.00195
O12 -0.00345 -0.00684 0.00725
O13 -0.00405 0.00266 0.00060
O14 -0.00451 -0.00426 0.00278
O15 0.01512 0.00976 0.01408
O16 -0.00160 0.00036 0.00170
O17 -0.00309 -0.00557 -0.01189
O18 -0.00368 -0.00333 0.00048
O19 0.00382 -0.00299 -0.00108
O20 0.00575 0.00419 -0.00004
O21 -0.01173 0.01548 0.02235
O22 0.00169 0.00535 0.01115
O23 -0.00152 -0.00364 0.00319
O24 0.00505 -0.00086 0.00320
Cr1 0.01834 0.12365 0.20827
Cr2 0.00135 -0.00318 0.00246
Cr3 0.00115 0.00970 0.00448
Cr4 -0.00036 0.00107 -0.00484
Cr5 -0.00143 -0.00195 0.01051
Cr6 0.00466 -0.00810 -0.00704
Cu1 -0.00133 -0.00122 -0.00302
Pa1 0.00389 0.00498 -0.01558
Pa2 0.00417 -0.01154 -0.00101

O2 moved by 0.00073 0.00509 -0.01409
Li1 0.00022 0.00398 -0.01078
O1 0.00163 -0.01064 -0.00677
O2 0.02069 0.14559 0.23413
O3 0.00027 -0.00411 -0.00257
O4 -0.00824 0.00847 -0.00268
O5 -0.00156 0.00682 -0.00746
O6 0.00430 -0.00994 0.00780
O7 0.00228 0.00292 0.00532
O8 -0.00246 0.00033 -0.00329
O9 0.00233 0.00177 0.00007
O10 0.00934 -0.01454 0.03700
O11 0.00158 -0.00036 -0.00483
O12 -0.00156 -0.00043 -0.00420
O13 -0.00167 0.00154 0.00196
O14 -0.00348 -0.00366 0.00147
O15 -0.02176 -0.00704 -0.01728
O16 -0.00033 -0.00159 0.00113
O17 0.00258 0.00054 0.00058
O18 -0.00104 0.00013 -0.00178
O19 0.00201 -0.00053 -0.00290
O20 0.00066 0.00034 0.00086
O21 0.01200 -0.01494 -0.02299
O22 -0.00186 -0.00053 -0.00004
O23 0.01473 0.01147 -0.00455
O24 0.00288 -0.00192 0.00154
Cr1 -0.02068 -0.11988 -0.21750
Cr2 0.00242 0.00377 0.00520
Cr3 -0.00564 -0.01110 -0.00028
Cr4 -0.00022 -0.00515 0.00295
Cr5 -0.00040 0.00637 -0.00654
Cr6 -0.00135 0.00558 0.00086
Cu1 -0.00012 0.00047 0.00089
Pa1 0.00115 -0.00253 0.02066
Pa2 -0.00868 0.00880 -0.00601

O3 moved by 0.01500 -0.00001 -0.00004
Li1 -0.00090 0.00033 -0.00024
O1 0.00694 -0.00854 0.00255
O2 -0.00034 0.00511 0.00349
O3 -0.07597 -0.04432 -0.03446
O4 -0.00231 0.00498 0.00331
O5 0.01007 0.00457 -0.00380
O6 0.00112 -0.00483 0.00298
O7 0.00324 0.00084 0.00513
O8 -0.00228 -0.00271 -0.00737
O9 0.00257 0.00350 -0.00212
O10 -0.00077 -0.00204 0.00459
O11 -0.00281 0.00528 -0.00653
O12 -0.00253 -0.00315 0.00079
O13 -0.00238 0.00155 0.00163
O14 0.00250 0.00230 -0.00183
O15 -0.00373 0.00125 -0.00221
O16 -0.01639 -0.01742 -0.00842
O17 -0.00017 -0.00266 -0.00601
O18 -0.00128 -0.00115 -0.00104
O19 0.00393 0.00062 -0.00214
O20 0.00327 0.00215 0.00016
O21 0.00043 0.00022 -0.00062
O22 0.00049 0.00175 0.00528
O23 0.00623 0.00388 -0.00053
O24 0.00079 0.01928 0.02018
Cr1 -0.00134 -0.00141 -0.00431
Cr2 0.08262 0.03121 0.04028
Cr3 -0.00170 -0.00140 0.00216
Cr4 -0.00593 -0.00365 0.00088
Cr5 -0.00117 0.00239 0.00208
Cr6 -0.00545 0.00094 -0.00272
Cu1 0.00364 0.00095 -0.00987
Pa1 0.00365 0.00000 0.00394
Pa2 -0.00402 0.00022 -0.00520

O3 moved by -0.01500 0.00001 0.00004
Li1 -0.00021 0.00061 0.00109
O1 -0.00687 0.00357 -0.00414
O2 -0.00034 0.00422 0.00285
O3 0.07575 0.03459 0.02816
O4 0.00023 0.00248 -0.00024
O5 -0.01341 0.00576 -0.00462
O6 0.00301 -0.00548 0.00465
O7 0.00142 0.00368 0.00832
O8 -0.00215 -0.00314 -0.00730
O9 0.00228 0.00416 -0.00298
O10 -0.00136 -0.00497 0.00325
O11 0.00476 0.00091 -0.00041
O12 -0.00250 -0.00414 0.00233
O13 -0.00332 0.00263 0.00093
O14 -0.01053 -0.01030 0.00613
O15 -0.00280 0.00109 -0.00094
O16 0.01437 0.01613 0.01093
O17 -0.00039 -0.00241 -0.00539
O18 -0.00340 -0.00199 -0.00025
O19 0.00188 -0.00403 -0.00183
O20 0.00312 0.00236 0.00067
O21 -0.00014 -0.00025 -0.00023
O22 -0.00069 0.00306 0.00581
O23 0.00688 0.00384 -0.00075
O24 0.00717 -0.02237 -0.01600
Cr1 -0.00181 0.00174 -0.00487
Cr2 -0.07782 -0.02789 -0.02923
Cr3 -0.00278 0.00008 0.00209
Cr4 0.00526 -0.00052 -0.00276
Cr5 -0.00063 0.00214 0.00200
Cr6 0.00878 -0.00343 -0.00344
Cu1 -0.00481 -0.00154 0.00708
Pa1 0.00152 0.00224 0.00092
Pa2 -0.00046 -0.00283 -0.00182

O3 moved by -0.00190 0.01488 0.00004
Li1 -0.00075 0.00062 -0.00159
O1 -0.00036 -0.00357 -0.00153
O2 -0.00012 0.00552 0.00415
O3 -0.02858 -0.33795 -0.23536
O4 -0.00163 0.00848 0.00958
O5 -0.00452 0.01016 -0.00594
O6 0.00274 -0.00557 0.00146
O7 0.00268 -0.00391 -0.00079
O8 -0.00261 -0.00287 -0.01177
O9 0.00202 0.00311 -0.00095
O10 -0.00087 -0.00099 0.00530
O11 -0.00245 0.04021 0.00255
O12 -0.00234 -0.00188 0.00068
O13 -0.00208 0.00078 0.00145
O14 -0.00212 -0.00336 0.00088
O15 -0.00246 0.00268 0.00007
O16 -0.02302 -0.00865 0.01942
O17 0.00146 0.00045 -0.00039
O18 -0.00065 0.00458 -0.00134
O19 0.00312 0.00642 -0.00295
O20 0.00168 0.00024 0.00048
O21 0.00094 0.00096 -0.00128
O22 -0.00147 0.00250 0.00394
O23 0.00757 0.00411 0.00008
O24 0.03020 -0.01862 0.01023
Cr1 -0.00325 -0.00293 -0.00558
Cr2 0.02119 0.31164 0.24303
Cr3 -0.00182 -0.00548 -0.00281
Cr4 -0.00234 -0.00968 0.00758
Cr5 0.00071 0.00298 0.00701
Cr6 0.00131 0.00048 -0.00242
Cu1 0.00031 0.01477 -0.03226
Pa1 0.00972 -0.02063 0.00525
Pa2 -0.00219 0.00540 -0.01615

O3 moved by 0.00190 -0.01488 -0.00004
Li1 -0.00035 0.00034 0.00246
O1 0.00032 -0.00127 -0.00017
O2 -0.00056 0.00380 0.00219
O3 0.03255 0.34294 0.24836
O4 -0.00038 -0.00095 -0.00637
O5 0.00126 -0.00010 -0.00246
O6 0.00137 -0.00477 0.00623
O7 0.00197 0.00845 0.01429
O8 -0.00181 -0.00297 -0.00285
O9 0.00284 0.00459 -0.00424
O10 -0.00127 -0.00598 0.00255
O11 0.00448 -0.03546 -0.00970
O12 -0.00269 -0.00543 0.00244
O13 -0.00356 0.00335 0.00112
O14 -0.00587 -0.00454 0.00332
O15 -0.00412 -0.00036 -0.00329
O16 0.02136 0.00772 -0.01661
O17 -0.00201 -0.00552 -0.01100
O18 -0.00414 -0.00774 0.00006
O19 0.00279 -0.00985 -0.00102
O20 0.00467 0.00424 0.00035
O21 -0.00066 -0.00098 0.00045
O22 0.00132 0.00239 0.00722
O23 0.00552 0.00359 -0.00136
O24 -0.02272 0.01635 -0.00532
Cr1 0.00016 0.00324 -0.00358
Cr2 -0.02031 -0.32356 -0.25264
Cr3 -0.00264 0.00420 0.00706
Cr4 0.00176 0.00580 -0.00959
Cr5 -0.00256 0.00160 -0.00296
Cr6 0.00202 -0.00319 -0.00374
Cu1 -0.00169 -0.01496 0.03010
Pa1 -0.00479 0.02307 -0.00043
Pa2 -0.00228 -0.00802 0.00912

O3 moved by -0.00073 -0.00509 0.01409
Li1 -0.00063 0.00067 -0.00064
O1 0.01261 -0.01076 0.00705
O2 -0.00050 0.00433 0.00311
O3 -0.01204 -0.11235 -0.25038
O4 0.00018 0.01641 0.01118
O5 -0.00446 0.00970 -0.00809
O6 0.00475 -0.00278 -0.00627
O7 0.00240 -0.00010 0.00314
O8 -0.00267 -0.00536 -0.01000
O9 0.00147 0.00331 -0.00088
O10 -0.00133 -0.00146 0.00483
O11 -0.00264 -0.00467 -0.02626
O12 -0.00251 -0.00356 0.00199
O13 -0.00647 0.00508 0.00160
O14 -0.01536 -0.01661 0.01096
O15 -0.00431 0.00122 -0.00257
O16 -0.00404 0.01176 0.01734
O17 0.00116 -0.00024 -0.00127
O18 -0.00090 -0.00097 -0.00109
O19 0.00214 -0.00181 -0.00240
O20 0.00540 0.00401 0.00059
O21 0.00065 0.00038 -0.00103
O22 0.00043 0.00263 0.00536
O23 0.00622 0.00185 -0.00058
O24 0.01415 0.00634 0.01431
Cr1 -0.00083 -0.00110 -0.00394
Cr2 0.01521 0.11197 0.19084
Cr3 0.00123 -0.00136 -0.00182
Cr4 -0.00011 -0.00553 0.00607
Cr5 0.00118 -0.00228 0.00498
Cr6 0.00221 0.00321 -0.00420
Cu1 -0.01223 -0.00892 0.04170
Pa1 0.00155 0.00084 0.00597
Pa2 -0.00190 -0.00383 -0.00957

O3 moved by 0.00073 0.00509 -0.01409
Li1 -0.00047 0.00031 0.00151
O1 -0.01235 0.00576 -0.00854
O2 -0.00019 0.00496 0.00320
O3 0.01417 0.11167 0.24029
O4 -0.00213 -0.00868 -0.00797
O5 0.00121 0.00044 -0.00039
O6 -0.00058 -0.00745 0.01376
O7 0.00223 0.00461 0.01036
O8 -0.00178 -0.00056 -0.00480
O9 0.00338 0.00442 -0.00433
O10 -0.00081 -0.00548 0.00298
O11 0.00502 0.00958 0.02007
O12 -0.00253 -0.00383 0.00125
O13 0.00061 -0.00076 0.00095
O14 0.00717 0.00844 -0.00653
O15 -0.00230 0.00110 -0.00064
O16 0.00237 -0.01351 -0.01501
O17 -0.00172 -0.00482 -0.01013
O18 -0.00386 -0.00230 -0.00020
O19 0.00372 -0.00175 -0.00156
O20 0.00111 0.00061 0.00021
O21 -0.00034 -0.00044 0.00017
O22 -0.00050 0.00232 0.00594
O23 0.00688 0.00582 -0.00071
O24 -0.00641 -0.00943 -0.00981
Cr1 -0.00225 0.00146 -0.00512
Cr2 -0.01226 -0.11514 -0.18460
Cr3 -0.00567 0.00021 0.00603
Cr4 -0.00044 0.00163 -0.00800
Cr5 -0.00291 0.00665 -0.00077
Cr6 0.00107 -0.00592 -0.00210
Cu1 0.00997 0.00719 -0.03725
Pa1 0.00321 0.00201 -0.00108
Pa2 -0.00262 0.00094 0.00282

O4 moved by 0.01500 -0.00001 -0.00004
Li1 0.00381 -0.00413 0.00098
O1 0.00608 -0.01234 -0.00237
O2 0.00373 0.00700 0.01185
O3 -0.00085 -0.00425 -0.00141
O4 -0.29827 0.20418 0.05893
O5 0.00047 0.00747 -0.00842
O6 0.00345 0.00013 -0.00243
O7 0.00222 0.00147 0.00545
O8 -0.00211 -0.00259 -0.00708
O9 0.00102 0.00128 0.00068
O10 -0.00309 0.00172 0.00202
O11 0.00229 -0.00108 -0.00198
O12 -0.01339 -0.02401 0.03652
O13 0.00016 -0.00220 0.00083
O14 -0.00129 -0.00146 0.00226
O15 -0.00067 0.00134 -0.00026
O16 0.00185 -0.00071 -0.00171
O17 -0.02423 -0.01684 -0.03861
O18 0.00191 0.00164 0.00086
O19 0.00073 0.00267 -0.00605
O20 0.00169 0.00052 0.00043
O21 -0.00149 0.00008 0.00054
O22 -0.00240 -0.00035 0.00333
O23 0.04960 -0.00398 -0.00524
O24 0.00266 -0.00120 0.00147
Cr1 -0.00453 -0.00837 -0.00832
Cr2 0.00052 0.00297 0.00545
Cr3 0.24579 -0.19601 -0.04879
Cr4 -0.00358 -0.00690 0.00218
Cr5 -0.00223 0.00504 0.00300
Cr6 -0.00152 0.00551 -0.00170
Cu1 0.01557 0.03148 0.00556
Pa1 0.00671 0.00174 -0.01206
Pa2 0.00935 0.01022 0.00410

O4 moved by -0.01500 0.00001 0.00004
Li1 -0.00313 0.00418 0.00007
O1 -0.00607 0.00735 0.00068
O2 -0.00441 0.00233 -0.00546
O3 0.00170 -0.00260 -0.00307
O4 0.30265 -0.20915 -0.05977
O5 -0.00369 0.00272 -0.00012
O6 0.00074 -0.01036 0.01003
O7 0.00242 0.00307 0.00805
O8 -0.00232 -0.00331 -0.00764
O9 0.00385 0.00644 -0.00587
O10 0.00095 -0.00868 0.00581
O11 -0.00021 0.00687 -0.00477
O12 0.00866 0.01683 -0.03385
O13 -0.00592 0.00643 0.00173
O14 -0.00677 -0.00649 0.00200
O15 -0.00586 0.00099 -0.00291
O16 -0.00381 -0.00051 0.00455
O17 0.02410 0.01175 0.02772
O18 -0.00662 -0.00486 -0.00215
O19 0.00506 -0.00621 0.00210
O20 0.00475 0.00404 0.00038
O21 0.00176 -0.00012 -0.00136
O22 0.00228 0.00525 0.00791
O23 -0.03753 0.01245 0.00422
O24 0.00531 -0.00157 0.00331
Cr1 0.00141 0.00867 -0.00083
Cr2 0.00322 -0.00247 0.00218
Cr3 -0.25859 0.20801 0.05656
Cr4 0.00303 0.00282 -0.00410
Cr5 0.00044 -0.00060 0.00118
Cr6 0.00478 -0.00810 -0.00454
Cu1 -0.01656 -0.03289 -0.00783
Pa1 -0.00174 0.00073 0.01693
Pa2 -0.01387 -0.01303 -0.01109

O4 moved by -0.00190 0.01488 0.00004
Li1 0.00610 0.00539 0.00075
O1 -0.01597 0.01786 0.00193
O2 -0.00437 0.00165 -0.00402
O3 0.00188 0.00163 0.01277
O4 0.25227 -0.36113 -0.06693
O5 -0.00347 0.00298 -0.00296
O6 0.01360 0.00651 -0.01434
O7 0.00214 0.00184 0.00542
O8 -0.00325 -0.00598 -0.01135
O9 0.00359 0.00817 -0.00368
O10 0.00013 -0.00817 0.00785
O11 -0.00222 0.01371 -0.00670
O12 -0.00643 0.02946 -0.03642
O13 -0.01315 0.01254 0.00250
O14 -0.01444 -0.00926 0.00241
O15 -0.00442 0.00072 -0.00220
O16 -0.00569 -0.00026 0.00584
O17 0.01565 0.02439 0.03537
O18 -0.00546 -0.00503 -0.00245
O19 0.00447 -0.00467 -0.00204
O20 0.00872 0.00784 0.00103
O21 0.00120 -0.00039 -0.00108
O22 0.00201 0.00532 0.00594
O23 -0.02506 -0.03158 -0.00529
O24 0.00735 -0.00155 0.00408
Cr1 0.00011 0.00980 -0.00379
Cr2 0.00345 -0.00641 0.00323
Cr3 -0.23073 0.31355 0.06885
Cr4 0.00224 0.00343 -0.00005
Cr5 0.00469 -0.00567 0.00241
Cr6 0.00709 -0.01024 -0.00445
Cu1 0.01293 0.00709 -0.00089
Pa1 -0.00004 -0.00054 0.02484
Pa2 -0.01491 -0.02298 -0.01656

O4 moved by 0.00190 -0.01488 -0.00004
Li1 -0.00638 -0.00467 0.00016
O1 0.01628 -0.02311 -0.00363
O2 0.00366 0.00768 0.01033
O3 -0.00103 -0.00829 -0.01721
O4 -0.23347 0.35472 0.06470
O5 0.00019 0.00721 -0.00555
O6 -0.00961 -0.01662 0.02195
O7 0.00250 0.00273 0.00812
O8 -0.00117 0.00010 -0.00334
O9 0.00128 -0.00042 -0.00160
O10 -0.00227 0.00115 -0.00005
O11 0.00427 -0.00783 -0.00011
O12 0.00115 -0.03578 0.03863
O13 0.00739 -0.00829 0.00005
O14 0.00641 0.00124 0.00180
O15 -0.00214 0.00162 -0.00098
O16 0.00365 -0.00098 -0.00291
O17 -0.01583 -0.02902 -0.04580
O18 0.00069 0.00175 0.00116
O19 0.00132 0.00107 -0.00176
O20 -0.00228 -0.00330 -0.00022
O21 -0.00091 0.00035 0.00025
O22 -0.00209 -0.00038 0.00534
O23 0.03703 0.03760 0.00375
O24 0.00064 -0.00124 0.00071
Cr1 -0.00316 -0.00945 -0.00529
Cr2 0.00031 0.00674 0.00430
Cr3 0.20763 -0.29599 -0.05868
Cr4 -0.00269 -0.00752 -0.00194
Cr5 -0.00647 0.01001 0.00184
Cr6 -0.00380 0.00760 -0.00179
Cu1 -0.01623 -0.01182 -0.00201
Pa1 0.00490 0.00305 -0.01971
Pa2 0.01022 0.02010 0.00951

O4 moved by -0.00073 -0.00509 0.01409
Li1 0.00109 -0.00171 0.00370
O1 0.00257 -0.00552 -0.00222
O2 0.00334 0.00542 0.00919
O3 0.00174 0.00261 0.00498
O4 -0.00199 0.05325 -0.06349
O5 -0.00195 0.00451 -0.00285
O6 -0.00738 -0.02218 0.02006
O7 0.00251 0.00305 0.00884
O8 -0.00200 -0.00137 -0.00433
O9 0.00232 0.00365 -0.00358
O10 -0.00173 -0.00158 0.00288
O11 0.00101 0.00289 -0.00315
O12 0.01153 -0.01781 -0.00624
O13 -0.00022 0.00001 0.00108
O14 -0.00279 -0.00335 0.00147
O15 -0.00173 0.00125 0.00010
O16 -0.00225 -0.00081 0.00276
O17 -0.01251 0.00869 -0.01148
O18 -0.00311 -0.00266 -0.00002
O19 0.00238 -0.00532 0.00291
O20 0.00086 0.00016 0.00069
O21 -0.00140 -0.00009 0.00134
O22 -0.00043 0.00189 0.00503
O23 0.00695 0.01002 -0.00246
O24 0.00534 -0.00157 0.00370
Cr1 -0.00340 -0.00447 -0.00890
Cr2 0.00144 -0.00154 0.00138
Cr3 0.00340 -0.02910 0.05787
Cr4 -0.00015 -0.00204 -0.00354
Cr5 -0.00216 0.00793 -0.00285
Cr6 0.00087 -0.00039 -0.00184
Cu1 -0.00371 -0.00696 -0.00053
Pa1 0.00377 0.00310 -0.00434
Pa2 -0.00221 0.00003 -0.00615

O4 moved by 0.00073 0.00509 -0.01409
Li1 -0.00235 0.00272 -0.00290
O1 -0.00260 0.00066 0.00053
O2 -0.00392 0.00388 -0.00274
O3 -0.00092 -0.00963 -0.00955
O4 -0.00237 -0.04340 0.06740
O5 -0.00132 0.00570 -0.00559
O6 0.01122 0.01147 -0.01214
O7 0.00213 0.00151 0.00470
O8 -0.00243 -0.00448 -0.01033
O9 0.00253 0.00402 -0.00156
O10 -0.00043 -0.00536 0.00492
O11 0.00107 0.00289 -0.00361
O12 -0.01675 0.01093 0.00947
O13 -0.00546 0.00415 0.00147
O14 -0.00527 -0.00462 0.00276
O15 -0.00482 0.00109 -0.00327
O16 0.00032 -0.00042 0.00006
O17 0.01191 -0.01354 0.00003
O18 -0.00163 -0.00056 -0.00126
O19 0.00350 0.00192 -0.00704
O20 0.00551 0.00434 0.00013
O21 0.00168 0.00004 -0.00217
O22 0.00029 0.00297 0.00615
O23 0.00639 -0.00221 0.00113
O24 0.00260 -0.00120 0.00106
Cr1 0.00026 0.00473 -0.00024
Cr2 0.00231 0.00207 0.00630
Cr3 -0.00532 0.02455 -0.05436
Cr4 -0.00037 -0.00200 0.00151
Cr5 0.00037 -0.00337 0.00692
Cr6 0.00248 -0.00217 -0.00439
Cu1 0.00245 0.00659 -0.00169
Pa1 0.00120 -0.00058 0.00911
Pa2 -0.00225 -0.00267 -0.00080

O5 moved by 0.01500 -0.00001 -0.00004
Li1 0.00255 -0.00055 -0.00353
O1 0.00024 0.00472 -0.00447
O2 -0.00037 0.00453 0.00305
O3 0.01223 -0.00495 -0.00526
O4 0.00104 0.00220 0.00076
O5 -0.07752 0.06171 -0.04981
O6 0.00219 -0.00529 0.00405
O7 -0.00100 0.00044 0.01300
O8 -0.00232 -0.00258 -0.00681
O9 0.00221 0.00404 -0.00281
O10 -0.00096 -0.00407 0.00399
O11 0.00149 0.00177 -0.00327
O12 -0.00246 -0.00393 -0.00041
O13 -0.00292 0.00238 0.00141
O14 -0.00528 -0.00865 0.00366
O15 -0.00328 0.00102 -0.00150
O16 0.00003 -0.00006 0.00066
O17 0.00006 -0.00227 -0.00505
O18 -0.01650 0.01257 -0.01799
O19 0.00508 -0.02004 0.01422
O20 0.00261 0.00222 0.00061
O21 -0.00031 -0.00041 0.00030
O22 -0.00030 0.00171 0.00486
O23 0.00889 0.00764 0.00306
O24 0.00480 -0.00169 0.00167
Cr1 -0.00108 0.00083 -0.00496
Cr2 0.00047 0.00108 0.00469
Cr3 -0.00569 -0.00126 0.00244
Cr4 0.07714 -0.05632 0.04967
Cr5 -0.00117 0.00236 0.00143
Cr6 0.00648 -0.00133 -0.00355
Cu1 -0.00408 0.00049 -0.00197
Pa1 -0.00090 0.00427 0.00176
Pa2 -0.00140 -0.00256 -0.00386

O5 moved by -0.01500 0.00001 0.00004
Li1 -0.00357 0.00148 0.00439
O1 -0.00021 -0.00975 0.00288
O2 -0.00032 0.00479 0.00329
O3 -0.01122 -0.00213 0.00055
O4 -0.00313 0.00536 0.00237
O5 0.07218 -0.04865 0.03868
O6 0.00196 -0.00503 0.00354
O7 0.00572 0.00443 0.00093
O8 -0.00210 -0.00327 -0.00782
O9 0.00264 0.00361 -0.00227
O10 -0.00119 -0.00290 0.00384
O11 0.00062 0.00396 -0.00348
O12 -0.00256 -0.00339 0.00352
O13 -0.00276 0.00181 0.00116
O14 -0.00275 0.00066 0.00062
O15 -0.00329 0.00131 -0.00168
O16 -0.00190 -0.00115 0.00211
O17 -0.00060 -0.00279 -0.00632
O18 0.01172 -0.01540 0.01656
O19 0.00081 0.01694 -0.01841
O20 0.00377 0.00230 0.00021
O21 0.00061 0.00037 -0.00114
O22 0.00014 0.00313 0.00629
O23 0.00421 0.00010 -0.00435
O24 0.00308 -0.00105 0.00303
Cr1 -0.00205 -0.00048 -0.00417
Cr2 0.00333 -0.00051 0.00311
Cr3 0.00122 -0.00004 0.00182
Cr4 -0.07592 0.04849 -0.04888
Cr5 -0.00065 0.00217 0.00263
Cr6 -0.00315 -0.00117 -0.00269
Cu1 0.00258 -0.00123 -0.00020
Pa1 0.00587 -0.00169 0.00309
Pa2 -0.00309 -0.00025 -0.00320

O5 moved by -0.00190 0.01488 0.00004
Li1 -0.00463 0.00333 0.01243
O1 0.00223 0.00893 -0.00811
O2 -0.00035 0.00433 0.00124
O3 -0.00160 0.00184 0.00479
O4 0.00111 0.00215 0.00047
O5 0.06484 -0.42831 0.31344
O6 0.00162 -0.00436 0.00308
O7 -0.00051 -0.03921 -0.02797
O8 -0.00302 -0.00548 -0.01311
O9 0.00321 0.00777 -0.00869
O10 -0.00119 -0.00130 0.00358
O11 -0.00117 0.00956 -0.00318
O12 -0.00328 -0.00442 0.01006
O13 -0.00383 0.00196 0.00021
O14 -0.00380 0.00361 -0.00284
O15 -0.00513 0.00305 -0.00434
O16 -0.00554 -0.00288 0.00565
O17 -0.00078 -0.00280 -0.00655
O18 0.02736 0.02422 -0.00719
O19 -0.02645 0.02683 -0.00719
O20 0.00464 0.00208 -0.00058
O21 0.00154 0.00154 -0.00228
O22 0.00393 0.01045 0.01202
O23 0.00615 0.00299 0.00329
O24 0.00588 -0.00252 0.00787
Cr1 -0.00039 -0.00222 -0.00112
Cr2 0.00332 -0.00758 -0.00584
Cr3 -0.00119 0.00454 -0.00121
Cr4 -0.06362 0.41707 -0.29529
Cr5 -0.00008 0.00270 0.00722
Cr6 0.00105 -0.01663 -0.00086
Cu1 0.00280 -0.00135 0.00228
Pa1 0.00017 -0.02706 0.00377
Pa2 -0.00330 0.00717 0.00496

O5 moved by 0.00190 -0.01488 -0.00004
Li1 0.00351 -0.00254 -0.01131
O1 -0.00234 -0.01374 0.00660
O2 -0.00034 0.00498 0.00506
O3 0.00249 -0.00858 -0.00926
O4 -0.00305 0.00536 0.00258
O5 -0.06482 0.41976 -0.29905
O6 0.00252 -0.00592 0.00451
O7 0.00511 0.04238 0.04088
O8 -0.00142 -0.00040 -0.00161
O9 0.00164 -0.00010 0.00352
O10 -0.00095 -0.00567 0.00424
O11 0.00324 -0.00377 -0.00358
O12 -0.00177 -0.00300 -0.00672
O13 -0.00189 0.00225 0.00234
O14 -0.00414 -0.01174 0.00725
O15 -0.00146 -0.00070 0.00112
O16 0.00355 0.00163 -0.00281
O17 0.00016 -0.00235 -0.00496
O18 -0.03153 -0.02702 0.00582
O19 0.03160 -0.02975 0.00316
O20 0.00179 0.00246 0.00139
O21 -0.00121 -0.00157 0.00141
O22 -0.00407 -0.00562 -0.00080
O23 0.00674 0.00458 -0.00464
O24 0.00214 -0.00026 -0.00314
Cr1 -0.00273 0.00253 -0.00795
Cr2 0.00042 0.00795 0.01337
Cr3 -0.00308 -0.00557 0.00550
Cr4 0.05985 -0.40157 0.27082
Cr5 -0.00173 0.00180 -0.00310
Cr6 0.00237 0.01402 -0.00551
Cu1 -0.00431 0.00054 -0.00439
Pa1 0.00486 0.02935 0.00103
Pa2 -0.00116 -0.00971 -0.01176

O5 moved by -0.00073 -0.00509 0.01409
Li1 0.00051 0.00107 -0.00258
O1 -0.00228 -0.02029 0.00662
O2 -0.00026 0.00551 0.00731
O3 0.00042 -0.00661 -0.00872
O4 -0.00581 0.00516 0.00341
O5 -0.05591 0.41470 -0.41964
O6 0.00263 -0.00688 0.00575
O7 0.00879 0.00879 0.05604
O8 -0.00132 0.00041 0.00054
O9 0.00178 -0.00001 0.00415
O10 -0.00078 -0.00605 0.00482
O11 0.00357 -0.00450 -0.00358
O12 -0.00180 0.00091 -0.01219
O13 -0.00117 0.00230 0.00292
O14 -0.00406 -0.01087 0.00599
O15 -0.00048 -0.00099 0.00227
O16 0.00222 0.00106 -0.00146
O17 0.00231 0.00046 -0.00031
O18 -0.04466 -0.03279 -0.00242
O19 0.04523 -0.02663 -0.01832
O20 0.00158 0.00256 0.00163
O21 -0.00256 -0.00190 0.00291
O22 -0.00477 -0.00681 -0.00346
O23 0.02046 0.01778 0.00905
O24 0.00131 0.00033 -0.00066
Cr1 -0.00276 0.00253 -0.01082
Cr2 0.00165 0.00649 0.01143
Cr3 -0.01128 -0.01308 0.00384
Cr4 0.05268 -0.37684 0.38495
Cr5 -0.00202 0.00228 -0.00554
Cr6 -0.00024 0.01595 -0.00239
Cu1 -0.00487 0.00230 -0.00446
Pa1 0.00519 0.03730 0.00074
Pa2 -0.00327 -0.01364 -0.01783

O5 moved by 0.00073 0.00509 -0.01409
Li1 -0.00208 0.00007 0.00496
O1 0.00212 0.01527 -0.00814
O2 -0.00042 0.00383 -0.00095
O3 0.00043 -0.00012 0.00434
O4 0.00380 0.00233 -0.00032
O5 0.05965 -0.43675 0.43304
O6 0.00151 -0.00342 0.00187
O7 -0.00443 -0.00435 -0.04408
O8 -0.00312 -0.00631 -0.01526
O9 0.00308 0.00770 -0.00932
O10 -0.00137 -0.00087 0.00300
O11 -0.00154 0.01044 -0.00319
O12 -0.00327 -0.00826 0.01538
O13 -0.00457 0.00190 -0.00038
O14 -0.00389 0.00281 -0.00169
O15 -0.00609 0.00334 -0.00546
O16 -0.00423 -0.00230 0.00440
O17 -0.00287 -0.00553 -0.01107
O18 0.04090 0.03008 0.00141
O19 -0.04027 0.02331 0.01507
O20 0.00483 0.00195 -0.00081
O21 0.00288 0.00189 -0.00378
O22 0.00466 0.01174 0.01468
O23 -0.00750 -0.01010 -0.01045
O24 0.00661 -0.00309 0.00552
Cr1 -0.00038 -0.00229 0.00170
Cr2 0.00216 -0.00624 -0.00396
Cr3 0.00694 0.01194 0.00041
Cr4 -0.05932 0.40465 -0.41007
Cr5 0.00023 0.00226 0.00964
Cr6 0.00360 -0.01870 -0.00388
Cu1 0.00331 -0.00302 0.00236
Pa1 -0.00017 -0.03525 0.00417
Pa2 -0.00122 0.01111 0.01087

O6 moved by 0.01500 -0.00001 -0.00004
Li1 -0.00272 0.00135 -0.00019
O1 0.00433 -0.00563 -0.00218
O2 0.01025 0.00419 0.00126
O3 -0.00053 -0.00288 0.00078
O4 0.00031 0.01578 -0.00407
O5 -0.00151 0.00467 -0.00381
O6 -0.07228 0.03281 -0.02216
O7 0.00226 0.00259 0.00756
O8 -0.00650 -0.00566 -0.00207
O9 0.00268 0.00503 -0.00497
O10 -0.00052 -0.00480 0.00419
O11 0.00076 0.00352 -0.00350
O12 -0.00274 -0.00311 0.00084
O13 -0.00115 -0.01601 0.01606
O14 -0.00115 0.00007 0.00739
O15 -0.00246 0.00112 -0.00195
O16 -0.00237 -0.00110 0.00299
O17 -0.00048 -0.00335 -0.00635
O18 -0.00288 -0.00156 -0.00041
O19 0.00281 -0.00149 -0.00187
O20 -0.01338 0.01291 -0.01579
O21 0.00076 0.00045 -0.00077
O22 0.00026 0.00319 0.00643
O23 0.00445 -0.00043 0.00026
O24 0.00489 -0.00154 0.00302
Cr1 -0.00272 0.00069 -0.00449
Cr2 0.00217 -0.00073 0.00195
Cr3 0.00372 -0.00067 0.00212
Cr4 -0.00047 -0.00167 -0.00194
Cr5 0.07170 -0.03366 0.04141
Cr6 -0.00289 -0.00268 -0.00349
Cu1 0.00699 -0.00317 -0.01372
Pa1 0.00334 -0.00091 0.00186
Pa2 -0.00496 0.00270 -0.00435

O6 moved by -0.01500 0.00001 0.00004
Li1 0.00165 -0.00042 0.00108
O1 -0.00424 0.00070 0.00042
O2 -0.01102 0.00524 0.00525
O3 0.00134 -0.00402 -0.00528
O4 -0.00240 -0.00809 0.00706
O5 -0.00174 0.00554 -0.00468
O6 0.07799 -0.04592 0.03243
O7 0.00239 0.00196 0.00593
O8 0.00193 -0.00049 -0.01298
O9 0.00219 0.00262 -0.00010
O10 -0.00164 -0.00215 0.00364
O11 0.00136 0.00217 -0.00324
O12 -0.00229 -0.00418 0.00225
O13 -0.00479 0.01990 -0.01328
O14 -0.00683 -0.00804 -0.00314
O15 -0.00405 0.00118 -0.00117
O16 0.00049 -0.00012 -0.00020
O17 -0.00006 -0.00169 -0.00501
O18 -0.00186 -0.00168 -0.00089
O19 0.00302 -0.00205 -0.00211
O20 0.01983 -0.00866 0.01681
O21 -0.00053 -0.00052 -0.00001
O22 -0.00044 0.00166 0.00471
O23 0.00863 0.00819 -0.00159
O24 0.00301 -0.00122 0.00170
Cr1 -0.00043 -0.00037 -0.00477
Cr2 0.00156 0.00128 0.00571
Cr3 -0.00816 -0.00069 0.00215
Cr4 -0.00011 -0.00238 0.00004
Cr5 -0.07462 0.04170 -0.04032
Cr6 0.00622 0.00013 -0.00274
Cu1 -0.00857 0.00242 0.01179
Pa1 0.00163 0.00357 0.00312
Pa2 0.00051 -0.00559 -0.00255

O6 moved by -0.00190 0.01488 0.00004
Li1 0.00158 0.00001 0.00320
O1 0.00144 -0.00413 -0.00240
O2 -0.00129 0.00967 0.01025
O3 0.00086 -0.00391 -0.00035
O4 0.00406 0.01447 -0.01090
O5 -0.00177 0.00592 -0.00584
O6 0.05011 -0.37914 0.25333
O7 0.00193 0.00072 0.00317
O8 -0.00418 -0.03866 -0.03299
O9 0.00211 0.00399 0.00294
O10 -0.00310 0.00282 0.00367
O11 0.00077 0.00506 -0.00364
O12 -0.00173 -0.00009 -0.00387
O13 -0.02386 0.02647 -0.00411
O14 -0.00006 -0.00174 0.00709
O15 -0.00068 -0.00019 0.00377
O16 -0.00025 0.00084 0.00037
O17 0.00278 0.00348 -0.00156
O18 -0.00223 -0.00266 -0.00130
O19 0.00336 -0.00263 -0.00271
O20 0.02909 0.02516 -0.00539
O21 -0.00455 -0.00187 0.00403
O22 0.00029 0.00308 0.00633
O23 0.00901 0.01057 -0.00512
O24 0.00248 0.00043 0.00014
Cr1 -0.00067 -0.00783 -0.01382
Cr2 0.00298 -0.00387 0.00493
Cr3 -0.00545 -0.01220 0.00619
Cr4 -0.00016 -0.00119 0.00307
Cr5 -0.04895 0.35245 -0.24737
Cr6 0.00030 0.00097 -0.00530
Cu1 -0.01115 0.01113 0.02988
Pa1 0.00132 0.00745 0.00675
Pa2 -0.00441 -0.02461 -0.00239

O6 moved by 0.00190 -0.01488 -0.00004
Li1 -0.00268 0.00098 -0.00237
O1 -0.00155 -0.00067 0.00079
O2 0.00057 -0.00055 -0.00403
O3 -0.00003 -0.00303 -0.00425
O4 -0.00591 -0.00693 0.01378
O5 -0.00148 0.00427 -0.00262
O6 -0.04807 0.38402 -0.26577
O7 0.00271 0.00383 0.01031
O8 -0.00019 0.03400 0.01874
O9 0.00274 0.00370 -0.00810
O10 0.00096 -0.00981 0.00416
O11 0.00135 0.00059 -0.00308
O12 -0.00330 -0.00722 0.00701
O13 0.01847 -0.02266 0.00685
O14 -0.00790 -0.00613 -0.00277
O15 -0.00594 0.00251 -0.00695
O16 -0.00160 -0.00207 0.00240
O17 -0.00330 -0.00846 -0.00978
O18 -0.00252 -0.00058 0.00001
O19 0.00248 -0.00091 -0.00127
O20 -0.02289 -0.02076 0.00631
O21 0.00491 0.00184 -0.00492
O22 -0.00040 0.00182 0.00490
O23 0.00396 -0.00275 0.00368
O24 0.00538 -0.00320 0.00456
Cr1 -0.00245 0.00836 0.00484
Cr2 0.00076 0.00449 0.00273
Cr3 0.00096 0.01090 -0.00186
Cr4 -0.00041 -0.00284 -0.00498
Cr5 0.04912 -0.36447 0.27123
Cr6 0.00296 -0.00374 -0.00105
Cu1 0.00979 -0.01136 -0.03220
Pa1 0.00363 -0.00495 -0.00187
Pa2 -0.00014 0.02176 -0.00443

O6 moved by -0.00073 -0.00509 0.01409
Li1 -0.00324 0.00154 -0.00256
O1 -0.00840 0.00134 0.00292
O2 -0.00092 0.00087 -0.00390
O3 -0.00044 -0.00570 -0.01413
O4 -0.00849 -0.01893 0.01543
O5 -0.00135 0.00416 -0.00197
O6 -0.03747 0.38007 -0.40668
O7 0.00264 0.00372 0.00947
O8 -0.00013 -0.00013 0.03011
O9 0.00225 0.00365 -0.00678
O10 0.00035 -0.00830 0.00360
O11 0.00293 -0.00372 -0.00139
O12 -0.00316 -0.00771 0.00909
O13 0.01828 -0.00894 -0.01151
O14 0.01124 0.01656 0.01867
O15 -0.00637 0.00246 -0.00521
O16 0.00181 -0.00154 -0.00064
O17 -0.00297 -0.00753 -0.01045
O18 -0.00235 -0.00053 0.00001
O19 0.00309 -0.00104 -0.00093
O20 -0.02903 -0.01882 -0.00096
O21 0.00355 0.00088 -0.00402
O22 0.00073 0.00254 0.00682
O23 0.00380 0.00019 0.00311
O24 0.00259 -0.00252 0.00250
Cr1 -0.00130 0.00664 0.00423
Cr2 0.00054 0.01016 0.00607
Cr3 -0.00307 0.00886 -0.00185
Cr4 -0.00064 -0.00274 -0.00497
Cr5 0.05340 -0.35784 0.37091
Cr6 -0.00387 -0.00564 -0.00322
Cu1 0.00263 -0.00728 0.00361
Pa1 0.00116 -0.00287 -0.00427
Pa2 0.00218 0.01817 -0.00111

O6 moved by 0.00073 0.00509 -0.01409
Li1 0.00217 -0.00057 0.00338
O1 0.00845 -0.00618 -0.00460
O2 0.00023 0.00824 0.01002
O3 0.00133 -0.00122 0.00959
O4 0.00684 0.02653 -0.01267
O5 -0.00191 0.00597 -0.00644
O6 0.03532 -0.36081 0.39595
O7 0.00202 0.00090 0.00423
O8 -0.00395 -0.00550 -0.04303
O9 0.00270 0.00420 0.00122
O10 -0.00240 0.00107 0.00425
O11 -0.00092 0.00962 -0.00542
O12 -0.00188 0.00037 -0.00588
O13 -0.02239 0.01232 0.01340
O14 -0.01894 -0.02447 -0.01431
O15 -0.00018 -0.00012 0.00192
O16 -0.00400 0.00024 0.00368
O17 0.00231 0.00224 -0.00117
O18 -0.00237 -0.00263 -0.00128
O19 0.00274 -0.00244 -0.00300
O20 0.03411 0.02256 0.00146
O21 -0.00318 -0.00088 0.00308
O22 -0.00080 0.00242 0.00446
O23 0.00931 0.00762 -0.00448
O24 0.00555 -0.00032 0.00242
Cr1 -0.00189 -0.00598 -0.01316
Cr2 0.00323 -0.00971 0.00144
Cr3 -0.00158 -0.00982 0.00628
Cr4 0.00005 -0.00131 0.00287
Cr5 -0.05105 0.33353 -0.34339
Cr6 0.00693 0.00265 -0.00290
Cu1 -0.00293 0.00647 -0.01076
Pa1 0.00387 0.00480 0.00886
Pa2 -0.00678 -0.01978 -0.00604

O7 moved by 0.01500 -0.00001 -0.00004
Li1 -0.00040 0.00069 -0.00036
O1 0.00001 -0.00265 -0.00086
O2 -0.00044 0.00455 0.00316
O3 0.00133 -0.00295 -0.00191
O4 -0.00113 0.00358 0.00168
O5 -0.00502 0.00205 0.00129
O6 0.00201 -0.00554 0.00397
O7 -0.08236 -0.01659 -0.05612
O8 0.00281 -0.00719 -0.00674
O9 0.00234 0.00377 -0.00183
O10 -0.00120 -0.00275 0.00425
O11 0.00069 0.00452 -0.00380
O12 -0.00162 -0.00397 0.00351
O13 0.00359 0.00037 0.00933
O14 -0.00396 -0.00394 0.00224
O15 -0.00351 0.00119 -0.00201
O16 0.00781 0.00983 -0.00119
O17 0.00011 -0.00207 -0.00496
O18 0.00069 0.01171 0.02083
O19 -0.01074 -0.00419 -0.01763
O20 0.01459 0.00254 -0.01082
O21 0.00049 0.00009 -0.00082
O22 0.00019 0.00266 0.00600
O23 0.00678 0.00414 -0.00045
O24 0.01241 -0.01168 0.00458
Cr1 -0.00116 0.00018 -0.00419
Cr2 -0.00665 -0.00003 0.00537
Cr3 -0.00246 -0.00034 0.00032
Cr4 0.06984 0.02311 0.05563
Cr5 -0.00589 0.00192 0.00318
Cr6 0.00174 -0.00101 -0.00354
Cu1 -0.00100 -0.00023 -0.00117
Pa1 -0.00319 -0.00302 0.00423
Pa2 0.00329 -0.00873 -0.01117

O7 moved by -0.01500 0.00001 0.00004
Li1 -0.00072 0.00026 0.00125
O1 0.00002 -0.00224 -0.00082
O2 -0.00024 0.00479 0.00317
O3 -0.00049 -0.00396 -0.00257
O4 -0.00093 0.00396 0.00143
O5 0.00170 0.00834 -0.00982
O6 0.00214 -0.00475 0.00362
O7 0.08881 0.02197 0.07281
O8 -0.00745 0.00153 -0.00777
O9 0.00250 0.00388 -0.00327
O10 -0.00097 -0.00417 0.00356
O11 0.00142 0.00116 -0.00294
O12 -0.00340 -0.00337 -0.00037
O13 -0.00931 0.00386 -0.00690
O14 -0.00407 -0.00399 0.00200
O15 -0.00306 0.00114 -0.00118
O16 -0.00983 -0.01129 0.00405
O17 -0.00064 -0.00297 -0.00642
O18 -0.00545 -0.01464 -0.02168
O19 0.01666 0.00077 0.01379
O20 -0.00799 0.00198 0.01133
O21 -0.00019 -0.00013 -0.00002
O22 -0.00035 0.00218 0.00517
O23 0.00630 0.00355 -0.00085
O24 -0.00440 0.00868 0.00020
Cr1 -0.00196 0.00013 -0.00494
Cr2 0.01042 0.00056 0.00221
Cr3 -0.00196 -0.00096 0.00392
Cr4 -0.07188 -0.02872 -0.06115
Cr5 0.00396 0.00249 0.00063
Cr6 0.00161 -0.00156 -0.00268
Cu1 -0.00045 -0.00055 -0.00098
Pa1 0.00811 0.00563 0.00059
Pa2 -0.00791 0.00643 0.00462

O7 moved by -0.00190 0.01488 0.00004
Li1 0.00041 0.00092 -0.00319
O1 0.00035 -0.00481 -0.00012
O2 -0.00027 0.00553 0.00279
O3 -0.00110 -0.00979 -0.00712
O4 -0.00179 0.00326 0.00212
O5 -0.00321 -0.03585 -0.01281
O6 0.00239 -0.00662 0.00475
O7 -0.00718 -0.14864 -0.17079
O8 -0.00753 -0.00616 -0.01599
O9 0.00091 -0.00045 0.00795
O10 -0.00659 0.00955 0.00224
O11 -0.00184 0.01326 -0.00540
O12 -0.00279 -0.00548 0.01014
O13 0.00617 -0.00551 0.00479
O14 -0.00347 -0.00416 0.00295
O15 -0.00552 0.00308 -0.00462
O16 0.01688 0.01268 -0.00540
O17 0.00687 0.00588 0.00418
O18 0.02553 0.01981 0.00784
O19 -0.01691 0.01843 0.01040
O20 -0.01001 -0.00558 0.00673
O21 0.00343 0.00214 -0.00466
O22 0.00197 0.00671 0.01000
O23 0.00891 0.00525 0.00063
O24 -0.01580 0.01409 -0.00540
Cr1 -0.00271 -0.00782 0.00165
Cr2 0.00373 0.00052 0.02233
Cr3 -0.00481 -0.00024 -0.00820
Cr4 0.01610 0.13249 0.15052
Cr5 0.00028 0.01401 0.00779
Cr6 0.00046 0.00209 -0.00937
Cu1 -0.00107 0.00039 -0.00171
Pa1 0.00144 -0.02537 0.00937
Pa2 -0.00323 -0.00359 -0.01437

O7 moved by 0.00190 -0.01488 -0.00004
Li1 -0.00154 0.00002 0.00411
O1 -0.00032 -0.00007 -0.00156
O2 -0.00041 0.00378 0.00353
O3 0.00199 0.00308 0.00273
O4 -0.00024 0.00430 0.00098
O5 -0.00005 0.04557 0.00435
O6 0.00175 -0.00367 0.00285
O7 0.01097 0.15508 0.18109
O8 0.00306 0.00044 0.00170
O9 0.00398 0.00819 -0.01332
O10 0.00454 -0.01674 0.00562
O11 0.00399 -0.00771 -0.00131
O12 -0.00226 -0.00181 -0.00714
O13 -0.01217 0.00998 -0.00222
O14 -0.00455 -0.00379 0.00128
O15 -0.00099 -0.00080 0.00150
O16 -0.01940 -0.01428 0.00841
O17 -0.00756 -0.01110 -0.01575
O18 -0.03056 -0.02340 -0.00878
O19 0.02313 -0.02222 -0.01391
O20 0.01663 0.01038 -0.00592
O21 -0.00321 -0.00220 0.00389
O22 -0.00216 -0.00196 0.00107
O23 0.00413 0.00242 -0.00196
O24 0.02439 -0.01736 0.01037
Cr1 -0.00041 0.00826 -0.01088
Cr2 -0.00001 -0.00014 -0.01507
Cr3 0.00042 -0.00106 0.01264
Cr4 -0.01596 -0.13656 -0.14948
Cr5 -0.00209 -0.00980 -0.00408
Cr6 0.00290 -0.00469 0.00328
Cu1 -0.00038 -0.00116 -0.00042
Pa1 0.00359 0.02841 -0.00463
Pa2 -0.00121 0.00060 0.00704

O7 moved by -0.00073 -0.00509 0.01409
Li1 0.00122 0.00161 -0.00604
O1 0.00033 -0.00510 0.00058
O2 -0.00069 0.00080 0.00342
O3 -0.00066 -0.00864 -0.00697
O4 -0.00195 0.00253 0.00283
O5 0.00513 -0.01273 0.03778
O6 0.00272 -0.00789 0.00495
O7 -0.05097 -0.12355 -0.43144
O8 0.00001 -0.00944 -0.01849
O9 0.00083 -0.00060 0.00849
O10 -0.00578 0.00647 0.00346
O11 -0.00197 0.01301 -0.00552
O12 -0.00271 -0.00579 0.01134
O13 0.01666 -0.00212 0.01576
O14 -0.00301 -0.00406 0.00367
O15 -0.00823 0.00266 -0.00696
O16 0.00634 0.00149 -0.00734
O17 0.00739 0.00688 0.00628
O18 0.03976 0.02958 -0.01845
O19 -0.03728 0.03125 -0.00407
O20 -0.02173 -0.00201 0.01316
O21 0.00629 0.00027 -0.00650
O22 0.00265 0.00835 0.01183
O23 0.01114 0.00706 0.00264
O24 -0.00211 -0.00012 -0.00539
Cr1 -0.00077 0.00195 0.00194
Cr2 0.00175 -0.00072 0.01902
Cr3 -0.00688 -0.00093 -0.01158
Cr4 0.04248 0.11133 0.39371
Cr5 0.00296 0.01887 0.01085
Cr6 0.00021 0.00252 -0.01279
Cu1 -0.00194 0.00122 -0.00184
Pa1 0.00045 -0.03184 0.01847
Pa2 -0.00162 -0.03232 -0.02678

O7 moved by 0.00073 0.00509 -0.01409
Li1 -0.00230 -0.00064 0.00686
O1 -0.00030 0.00020 -0.00226
O2 0.00001 0.00855 0.00291
O3 0.00150 0.00170 0.00243
O4 -0.00008 0.00499 0.00026
O5 -0.00813 0.02282 -0.04477
O6 0.00141 -0.00239 0.00265
O7 0.05152 0.11600 0.42422
O8 -0.00439 0.00356 0.00401
O9 0.00403 0.00830 -0.01366
O10 0.00366 -0.01347 0.00435
O11 0.00402 -0.00711 -0.00126
O12 -0.00235 -0.00152 -0.00824
O13 -0.02276 0.00628 -0.01355
O14 -0.00499 -0.00389 0.00057
O15 0.00168 -0.00032 0.00379
O16 -0.00820 -0.00260 0.01021
O17 -0.00794 -0.01195 -0.01769
O18 -0.04388 -0.03246 0.01651
O19 0.04249 -0.03435 -0.00010
O20 0.02856 0.00655 -0.01247
O21 -0.00600 -0.00031 0.00567
O22 -0.00279 -0.00345 -0.00063
O23 0.00200 0.00068 -0.00391
O24 0.00985 -0.00246 0.01014
Cr1 -0.00235 -0.00163 -0.01114
Cr2 0.00204 0.00113 -0.01117
Cr3 0.00238 -0.00040 0.01584
Cr4 -0.03913 -0.10389 -0.37461
Cr5 -0.00486 -0.01443 -0.00712
Cr6 0.00313 -0.00510 0.00656
Cu1 0.00047 -0.00196 -0.00029
Pa1 0.00461 0.03411 -0.01359
Pa2 -0.00290 0.02947 0.01949

O8 moved by 0.01500 -0.00001 -0.00004
Li1 -0.00054 0.00055 0.00046
O1 0.00013 -0.00295 -0.00081
O2 0.00031 0.00553 0.00379
O3 0.00035 -0.00387 -0.00287
O4 -0.00092 0.00274 0.00141
O5 -0.00174 0.00428 -0.00360
O6 -0.00213 -0.00768 0.00460
O7 0.00756 -0.00247 0.00767
O8 -0.08752 -0.02294 -0.07369
O9 0.00314 0.00400 -0.00228
O10 -0.00156 -0.00156 0.00337
O11 0.00051 0.00488 -0.00325
O12 -0.00259 -0.00378 0.00270
O13 -0.01320 -0.00337 -0.01393
O14 -0.00361 -0.00300 0.00213
O15 0.00583 -0.00925 0.00097
O16 -0.00207 -0.00074 0.00210
O17 -0.00046 -0.00296 -0.00634
O18 0.00899 -0.00081 -0.01113
O19 0.00890 -0.00341 0.00583
O20 0.00352 0.01278 0.02008
O21 0.00926 0.01078 -0.00282
O22 0.00041 0.00303 0.00661
O23 0.00731 0.00420 -0.00050
O24 0.00496 -0.00163 0.00289
Cr1 -0.00998 -0.00067 -0.00302
Cr2 0.00241 -0.00013 0.00393
Cr3 -0.00307 -0.00011 0.00220
Cr4 -0.00514 -0.00214 -0.00031
Cr5 0.06903 0.03339 0.06794
Cr6 0.00147 -0.00151 -0.00390
Cu1 -0.00059 0.00020 0.00069
Pa1 0.00844 -0.00925 -0.00821
Pa2 -0.00740 -0.00209 -0.00272

O8 moved by -0.01500 0.00001 0.00004
Li1 -0.00057 0.00040 0.00040
O1 -0.00009 -0.00198 -0.00086
O2 -0.00099 0.00378 0.00253
O3 0.00049 -0.00306 -0.00167
O4 -0.00112 0.00479 0.00170
O5 -0.00152 0.00588 -0.00486
O6 0.00632 -0.00277 0.00302
O7 -0.00270 0.00684 0.00572
O8 0.08119 0.01625 0.05598
O9 0.00171 0.00370 -0.00289
O10 -0.00060 -0.00532 0.00442
O11 0.00161 0.00084 -0.00350
O12 -0.00244 -0.00352 0.00042
O13 0.00748 0.00741 0.01639
O14 -0.00439 -0.00494 0.00212
O15 -0.01246 0.01182 -0.00417
O16 0.00011 -0.00049 0.00074
O17 -0.00010 -0.00211 -0.00508
O18 -0.01391 -0.00240 0.01013
O19 -0.00303 -0.00016 -0.00968
O20 0.00288 -0.00855 -0.01970
O21 -0.00888 -0.01059 0.00196
O22 -0.00059 0.00181 0.00455
O23 0.00581 0.00352 -0.00079
O24 0.00301 -0.00114 0.00188
Cr1 0.00684 0.00101 -0.00603
Cr2 0.00134 0.00069 0.00373
Cr3 -0.00140 -0.00119 0.00206
Cr4 0.00467 -0.00181 -0.00137
Cr5 -0.06934 -0.02732 -0.06039
Cr6 0.00184 -0.00105 -0.00231
Cu1 -0.00087 -0.00097 -0.00281
Pa1 -0.00329 0.01131 0.01259
Pa2 0.00300 -0.00068 -0.00422

O8 moved by -0.00190 0.01488 0.00004
Li1 -0.00061 0.00106 0.00071
O1 -0.00011 -0.00336 -0.00040
O2 -0.00190 -0.00249 -0.00297
O3 0.00064 -0.00333 -0.00468
O4 -0.00067 0.00086 0.00215
O5 -0.00126 0.00266 -0.00161
O6 0.00004 -0.04120 -0.00686
O7 -0.00266 -0.00105 -0.00206
O8 -0.01127 -0.15236 -0.17877
O9 0.00242 0.00325 0.00327
O10 -0.00470 0.00959 0.00080
O11 -0.00639 0.02072 -0.00551
O12 -0.00441 -0.00853 0.01427
O13 -0.01761 0.01877 0.01239
O14 -0.00205 -0.00271 0.00330
O15 -0.02421 0.01828 -0.00886
O16 -0.00048 0.00112 -0.00070
O17 0.00092 0.00072 -0.00334
O18 -0.01616 -0.00978 0.00627
O19 0.01103 -0.00878 0.00143
O20 0.02806 0.02154 0.00729
O21 0.01818 0.01363 -0.00635
O22 0.00841 0.01280 0.01802
O23 0.00827 0.00431 0.00015
O24 0.00432 0.00030 0.00099
Cr1 0.00122 -0.00020 0.01569
Cr2 0.00071 -0.00947 0.01000
Cr3 -0.00494 0.00313 -0.00345
Cr4 0.00147 0.01074 0.00376
Cr5 0.01470 0.13302 0.15032
Cr6 -0.00046 -0.00186 -0.01320
Cu1 -0.00121 0.00011 0.00116
Pa1 0.00295 -0.00765 -0.01510
Pa2 -0.00223 -0.02384 0.00190

O8 moved by 0.00190 -0.01488 -0.00004
Li1 -0.00050 -0.00010 0.00016
O1 0.00016 -0.00159 -0.00128
O2 0.00118 0.01157 0.00914
O3 0.00021 -0.00358 0.00015
O4 -0.00135 0.00662 0.00095
O5 -0.00199 0.00748 -0.00681
O6 0.00416 0.03155 0.01427
O7 0.00734 0.00547 0.01520
O8 0.00780 0.14502 0.16787
O9 0.00245 0.00444 -0.00839
O10 0.00248 -0.01629 0.00695
O11 0.00833 -0.01459 -0.00130
O12 -0.00067 0.00113 -0.01085
O13 0.01175 -0.01450 -0.01029
O14 -0.00589 -0.00517 0.00097
O15 0.01698 -0.01542 0.00548
O16 -0.00149 -0.00235 0.00353
O17 -0.00147 -0.00573 -0.00803
O18 0.01119 0.00628 -0.00754
O19 -0.00491 0.00498 -0.00541
O20 -0.02146 -0.01674 -0.00680
O21 -0.01730 -0.01330 0.00535
O22 -0.00839 -0.00774 -0.00661
O23 0.00488 0.00343 -0.00143
O24 0.00366 -0.00304 0.00376
Cr1 -0.00432 0.00070 -0.02437
Cr2 0.00305 0.00980 -0.00227
Cr3 0.00041 -0.00437 0.00761
Cr4 -0.00204 -0.01444 -0.00534
Cr5 -0.01744 -0.12882 -0.14956
Cr6 0.00372 -0.00075 0.00683
Cu1 -0.00031 -0.00089 -0.00313
Pa1 0.00205 0.01018 0.02004
Pa2 -0.00226 0.02078 -0.00882

O8 moved by -0.00073 -0.00509 0.01409
Li1 -0.00046 0.00152 -0.00128
O1 -0.00001 -0.00411 -0.00002
O2 -0.00167 -0.00009 -0.00147
O3 0.00031 -0.00768 -0.00547
O4 -0.00086 0.00106 0.00301
O5 -0.00125 0.00057 0.00082
O6 0.00827 -0.01633 0.03484
O7 0.00396 -0.00447 -0.00473
O8 -0.05168 -0.11533 -0.40316
O9 0.00231 0.00299 0.00287
O10 -0.00369 0.00620 0.00165
O11 -0.00644 0.02001 -0.00494
O12 -0.00436 -0.00864 0.01500
O13 -0.03256 0.02755 -0.00147
O14 -0.00003 -0.00057 0.00477
O15 -0.00936 0.00263 -0.00933
O16 0.00031 -0.00124 -0.00115
O17 0.00126 0.00149 -0.00221
O18 -0.02515 -0.00354 0.01235
O19 0.01900 -0.00351 0.01285
O20 0.03758 0.02676 -0.01663
O21 0.00803 0.00293 -0.00928
O22 0.00871 0.01381 0.01989
O23 0.00899 0.00460 0.00090
O24 0.00351 -0.00093 -0.00025
Cr1 -0.00147 -0.00182 0.01043
Cr2 0.00262 -0.00034 0.01025
Cr3 -0.00549 0.00338 -0.00673
Cr4 0.00486 0.01407 0.00565
Cr5 0.03664 0.10536 0.36488
Cr6 -0.00183 -0.00238 -0.01460
Cu1 -0.00218 -0.00090 -0.00064
Pa1 0.00529 -0.04066 -0.02598
Pa2 -0.00319 -0.02240 0.00918

O8 moved by 0.00073 0.00509 -0.01409
Li1 -0.00064 -0.00056 0.00210
O1 0.00005 -0.00079 -0.00164
O2 0.00098 0.00942 0.00782
O3 0.00054 0.00077 0.00102
O4 -0.00115 0.00642 0.00008
O5 -0.00200 0.00958 -0.00924
O6 -0.00432 0.00618 -0.02870
O7 0.00062 0.00901 0.01800
O8 0.05127 0.12155 0.40796
O9 0.00256 0.00468 -0.00799
O10 0.00159 -0.01332 0.00621
O11 0.00850 -0.01419 -0.00181
O12 -0.00069 0.00130 -0.01181
O13 0.02737 -0.02367 0.00422
O14 -0.00801 -0.00742 -0.00056
O15 0.00296 -0.00048 0.00613
O16 -0.00224 0.00000 0.00396
O17 -0.00182 -0.00659 -0.00919
O18 0.01999 0.00031 -0.01351
O19 -0.01276 0.00001 -0.01645
O20 -0.03178 -0.02251 0.01806
O21 -0.00778 -0.00309 0.00835
O22 -0.00883 -0.00891 -0.00866
O23 0.00410 0.00310 -0.00218
O24 0.00441 -0.00186 0.00499
Cr1 -0.00169 0.00228 -0.01972
Cr2 0.00112 0.00086 -0.00253
Cr3 0.00100 -0.00464 0.01095
Cr4 -0.00535 -0.01800 -0.00719
Cr5 -0.04225 -0.11236 -0.38061
Cr6 0.00518 -0.00018 0.00833
Cu1 0.00066 0.00014 -0.00138
Pa1 -0.00027 0.04310 0.03113
Pa2 -0.00135 0.01988 -0.01612

O9 moved by 0.01500 -0.00001 -0.00004
Li1 -0.00058 -0.00060 0.00025
O1 -0.00895 -0.00943 0.01070
O2 -0.00035 0.00487 0.00334
O3 0.00056 -0.00386 -0.00341
O4 -0.00244 0.00475 0.00172
O5 -0.00184 0.00588 -0.00467
O6 0.00232 -0.00545 0.00346
O7 0.00223 0.00069 0.00444
O8 -0.00150 -0.00286 -0.00741
O9 -0.07668 -0.01865 0.01693
O10 -0.00300 -0.00270 0.00579
O11 0.00079 0.00372 -0.00384
O12 0.00174 -0.00003 0.00725
O13 0.01137 -0.01174 -0.00476
O14 -0.00672 0.01671 -0.01878
O15 -0.00344 0.00124 -0.00202
O16 0.00269 -0.00002 -0.00149
O17 0.00866 0.00821 -0.00636
O18 -0.00230 -0.00169 -0.00056
O19 0.00330 -0.00255 -0.00213
O20 0.00962 0.01139 0.01228
O21 0.00080 0.00000 -0.00132
O22 -0.00597 -0.00418 -0.00159
O23 0.00871 0.00422 -0.00034
O24 0.00022 -0.00059 -0.00129
Cr1 -0.00209 -0.00065 -0.00333
Cr2 0.00180 0.00006 0.00669
Cr3 -0.00466 -0.00260 -0.00232
Cr4 -0.00054 -0.00186 0.00072
Cr5 -0.01034 0.00326 0.00237
Cr6 0.06408 0.00109 -0.00455
Cu1 -0.00168 -0.00149 0.00053
Pa1 0.00600 0.00486 0.00386
Pa2 0.00812 0.00002 -0.01017

O9 moved by -0.01500 0.00001 0.00004
Li1 -0.00052 0.00158 0.00062
O1 0.00903 0.00471 -0.01248
O2 -0.00033 0.00444 0.00299
O3 0.00028 -0.00306 -0.00110
O4 0.00041 0.00278 0.00138
O5 -0.00141 0.00431 -0.00379
O6 0.00182 -0.00485 0.00411
O7 0.00241 0.00385 0.00907
O8 -0.00294 -0.00297 -0.00722
O9 0.08180 0.02811 -0.02391
O10 0.00084 -0.00431 0.00206
O11 0.00131 0.00203 -0.00291
O12 -0.00688 -0.00736 -0.00426
O13 -0.01741 0.01623 0.00758
O14 -0.00132 -0.02410 0.02255
O15 -0.00312 0.00110 -0.00115
O16 -0.00458 -0.00120 0.00428
O17 -0.00936 -0.01352 -0.00490
O18 -0.00244 -0.00153 -0.00073
O19 0.00254 -0.00099 -0.00184
O20 -0.00323 -0.00673 -0.01133
O21 -0.00052 -0.00004 0.00049
O22 0.00587 0.00912 0.01293
O23 0.00439 0.00347 -0.00096
O24 0.00768 -0.00218 0.00604
Cr1 -0.00103 0.00101 -0.00583
Cr2 0.00195 0.00049 0.00096
Cr3 0.00016 0.00125 0.00664
Cr4 -0.00004 -0.00216 -0.00266
Cr5 0.00863 0.00117 0.00175
Cr6 -0.06081 -0.00617 0.00097
Cu1 0.00024 0.00067 -0.00268
Pa1 -0.00106 -0.00244 0.00095
Pa2 -0.01236 -0.00270 0.00240

O9 moved by -0.00190 0.01488 0.00004
Li1 -0.00076 -0.00549 -0.00143
O1 -0.01465 0.02310 -0.00827
O2 0.00007 0.00760 0.00641
O3 0.00007 -0.00419 -0.00300
O4 -0.00341 0.00759 0.00263
O5 -0.00139 0.00896 -0.00681
O6 0.00325 -0.00483 0.00371
O7 0.00226 -0.00184 0.00079
O8 -0.00216 -0.00354 -0.00845
O9 -0.01099 -0.26934 0.18097
O10 -0.00662 0.01824 -0.00857
O11 0.00054 0.00434 -0.00550
O12 0.00068 -0.00649 0.01322
O13 0.00356 -0.00463 0.00431
O14 0.02344 0.00572 -0.00069
O15 -0.00733 0.00181 -0.00542
O16 0.00652 0.00087 -0.00619
O17 0.01551 0.01147 -0.00390
O18 -0.00200 -0.00117 -0.00005
O19 0.00385 -0.00338 -0.00133
O20 -0.00175 -0.00723 0.00629
O21 0.00576 0.00056 -0.00678
O22 -0.01487 -0.03203 -0.02285
O23 0.00458 0.00545 0.00013
O24 -0.00248 -0.00012 -0.00406
Cr1 -0.00228 -0.01223 0.00232
Cr2 0.00203 -0.00107 0.01221
Cr3 -0.00472 -0.00826 -0.01125
Cr4 -0.00079 -0.00514 0.00261
Cr5 -0.00151 0.00859 0.00100
Cr6 0.00721 0.24600 -0.18793
Cu1 -0.00168 -0.00242 -0.00079
Pa1 0.01347 0.01420 0.00985
Pa2 -0.01342 0.00889 0.04686

O9 moved by 0.00190 -0.01488 -0.00004
Li1 -0.00036 0.00641 0.00228
O1 0.01414 -0.02700 0.00611
O2 -0.00075 0.00168 -0.00011
O3 0.00076 -0.00273 -0.00153
O4 0.00133 -0.00009 0.00048
O5 -0.00186 0.00126 -0.00169
O6 0.00094 -0.00552 0.00388
O7 0.00239 0.00634 0.01265
O8 -0.00228 -0.00240 -0.00633
O9 0.01449 0.26777 -0.17225
O10 0.00452 -0.02534 0.01660
O11 0.00153 0.00151 -0.00129
O12 -0.00577 -0.00074 -0.01011
O13 -0.00908 0.00866 -0.00184
O14 -0.03073 -0.01342 0.00496
O15 0.00079 0.00052 0.00224
O16 -0.00838 -0.00207 0.00894
O17 -0.01627 -0.01656 -0.00735
O18 -0.00273 -0.00206 -0.00123
O19 0.00201 -0.00018 -0.00264
O20 0.00791 0.01149 -0.00562
O21 -0.00547 -0.00060 0.00592
O22 0.01443 0.03605 0.03368
O23 0.00854 0.00224 -0.00142
O24 0.01037 -0.00264 0.00875
Cr1 -0.00084 0.01259 -0.01142
Cr2 0.00171 0.00154 -0.00443
Cr3 0.00033 0.00695 0.01553
Cr4 0.00020 0.00110 -0.00446
Cr5 -0.00027 -0.00376 0.00313
Cr6 -0.00250 -0.23882 0.16855
Cu1 0.00025 0.00154 -0.00132
Pa1 -0.00835 -0.01163 -0.00492
Pa2 0.00900 -0.01209 -0.05370

O9 moved by -0.00073 -0.00509 0.01409
Li1 0.00014 0.00967 0.00425
O1 0.02921 -0.03260 -0.01473
O2 -0.00107 0.00091 -0.00165
O3 0.00094 -0.00153 0.00047
O4 0.00302 0.00181 0.00011
O5 -0.00193 -0.00216 0.00134
O6 -0.00068 -0.00024 0.00142
O7 0.00308 0.01406 0.02394
O8 -0.00199 0.00282 0.00054
O9 0.03210 0.25697 -0.32982
O10 0.01128 -0.04340 0.01777
O11 0.00291 -0.00457 0.00215
O12 0.00151 0.00923 -0.01074
O13 -0.03845 0.03282 0.00263
O14 -0.04993 -0.02340 -0.00111
O15 0.00365 0.00028 0.00539
O16 -0.02269 -0.00531 0.02195
O17 -0.02714 -0.03270 -0.02473
O18 -0.00226 -0.00092 -0.00046
O19 -0.00050 0.00301 -0.00153
O20 0.04500 0.04100 0.01442
O21 -0.01061 -0.00070 0.01220
O22 0.02815 0.03428 0.06810
O23 0.00653 0.00210 -0.00300
O24 0.02326 -0.00506 0.02069
Cr1 0.00072 0.01989 -0.01798
Cr2 0.00088 0.00592 -0.01660
Cr3 0.00111 0.00442 0.03391
Cr4 0.00123 -0.00058 -0.01405
Cr5 -0.00375 -0.02845 0.00238
Cr6 -0.01715 -0.22202 0.24113
Cu1 -0.00059 0.00205 -0.00273
Pa1 -0.01953 -0.02586 -0.02225
Pa2 0.00352 -0.01169 -0.01339

O9 moved by 0.00073 0.00509 -0.01409
Li1 -0.00125 -0.00875 -0.00336
O1 -0.03031 0.02830 0.01384
O2 0.00037 0.00832 0.00787
O3 -0.00009 -0.00531 -0.00491
O4 -0.00501 0.00580 0.00300
O5 -0.00132 0.01227 -0.00974
O6 0.00475 -0.00994 0.00598
O7 0.00157 -0.00929 -0.01011
O8 -0.00243 -0.00863 -0.01511
O9 -0.02820 -0.27231 0.34239
O10 -0.01305 0.03550 -0.00976
O11 -0.00086 0.01034 -0.00884
O12 -0.00632 -0.01611 0.01394
O13 0.03217 -0.02813 -0.00037
O14 0.04322 0.01568 0.00592
O15 -0.01008 0.00204 -0.00845
O16 0.02036 0.00401 -0.01878
O17 0.02581 0.02684 0.01259
O18 -0.00243 -0.00226 -0.00079
O19 0.00629 -0.00646 -0.00237
O20 -0.03801 -0.03585 -0.01378
O21 0.01074 0.00065 -0.01287
O22 -0.02838 -0.02936 -0.05777
O23 0.00646 0.00563 0.00164
O24 -0.01494 0.00222 -0.01561
Cr1 -0.00380 -0.01924 0.00868
Cr2 0.00283 -0.00542 0.02402
Cr3 -0.00558 -0.00601 -0.02887
Cr4 -0.00179 -0.00356 0.01186
Cr5 0.00208 0.03272 0.00180
Cr6 0.02228 0.24296 -0.27052
Cu1 -0.00088 -0.00310 0.00061
Pa1 0.02458 0.02829 0.02658
Pa2 -0.00875 0.00816 0.01130

O10 moved by 0.01500 -0.00001 -0.00004
Li1 -0.00001 0.00012 0.00379
O1 0.00077 -0.00412 -0.00154
O2 -0.00567 -0.00201 -0.01046
O3 0.00071 -0.00323 -0.00243
O4 -0.00300 0.00467 0.00111
O5 -0.00152 0.00498 -0.00395
O6 0.00263 -0.00711 0.00457
O7 0.00218 -0.00329 -0.00026
O8 -0.00270 -0.00656 -0.01145
O9 0.00055 -0.00199 0.00807
O10 -0.09928 0.03116 0.01808
O11 -0.00012 0.00794 -0.00294
O12 -0.00327 -0.00475 0.00467
O13 0.00656 -0.00701 0.00357
O14 -0.00414 -0.00400 0.00216
O15 0.00636 -0.02276 0.01954
O16 0.00521 0.00277 -0.00444
O17 0.02638 0.00203 0.01197
O18 -0.00486 -0.00488 0.00079
O19 0.00460 -0.00375 -0.00153
O20 -0.00723 -0.00510 0.00121
O21 -0.01910 0.01913 0.00143
O22 0.00165 0.00511 0.00999
O23 0.01566 0.00574 -0.00673
O24 -0.00142 0.00217 0.00200
Cr1 0.05855 0.02260 -0.01394
Cr2 -0.00043 -0.00465 0.00536
Cr3 -0.00688 -0.00865 -0.00975
Cr4 0.00099 0.00146 0.00101
Cr5 -0.00018 0.01090 0.00549
Cr6 0.00075 0.00202 -0.00842
Cu1 -0.00078 -0.00031 -0.00046
Pa1 0.00080 0.00459 -0.01383
Pa2 0.02623 -0.03319 -0.01267

O10 moved by -0.01500 0.00001 0.00004
Li1 -0.00109 0.00084 -0.00301
O1 -0.00075 -0.00076 -0.00011
O2 0.00502 0.01155 0.01705
O3 0.00013 -0.00370 -0.00210
O4 0.00105 0.00280 0.00202
O5 -0.00174 0.00520 -0.00451
O6 0.00150 -0.00316 0.00302
O7 0.00246 0.00792 0.01386
O8 -0.00172 0.00077 -0.00314
O9 0.00434 0.00972 -0.01336
O10 0.09745 -0.04202 -0.00908
O11 0.00223 -0.00226 -0.00383
O12 -0.00174 -0.00254 -0.00162
O13 -0.01238 0.01129 -0.00102
O14 -0.00388 -0.00395 0.00209
O15 -0.01307 0.02460 -0.02248
O16 -0.00720 -0.00406 0.00732
O17 -0.02767 -0.00715 -0.02385
O18 0.00014 0.00169 -0.00209
O19 0.00122 0.00026 -0.00246
O20 0.01382 0.00978 -0.00040
O21 0.01966 -0.01927 -0.00233
O22 -0.00182 -0.00030 0.00111
O23 -0.00263 0.00189 0.00540
O24 0.00935 -0.00506 0.00270
Cr1 -0.06112 -0.01953 0.00327
Cr2 0.00421 0.00526 0.00231
Cr3 0.00239 0.00752 0.01415
Cr4 -0.00157 -0.00553 -0.00296
Cr5 -0.00166 -0.00655 -0.00148
Cr6 0.00261 -0.00463 0.00228
Cu1 -0.00067 -0.00045 -0.00169
Pa1 0.00411 -0.00217 0.01896
Pa2 -0.03100 0.03198 0.00600

O10 moved by -0.00190 0.01488 0.00004
Li1 -0.00044 0.00186 -0.01103
O1 -0.00241 0.00367 0.00188
O2 0.00235 0.05183 0.03356
O3 0.00184 -0.00079 0.00096
O4 0.00442 -0.00032 0.00245
O5 -0.00222 0.00720 -0.00624
O6 0.00067 0.00132 0.00086
O7 0.00310 0.01624 0.02306
O8 -0.00023 0.01073 0.00839
O9 0.00339 0.02665 -0.03791
O10 0.04869 -0.38683 0.14282
O11 0.00560 -0.02013 -0.00461
O12 -0.00058 0.00003 -0.00955
O13 -0.02317 0.02571 -0.00334
O14 -0.00330 -0.00337 0.00242
O15 -0.06930 0.00666 -0.04870
O16 -0.01554 -0.00879 0.01571
O17 -0.02275 -0.02298 -0.03126
O18 0.00550 0.00927 -0.00534
O19 -0.00342 0.00737 -0.00532
O20 0.03029 0.03169 -0.00107
O21 0.06108 -0.00057 -0.05441
O22 -0.00694 -0.00874 -0.01191
O23 -0.00228 -0.00168 0.00382
O24 0.02525 0.00036 0.03409
Cr1 -0.01533 0.29163 -0.11966
Cr2 -0.00925 0.01538 -0.01073
Cr3 0.00180 0.01216 0.02218
Cr4 -0.00214 -0.01636 -0.00426
Cr5 -0.00867 -0.02953 -0.00985
Cr6 0.00468 -0.01373 0.01720
Cu1 -0.00096 -0.00102 -0.00326
Pa1 -0.00298 -0.00907 0.06949
Pa2 -0.00675 0.00413 -0.00042

O10 moved by 0.00190 -0.01488 -0.00004
Li1 -0.00065 -0.00108 0.01180
O1 0.00239 -0.00853 -0.00355
O2 -0.00322 -0.04391 -0.02753
O3 -0.00101 -0.00608 -0.00543
O4 -0.00640 0.00792 0.00070
O5 -0.00102 0.00294 -0.00217
O6 0.00345 -0.01148 0.00666
O7 0.00155 -0.01156 -0.00938
O8 -0.00419 -0.01647 -0.02295
O9 0.00149 -0.01871 0.03212
O10 -0.04940 0.40188 -0.15098
O11 -0.00358 0.02590 -0.00217
O12 -0.00449 -0.00746 0.01292
O13 0.01727 -0.02135 0.00588
O14 -0.00468 -0.00458 0.00184
O15 0.06370 -0.00402 0.04609
O16 0.01328 0.00745 -0.01264
O17 0.02206 0.01733 0.01960
O18 -0.01025 -0.01248 0.00407
O19 0.00928 -0.01090 0.00139
O20 -0.02340 -0.02670 0.00186
O21 -0.06181 0.00125 0.05411
O22 0.00678 0.01357 0.02304
O23 0.01496 0.00932 -0.00498
O24 -0.01720 -0.00339 -0.02919
Cr1 0.01383 -0.31711 0.12496
Cr2 0.01321 -0.01486 0.01851
Cr3 -0.00599 -0.01325 -0.01799
Cr4 0.00153 0.01230 0.00219
Cr5 0.00675 0.03373 0.01389
Cr6 -0.00137 0.01106 -0.02330
Cu1 -0.00048 0.00022 0.00108
Pa1 0.00804 0.01161 -0.06503
Pa2 -0.00046 -0.00256 -0.00540

O10 moved by -0.00073 -0.00509 0.01409
Li1 -0.00032 -0.00280 0.00560
O1 0.00154 -0.00609 -0.00217
O2 -0.00468 -0.00808 -0.03906
O3 0.00053 -0.00302 -0.00188
O4 -0.00449 0.00860 0.00145
O5 -0.00136 0.00405 -0.00274
O6 0.00276 -0.00737 0.00433
O7 0.00239 -0.00356 0.00082
O8 -0.00336 -0.01026 -0.01574
O9 0.00401 -0.01503 0.01805
O10 0.00277 0.27843 -0.22726
O11 -0.00060 0.01197 -0.00256
O12 -0.00396 -0.00766 0.01098
O13 0.00393 -0.00674 0.00225
O14 -0.00550 -0.00504 0.00199
O15 0.03249 -0.00798 0.02334
O16 0.00586 0.00259 -0.00614
O17 0.01303 0.00315 0.00354
O18 -0.00588 -0.00656 0.00213
O19 0.00562 -0.00609 0.00048
O20 -0.00714 -0.01088 0.00048
O21 -0.03239 -0.01883 0.03583
O22 0.00383 0.00838 0.01591
O23 -0.00056 0.00807 0.00532
O24 0.00465 0.00867 0.00716
Cr1 0.00714 -0.27697 0.18970
Cr2 -0.00180 -0.00575 0.00689
Cr3 0.00091 -0.00485 -0.00863
Cr4 0.00045 0.00396 -0.00120
Cr5 0.00309 0.01692 0.00935
Cr6 0.00082 0.00763 -0.01637
Cu1 -0.00038 -0.00071 -0.00013
Pa1 0.00687 0.00747 -0.03649
Pa2 -0.03027 0.04439 0.01479

O10 moved by 0.00073 0.00509 -0.01409
Li1 -0.00079 0.00373 -0.00465
O1 -0.00151 0.00115 0.00047
O2 0.00379 0.01736 0.04403
O3 0.00029 -0.00393 -0.00265
O4 0.00240 -0.00107 0.00165
O5 -0.00189 0.00610 -0.00570
O6 0.00140 -0.00296 0.00326
O7 0.00225 0.00802 0.01259
O8 -0.00109 0.00431 0.00097
O9 0.00074 0.02287 -0.02319
O10 -0.00642 -0.26687 0.22896
O11 0.00263 -0.00598 -0.00421
O12 -0.00110 0.00031 -0.00775
O13 -0.00950 0.01079 0.00034
O14 -0.00247 -0.00287 0.00226
O15 -0.03827 0.01016 -0.02606
O16 -0.00768 -0.00383 0.00887
O17 -0.01342 -0.00818 -0.01462
O18 0.00108 0.00327 -0.00339
O19 0.00028 0.00247 -0.00441
O20 0.01337 0.01525 0.00036
O21 0.03183 0.01828 -0.03580
O22 -0.00395 -0.00347 -0.00466
O23 0.01379 -0.00043 -0.00671
O24 0.00300 -0.01138 -0.00267
Cr1 -0.00872 0.25890 -0.19157
Cr2 0.00580 0.00616 0.00104
Cr3 -0.00534 0.00350 0.01260
Cr4 -0.00105 -0.00785 -0.00073
Cr5 -0.00487 -0.01221 -0.00518
Cr6 0.00247 -0.01016 0.01006
Cu1 -0.00107 -0.00006 -0.00200
Pa1 -0.00171 -0.00494 0.04078
Pa2 0.02569 -0.04642 -0.02228

O11 moved by 0.01500 -0.00001 -0.00004
Li1 -0.00043 0.00081 0.00025
O1 -0.00068 -0.00289 -0.00179
O2 -0.00017 0.00440 0.00250
O3 -0.00339 -0.00751 -0.00787
O4 0.00023 0.00063 0.00045
O5 -0.00118 0.00290 -0.00226
O6 0.00177 -0.00548 0.00571
O7 0.00194 -0.00072 0.00244
O8 -0.00280 -0.01045 -0.01809
O9 0.00217 0.00329 -0.00074
O10 -0.00226 0.00103 0.00375
O11 -0.09856 0.02812 0.01835
O12 -0.00477 -0.01096 0.01555
O13 -0.00398 0.00241 0.00139
O14 0.00482 -0.00230 -0.00330
O15 -0.01002 0.00449 -0.00340
O16 -0.01337 0.01914 -0.00125
O17 0.00080 -0.00078 -0.00335
O18 -0.01325 -0.00898 0.00031
O19 0.01182 -0.01045 0.00027
O20 0.00324 0.00143 0.00129
O21 0.00761 0.00312 -0.00737
O22 0.03056 0.00964 0.02768
O23 0.00735 0.00448 -0.00052
O24 0.00732 -0.02332 0.01912
Cr1 -0.00334 -0.00390 -0.00121
Cr2 0.05817 0.03136 -0.01271
Cr3 -0.00455 0.00400 -0.00346
Cr4 0.00055 0.00590 0.00161
Cr5 0.00137 0.00444 0.00558
Cr6 -0.00482 -0.00937 -0.01685
Cu1 -0.00075 0.00047 -0.00295
Pa1 0.03283 -0.03378 -0.00797
Pa2 -0.00424 -0.00116 -0.01115

O11 moved by -0.01500 0.00001 0.00004
Li1 -0.00067 0.00014 0.00060
O1 0.00064 -0.00196 0.00009
O2 -0.00051 0.00492 0.00383
O3 0.00420 0.00048 0.00340
O4 -0.00226 0.00684 0.00262
O5 -0.00206 0.00725 -0.00617
O6 0.00237 -0.00481 0.00189
O7 0.00269 0.00523 0.01100
O8 -0.00164 0.00449 0.00328
O9 0.00267 0.00435 -0.00432
O10 0.00010 -0.00795 0.00408
O11 0.10055 -0.01859 -0.02607
O12 -0.00031 0.00356 -0.01221
O13 -0.00177 0.00180 0.00118
O14 -0.01278 -0.00556 0.00759
O15 0.00346 -0.00204 0.00029
O16 0.01133 -0.02025 0.00402
O17 -0.00135 -0.00427 -0.00802
O18 0.00832 0.00561 -0.00158
O19 -0.00589 0.00684 -0.00423
O20 0.00319 0.00313 -0.00047
O21 -0.00724 -0.00311 0.00644
O22 -0.02994 -0.00467 -0.01593
O23 0.00578 0.00324 -0.00076
O24 0.00065 0.02105 -0.01463
Cr1 0.00017 0.00419 -0.00790
Cr2 -0.05534 -0.03341 0.02156
Cr3 0.00003 -0.00521 0.00763
Cr4 -0.00110 -0.00981 -0.00351
Cr5 -0.00316 0.00005 -0.00143
Cr6 0.00819 0.00661 0.01042
Cu1 -0.00071 -0.00123 0.00072
Pa1 -0.02746 0.03464 0.01250
Pa2 -0.00018 -0.00155 0.00412

O11 moved by -0.00190 0.01488 0.00004
Li1 -0.00085 -0.00031 -0.00041
O1 0.00254 -0.00382 0.00017
O2 0.00143 0.00957 0.00849
O3 0.00316 0.03601 0.00534
O4 -0.00504 0.01429 0.00516
O5 -0.00277 0.01182 -0.00999
O6 0.00277 -0.00270 -0.00272
O7 0.00408 0.01324 0.02173
O8 -0.00008 0.01577 0.01845
O9 0.00329 0.00550 -0.01019
O10 0.00413 -0.02640 0.00557
O11 0.03602 -0.36628 0.12890
O12 -0.00092 0.02314 -0.04188
O13 -0.00047 0.00410 -0.00104
O14 -0.01018 -0.00836 0.00503
O15 0.01964 0.00398 0.03332
O16 0.04210 -0.00244 -0.03902
O17 -0.00473 -0.01030 -0.01576
O18 0.02565 0.02863 -0.00237
O19 -0.01585 0.01995 -0.00624
O20 0.00358 0.00594 -0.00279
O21 -0.01508 -0.00676 0.01435
O22 -0.02769 -0.02400 -0.03087
O23 0.00387 0.00200 -0.00072
O24 -0.04419 0.00282 -0.03654
Cr1 -0.01529 0.01220 -0.02334
Cr2 -0.00564 0.29365 -0.10341
Cr3 0.00567 -0.01692 0.02217
Cr4 -0.00897 -0.03108 -0.00998
Cr5 -0.00607 -0.00762 -0.00565
Cr6 0.00750 0.01197 0.02314
Cu1 -0.00255 -0.00166 0.00722
Pa1 0.00835 -0.00525 0.00590
Pa2 -0.00740 -0.00067 0.03800

O11 moved by 0.00190 -0.01488 -0.00004
Li1 -0.00024 0.00133 0.00124
O1 -0.00256 -0.00113 -0.00182
O2 -0.00211 -0.00031 -0.00219
O3 -0.00220 -0.04122 -0.00869
O4 0.00313 -0.00701 -0.00211
O5 -0.00046 -0.00180 0.00168
O6 0.00139 -0.00746 0.01009
O7 0.00055 -0.00883 -0.00845
O8 -0.00439 -0.02181 -0.03347
O9 0.00160 0.00232 0.00478
O10 -0.00627 0.01949 0.00222
O11 -0.03605 0.35113 -0.12113
O12 -0.00415 -0.03077 0.04579
O13 -0.00545 0.00026 0.00354
O14 0.00260 0.00047 -0.00091
O15 -0.02630 -0.00133 -0.03663
O16 -0.04297 0.00046 0.04141
O17 0.00420 0.00527 0.00440
O18 -0.03086 -0.03231 0.00112
O19 0.02179 -0.02355 0.00229
O20 0.00299 -0.00127 0.00356
O21 0.01574 0.00684 -0.01548
O22 0.02769 0.02958 0.04248
O23 0.00919 0.00569 -0.00057
O24 0.05102 -0.00580 0.04076
Cr1 0.01194 -0.01188 0.01415
Cr2 0.00851 -0.26885 0.09731
Cr3 -0.01023 0.01590 -0.01808
Cr4 0.00857 0.02731 0.00810
Cr5 0.00438 0.01191 0.01004
Cr6 -0.00447 -0.01485 -0.02938
Cu1 0.00111 0.00128 -0.00955
Pa1 -0.00062 0.00325 -0.00217
Pa2 0.00292 -0.00230 -0.04430

O11 moved by -0.00073 -0.00509 0.01409
Li1 -0.00046 0.00045 0.00002
O1 -0.00196 0.00023 -0.00150
O2 -0.00009 0.00467 0.00351
O3 -0.00303 -0.01073 -0.02482
O4 0.00158 -0.00254 -0.00035
O5 -0.00117 0.00318 -0.00254
O6 0.00175 -0.00619 0.00766
O7 0.00135 -0.00316 -0.00084
O8 -0.00279 -0.01059 -0.01744
O9 0.00174 0.00129 0.00453
O10 -0.00230 0.00271 0.00382
O11 0.01879 0.23642 -0.20904
O12 -0.00084 -0.02499 0.02626
O13 -0.00469 0.00168 0.00307
O14 -0.00892 0.00135 0.00756
O15 -0.00336 0.01143 0.00358
O16 -0.02148 -0.01740 0.02734
O17 0.00254 0.00170 0.00093
O18 -0.01292 -0.01475 -0.00066
O19 0.00863 -0.00891 -0.00132
O20 0.00355 0.00121 0.00225
O21 0.00834 0.00270 -0.00933
O22 0.01519 0.01131 0.02024
O23 0.00691 0.00433 -0.00058
O24 0.02764 -0.00976 0.02120
Cr1 -0.00574 -0.00315 0.00007
Cr2 0.00164 -0.24077 0.16563
Cr3 -0.00550 0.00986 -0.01108
Cr4 0.00433 0.01001 0.00480
Cr5 0.00146 0.00527 0.00383
Cr6 0.00263 -0.00573 -0.01695
Cu1 -0.00075 -0.00299 -0.00631
Pa1 -0.03271 0.05192 0.02288
Pa2 0.00065 -0.00008 -0.02642

O11 moved by 0.00073 0.00509 -0.01409
Li1 -0.00065 0.00051 0.00082
O1 0.00202 -0.00514 -0.00013
O2 -0.00057 0.00470 0.00289
O3 0.00399 0.00398 0.02166
O4 -0.00360 0.01008 0.00348
O5 -0.00208 0.00703 -0.00594
O6 0.00240 -0.00405 -0.00018
O7 0.00331 0.00779 0.01443
O8 -0.00163 0.00484 0.00289
O9 0.00312 0.00640 -0.00972
O10 0.00022 -0.00994 0.00404
O11 -0.01581 -0.24745 0.20744
O12 -0.00408 0.01748 -0.02311
O13 -0.00109 0.00261 -0.00055
O14 0.00078 -0.00922 -0.00321
O15 -0.00292 -0.00919 -0.00650
O16 0.02027 0.01667 -0.02522
O17 -0.00310 -0.00679 -0.01233
O18 0.00836 0.01169 -0.00066
O19 -0.00293 0.00554 -0.00269
O20 0.00290 0.00338 -0.00146
O21 -0.00814 -0.00271 0.00855
O22 -0.01554 -0.00651 -0.00942
O23 0.00614 0.00335 -0.00071
O24 -0.02034 0.00720 -0.01683
Cr1 0.00234 0.00360 -0.00950
Cr2 0.00122 0.25788 -0.16443
Cr3 0.00109 -0.01117 0.01538
Cr4 -0.00493 -0.01424 -0.00680
Cr5 -0.00325 -0.00094 0.00026
Cr6 0.00070 0.00321 0.01100
Cu1 -0.00068 0.00223 0.00403
Pa1 0.03780 -0.05016 -0.01733
Pa2 -0.00528 -0.00264 0.01988

O12 moved by 0.01500 -0.00001 -0.00004
Li1 -0.00056 -0.00088 0.00007
O1 -0.00073 -0.00158 -0.00059
O2 -0.00041 0.00421 0.00197
O3 0.00040 -0.00329 -0.00218
O4 -0.01217 -0.00147 0.01422
O5 -0.00157 0.00431 -0.00366
O6 0.00185 -0.00437 0.00335
O7 0.00321 0.00208 0.00649
O8 -0.00230 -0.00485 -0.01002
O9 0.00679 0.00763 0.00330
O10 -0.00185 -0.00158 0.00301
O11 -0.00121 0.00435 -0.00132
O12 -0.08378 -0.03479 0.02935
O13 -0.00245 0.00106 0.00109
O14 -0.00236 -0.00407 0.00244
O15 -0.00646 0.00192 -0.00497
O16 -0.00047 -0.00051 0.00054
O17 -0.00717 -0.01059 -0.01450
O18 0.00418 0.00732 0.01045
O19 0.01737 -0.01561 -0.00858
O20 0.00315 0.00204 0.00051
O21 0.00327 0.00048 -0.00282
O22 0.00936 0.01416 0.00495
O23 0.00453 0.02599 -0.02243
O24 0.00406 -0.00127 0.00208
Cr1 -0.00154 -0.00076 -0.00116
Cr2 0.00122 -0.00094 0.00521
Cr3 0.06359 0.00878 -0.00560
Cr4 -0.01025 -0.00101 -0.00091
Cr5 -0.00116 0.00284 0.00401
Cr6 -0.00070 -0.00311 -0.00776
Cu1 -0.00025 -0.00064 -0.00128
Pa1 0.01208 0.00164 -0.00343
Pa2 0.00232 0.00253 -0.00180

O12 moved by -0.01500 0.00001 0.00004
Li1 -0.00053 0.00181 0.00079
O1 0.00074 -0.00330 -0.00108
O2 -0.00027 0.00511 0.00435
O3 0.00044 -0.00364 -0.00232
O4 0.01000 0.00887 -0.01107
O5 -0.00169 0.00586 -0.00475
O6 0.00230 -0.00593 0.00422
O7 0.00144 0.00244 0.00697
O8 -0.00213 -0.00100 -0.00464
O9 -0.00183 0.00012 -0.00827
O10 -0.00030 -0.00540 0.00481
O11 0.00332 0.00144 -0.00545
O12 0.07839 0.02569 -0.02436
O13 -0.00325 0.00313 0.00147
O14 -0.00566 -0.00386 0.00181
O15 -0.00009 0.00042 0.00178
O16 -0.00145 -0.00073 0.00227
O17 0.00655 0.00543 0.00292
O18 -0.00888 -0.01065 -0.01186
O19 -0.01126 0.01182 0.00437
O20 0.00325 0.00249 0.00031
O21 -0.00301 -0.00053 0.00200
O22 -0.00935 -0.00904 0.00609
O23 0.00862 -0.01888 0.02169
O24 0.00387 -0.00151 0.00267
Cr1 -0.00158 0.00109 -0.00796
Cr2 0.00253 0.00146 0.00247
Cr3 -0.06788 -0.00755 0.00720
Cr4 0.00960 -0.00297 -0.00109
Cr5 -0.00066 0.00166 0.00008
Cr6 0.00407 0.00060 0.00147
Cu1 -0.00120 -0.00012 -0.00085
Pa1 -0.00733 0.00078 0.00908
Pa2 -0.00675 -0.00513 -0.00510

O12 moved by -0.00190 0.01488 0.00004
Li1 0.00030 -0.00598 0.00006
O1 -0.00065 0.00165 0.00014
O2 -0.00066 0.00364 -0.00044
O3 0.00092 -0.00162 -0.00140
O4 -0.01957 0.03383 -0.00527
O5 -0.00190 0.00449 0.00017
O6 0.00262 -0.00164 0.00095
O7 0.00191 0.00050 0.00394
O8 -0.00235 -0.00746 -0.01391
O9 0.00560 0.00091 0.00938
O10 -0.00207 -0.00016 0.00110
O11 -0.00589 0.02872 -0.01709
O12 -0.02091 -0.27571 0.17928
O13 -0.00200 0.00009 0.00185
O14 -0.00612 -0.00386 0.00282
O15 -0.00839 0.00235 -0.00723
O16 0.00258 -0.00014 -0.00378
O17 -0.01652 -0.03739 -0.03542
O18 -0.00470 -0.00869 0.00542
O19 0.00577 -0.00585 0.00189
O20 0.00351 0.00245 0.00107
O21 0.00659 0.00136 -0.00715
O22 0.01595 0.01717 0.00726
O23 0.03326 0.01371 -0.00180
O24 0.00183 -0.00094 -0.00060
Cr1 -0.00138 -0.00181 0.00506
Cr2 0.00094 -0.01297 0.01199
Cr3 0.01213 0.24347 -0.17516
Cr4 0.00014 0.00375 -0.00397
Cr5 -0.00133 0.00017 0.00566
Cr6 -0.00262 -0.00795 -0.01609
Cu1 0.00026 -0.00566 -0.00152
Pa1 -0.00703 0.00720 0.04972
Pa2 0.00979 0.01235 0.00310

O12 moved by 0.00190 -0.01488 -0.00004
Li1 -0.00143 0.00699 0.00083
O1 0.00072 -0.00654 -0.00181
O2 -0.00002 0.00569 0.00682
O3 -0.00008 -0.00524 -0.00305
O4 0.01798 -0.02742 0.00877
O5 -0.00137 0.00577 -0.00875
O6 0.00152 -0.00870 0.00667
O7 0.00275 0.00415 0.00970
O8 -0.00207 0.00165 -0.00068
O9 -0.00068 0.00668 -0.01449
O10 -0.00008 -0.00685 0.00676
O11 0.00794 -0.02285 0.01014
O12 0.01764 0.27790 -0.19029
O13 -0.00373 0.00414 0.00072
O14 -0.00190 -0.00406 0.00143
O15 0.00191 -0.00004 0.00414
O16 -0.00452 -0.00109 0.00663
O17 0.01626 0.03314 0.02437
O18 0.00016 0.00567 -0.00657
O19 -0.00006 0.00244 -0.00579
O20 0.00290 0.00210 -0.00025
O21 -0.00642 -0.00143 0.00642
O22 -0.01590 -0.01231 0.00375
O23 -0.02088 -0.00617 0.00049
O24 0.00610 -0.00183 0.00536
Cr1 -0.00174 0.00217 -0.01433
Cr2 0.00281 0.01345 -0.00438
Cr3 -0.01839 -0.25466 0.19291
Cr4 -0.00075 -0.00810 0.00205
Cr5 -0.00046 0.00433 -0.00166
Cr6 0.00586 0.00540 0.00985
Cu1 -0.00166 0.00503 -0.00055
Pa1 0.01197 -0.00421 -0.04503
Pa2 -0.01437 -0.01520 -0.01016

O12 moved by -0.00073 -0.00509 0.01409
Li1 -0.00232 0.01197 0.00226
O1 0.00219 -0.00701 -0.00267
O2 0.00032 0.00744 0.01111
O3 -0.00047 -0.00496 -0.00249
O4 0.03990 -0.03793 -0.01515
O5 -0.00341 0.01308 -0.01684
O6 0.00125 -0.01165 0.01034
O7 0.00424 0.01125 0.02058
O8 -0.00105 0.01066 0.01277
O9 0.00625 0.01605 -0.01506
O10 0.00229 -0.01498 0.01073
O11 0.01645 -0.04540 0.01194
O12 0.03687 0.28484 -0.35569
O13 -0.00505 0.00674 0.00196
O14 -0.00168 -0.00180 0.00030
O15 0.01321 -0.00245 0.01525
O16 -0.00706 -0.00098 0.01147
O17 0.02952 0.03007 0.05981
O18 0.03155 0.02993 0.01297
O19 -0.02210 0.02062 -0.00060
O20 0.00251 0.00294 0.00060
O21 -0.01967 -0.00451 0.01836
O22 -0.02710 -0.02969 -0.01421
O23 -0.03967 -0.01608 -0.00545
O24 0.00658 -0.00176 0.00749
Cr1 -0.00286 0.00720 -0.02782
Cr2 0.00437 0.02194 -0.01204
Cr3 -0.04107 -0.25151 0.27998
Cr4 -0.00593 -0.03040 0.00149
Cr5 -0.00009 0.00202 -0.01213
Cr6 0.00535 0.00353 0.02811
Cu1 -0.00267 0.00622 -0.00032
Pa1 0.00535 0.00476 -0.00967
Pa2 -0.02601 -0.03017 -0.02734

O12 moved by 0.00073 0.00509 -0.01409
Li1 0.00122 -0.01096 -0.00142
O1 -0.00216 0.00202 0.00101
O2 -0.00101 0.00181 -0.00485
O3 0.00132 -0.00183 -0.00193
O4 -0.04101 0.04466 0.01728
O5 0.00018 -0.00298 0.00851
O6 0.00289 0.00142 -0.00280
O7 0.00038 -0.00682 -0.00728
O8 -0.00342 -0.01682 -0.02787
O9 -0.00159 -0.00877 0.00981
O10 -0.00448 0.00823 -0.00300
O11 -0.01483 0.05233 -0.01894
O12 -0.04031 -0.26844 0.34067
O13 -0.00078 -0.00250 0.00053
O14 -0.00626 -0.00626 0.00399
O15 -0.01999 0.00484 -0.01866
O16 0.00514 -0.00023 -0.00870
O17 -0.02991 -0.03512 -0.07014
O18 -0.03685 -0.03376 -0.01412
O19 0.02836 -0.02456 -0.00308
O20 0.00397 0.00163 0.00020
O21 0.02020 0.00454 -0.01941
O22 0.02776 0.03540 0.02617
O23 0.05136 0.02364 0.00359
O24 0.00136 -0.00101 -0.00277
Cr1 -0.00022 -0.00698 0.01888
Cr2 -0.00065 -0.02190 0.01987
Cr3 0.03438 0.22606 -0.25227
Cr4 0.00533 0.02659 -0.00338
Cr5 -0.00166 0.00255 0.01648
Cr6 -0.00200 -0.00583 -0.03512
Cu1 0.00130 -0.00649 -0.00161
Pa1 0.00049 -0.00165 0.00962
Pa2 0.02149 0.02721 0.02076

O13 moved by 0.01500 -0.00001 -0.00004
Li1 -0.00105 0.00075 0.00005
O1 0.00028 -0.00396 -0.00156
O2 0.00074 0.00610 0.00247
O3 0.00088 -0.00260 -0.00562
O4 0.00204 -0.00620 0.00090
O5 -0.00170 0.00409 -0.00278
O6 0.00387 -0.02590 0.01734
O7 0.00877 0.01232 0.03172
O8 -0.01233 -0.01895 -0.04518
O9 0.01686 0.01214 -0.03679
O10 0.00842 -0.02272 0.00465
O11 -0.00006 0.00526 -0.00451
O12 -0.00213 -0.00272 -0.00034
O13 -0.27387 0.16184 0.05699
O14 0.00334 0.00169 0.00440
O15 0.00288 -0.00174 0.00115
O16 -0.02270 -0.00290 0.01788
O17 -0.01429 -0.02282 -0.02870
O18 0.00275 0.00129 -0.00240
O19 -0.00439 0.00221 -0.00410
O20 0.09156 0.04542 -0.00989
O21 -0.00320 -0.00104 0.00177
O22 -0.00176 0.00065 0.00347
O23 0.00782 0.00376 0.00007
O24 0.01998 -0.00303 0.01461
Cr1 -0.00342 0.00752 -0.01141
Cr2 0.00550 -0.00301 -0.00242
Cr3 -0.00621 0.01012 0.01702
Cr4 0.00038 -0.00960 -0.01081
Cr5 0.19104 -0.12580 -0.03976
Cr6 -0.00262 -0.01563 0.00800
Cu1 -0.00136 0.00127 0.00617
Pa1 0.00388 0.01133 0.01540
Pa2 -0.01988 -0.01914 0.00223

O13 moved by -0.01500 0.00001 0.00004
Li1 -0.00005 0.00022 0.00081
O1 -0.00043 -0.00087 0.00002
O2 -0.00147 0.00309 0.00379
O3 -0.00004 -0.00424 0.00129
O4 -0.00404 0.01373 0.00219
O5 -0.00155 0.00606 -0.00566
O6 0.00026 0.01637 -0.01097
O7 -0.00423 -0.00768 -0.01804
O8 0.00851 0.01319 0.03132
O9 -0.01178 -0.00443 0.03095
O10 -0.01050 0.01563 0.00321
O11 0.00216 0.00052 -0.00226
O12 -0.00292 -0.00458 0.00350
O13 0.28048 -0.16798 -0.06040
O14 -0.01126 -0.00967 -0.00015
O15 -0.00946 0.00408 -0.00432
O16 0.02067 0.00180 -0.01518
O17 0.01351 0.01787 0.01723
O18 -0.00745 -0.00449 0.00110
O19 0.01026 -0.00577 0.00010
O20 -0.08643 -0.04119 0.01088
O21 0.00349 0.00099 -0.00259
O22 0.00162 0.00426 0.00775
O23 0.00528 0.00395 -0.00138
O24 -0.01189 0.00022 -0.00975
Cr1 0.00033 -0.00704 0.00232
Cr2 -0.00195 0.00345 0.01009
Cr3 0.00173 -0.01147 -0.01281
Cr4 -0.00094 0.00559 0.00892
Cr5 -0.20720 0.14247 0.04928
Cr6 0.00609 0.01268 -0.01423
Cu1 -0.00016 -0.00188 -0.00822
Pa1 0.00111 -0.00901 -0.01073
Pa2 0.01825 0.01411 -0.00807

O13 moved by -0.00190 0.01488 0.00004
Li1 0.00003 -0.00070 0.00124
O1 0.00184 -0.00272 -0.00392
O2 0.00201 0.01267 0.00691
O3 -0.00016 -0.00488 0.00081
O4 -0.00561 0.01479 0.00275
O5 -0.00134 0.00510 -0.00423
O6 -0.01635 0.02023 -0.00247
O7 -0.00033 -0.00689 -0.00388
O8 -0.00616 0.01516 0.03047
O9 -0.01308 -0.00554 0.02975
O10 -0.01130 0.02120 0.00220
O11 0.00148 0.00453 -0.00300
O12 -0.00358 -0.00588 0.00581
O13 0.19990 -0.20554 -0.03999
O14 -0.00900 -0.00895 0.00086
O15 -0.00779 0.00418 -0.00341
O16 0.02199 0.00722 -0.02337
O17 0.01215 0.02987 0.02307
O18 -0.00599 -0.00326 0.00139
O19 0.00755 -0.00399 0.00096
O20 -0.05674 -0.06499 0.00429
O21 0.00176 0.00136 -0.00144
O22 0.00110 0.00388 0.00724
O23 0.00670 0.00496 -0.00129
O24 -0.01058 0.00090 -0.01046
Cr1 -0.00008 -0.01492 -0.00112
Cr2 -0.00699 0.00146 0.01506
Cr3 0.00117 -0.01420 -0.01924
Cr4 -0.00085 0.00345 0.00324
Cr5 -0.11698 0.15596 0.03288
Cr6 0.00440 0.01481 -0.01523
Cu1 0.00036 -0.00310 -0.00700
Pa1 0.00314 -0.01195 -0.01336
Pa2 0.00729 0.03577 -0.01549

O13 moved by 0.00190 -0.01488 -0.00004
Li1 -0.00114 0.00170 -0.00036
O1 -0.00198 -0.00210 0.00237
O2 -0.00272 -0.00348 -0.00067
O3 0.00102 -0.00195 -0.00520
O4 0.00371 -0.00745 0.00028
O5 -0.00192 0.00508 -0.00424
O6 0.01967 -0.02971 0.00937
O7 0.00479 0.01151 0.01712
O8 0.00174 -0.02071 -0.04422
O9 0.01815 0.01350 -0.03562
O10 0.00923 -0.02838 0.00567
O11 0.00059 0.00122 -0.00375
O12 -0.00144 -0.00132 -0.00277
O13 -0.19720 0.20629 0.03836
O14 0.00113 0.00104 0.00341
O15 0.00123 -0.00184 0.00025
O16 -0.02429 -0.00851 0.02655
O17 -0.01301 -0.03571 -0.03510
O18 0.00114 -0.00003 -0.00267
O19 -0.00161 0.00035 -0.00496
O20 0.06316 0.06878 -0.00377
O21 -0.00148 -0.00139 0.00062
O22 -0.00119 0.00106 0.00404
O23 0.00639 0.00275 -0.00002
O24 0.01868 -0.00373 0.01536
Cr1 -0.00302 0.01545 -0.00800
Cr2 0.01080 -0.00103 -0.00753
Cr3 -0.00573 0.01298 0.02396
Cr4 0.00032 -0.00733 -0.00501
Cr5 0.10447 -0.14459 -0.02564
Cr6 -0.00102 -0.01781 0.00908
Cu1 -0.00196 0.00255 0.00505
Pa1 0.00180 0.01429 0.01799
Pa2 -0.00833 -0.04146 0.01007

O13 moved by -0.00073 -0.00509 0.01409
Li1 -0.00052 0.00153 -0.00017
O1 -0.00403 -0.00132 0.00384
O2 -0.00138 0.00058 0.00082
O3 0.00092 -0.00283 -0.00255
O4 -0.00012 0.00195 0.00137
O5 -0.00160 0.00417 -0.00305
O6 0.02171 -0.01506 -0.00849
O7 0.01042 0.00884 0.02487
O8 -0.01421 0.00139 -0.01699
O9 0.00065 0.00852 -0.00865
O10 0.00373 -0.01433 0.00404
O11 0.00110 -0.00009 -0.00236
O12 -0.00236 -0.00246 0.00118
O13 0.00819 0.02799 -0.09564
O14 -0.00280 -0.00385 0.00262
O15 -0.00275 0.00066 -0.00149
O16 -0.01120 -0.00825 0.01593
O17 -0.00547 -0.00984 -0.01531
O18 0.00029 0.00034 -0.00118
O19 -0.00090 0.00182 -0.00132
O20 0.01698 0.02145 -0.00511
O21 0.00002 -0.00033 -0.00035
O22 0.00155 0.00481 0.00889
O23 0.00653 0.00360 -0.00047
O24 0.00879 -0.00233 0.00706
Cr1 -0.00152 0.00627 -0.00434
Cr2 0.00778 0.00200 -0.00420
Cr3 -0.00262 0.00133 0.00707
Cr4 -0.00059 -0.00652 -0.00781
Cr5 -0.06573 0.02064 0.07191
Cr6 0.00014 -0.00690 -0.00134
Cu1 -0.00194 0.00217 -0.00023
Pa1 0.00077 0.00205 0.00512
Pa2 0.03018 -0.04797 0.02633

O13 moved by 0.00073 0.00509 -0.01409
Li1 -0.00059 -0.00057 0.00103
O1 0.00416 -0.00350 -0.00577
O2 0.00069 0.00872 0.00551
O3 -0.00006 -0.00408 -0.00195
O4 -0.00191 0.00552 0.00172
O5 -0.00166 0.00600 -0.00539
O6 -0.01777 0.00493 0.01601
O7 -0.00550 -0.00413 -0.01094
O8 0.00967 -0.00716 0.00224
O9 0.00419 -0.00081 0.00350
O10 -0.00586 0.00729 0.00381
O11 0.00099 0.00581 -0.00438
O12 -0.00267 -0.00487 0.00198
O13 -0.01672 -0.02281 0.09993
O14 -0.00521 -0.00406 0.00163
O15 -0.00378 0.00165 -0.00168
O16 0.00907 0.00678 -0.01274
O17 0.00484 0.00469 0.00377
O18 -0.00499 -0.00354 -0.00013
O19 0.00667 -0.00532 -0.00267
O20 -0.01035 -0.01673 0.00587
O21 0.00026 0.00029 -0.00048
O22 -0.00171 0.00005 0.00229
O23 0.00658 0.00412 -0.00082
O24 -0.00084 -0.00046 -0.00231
Cr1 -0.00161 -0.00588 -0.00481
Cr2 -0.00389 -0.00146 0.01173
Cr3 -0.00187 -0.00255 -0.00275
Cr4 0.00005 0.00243 0.00582
Cr5 0.06564 -0.01687 -0.06940
Cr6 0.00326 0.00435 -0.00499
Cu1 0.00048 -0.00292 -0.00175
Pa1 0.00422 0.00050 -0.00022
Pa2 -0.03377 0.04459 -0.03365

O14 moved by 0.01500 -0.00001 -0.00004
Li1 0.00268 0.00275 0.00098
O1 0.04422 -0.02455 -0.00661
O2 -0.00074 0.00501 0.00271
O3 0.00691 -0.00066 -0.01289
O4 0.00171 -0.00638 -0.00066
O5 -0.00284 0.00500 -0.00430
O6 0.00486 -0.00084 0.02130
O7 0.00239 0.00285 0.00806
O8 -0.00182 -0.00097 -0.00237
O9 -0.00007 0.03054 -0.04188
O10 -0.00121 -0.00283 0.00254
O11 0.00981 -0.00240 -0.01003
O12 -0.00088 -0.00561 0.00346
O13 0.00441 -0.00204 0.00145
O14 -0.50994 -0.21922 -0.00245
O15 -0.00470 0.00109 -0.00264
O16 0.00370 -0.00033 -0.00246
O17 0.00002 -0.00352 -0.00913
O18 -0.00137 -0.00038 -0.00024
O19 0.00103 0.00076 -0.00145
O20 -0.00478 -0.00400 0.00084
O21 -0.00108 0.00051 0.00243
O22 0.00757 0.02338 0.04077
O23 0.00938 0.00547 -0.00057
O24 0.00041 -0.00096 -0.00040
Cr1 0.00122 -0.00054 -0.00411
Cr2 -0.00136 0.00111 0.00701
Cr3 -0.00841 0.00263 0.00224
Cr4 0.00060 -0.00487 -0.00276
Cr5 -0.00299 0.00781 -0.00757
Cr6 0.45222 0.16999 0.00701
Cu1 0.00520 0.02385 0.00119
Pa1 -0.01115 -0.00674 -0.00715
Pa2 -0.00500 0.00412 0.01769

O14 moved by -0.01500 0.00001 0.00004
Li1 -0.00394 -0.00174 -0.00009
O1 -0.04535 0.02067 0.00522
O2 0.00007 0.00426 0.00357
O3 -0.00608 -0.00617 0.00847
O4 -0.00375 0.01392 0.00375
O5 -0.00031 0.00494 -0.00397
O6 -0.00090 -0.00934 -0.01408
O7 0.00227 0.00174 0.00554
O8 -0.00261 -0.00490 -0.01230
O9 0.00544 -0.02360 0.03799
O10 -0.00092 -0.00418 0.00530
O11 -0.00778 0.00823 0.00324
O12 -0.00420 -0.00176 -0.00022
O13 -0.01018 0.00630 0.00114
O14 0.53541 0.22651 0.00731
O15 -0.00186 0.00124 -0.00054
O16 -0.00570 -0.00089 0.00532
O17 -0.00064 -0.00163 -0.00235
O18 -0.00345 -0.00291 -0.00103
O19 0.00491 -0.00439 -0.00251
O20 0.01125 0.00862 -0.00004
O21 0.00142 -0.00057 -0.00334
O22 -0.00758 -0.01897 -0.03080
O23 0.00376 0.00223 -0.00073
O24 0.00753 -0.00181 0.00519
Cr1 -0.00438 0.00092 -0.00498
Cr2 0.00520 -0.00068 0.00042
Cr3 0.00394 -0.00382 0.00206
Cr4 -0.00124 0.00102 0.00067
Cr5 0.00130 -0.00352 0.01188
Cr6 -0.48461 -0.19108 -0.01414
Cu1 -0.00405 -0.02130 -0.00298
Pa1 0.01643 0.00948 0.01209
Pa2 0.00060 -0.00684 -0.02503

O14 moved by -0.00190 0.01488 0.00004
Li1 0.00314 -0.00102 0.00006
O1 -0.01696 -0.03287 -0.00540
O2 -0.00050 0.00487 0.00301
O3 0.00584 -0.00239 -0.01333
O4 0.00113 0.00019 0.00087
O5 -0.00616 0.01227 -0.00919
O6 0.00585 -0.00304 0.02458
O7 0.00234 0.00203 0.00645
O8 -0.00130 -0.00185 -0.00380
O9 0.02266 0.01249 -0.01259
O10 -0.00109 -0.00298 0.00315
O11 0.00153 -0.00064 0.00161
O12 -0.00282 -0.00334 0.00371
O13 0.00184 -0.00164 0.00012
O14 -0.15953 -0.16083 -0.00838
O15 -0.00371 0.00146 -0.00183
O16 0.00056 -0.00104 0.00014
O17 -0.00107 -0.00354 -0.00875
O18 -0.00040 0.00029 -0.00034
O19 0.00081 0.00052 -0.00149
O20 -0.00001 0.00054 -0.00018
O21 -0.00014 0.00033 0.00056
O22 0.01210 0.00978 0.01690
O23 0.00909 0.00577 -0.00048
O24 0.00333 -0.00147 0.00184
Cr1 -0.00083 -0.00077 -0.00454
Cr2 -0.00012 0.00607 0.00461
Cr3 -0.00513 -0.00118 0.00343
Cr4 0.00033 -0.00673 0.00047
Cr5 -0.00310 0.00880 -0.00240
Cr6 0.11405 0.12865 -0.00245
Cu1 0.02305 0.03349 0.00069
Pa1 -0.00175 -0.00477 -0.00410
Pa2 -0.00301 0.00257 0.00705

O14 moved by 0.00190 -0.01488 -0.00004
Li1 -0.00417 0.00191 0.00078
O1 0.01656 0.02835 0.00386
O2 -0.00018 0.00446 0.00335
O3 -0.00492 -0.00452 0.00871
O4 -0.00315 0.00746 0.00227
O5 0.00277 -0.00191 0.00057
O6 -0.00163 -0.00729 -0.01670
O7 0.00231 0.00251 0.00704
O8 -0.00313 -0.00403 -0.01088
O9 -0.01834 -0.00501 0.00770
O10 -0.00105 -0.00400 0.00468
O11 0.00053 0.00644 -0.00839
O12 -0.00220 -0.00399 -0.00056
O13 -0.00759 0.00586 0.00244
O14 0.15011 0.14920 0.01227
O15 -0.00285 0.00088 -0.00135
O16 -0.00251 -0.00019 0.00269
O17 0.00050 -0.00153 -0.00266
O18 -0.00428 -0.00348 -0.00095
O19 0.00501 -0.00404 -0.00248
O20 0.00640 0.00399 0.00097
O21 0.00043 -0.00036 -0.00139
O22 -0.01247 -0.00495 -0.00574
O23 0.00408 0.00196 -0.00082
O24 0.00464 -0.00131 0.00293
Cr1 -0.00229 0.00108 -0.00462
Cr2 0.00384 -0.00554 0.00306
Cr3 0.00067 -0.00012 0.00082
Cr4 -0.00092 0.00264 -0.00237
Cr5 0.00134 -0.00427 0.00644
Cr6 -0.11084 -0.12972 -0.00393
Cu1 -0.02194 -0.03244 -0.00263
Pa1 0.00676 0.00719 0.00895
Pa2 -0.00148 -0.00526 -0.01408

O14 moved by -0.00073 -0.00509 0.01409
Li1 -0.00138 -0.00012 0.00131
O1 -0.00303 0.00532 -0.00466
O2 -0.00011 0.00527 0.00418
O3 -0.00564 -0.00567 0.01036
O4 -0.00189 0.00629 0.00148
O5 0.00141 -0.00188 -0.00032
O6 0.00559 -0.00095 0.01373
O7 0.00243 0.00310 0.00858
O8 -0.00256 -0.00241 -0.00596
O9 -0.02407 -0.00696 -0.00182
O10 -0.00102 -0.00345 0.00427
O11 -0.00495 0.00667 0.00134
O12 -0.00227 -0.00289 -0.00091
O13 -0.00302 0.00286 0.00193
O14 0.09117 0.05885 -0.05969
O15 -0.00236 0.00137 -0.00037
O16 -0.00325 -0.00084 0.00368
O17 -0.00071 -0.00299 -0.00500
O18 -0.00375 -0.00281 -0.00078
O19 0.00457 -0.00348 -0.00219
O20 0.00256 0.00144 0.00320
O21 -0.00012 -0.00005 -0.00037
O22 0.01559 0.00689 -0.00685
O23 0.00566 0.00319 -0.00084
O24 0.00533 -0.00185 0.00457
Cr1 -0.00252 -0.00048 -0.00621
Cr2 0.00372 -0.00258 -0.00002
Cr3 -0.00074 -0.00096 0.00302
Cr4 -0.00116 0.00194 -0.00378
Cr5 -0.00138 0.00333 -0.00397
Cr6 -0.07211 -0.05709 0.05734
Cu1 -0.00578 -0.01100 -0.00437
Pa1 0.00564 0.00173 0.00318
Pa2 0.00016 0.00022 -0.01406

O14 moved by 0.00073 0.00509 -0.01409
Li1 0.00029 0.00109 -0.00044
O1 0.00310 -0.01030 0.00296
O2 -0.00057 0.00404 0.00214
O3 0.00668 -0.00113 -0.01507
O4 -0.00016 0.00132 0.00165
O5 -0.00475 0.01218 -0.00819
O6 -0.00133 -0.00923 -0.00622
O7 0.00222 0.00144 0.00492
O8 -0.00190 -0.00349 -0.00875
O9 0.02834 0.01430 -0.00336
O10 -0.00113 -0.00353 0.00355
O11 0.00721 -0.00103 -0.00826
O12 -0.00275 -0.00442 0.00405
O13 -0.00274 0.00139 0.00063
O14 -0.10140 -0.06777 0.06503
O15 -0.00420 0.00096 -0.00282
O16 0.00132 -0.00038 -0.00088
O17 0.00015 -0.00208 -0.00639
O18 -0.00097 -0.00040 -0.00052
O19 0.00125 -0.00004 -0.00178
O20 0.00379 0.00301 -0.00233
O21 0.00041 0.00001 -0.00047
O22 -0.01578 -0.00222 0.01807
O23 0.00744 0.00451 -0.00045
O24 0.00261 -0.00092 0.00014
Cr1 -0.00058 0.00083 -0.00292
Cr2 -0.00002 0.00316 0.00779
Cr3 -0.00368 -0.00034 0.00123
Cr4 0.00059 -0.00601 0.00186
Cr5 -0.00035 0.00118 0.00805
Cr6 0.07813 0.05618 -0.06455
Cu1 0.00408 0.00991 0.00253
Pa1 -0.00068 0.00073 0.00167
Pa2 -0.00463 -0.00295 0.00714

O15 moved by 0.01500 -0.00001 -0.00004
Li1 0.00020 0.00104 -0.00767
O1 -0.00049 -0.00016 0.00133
O2 -0.00300 0.03559 0.03368
O3 -0.00004 -0.00269 -0.00306
O4 0.00157 0.00295 0.00303
O5 -0.00161 0.00325 -0.00193
O6 0.00286 -0.00234 0.00154
O7 0.00208 -0.00001 0.00064
O8 0.00687 -0.02264 -0.02054
O9 0.00228 -0.00029 0.00325
O10 0.00880 -0.06877 0.01822
O11 -0.00583 0.02508 0.00390
O12 -0.00566 -0.00931 0.01711
O13 0.00332 -0.00166 0.00079
O14 -0.00540 -0.00458 0.00280
O15 -0.39958 0.04069 -0.17151
O16 0.00424 0.00355 -0.00157
O17 0.00541 0.00013 -0.00196
O18 -0.01366 -0.01139 0.00205
O19 0.01116 -0.00795 -0.00156
O20 -0.00246 -0.00246 0.00025
O21 0.08304 0.00587 -0.05080
O22 0.00698 0.01048 0.01143
O23 0.00221 0.00223 0.00083
O24 -0.00415 -0.00242 -0.00574
Cr1 0.35047 -0.02131 0.16256
Cr2 0.00957 -0.01593 0.01155
Cr3 -0.00065 0.00399 -0.00529
Cr4 0.00480 0.00336 0.00272
Cr5 -0.00128 0.00596 0.01648
Cr6 0.00411 -0.00138 -0.01107
Cu1 -0.00116 -0.00086 -0.00167
Pa1 -0.04165 0.00202 -0.01668
Pa2 -0.02334 0.02999 0.00690

O15 moved by -0.01500 0.00001 0.00004
Li1 -0.00133 -0.00010 0.00855
O1 0.00051 -0.00474 -0.00301
O2 0.00290 -0.02727 -0.02786
O3 0.00089 -0.00424 -0.00146
O4 -0.00361 0.00460 0.00008
O5 -0.00163 0.00694 -0.00654
O6 0.00127 -0.00783 0.00606
O7 0.00257 0.00456 0.01283
O8 -0.01131 0.01646 0.00570
O9 0.00257 0.00794 -0.00835
O10 -0.01054 0.06264 -0.01052
O11 0.00758 -0.01927 -0.01090
O12 0.00060 0.00192 -0.01375
O13 -0.00901 0.00584 0.00177
O14 -0.00259 -0.00336 0.00144
O15 0.42196 -0.04155 0.18583
O16 -0.00621 -0.00479 0.00437
O17 -0.00596 -0.00522 -0.00938
O18 0.00878 0.00827 -0.00354
O19 -0.00506 0.00422 -0.00235
O20 0.00886 0.00697 0.00058
O21 -0.08354 -0.00590 0.05038
O22 -0.00699 -0.00548 -0.00009
O23 0.01085 0.00546 -0.00209
O24 0.01209 -0.00045 0.01046
Cr1 -0.38345 0.02531 -0.18892
Cr2 -0.00574 0.01671 -0.00367
Cr3 -0.00374 -0.00523 0.00938
Cr4 -0.00561 -0.00743 -0.00454
Cr5 -0.00043 -0.00168 -0.01235
Cr6 -0.00081 -0.00121 0.00476
Cu1 -0.00029 0.00010 -0.00048
Pa1 0.04756 0.00044 0.02156
Pa2 0.01889 -0.03263 -0.01395

O15 moved by -0.00190 0.01488 0.00004
Li1 -0.00053 0.00028 0.00278
O1 0.00023 -0.00297 -0.00133
O2 0.02250 -0.01526 0.00352
O3 0.00056 -0.00203 -0.00153
O4 -0.00118 0.00344 0.00131
O5 -0.00178 0.00717 -0.00613
O6 0.00196 -0.00683 0.00492
O7 0.00239 0.00450 0.00978
O8 -0.01355 0.01476 0.00095
O9 0.00251 0.00500 -0.00398
O10 -0.02604 0.00704 -0.00799
O11 0.00518 0.00315 0.00799
O12 -0.00139 -0.00167 -0.00369
O13 -0.00648 0.00518 0.00162
O14 -0.00391 -0.00361 0.00236
O15 0.08822 -0.08348 0.03320
O16 -0.00002 0.00267 0.00260
O17 -0.00196 -0.00297 -0.00886
O18 0.00324 0.00837 -0.00941
O19 0.00179 -0.00017 -0.00217
O20 0.00586 0.00480 0.00021
O21 -0.01644 -0.00628 0.01493
O22 -0.00295 -0.00099 0.00344
O23 0.00742 0.00416 -0.00135
O24 0.00476 0.00196 0.00402
Cr1 -0.07728 0.07522 -0.04000
Cr2 -0.00005 -0.00482 -0.00182
Cr3 -0.00269 -0.00121 0.00682
Cr4 -0.00531 -0.00855 -0.00114
Cr5 -0.00005 -0.00154 -0.00869
Cr6 0.00106 -0.00131 -0.00136
Cu1 -0.00066 -0.00039 -0.00086
Pa1 0.01141 0.01162 0.00342
Pa2 0.00318 -0.01523 -0.00355

O15 moved by 0.00190 -0.01488 -0.00004
Li1 -0.00057 0.00067 -0.00197
O1 -0.00019 -0.00193 -0.00034
O2 -0.02318 0.02463 0.00270
O3 0.00028 -0.00490 -0.00300
O4 -0.00086 0.00411 0.00181
O5 -0.00147 0.00299 -0.00232
O6 0.00221 -0.00344 0.00264
O7 0.00226 0.00005 0.00372
O8 0.00958 -0.02116 -0.01571
O9 0.00235 0.00267 -0.00116
O10 0.02335 -0.01413 0.01549
O11 -0.00306 0.00252 -0.01453
O12 -0.00364 -0.00566 0.00683
O13 0.00083 -0.00104 0.00094
O14 -0.00413 -0.00435 0.00189
O15 -0.09630 0.08728 -0.03665
O16 -0.00184 -0.00383 0.00023
O17 0.00139 -0.00212 -0.00255
O18 -0.00808 -0.01176 0.00834
O19 0.00399 -0.00330 -0.00180
O20 0.00051 -0.00031 0.00062
O21 0.01698 0.00624 -0.01597
O22 0.00281 0.00583 0.00771
O23 0.00566 0.00355 0.00008
O24 0.00313 -0.00466 0.00072
Cr1 0.07591 -0.07584 0.03176
Cr2 0.00378 0.00535 0.00942
Cr3 -0.00175 -0.00009 -0.00259
Cr4 0.00481 0.00456 -0.00079
Cr5 -0.00177 0.00603 0.01290
Cr6 0.00228 -0.00124 -0.00485
Cu1 -0.00078 -0.00038 -0.00130
Pa1 -0.00680 -0.00899 0.00115
Pa2 -0.00769 0.01266 -0.00336

O15 moved by -0.00073 -0.00509 0.01409
Li1 -0.00037 0.00066 -0.00575
O1 -0.00040 -0.00106 0.00081
O2 0.01079 0.01978 0.02095
O3 -0.00019 -0.00249 -0.00290
O4 0.00006 0.00353 0.00311
O5 -0.00148 0.00192 -0.00081
O6 0.00165 0.00025 0.00184
O7 0.00191 -0.00125 -0.00026
O8 0.00328 -0.01378 -0.01904
O9 0.00201 0.00009 0.00299
O10 0.02599 -0.04353 0.01696
O11 -0.00149 0.03407 0.00902
O12 -0.00577 -0.00970 0.01678
O13 0.00040 -0.00003 0.00093
O14 -0.00490 -0.00441 0.00303
O15 -0.16307 0.03888 -0.16384
O16 0.00277 -0.00089 -0.00296
O17 0.00292 -0.00235 0.00071
O18 -0.01345 -0.02078 0.01128
O19 0.00888 -0.00859 -0.00086
O20 0.00058 -0.00038 0.00011
O21 0.02737 0.00843 -0.05428
O22 0.00669 0.01153 0.01263
O23 0.00303 0.00218 0.00165
O24 -0.00185 -0.00246 -0.00359
Cr1 0.10742 -0.02413 0.12361
Cr2 0.00608 -0.01320 0.01687
Cr3 0.00016 0.00459 -0.01038
Cr4 0.00807 0.00887 0.00171
Cr5 -0.00119 0.00131 0.01344
Cr6 0.00335 -0.00104 -0.01108
Cu1 -0.00089 -0.00069 -0.00217
Pa1 -0.01374 -0.00915 0.01418
Pa2 -0.01464 0.02383 0.00535

O15 moved by 0.00073 0.00509 -0.01409
Li1 -0.00073 0.00029 0.00650
O1 0.00042 -0.00383 -0.00245
O2 -0.01180 -0.01039 -0.01449
O3 0.00101 -0.00440 -0.00163
O4 -0.00207 0.00399 0.00002
O5 -0.00177 0.00818 -0.00757
O6 0.00246 -0.01048 0.00573
O7 0.00273 0.00572 0.01361
O8 -0.00771 0.00783 0.00414
O9 0.00283 0.00753 -0.00804
O10 -0.02864 0.03644 -0.00926
O11 0.00342 -0.02743 -0.01558
O12 0.00069 0.00227 -0.01338
O13 -0.00610 0.00423 0.00163
O14 -0.00312 -0.00354 0.00123
O15 0.16088 -0.03611 0.15961
O16 -0.00467 -0.00039 0.00570
O17 -0.00345 -0.00271 -0.01201
O18 0.00831 0.01687 -0.01219
O19 -0.00292 0.00491 -0.00304
O20 0.00582 0.00490 0.00071
O21 -0.02666 -0.00840 0.05341
O22 -0.00669 -0.00646 -0.00127
O23 0.01002 0.00551 -0.00290
O24 0.00967 -0.00039 0.00822
Cr1 -0.11507 0.02423 -0.13353
Cr2 -0.00219 0.01358 -0.00882
Cr3 -0.00460 -0.00580 0.01440
Cr4 -0.00848 -0.01264 -0.00353
Cr5 -0.00057 0.00308 -0.00928
Cr6 0.00000 -0.00153 0.00471
Cu1 -0.00056 -0.00007 0.00000
Pa1 0.01951 0.01125 -0.00843
Pa2 0.01002 -0.02627 -0.01221

O16 moved by 0.01500 -0.00001 -0.00004
Li1 -0.00030 0.00145 0.00127
O1 -0.00095 -0.00267 -0.00208
O2 -0.00025 0.00418 0.00232
O3 -0.01458 -0.02741 -0.01510
O4 0.00183 -0.00064 -0.00126
O5 -0.00065 0.00058 -0.00234
O6 0.00066 -0.00462 0.00693
O7 0.01120 0.02181 0.02210
O8 -0.00331 -0.00257 -0.00587
O9 0.00606 0.01195 -0.02263
O10 0.00525 -0.01752 0.00652
O11 -0.01101 0.04404 -0.01140
O12 -0.00203 0.00001 -0.00361
O13 -0.02487 0.02289 -0.00322
O14 0.00073 -0.00180 0.00070
O15 0.00206 0.00277 0.00326
O16 -0.27309 -0.02641 0.18918
O17 -0.01076 -0.01601 -0.03041
O18 0.00374 0.00266 -0.00069
O19 -0.00032 -0.00042 -0.00183
O20 0.01998 0.01672 0.00083
O21 0.00184 -0.00548 0.00125
O22 -0.00028 0.00247 0.00750
O23 0.00672 0.00425 -0.00118
O24 0.07799 -0.00647 0.03170
Cr1 -0.00761 0.00353 -0.00815
Cr2 0.23123 0.01253 -0.16618
Cr3 -0.00346 0.00479 0.01781
Cr4 -0.00427 -0.00396 -0.01562
Cr5 0.00752 -0.00952 -0.00230
Cr6 -0.00134 -0.00804 0.00209
Cu1 -0.00128 -0.00091 -0.00569
Pa1 0.01239 -0.01059 -0.00549
Pa2 -0.02881 -0.01160 0.01159

O16 moved by -0.01500 0.00001 0.00004
Li1 -0.00081 -0.00048 -0.00041
O1 0.00101 -0.00227 0.00041
O2 -0.00043 0.00513 0.00401
O3 0.01621 0.02130 0.01102
O4 -0.00383 0.00806 0.00434
O5 -0.00259 0.00952 -0.00609
O6 0.00350 -0.00559 0.00052
O7 -0.00656 -0.01696 -0.00837
O8 -0.00112 -0.00331 -0.00875
O9 -0.00112 -0.00414 0.01714
O10 -0.00718 0.01003 0.00136
O11 0.01370 -0.03885 0.00453
O12 -0.00300 -0.00732 0.00676
O13 0.01861 -0.01838 0.00580
O14 -0.00867 -0.00611 0.00354
O15 -0.00844 -0.00036 -0.00637
O16 0.28639 0.02596 -0.20217
O17 0.00989 0.01074 0.01891
O18 -0.00841 -0.00584 -0.00061
O19 0.00613 -0.00307 -0.00213
O20 -0.01321 -0.01199 -0.00004
O21 -0.00166 0.00540 -0.00202
O22 0.00013 0.00243 0.00367
O23 0.00641 0.00348 -0.00013
O24 -0.07062 0.00371 -0.02658
Cr1 0.00441 -0.00300 -0.00120
Cr2 -0.24439 -0.01330 0.18955
Cr3 -0.00109 -0.00602 -0.01345
Cr4 0.00367 0.00000 0.01356
Cr5 -0.00928 0.01387 0.00629
Cr6 0.00463 0.00538 -0.00818
Cu1 -0.00027 0.00022 0.00339
Pa1 -0.00738 0.01266 0.01045
Pa2 0.02537 0.00913 -0.01876

O16 moved by -0.00190 0.01488 0.00004
Li1 -0.00043 0.00035 -0.00029
O1 0.00018 -0.00263 -0.00072
O2 -0.00014 0.00585 0.00471
O3 -0.01438 -0.01075 0.00836
O4 -0.00149 0.00466 0.00182
O5 -0.00120 0.00346 -0.00346
O6 0.00177 -0.00382 0.00293
O7 0.01185 0.01476 0.01290
O8 -0.00221 -0.00126 -0.00758
O9 0.00253 0.00435 -0.00431
O10 0.00149 -0.00935 0.00437
O11 0.02193 -0.00138 -0.01872
O12 -0.00247 -0.00365 0.00204
O13 -0.00240 0.00708 -0.00352
O14 -0.00433 -0.00463 0.00194
O15 0.00015 0.00471 -0.00091
O16 0.00785 -0.06435 -0.01053
O17 -0.00030 -0.00234 0.00238
O18 0.00135 0.00204 -0.00067
O19 0.00108 0.00022 -0.00198
O20 0.00200 0.00268 0.00012
O21 -0.00461 0.00378 0.00175
O22 -0.00092 0.00236 0.00260
O23 0.00687 0.00394 -0.00045
O24 -0.00006 -0.00642 0.00608
Cr1 -0.00200 0.00223 -0.01053
Cr2 -0.02449 0.06244 0.01877
Cr3 -0.00257 -0.00187 -0.00052
Cr4 -0.00344 -0.00556 -0.00789
Cr5 0.00169 -0.00306 0.00440
Cr6 0.00216 -0.00065 -0.00069
Cu1 -0.00108 -0.00065 -0.00121
Pa1 0.00354 -0.01534 0.00852
Pa2 0.00206 0.01284 -0.00970

O16 moved by 0.00190 -0.01488 -0.00004
Li1 -0.00068 0.00061 0.00116
O1 -0.00016 -0.00228 -0.00096
O2 -0.00055 0.00346 0.00160
O3 0.01501 0.00366 -0.01254
O4 -0.00056 0.00285 0.00127
O5 -0.00204 0.00669 -0.00499
O6 0.00238 -0.00649 0.00467
O7 -0.00691 -0.00989 0.00072
O8 -0.00223 -0.00460 -0.00713
O9 0.00231 0.00331 -0.00076
O10 -0.00368 0.00249 0.00346
O11 -0.02016 0.00713 0.01236
O12 -0.00256 -0.00368 0.00112
O13 -0.00329 -0.00276 0.00593
O14 -0.00367 -0.00330 0.00231
O15 -0.00680 -0.00245 -0.00229
O16 -0.01190 0.06346 0.01459
O17 -0.00027 -0.00268 -0.01384
O18 -0.00604 -0.00523 -0.00062
O19 0.00475 -0.00375 -0.00198
O20 0.00431 0.00177 0.00070
O21 0.00502 -0.00392 -0.00263
O22 0.00079 0.00253 0.00865
O23 0.00625 0.00378 -0.00084
O24 0.00819 0.00358 -0.00111
Cr1 -0.00112 -0.00200 0.00150
Cr2 0.03106 -0.06208 -0.01355
Cr3 -0.00190 0.00060 0.00479
Cr4 0.00283 0.00156 0.00588
Cr5 -0.00343 0.00754 -0.00025
Cr6 0.00116 -0.00193 -0.00556
Cu1 -0.00040 -0.00011 -0.00099
Pa1 0.00147 0.01804 -0.00385
Pa2 -0.00717 -0.01590 0.00323

O16 moved by -0.00073 -0.00509 0.01409
Li1 -0.00079 -0.00082 -0.00069
O1 0.00057 -0.00211 0.00048
O2 -0.00054 0.00435 0.00303
O3 -0.00219 0.01732 0.01710
O4 -0.00402 0.00756 0.00425
O5 -0.00255 0.00995 -0.00621
O6 0.00379 -0.00637 0.00139
O7 -0.00423 -0.01053 -0.00800
O8 -0.00149 -0.00543 -0.01055
O9 -0.00058 -0.00457 0.01722
O10 -0.00795 0.01226 0.00033
O11 -0.00771 -0.03824 0.01520
O12 -0.00336 -0.00903 0.01006
O13 0.01427 -0.02278 0.01048
O14 -0.00793 -0.00560 0.00379
O15 -0.00767 0.00062 -0.00642
O16 0.21099 0.03550 -0.23812
O17 0.00680 0.01595 0.02974
O18 -0.00660 -0.00510 -0.00064
O19 0.00490 -0.00277 -0.00201
O20 -0.00947 -0.01061 0.00027
O21 0.00368 0.00204 -0.00600
O22 0.00159 0.00191 0.00977
O23 0.00810 0.00452 -0.00011
O24 -0.04169 0.00866 -0.05205
Cr1 0.00054 -0.00474 0.00313
Cr2 -0.14909 -0.03046 0.21067
Cr3 -0.00360 -0.00646 -0.01695
Cr4 0.00262 -0.00268 0.01125
Cr5 -0.01181 0.01851 0.00542
Cr6 0.00383 0.00472 -0.01378
Cu1 -0.00030 0.00022 0.00057
Pa1 -0.00813 0.02575 0.00859
Pa2 0.02002 -0.00152 -0.00118

O16 moved by 0.00073 0.00509 -0.01409
Li1 -0.00031 0.00181 0.00157
O1 -0.00052 -0.00282 -0.00218
O2 -0.00014 0.00497 0.00334
O3 0.00297 -0.02382 -0.02106
O4 0.00205 -0.00016 -0.00119
O5 -0.00072 0.00017 -0.00224
O6 0.00033 -0.00384 0.00612
O7 0.00882 0.01512 0.02173
O8 -0.00295 -0.00040 -0.00401
O9 0.00548 0.01239 -0.02269
O10 0.00603 -0.01979 0.00752
O11 0.00933 0.04341 -0.02147
O12 -0.00165 0.00177 -0.00702
O13 -0.02054 0.02778 -0.00823
O14 0.00001 -0.00230 0.00043
O15 0.00128 0.00180 0.00334
O16 -0.20027 -0.03711 0.23375
O17 -0.00760 -0.02157 -0.04193
O18 0.00185 0.00186 -0.00066
O19 0.00093 -0.00076 -0.00196
O20 0.01612 0.01535 0.00050
O21 -0.00359 -0.00204 0.00531
O22 -0.00175 0.00301 0.00133
O23 0.00495 0.00317 -0.00118
O24 0.04949 -0.01136 0.05609
Cr1 -0.00371 0.00529 -0.01259
Cr2 0.13988 0.03102 -0.19418
Cr3 -0.00084 0.00530 0.02146
Cr4 -0.00315 -0.00125 -0.01322
Cr5 0.01029 -0.01434 -0.00148
Cr6 -0.00054 -0.00739 0.00776
Cu1 -0.00124 -0.00095 -0.00290
Pa1 0.01304 -0.02352 -0.00359
Pa2 -0.02335 -0.00081 -0.00648

O17 moved by 0.01500 -0.00001 -0.00004
Li1 0.00026 -0.00371 0.00140
O1 -0.00159 -0.00035 -0.00053
O2 0.00008 0.00232 -0.00069
O3 0.00054 -0.00171 -0.00008
O4 -0.02510 0.01643 -0.00804
O5 -0.00129 0.00465 -0.00161
O6 0.00186 -0.00210 0.00207
O7 0.00274 0.00959 0.01759
O8 -0.00239 -0.00176 -0.00529
O9 0.01145 0.02120 -0.02420
O10 0.02632 -0.02287 0.01261
O11 0.00211 -0.00146 -0.00190
O12 -0.00929 -0.02109 0.02653
O13 -0.01680 0.01300 -0.00102
O14 -0.00367 -0.00471 0.00141
O15 0.00247 0.00018 0.00179
O16 -0.01128 -0.00200 0.00797
O17 -0.10736 -0.05088 -0.05784
O18 -0.00045 -0.00008 0.00142
O19 0.00065 -0.00068 0.00025
O20 0.01413 0.01139 -0.00121
O21 -0.00225 -0.00089 0.00231
O22 -0.00288 -0.00156 0.00137
O23 0.01315 0.01740 0.02401
O24 0.01191 -0.00328 0.00965
Cr1 -0.00610 0.01315 -0.00910
Cr2 0.00158 0.00140 -0.00218
Cr3 0.06968 0.00897 0.00832
Cr4 -0.00126 -0.00491 -0.00938
Cr5 0.00168 -0.00544 0.00074
Cr6 0.00243 -0.00721 0.00786
Cu1 0.00042 -0.00245 -0.00223
Pa1 0.00655 0.00804 -0.01714
Pa2 0.02169 0.01141 0.01516

O17 moved by -0.01500 0.00001 0.00004
Li1 -0.00136 0.00460 -0.00052
O1 0.00160 -0.00454 -0.00114
O2 -0.00075 0.00695 0.00693
O3 0.00030 -0.00518 -0.00437
O4 0.02306 -0.00895 0.01127
O5 -0.00196 0.00552 -0.00681
O6 0.00228 -0.00815 0.00548
O7 0.00192 -0.00493 -0.00393
O8 -0.00204 -0.00410 -0.00938
O9 -0.00645 -0.01321 0.01865
O10 -0.02764 0.01531 -0.00451
O11 -0.00002 0.00720 -0.00484
O12 0.00424 0.01361 -0.02304
O13 0.01084 -0.00864 0.00351
O14 -0.00435 -0.00325 0.00283
O15 -0.00889 0.00211 -0.00485
O16 0.00918 0.00072 -0.00506
O17 0.10539 0.04452 0.04452
O18 -0.00424 -0.00311 -0.00266
O19 0.00517 -0.00285 -0.00419
O20 -0.00758 -0.00674 0.00202
O21 0.00246 0.00084 -0.00308
O22 0.00268 0.00635 0.00977
O23 0.00007 -0.01003 -0.02599
O24 -0.00383 0.00048 -0.00480
Cr1 0.00294 -0.01255 -0.00013
Cr2 0.00216 -0.00088 0.00972
Cr3 -0.07441 -0.00962 -0.00272
Cr4 0.00066 0.00083 0.00733
Cr5 -0.00347 0.00980 0.00334
Cr6 0.00093 0.00460 -0.01395
Cu1 -0.00183 0.00175 0.00007
Pa1 -0.00150 -0.00547 0.02165
Pa2 -0.02556 -0.01301 -0.02111

O17 moved by -0.00190 0.01488 0.00004
Li1 0.00040 -0.00555 0.00020
O1 -0.00178 0.00058 -0.00035
O2 -0.00091 0.00399 0.00002
O3 0.00030 -0.00070 0.00099
O4 -0.01219 0.02690 0.02241
O5 -0.00139 0.00495 -0.00143
O6 0.00126 0.00038 0.00089
O7 0.00276 0.00992 0.01852
O8 -0.00261 0.00011 -0.00215
O9 0.01209 0.01714 -0.02535
O10 0.00010 -0.02074 0.00194
O11 0.00265 -0.00419 -0.00171
O12 -0.00955 -0.03773 0.01949
O13 -0.02151 0.03137 0.00380
O14 -0.00500 -0.00501 0.00127
O15 -0.00135 0.00120 -0.00171
O16 -0.01301 -0.00204 0.01930
O17 -0.03473 -0.13274 -0.12981
O18 0.00061 0.00134 0.00183
O19 0.00041 -0.00011 0.00052
O20 0.01347 0.01195 -0.00063
O21 -0.00139 -0.00022 -0.00019
O22 -0.00398 -0.00334 0.00054
O23 0.02505 0.01222 0.00578
O24 0.01231 -0.00361 0.01090
Cr1 -0.00134 0.00729 -0.00353
Cr2 0.00599 0.00257 -0.00565
Cr3 0.01409 0.09871 0.08333
Cr4 -0.00190 -0.00667 -0.01082
Cr5 0.00933 -0.01400 -0.00232
Cr6 0.00349 -0.00730 0.00948
Cu1 0.00106 -0.00457 -0.00268
Pa1 0.00646 0.00741 -0.01667
Pa2 0.00081 0.01049 0.00384

O17 moved by 0.00190 -0.01488 -0.00004
Li1 -0.00151 0.00647 0.00065
O1 0.00180 -0.00547 -0.00131
O2 0.00020 0.00537 0.00630
O3 0.00055 -0.00620 -0.00546
O4 0.01009 -0.01975 -0.02001
O5 -0.00185 0.00523 -0.00700
O6 0.00287 -0.01062 0.00664
O7 0.00189 -0.00532 -0.00492
O8 -0.00184 -0.00592 -0.01243
O9 -0.00706 -0.00941 0.01992
O10 -0.00223 0.01368 0.00578
O11 -0.00055 0.00990 -0.00503
O12 0.00458 0.03067 -0.01628
O13 0.01543 -0.02643 -0.00114
O14 -0.00301 -0.00294 0.00297
O15 -0.00523 0.00114 -0.00149
O16 0.01093 0.00073 -0.01633
O17 0.03414 0.12693 0.12102
O18 -0.00530 -0.00453 -0.00310
O19 0.00542 -0.00341 -0.00447
O20 -0.00706 -0.00744 0.00145
O21 0.00169 0.00019 -0.00065
O22 0.00380 0.00815 0.01063
O23 -0.01208 -0.00451 -0.00728
O24 -0.00429 0.00081 -0.00606
Cr1 -0.00175 -0.00702 -0.00554
Cr2 -0.00221 -0.00202 0.01327
Cr3 -0.01922 -0.10018 -0.08141
Cr4 0.00130 0.00261 0.00881
Cr5 -0.01087 0.01836 0.00632
Cr6 -0.00015 0.00470 -0.01563
Cu1 -0.00246 0.00394 0.00053
Pa1 -0.00144 -0.00493 0.02144
Pa2 -0.00458 -0.01277 -0.01015

O17 moved by -0.00073 -0.00509 0.01409
Li1 0.00033 -0.00542 0.00178
O1 -0.00107 -0.00114 -0.00093
O2 -0.00034 0.00189 -0.00281
O3 0.00018 0.00043 0.00268
O4 -0.02584 0.02880 0.00039
O5 -0.00113 0.00449 -0.00027
O6 0.00173 -0.00349 0.00163
O7 0.00287 0.00845 0.01715
O8 -0.00264 -0.00196 -0.00509
O9 -0.00241 -0.00079 -0.01087
O10 0.01281 -0.01773 0.00575
O11 0.00259 -0.00355 -0.00069
O12 -0.00751 -0.01972 0.04639
O13 -0.01682 0.01593 -0.00110
O14 -0.00689 -0.00685 0.00184
O15 -0.00100 -0.00132 0.00376
O16 -0.01905 0.00471 0.03118
O17 -0.02622 -0.07367 -0.28937
O18 0.00000 0.00026 0.00277
O19 0.00084 -0.00072 0.00077
O20 0.01231 0.01110 -0.00003
O21 -0.00247 -0.00233 0.00548
O22 -0.00271 -0.00022 0.00706
O23 0.03202 0.01429 -0.01019
O24 0.00933 -0.00204 0.00734
Cr1 -0.00354 0.01321 -0.00693
Cr2 0.01218 0.00085 -0.01132
Cr3 0.04229 0.07779 0.25766
Cr4 -0.00170 -0.00512 -0.01131
Cr5 0.00415 -0.00595 0.00003
Cr6 0.00506 0.00018 -0.00039
Cu1 0.00140 -0.00268 -0.00178
Pa1 0.00612 0.01061 -0.03003
Pa2 -0.02488 -0.03826 -0.01053

O17 moved by 0.00073 0.00509 -0.01409
Li1 -0.00143 0.00647 -0.00092
O1 0.00114 -0.00383 -0.00075
O2 -0.00036 0.00744 0.00917
O3 0.00066 -0.00732 -0.00716
O4 0.02440 -0.02185 0.00297
O5 -0.00213 0.00568 -0.00822
O6 0.00242 -0.00681 0.00595
O7 0.00176 -0.00399 -0.00377
O8 -0.00179 -0.00395 -0.00967
O9 0.00727 0.00828 0.00596
O10 -0.01507 0.01091 0.00195
O11 -0.00052 0.00939 -0.00609
O12 0.00249 0.01270 -0.04471
O13 0.01117 -0.01195 0.00359
O14 -0.00113 -0.00111 0.00244
O15 -0.00562 0.00364 -0.00695
O16 0.01702 -0.00578 -0.02809
O17 0.02907 0.07735 0.29114
O18 -0.00479 -0.00353 -0.00411
O19 0.00503 -0.00283 -0.00475
O20 -0.00600 -0.00666 0.00087
O21 0.00280 0.00228 -0.00630
O22 0.00267 0.00521 0.00430
O23 -0.01976 -0.00676 0.00942
O24 -0.00144 -0.00071 -0.00267
Cr1 0.00044 -0.01303 -0.00215
Cr2 -0.00839 -0.00039 0.01904
Cr3 -0.04978 -0.08747 -0.26691
Cr4 0.00116 0.00115 0.00949
Cr5 -0.00603 0.01060 0.00416
Cr6 -0.00176 -0.00261 -0.00614
Cu1 -0.00287 0.00215 -0.00037
Pa1 -0.00125 -0.00829 0.03522
Pa2 0.02061 0.03565 0.00410

O18 moved by 0.01500 -0.00001 -0.00004
Li1 -0.00288 0.00112 0.00835
O1 -0.00089 0.00186 -0.00228
O2 -0.00042 0.00192 0.00077
O3 0.00150 -0.00153 0.00008
O4 0.00324 0.00122 0.00005
O5 -0.01535 0.03289 -0.03991
O6 0.00156 -0.00506 0.00380
O7 0.00568 0.03070 0.06128
O8 0.00921 -0.01530 -0.03545
O9 0.00250 0.00420 -0.00234
O10 -0.00356 0.00412 0.00283
O11 -0.00988 0.03016 -0.00546
O12 0.00399 -0.00541 0.03793
O13 0.00225 -0.00086 0.00330
O14 -0.00297 -0.00189 0.00146
O15 -0.01460 0.00541 -0.01218
O16 0.00510 0.00389 -0.00115
O17 0.00163 0.00066 -0.00190
O18 -0.31728 -0.19790 -0.00075
O19 0.10735 -0.06170 -0.00150
O20 -0.00759 -0.00364 0.00390
O21 0.01020 -0.00047 -0.00683
O22 0.01001 0.01213 0.01718
O23 -0.00152 0.00001 -0.00411
O24 -0.00119 0.00126 0.00108
Cr1 0.00540 -0.00022 0.00113
Cr2 0.00133 -0.01539 0.01229
Cr3 0.00327 0.01328 -0.01026
Cr4 0.22480 0.15419 0.00674
Cr5 0.00490 0.01513 0.01236
Cr6 0.00128 -0.00889 -0.00549
Cu1 -0.00054 -0.00104 0.00068
Pa1 -0.02740 0.02865 -0.02117
Pa2 0.00086 -0.02350 -0.02443

O18 moved by -0.01500 0.00001 0.00004
Li1 0.00179 -0.00020 -0.00749
O1 0.00089 -0.00673 0.00060
O2 -0.00026 0.00739 0.00557
O3 -0.00063 -0.00530 -0.00457
O4 -0.00526 0.00632 0.00303
O5 0.01297 -0.02306 0.03239
O6 0.00257 -0.00523 0.00380
O7 -0.00067 -0.02628 -0.04872
O8 -0.01357 0.00925 0.02036
O9 0.00236 0.00345 -0.00279
O10 0.00144 -0.01114 0.00500
O11 0.01168 -0.02405 -0.00128
O12 -0.00920 -0.00197 -0.03420
O13 -0.00796 0.00504 -0.00073
O14 -0.00505 -0.00608 0.00280
O15 0.00791 -0.00323 0.00907
O16 -0.00703 -0.00511 0.00397
O17 -0.00218 -0.00574 -0.00949
O18 0.32839 0.20902 -0.00026
O19 -0.10208 0.05796 -0.00226
O20 0.01391 0.00816 -0.00301
O21 -0.00963 0.00045 0.00585
O22 -0.00997 -0.00714 -0.00587
O23 0.01446 0.00767 0.00274
O24 0.00913 -0.00401 0.00367
Cr1 -0.00870 0.00064 -0.01034
Cr2 0.00240 0.01571 -0.00458
Cr3 -0.00755 -0.01439 0.01453
Cr4 -0.24408 -0.17416 -0.00885
Cr5 -0.00656 -0.01059 -0.00838
Cr6 0.00204 0.00632 -0.00082
Cu1 -0.00095 0.00026 -0.00282
Pa1 0.03478 -0.02414 0.02558
Pa2 -0.00538 0.02090 0.01752

O18 moved by -0.00190 0.01488 0.00004
Li1 -0.00184 0.00113 0.00623
O1 -0.00076 0.00075 -0.00193
O2 -0.00061 0.00174 0.00044
O3 0.00071 0.00254 0.00045
O4 0.00167 0.00110 -0.00029
O5 0.01359 0.02873 -0.02214
O6 0.00220 -0.00620 0.00453
O7 0.01507 0.02181 0.04140
O8 -0.00296 -0.00927 -0.00854
O9 0.00234 0.00423 -0.00174
O10 -0.00402 0.00604 0.00246
O11 -0.00486 0.02925 -0.00680
O12 0.00571 -0.00965 0.02909
O13 -0.00065 0.00124 0.00277
O14 -0.00288 -0.00218 0.00174
O15 -0.01172 0.00952 -0.01757
O16 0.00249 0.00300 -0.00023
O17 0.00099 0.00018 -0.00298
O18 -0.16020 -0.18099 -0.00352
O19 0.04628 -0.06641 -0.00252
O20 -0.00182 0.00150 0.00345
O21 0.00663 0.00121 -0.00621
O22 0.00684 0.01005 0.01531
O23 0.00168 0.00204 -0.00338
O24 0.00042 0.00097 0.00131
Cr1 0.00729 -0.00230 0.00441
Cr2 0.00230 -0.01823 0.00876
Cr3 0.00151 0.01109 -0.00472
Cr4 0.08759 0.15029 -0.00137
Cr5 0.00072 0.00705 0.00193
Cr6 0.00157 -0.00758 -0.00632
Cu1 -0.00058 -0.00149 0.00140
Pa1 -0.01434 0.03077 -0.01605
Pa2 -0.00035 -0.02192 -0.01935

O18 moved by 0.00190 -0.01488 -0.00004
Li1 0.00072 -0.00019 -0.00535
O1 0.00079 -0.00564 0.00026
O2 -0.00008 0.00754 0.00587
O3 0.00013 -0.00939 -0.00492
O4 -0.00370 0.00642 0.00336
O5 -0.01756 -0.01903 0.01386
O6 0.00194 -0.00411 0.00308
O7 -0.01064 -0.01738 -0.02822
O8 -0.00157 0.00343 -0.00598
O9 0.00252 0.00345 -0.00340
O10 0.00185 -0.01292 0.00535
O11 0.00687 -0.02300 -0.00002
O12 -0.01069 0.00212 -0.02563
O13 -0.00509 0.00299 -0.00020
O14 -0.00514 -0.00576 0.00251
O15 0.00501 -0.00707 0.01406
O16 -0.00441 -0.00422 0.00303
O17 -0.00156 -0.00526 -0.00845
O18 0.16164 0.18019 0.00210
O19 -0.04004 0.06298 -0.00128
O20 0.00826 0.00310 -0.00262
O21 -0.00629 -0.00123 0.00537
O22 -0.00695 -0.00515 -0.00410
O23 0.01130 0.00563 0.00201
O24 0.00747 -0.00372 0.00341
Cr1 -0.01029 0.00266 -0.01353
Cr2 0.00147 0.01850 -0.00099
Cr3 -0.00584 -0.01224 0.00902
Cr4 -0.09439 -0.15731 -0.00022
Cr5 -0.00253 -0.00260 0.00204
Cr6 0.00176 0.00500 0.00004
Cu1 -0.00087 0.00071 -0.00354
Pa1 0.02003 -0.02765 0.02063
Pa2 -0.00413 0.01915 0.01245

O18 moved by -0.00073 -0.00509 0.01409
Li1 0.00029 0.00118 -0.00325
O1 0.00044 -0.00412 -0.00014
O2 -0.00039 0.00624 0.00555
O3 -0.00015 -0.00637 -0.00411
O4 -0.00090 0.00339 0.00245
O5 -0.02225 -0.01410 -0.00058
O6 0.00230 -0.00540 0.00401
O7 0.01762 0.00339 -0.02292
O8 -0.01284 0.00553 0.00986
O9 0.00253 0.00424 -0.00251
O10 0.00150 -0.01166 0.00578
O11 0.00492 -0.01004 -0.00253
O12 0.00465 0.00558 0.00553
O13 -0.00572 0.00437 0.00060
O14 -0.00413 -0.00445 0.00233
O15 0.00322 -0.00996 0.01353
O16 -0.00273 -0.00227 0.00220
O17 0.00103 -0.00120 -0.00254
O18 0.08159 0.07618 -0.07244
O19 -0.03091 0.02737 -0.00698
O20 0.00840 0.00577 -0.00162
O21 -0.00192 -0.00057 0.00164
O22 -0.00502 -0.00250 -0.00009
O23 0.00998 0.00527 0.00300
O24 0.00552 -0.00272 0.00248
Cr1 -0.01046 0.00469 -0.01260
Cr2 0.00231 0.00913 0.00202
Cr3 -0.00595 -0.00394 -0.00236
Cr4 -0.04080 -0.06574 0.05716
Cr5 -0.00365 -0.00617 -0.00529
Cr6 0.00174 0.00110 -0.00165
Cu1 -0.00137 0.00096 -0.00217
Pa1 0.00743 -0.02066 0.02173
Pa2 -0.00629 0.00749 0.00393

O18 moved by 0.00073 0.00509 -0.01409
Li1 -0.00141 -0.00023 0.00414
O1 -0.00040 -0.00078 -0.00154
O2 -0.00028 0.00307 0.00076
O3 0.00099 -0.00052 -0.00039
O4 -0.00112 0.00415 0.00064
O5 0.01832 0.02385 -0.00809
O6 0.00184 -0.00491 0.00361
O7 -0.01289 0.00114 0.03639
O8 0.00867 -0.01155 -0.02479
O9 0.00232 0.00344 -0.00264
O10 -0.00369 0.00481 0.00202
O11 -0.00285 0.01590 -0.00423
O12 -0.00961 -0.01272 -0.00235
O13 0.00004 -0.00020 0.00197
O14 -0.00390 -0.00350 0.00192
O15 -0.00988 0.01270 -0.01716
O16 0.00082 0.00108 0.00061
O17 -0.00160 -0.00389 -0.00891
O18 -0.08700 -0.07976 0.07213
O19 0.03690 -0.03102 0.00298
O20 -0.00209 -0.00126 0.00251
O21 0.00214 0.00055 -0.00240
O22 0.00487 0.00735 0.01123
O23 0.00313 0.00240 -0.00422
O24 0.00241 -0.00005 0.00228
Cr1 0.00751 -0.00441 0.00351
Cr2 0.00142 -0.00867 0.00567
Cr3 0.00149 0.00261 0.00673
Cr4 0.04122 0.06238 -0.05950
Cr5 0.00192 0.01079 0.00935
Cr6 0.00159 -0.00367 -0.00456
Cu1 -0.00007 -0.00173 0.00003
Pa1 -0.00267 0.02296 -0.01673
Pa2 0.00185 -0.01029 -0.01098

O19 moved by 0.01500 -0.00001 -0.00004
Li1 0.00163 -0.00006 -0.00821
O1 0.00170 -0.00850 -0.00009
O2 0.00006 0.00720 0.00507
O3 0.00146 -0.00311 -0.00293
O4 -0.00308 0.00506 0.00125
O5 0.00049 -0.02429 0.03142
O6 0.00196 -0.00471 0.00414
O7 -0.01182 -0.01965 -0.04480
O8 0.00384 0.00576 0.01291
O9 0.00281 0.00481 -0.00583
O10 0.00062 -0.00969 0.00460
O11 0.00985 -0.01489 -0.00322
O12 0.01164 0.00116 -0.02251
O13 -0.01020 0.00581 -0.00179
O14 -0.00596 -0.00636 0.00294
O15 0.00477 0.00110 0.00503
O16 -0.00421 -0.00288 0.00254
O17 -0.00256 -0.00536 -0.00908
O18 0.10297 0.05550 -0.01083
O19 -0.30884 0.18340 0.07280
O20 0.00864 0.00473 -0.00222
O21 -0.01269 -0.00089 0.00898
O22 -0.01181 -0.01543 -0.01297
O23 0.01364 0.00823 0.00273
O24 0.01010 -0.00523 0.00387
Cr1 0.00161 -0.00039 -0.01000
Cr2 0.00040 0.00882 -0.00157
Cr3 -0.00535 -0.01276 0.00789
Cr4 0.22776 -0.15491 -0.06309
Cr5 -0.00004 -0.00662 -0.00414
Cr6 0.00248 0.00970 0.00843
Cu1 -0.00120 -0.00045 -0.00286
Pa1 -0.02715 -0.02501 0.01209
Pa2 -0.00353 0.01993 0.01949

O19 moved by -0.01500 0.00001 0.00004
Li1 -0.00270 0.00095 0.00907
O1 -0.00167 0.00359 -0.00159
O2 -0.00074 0.00212 0.00127
O3 -0.00058 -0.00370 -0.00155
O4 0.00122 0.00242 0.00173
O5 -0.00387 0.03385 -0.03895
O6 0.00218 -0.00558 0.00345
O7 0.01582 0.02404 0.05735
O8 -0.00818 -0.01171 -0.02774
O9 0.00206 0.00285 0.00067
O10 -0.00277 0.00268 0.00322
O11 -0.00783 0.02079 -0.00357
O12 -0.01690 -0.00848 0.02627
O13 0.00445 -0.00157 0.00438
O14 -0.00206 -0.00160 0.00131
O15 -0.01150 0.00127 -0.00831
O16 0.00225 0.00165 0.00029
O17 0.00200 0.00027 -0.00233
O18 -0.10653 -0.05837 0.00934
O19 0.30052 -0.17531 -0.07003
O20 -0.00226 -0.00022 0.00306
O21 0.01307 0.00072 -0.00970
O22 0.01188 0.02024 0.02424
O23 -0.00064 -0.00053 -0.00405
O24 -0.00214 0.00245 0.00090
Cr1 -0.00454 0.00073 0.00078
Cr2 0.00334 -0.00843 0.00921
Cr3 0.00080 0.01177 -0.00363
Cr4 -0.21229 0.13751 0.05515
Cr5 -0.00178 0.01112 0.00815
Cr6 0.00087 -0.01219 -0.01464
Cu1 -0.00029 -0.00033 0.00073
Pa1 0.02976 0.02947 -0.00817
Pa2 -0.00095 -0.02247 -0.02628

O19 moved by -0.00190 0.01488 0.00004
Li1 -0.00222 0.00059 0.00894
O1 -0.00269 0.00438 -0.00111
O2 -0.00082 0.00150 0.00057
O3 0.00263 0.00498 0.00100
O4 0.00372 0.00125 -0.00290
O5 -0.01980 0.03443 -0.02661
O6 0.00237 -0.00603 0.00421
O7 0.00173 0.02485 0.05449
O8 -0.00450 -0.01113 -0.01421
O9 0.00161 0.00196 0.00223
O10 -0.00329 0.00623 0.00240
O11 -0.00867 0.02591 -0.00404
O12 -0.01800 -0.01030 0.02597
O13 0.00200 0.00001 0.00506
O14 -0.00118 -0.00105 0.00128
O15 -0.01041 0.00201 -0.00963
O16 0.00075 0.00183 0.00106
O17 0.00108 -0.00041 -0.00348
O18 -0.07518 -0.08086 0.00238
O19 0.21466 -0.21749 -0.04470
O20 -0.00105 0.00071 0.00319
O21 0.01476 0.00651 -0.01831
O22 0.01099 0.03249 0.03028
O23 0.00189 0.00022 -0.00295
O24 -0.00040 0.00239 0.00172
Cr1 -0.00933 -0.00115 0.00620
Cr2 0.00258 -0.01513 0.00563
Cr3 -0.00089 0.01371 -0.00448
Cr4 -0.11757 0.15720 0.03608
Cr5 -0.00180 0.00877 0.00313
Cr6 0.00023 -0.01456 -0.02088
Cu1 -0.00062 -0.00147 0.00194
Pa1 0.01637 0.05190 -0.01722
Pa2 0.00105 -0.02422 -0.02723

O19 moved by 0.00190 -0.01488 -0.00004
Li1 0.00113 0.00029 -0.00800
O1 0.00265 -0.00919 -0.00053
O2 0.00013 0.00777 0.00573
O3 -0.00175 -0.01178 -0.00545
O4 -0.00558 0.00620 0.00587
O5 0.01744 -0.02490 0.01824
O6 0.00178 -0.00426 0.00340
O7 0.00295 -0.02056 -0.04184
O8 0.00024 0.00521 -0.00015
O9 0.00323 0.00562 -0.00728
O10 0.00112 -0.01309 0.00539
O11 0.01068 -0.01990 -0.00277
O12 0.01273 0.00277 -0.02222
O13 -0.00778 0.00428 -0.00246
O14 -0.00679 -0.00688 0.00297
O15 0.00375 0.00036 0.00635
O16 -0.00271 -0.00306 0.00178
O17 -0.00167 -0.00470 -0.00798
O18 0.07009 0.07808 -0.00343
O19 -0.21804 0.21748 0.04515
O20 0.00752 0.00387 -0.00237
O21 -0.01417 -0.00648 0.01717
O22 -0.01084 -0.02686 -0.01853
O23 0.01108 0.00744 0.00160
O24 0.00835 -0.00515 0.00306
Cr1 0.00614 0.00147 -0.01524
Cr2 0.00115 0.01544 0.00200
Cr3 -0.00360 -0.01464 0.00872
Cr4 0.12839 -0.16791 -0.04105
Cr5 -0.00007 -0.00438 0.00076
Cr6 0.00309 0.01193 0.01425
Cu1 -0.00087 0.00066 -0.00406
Pa1 -0.01433 -0.04666 0.02060
Pa2 -0.00546 0.02154 0.02034

O19 moved by -0.00073 -0.00509 0.01409
Li1 -0.00060 0.00267 -0.00264
O1 0.00053 -0.00360 -0.00076
O2 0.00000 0.00582 0.00491
O3 -0.00057 -0.00727 -0.00407
O4 -0.00629 0.00382 0.00774
O5 0.01993 -0.00533 -0.01689
O6 0.00209 -0.00556 0.00444
O7 -0.01088 0.00614 -0.00420
O8 0.00526 0.00313 0.00955
O9 0.00253 0.00498 -0.00327
O10 -0.00004 -0.00930 0.00569
O11 0.00564 -0.00706 -0.00375
O12 -0.00465 0.00099 -0.00249
O13 -0.00579 0.00503 0.00180
O14 -0.00429 -0.00422 0.00234
O15 -0.00122 0.00076 0.00161
O16 -0.00111 -0.00121 0.00142
O17 0.00157 -0.00038 -0.00234
O18 0.01295 0.01961 -0.00584
O19 0.02516 0.02189 -0.10648
O20 0.00519 0.00355 -0.00023
O21 -0.00665 -0.00700 0.01117
O22 -0.00457 -0.00390 -0.00245
O23 0.00896 0.00418 0.00046
O24 0.00427 -0.00204 0.00213
Cr1 0.00351 0.00293 -0.01271
Cr2 0.00223 0.00586 0.00428
Cr3 -0.00469 -0.00572 0.00217
Cr4 -0.07363 0.01557 0.07871
Cr5 -0.00137 -0.00229 -0.00389
Cr6 0.00220 0.00012 0.00086
Cu1 -0.00078 0.00116 -0.00207
Pa1 0.02995 -0.04595 0.03414
Pa2 -0.00485 0.00262 0.00067

O19 moved by 0.00073 0.00509 -0.01409
Li1 -0.00052 -0.00170 0.00355
O1 -0.00050 -0.00128 -0.00092
O2 -0.00069 0.00348 0.00141
O3 0.00142 0.00038 -0.00044
O4 0.00413 0.00362 -0.00440
O5 -0.02297 0.01540 0.00817
O6 0.00205 -0.00474 0.00316
O7 0.01568 -0.00162 0.01789
O8 -0.00994 -0.00912 -0.02458
O9 0.00232 0.00270 -0.00187
O10 -0.00212 0.00242 0.00212
O11 -0.00357 0.01287 -0.00302
O12 -0.00038 -0.00832 0.00558
O13 0.00014 -0.00086 0.00081
O14 -0.00372 -0.00372 0.00190
O15 -0.00530 0.00158 -0.00476
O16 -0.00081 0.00000 0.00140
O17 -0.00211 -0.00467 -0.00905
O18 -0.01812 -0.02320 0.00460
O19 -0.01648 -0.02637 0.10068
O20 0.00118 0.00096 0.00107
O21 0.00708 0.00718 -0.01231
O22 0.00449 0.00881 0.01372
O23 0.00414 0.00352 -0.00177
O24 0.00365 -0.00071 0.00261
Cr1 -0.00675 -0.00263 0.00368
Cr2 0.00152 -0.00538 0.00339
Cr3 0.00016 0.00438 0.00225
Cr4 0.07146 -0.01898 -0.07884
Cr5 -0.00048 0.00688 0.00797
Cr6 0.00112 -0.00275 -0.00713
Cu1 -0.00067 -0.00193 -0.00006
Pa1 -0.02579 0.04930 -0.02901
Pa2 0.00039 -0.00550 -0.00778

O20 moved by 0.01500 -0.00001 -0.00004
Li1 -0.00001 0.00007 0.00118
O1 0.00150 -0.00280 -0.00138
O2 0.00063 0.00474 0.00594
O3 0.00050 -0.00493 -0.00046
O4 -0.00252 0.00907 0.00092
O5 -0.00221 0.00644 -0.00549
O6 -0.01487 0.01917 -0.02247
O7 0.01352 -0.00955 -0.02355
O8 -0.00200 0.02196 0.03908
O9 0.00905 -0.00027 0.04003
O10 -0.01145 0.02204 0.00173
O11 0.00105 0.00322 -0.00293
O12 -0.00257 -0.00335 0.00090
O13 0.08642 -0.04690 0.00263
O14 -0.01194 -0.00823 -0.00046
O15 -0.00894 0.00314 -0.00395
O16 0.01541 0.00035 -0.01088
O17 0.01053 0.00907 0.00873
O18 -0.01307 -0.00807 0.00201
O19 0.00837 -0.00538 -0.00088
O20 -0.32413 -0.19955 -0.00106
O21 0.00638 0.00310 -0.00383
O22 0.00127 0.00464 0.00832
O23 0.00571 0.00427 -0.00104
O24 -0.01354 0.00433 -0.01291
Cr1 -0.00116 -0.01284 0.00445
Cr2 0.00807 0.00199 0.01081
Cr3 0.00020 -0.00784 -0.00263
Cr4 0.00543 0.00937 0.01215
Cr5 0.25823 0.17006 0.00878
Cr6 0.00824 0.01363 -0.01940
Cu1 0.00056 -0.00006 -0.00382
Pa1 0.00336 -0.01148 -0.01084
Pa2 -0.03603 0.01056 -0.01968

O20 moved by -0.01500 0.00001 0.00004
Li1 -0.00110 0.00090 -0.00032
O1 -0.00147 -0.00212 -0.00028
O2 -0.00132 0.00446 0.00033
O3 0.00035 -0.00192 -0.00395
O4 0.00054 -0.00161 0.00216
O5 -0.00104 0.00370 -0.00295
O6 0.01838 -0.02913 0.02900
O7 -0.00893 0.01431 0.03750
O8 -0.00281 -0.02776 -0.05282
O9 -0.00397 0.00806 -0.04586
O10 0.00959 -0.02938 0.00608
O11 0.00100 0.00260 -0.00384
O12 -0.00247 -0.00394 0.00225
O13 -0.09155 0.05124 -0.00030
O14 0.00409 0.00025 0.00475
O15 0.00238 -0.00081 0.00079
O16 -0.01769 -0.00161 0.01391
O17 -0.01129 -0.01432 -0.02033
O18 0.00844 0.00487 -0.00337
O19 -0.00255 0.00188 -0.00309
O20 0.31410 0.18942 0.00157
O21 -0.00611 -0.00314 0.00302
O22 -0.00140 0.00025 0.00289
O23 0.00740 0.00345 -0.00027
O24 0.02164 -0.00692 0.01757
Cr1 -0.00194 0.01340 -0.01362
Cr2 -0.00411 -0.00162 -0.00314
Cr3 -0.00469 0.00659 0.00701
Cr4 -0.00615 -0.01343 -0.01401
Cr5 -0.24107 -0.14938 -0.00439
Cr6 -0.00511 -0.01641 0.01314
Cu1 -0.00214 -0.00062 0.00178
Pa1 0.00168 0.01382 0.01560
Pa2 0.02929 -0.01508 0.01320

O20 moved by -0.00190 0.01488 0.00004
Li1 -0.00001 -0.00010 0.00094
O1 0.00092 -0.00360 -0.00185
O2 -0.00058 0.01067 0.00698
O3 0.00031 -0.00525 -0.00138
O4 -0.00256 0.00839 0.00125
O5 -0.00159 0.00472 -0.00382
O6 0.01518 0.01634 -0.00565
O7 0.00119 -0.00413 0.00325
O8 0.00857 0.01440 0.02092
O9 0.01071 -0.00378 0.02985
O10 -0.00708 0.02128 0.00025
O11 0.00020 0.00632 -0.00336
O12 -0.00273 -0.00355 0.00239
O13 0.02868 -0.05321 0.00120
O14 -0.00918 -0.00593 0.00043
O15 -0.00720 0.00287 -0.00358
O16 0.01106 0.00154 -0.00910
O17 0.00734 0.00673 0.00614
O18 -0.00687 -0.00238 0.00186
O19 0.00470 -0.00259 -0.00108
O20 -0.15232 -0.16712 -0.00323
O21 0.00392 0.00258 -0.00280
O22 0.00121 0.00472 0.00815
O23 0.00637 0.00456 -0.00082
O24 -0.00963 0.00844 -0.01783
Cr1 -0.00068 -0.01703 0.00065
Cr2 0.01012 -0.00035 0.01360
Cr3 -0.00019 -0.00689 -0.00326
Cr4 0.00163 0.00170 0.00093
Cr5 0.10017 0.14575 0.00042
Cr6 0.00610 0.01133 -0.01359
Cu1 -0.00001 -0.00131 -0.00409
Pa1 0.00242 -0.01278 -0.00805
Pa2 -0.02019 0.01767 -0.01570

O20 moved by 0.00190 -0.01488 -0.00004
Li1 -0.00110 0.00107 -0.00006
O1 -0.00088 -0.00132 0.00020
O2 -0.00009 -0.00142 -0.00073
O3 0.00054 -0.00160 -0.00307
O4 0.00055 -0.00095 0.00182
O5 -0.00166 0.00546 -0.00464
O6 -0.01030 -0.02623 0.01284
O7 0.00358 0.00868 0.01019
O8 -0.01280 -0.02018 -0.03526
O9 -0.00588 0.01174 -0.03546
O10 0.00502 -0.02874 0.00764
O11 0.00189 -0.00058 -0.00340
O12 -0.00230 -0.00377 0.00076
O13 -0.03460 0.05716 0.00117
O14 0.00132 -0.00196 0.00388
O15 0.00073 -0.00055 0.00047
O16 -0.01315 -0.00281 0.01202
O17 -0.00797 -0.01193 -0.01768
O18 0.00208 -0.00092 -0.00315
O19 0.00118 -0.00098 -0.00288
O20 0.15264 0.16928 0.00418
O21 -0.00370 -0.00263 0.00202
O22 -0.00133 0.00017 0.00308
O23 0.00677 0.00317 -0.00048
O24 0.01782 -0.01135 0.02301
Cr1 -0.00246 0.01762 -0.00990
Cr2 -0.00650 0.00080 -0.00601
Cr3 -0.00433 0.00566 0.00765
Cr4 -0.00221 -0.00565 -0.00282
Cr5 -0.09610 -0.13823 0.00350
Cr6 -0.00296 -0.01409 0.00737
Cu1 -0.00153 0.00062 0.00209
Pa1 0.00260 0.01528 0.01272
Pa2 0.01515 -0.02082 0.00895

O20 moved by -0.00073 -0.00509 0.01409
Li1 -0.00079 0.00142 -0.00020
O1 0.00009 -0.00262 -0.00003
O2 -0.00073 0.00184 0.00084
O3 0.00021 -0.00265 -0.00250
O4 -0.00032 0.00226 0.00220
O5 -0.00139 0.00418 -0.00335
O6 -0.01573 -0.02192 0.00465
O7 -0.00880 0.01028 0.02486
O8 0.01272 -0.00202 -0.03422
O9 0.01011 0.01381 -0.00050
O10 0.00274 -0.01576 0.00502
O11 0.00218 -0.00128 -0.00257
O12 -0.00234 -0.00310 0.00180
O13 -0.03168 0.02811 -0.00392
O14 -0.00105 -0.00339 0.00553
O15 -0.00156 0.00019 -0.00107
O16 -0.00621 -0.00168 0.00597
O17 -0.00543 -0.00799 -0.01207
O18 0.00346 0.00255 -0.00249
O19 -0.00069 0.00119 -0.00234
O20 0.08364 0.07437 -0.07097
O21 -0.00166 -0.00112 0.00061
O22 0.00115 0.00412 0.00864
O23 0.00660 0.00357 -0.00049
O24 0.01396 -0.01422 0.02081
Cr1 -0.00144 0.00836 -0.00647
Cr2 -0.00690 0.00359 -0.00414
Cr3 -0.00269 0.00149 0.00424
Cr4 -0.00296 -0.00992 -0.00918
Cr5 -0.04477 -0.05625 0.05914
Cr6 -0.00145 -0.00454 -0.00644
Cu1 -0.00117 0.00018 -0.00136
Pa1 -0.00036 0.00556 0.00757
Pa2 0.00329 -0.01860 0.01245

O20 moved by 0.00073 0.00509 -0.01409
Li1 -0.00033 -0.00047 0.00105
O1 -0.00007 -0.00229 -0.00164
O2 0.00006 0.00745 0.00547
O3 0.00062 -0.00424 -0.00200
O4 -0.00171 0.00526 0.00091
O5 -0.00186 0.00599 -0.00511
O6 0.02060 0.01206 0.00303
O7 0.01318 -0.00557 -0.01105
O8 -0.01722 -0.00380 0.01966
O9 -0.00532 -0.00630 -0.00472
O10 -0.00485 0.00867 0.00282
O11 -0.00006 0.00695 -0.00417
O12 -0.00269 -0.00423 0.00137
O13 0.02591 -0.02386 0.00650
O14 -0.00698 -0.00455 -0.00135
O15 -0.00500 0.00215 -0.00212
O16 0.00430 0.00043 -0.00319
O17 0.00486 0.00290 0.00066
O18 -0.00809 -0.00573 0.00113
O19 0.00649 -0.00467 -0.00163
O20 -0.07648 -0.06947 0.07087
O21 0.00193 0.00106 -0.00145
O22 -0.00127 0.00078 0.00260
O23 0.00651 0.00415 -0.00080
O24 -0.00587 0.01101 -0.01556
Cr1 -0.00167 -0.00795 -0.00268
Cr2 0.01048 -0.00301 0.01175
Cr3 -0.00177 -0.00278 0.00001
Cr4 0.00231 0.00578 0.00722
Cr5 0.04174 0.06007 -0.05469
Cr6 0.00477 0.00201 0.00010
Cu1 -0.00031 -0.00093 -0.00074
Pa1 0.00532 -0.00306 -0.00268
Pa2 -0.00752 0.01622 -0.01955

O21 moved by 0.01500 -0.00001 -0.00004
Li1 -0.00038 0.00031 0.00895
O1 0.00153 -0.00575 -0.00324
O2 -0.01761 -0.02541 -0.02118
O3 0.00071 -0.00262 -0.00143
O4 -0.00265 0.00463 0.00014
O5 -0.00210 0.00641 -0.00666
O6 0.00271 -0.00981 0.00573
O7 0.00269 0.00565 0.01449
O8 0.00690 0.01592 0.00833
O9 0.00307 0.00960 -0.01181
O10 -0.02074 0.05635 -0.00974
O11 0.00837 -0.01152 0.00049
O12 0.00055 0.00332 -0.01688
O13 -0.00620 0.00329 0.00142
O14 -0.00527 -0.00443 0.00161
O15 0.08059 -0.00514 0.02922
O16 0.00083 -0.00524 0.00367
O17 -0.00263 -0.00438 -0.00927
O18 0.00743 0.00612 0.00053
O19 -0.00980 0.01113 -0.00531
O20 0.00944 0.00689 0.00051
O21 -0.29218 -0.02710 0.21992
O22 -0.00952 -0.01072 -0.01759
O23 0.01201 0.00609 -0.00280
O24 0.01004 0.00087 0.00914
Cr1 0.24076 0.00674 -0.18845
Cr2 -0.00529 0.00176 -0.00284
Cr3 -0.00559 -0.00704 0.01147
Cr4 0.00549 -0.00922 -0.00636
Cr5 -0.00461 0.00114 -0.01234
Cr6 0.00276 0.00276 0.01298
Cu1 -0.00034 -0.00009 0.00008
Pa1 -0.02439 0.00350 0.00016
Pa2 0.01344 -0.02401 -0.01291

O21 moved by -0.01500 0.00001 0.00004
Li1 -0.00072 0.00063 -0.00811
O1 -0.00151 0.00085 0.00157
O2 0.01618 0.03402 0.02745
O3 0.00013 -0.00430 -0.00310
O4 0.00061 0.00290 0.00297
O5 -0.00115 0.00374 -0.00176
O6 0.00142 -0.00041 0.00185
O7 0.00195 -0.00112 -0.00111
O8 -0.01135 -0.02210 -0.02322
O9 0.00178 -0.00197 0.00675
O10 0.01808 -0.06299 0.01775
O11 -0.00652 0.01775 -0.00731
O12 -0.00565 -0.01072 0.02028
O13 0.00051 0.00088 0.00114
O14 -0.00273 -0.00351 0.00264
O15 -0.08647 0.00749 -0.03275
O16 -0.00267 0.00404 -0.00093
O17 0.00211 -0.00069 -0.00204
O18 -0.01246 -0.00947 -0.00181
O19 0.01603 -0.01487 0.00133
O20 -0.00308 -0.00240 0.00032
O21 0.27868 0.02647 -0.20529
O22 0.00967 0.01577 0.02885
O23 0.00104 0.00160 0.00155
O24 -0.00229 -0.00373 -0.00450
Cr1 -0.22836 -0.00518 0.16339
Cr2 0.00915 -0.00137 0.01076
Cr3 0.00115 0.00580 -0.00738
Cr4 -0.00606 0.00522 0.00460
Cr5 0.00282 0.00330 0.01653
Cr6 0.00057 -0.00533 -0.01932
Cu1 -0.00111 -0.00067 -0.00223
Pa1 0.02828 -0.00142 0.00531
Pa2 -0.01803 0.02181 0.00585

O21 moved by -0.00190 0.01488 0.00004
Li1 -0.00087 0.00037 0.00044
O1 -0.00024 -0.00204 -0.00073
O2 -0.01668 -0.00287 0.01713
O3 0.00062 -0.00257 -0.00155
O4 -0.00072 0.00330 0.00155
O5 -0.00196 0.00643 -0.00539
O6 0.00247 -0.00632 0.00385
O7 0.00239 0.00401 0.00687
O8 0.00712 0.00931 -0.00033
O9 0.00236 0.00367 -0.00187
O10 0.02057 -0.00964 -0.01253
O11 0.00320 -0.00171 -0.00318
O12 -0.00242 -0.00309 -0.00029
O13 -0.00342 0.00319 0.00133
O14 -0.00330 -0.00349 0.00233
O15 -0.00822 -0.00351 0.00144
O16 -0.00663 0.00318 0.00414
O17 -0.00084 -0.00261 -0.00783
O18 -0.00404 -0.00140 -0.00099
O19 0.00375 0.00290 -0.00669
O20 0.00548 0.00466 0.00049
O21 0.01124 -0.06661 -0.01690
O22 -0.00052 0.00246 0.01389
O23 0.00634 0.00340 -0.00079
O24 0.00791 0.00196 0.00336
Cr1 -0.02792 0.06676 0.01124
Cr2 0.00172 0.00182 -0.00161
Cr3 -0.00195 -0.00007 0.00418
Cr4 0.00220 -0.00716 0.00152
Cr5 -0.00419 -0.00094 -0.00454
Cr6 0.00082 -0.00241 -0.00538
Cu1 -0.00079 -0.00052 -0.00070
Pa1 0.00779 0.01447 -0.00340
Pa2 -0.00126 -0.01492 0.00095

O21 moved by 0.00190 -0.01488 -0.00004
Li1 -0.00024 0.00059 0.00039
O1 0.00026 -0.00285 -0.00093
O2 0.01627 0.01240 -0.01108
O3 0.00023 -0.00435 -0.00295
O4 -0.00133 0.00423 0.00156
O5 -0.00129 0.00376 -0.00307
O6 0.00167 -0.00395 0.00373
O7 0.00226 0.00053 0.00667
O8 -0.01183 -0.01545 -0.01444
O9 0.00249 0.00400 -0.00326
O10 -0.02234 0.00257 0.01998
O11 -0.00106 0.00734 -0.00358
O12 -0.00260 -0.00422 0.00337
O13 -0.00227 0.00100 0.00123
O14 -0.00471 -0.00444 0.00191
O15 0.00144 0.00591 -0.00485
O16 0.00458 -0.00431 -0.00128
O17 0.00028 -0.00247 -0.00360
O18 -0.00058 -0.00172 -0.00030
O19 0.00206 -0.00655 0.00287
O20 0.00088 -0.00016 0.00033
O21 -0.00884 0.06628 0.01471
O22 0.00037 0.00233 -0.00268
O23 0.00675 0.00430 -0.00050
O24 0.00010 -0.00466 0.00141
Cr1 0.02195 -0.06626 -0.01786
Cr2 0.00204 -0.00117 0.00919
Cr3 -0.00249 -0.00122 0.00008
Cr4 -0.00286 0.00315 -0.00350
Cr5 0.00238 0.00541 0.00868
Cr6 0.00252 -0.00016 -0.00087
Cu1 -0.00067 -0.00026 -0.00145
Pa1 -0.00215 -0.01166 0.00785
Pa2 -0.00327 0.01207 -0.00773

O21 moved by -0.00073 -0.00509 0.01409
Li1 -0.00053 0.00032 -0.00814
O1 -0.00171 0.00106 0.00177
O2 -0.00128 0.02981 0.02994
O3 0.00014 -0.00469 -0.00352
O4 -0.00007 0.00333 0.00332
O5 -0.00078 0.00281 -0.00079
O6 0.00152 -0.00008 0.00155
O7 0.00186 -0.00274 -0.00167
O8 -0.00854 -0.01471 -0.02232
O9 0.00156 -0.00283 0.00838
O10 -0.00456 -0.05791 0.02793
O11 -0.00699 0.01934 -0.00831
O12 -0.00507 -0.01130 0.02036
O13 -0.00030 0.00090 0.00116
O14 -0.00138 -0.00282 0.00275
O15 -0.05696 0.01204 -0.05835
O16 0.00239 0.00078 -0.00455
O17 0.00270 -0.00182 0.00165
O18 -0.00872 -0.00868 -0.00117
O19 0.01279 -0.02060 0.00663
O20 -0.00137 -0.00167 0.00027
O21 0.21539 0.03645 -0.25846
O22 0.00609 0.02217 0.04213
O23 0.00163 0.00182 0.00186
O24 -0.00105 -0.00282 -0.00398
Cr1 -0.15014 -0.02668 0.20785
Cr2 0.00494 -0.00322 0.01402
Cr3 0.00066 0.00537 -0.01166
Cr4 -0.00950 0.01101 0.00274
Cr5 0.00127 0.00082 0.01410
Cr6 -0.00146 -0.00667 -0.02292
Cu1 -0.00116 -0.00093 -0.00265
Pa1 0.02590 -0.00962 0.01560
Pa2 -0.01726 0.03177 0.00451

O21 moved by 0.00073 0.00509 -0.01409
Li1 -0.00057 0.00062 0.00894
O1 0.00172 -0.00594 -0.00341
O2 0.00066 -0.02090 -0.02386
O3 0.00070 -0.00224 -0.00104
O4 -0.00196 0.00421 -0.00018
O5 -0.00246 0.00731 -0.00760
O6 0.00263 -0.01016 0.00606
O7 0.00277 0.00723 0.01500
O8 0.00418 0.00887 0.00749
O9 0.00328 0.01043 -0.01340
O10 0.00296 0.05141 -0.02058
O11 0.00885 -0.01310 0.00150
O12 0.00000 0.00389 -0.01700
O13 -0.00540 0.00330 0.00140
O14 -0.00656 -0.00511 0.00150
O15 0.05055 -0.00974 0.05597
O16 -0.00416 -0.00207 0.00723
O17 -0.00321 -0.00327 -0.01290
O18 0.00386 0.00536 -0.00010
O19 -0.00660 0.01644 -0.01032
O20 0.00779 0.00622 0.00056
O21 -0.22853 -0.03602 0.26606
O22 -0.00605 -0.01678 -0.03022
O23 0.01142 0.00588 -0.00311
O24 0.00882 -0.00006 0.00861
Cr1 0.16086 0.02686 -0.22724
Cr2 -0.00112 0.00360 -0.00599
Cr3 -0.00511 -0.00662 0.01568
Cr4 0.00870 -0.01486 -0.00446
Cr5 -0.00314 0.00358 -0.01005
Cr6 0.00471 0.00405 0.01649
Cu1 -0.00028 0.00017 0.00048
Pa1 -0.02210 0.01157 -0.00989
Pa2 0.01277 -0.03413 -0.01160

O22 moved by 0.01500 -0.00001 -0.00004
Li1 -0.00088 -0.00300 0.00010
O1 -0.01979 0.00510 -0.01306
O2 -0.00007 0.00688 0.00584
O3 0.00100 -0.00478 -0.00218
O4 -0.00333 0.00554 0.00169
O5 -0.00185 0.00904 -0.00775
O6 0.00242 -0.00477 0.00476
O7 0.00260 0.00435 0.01038
O8 -0.00168 0.00547 0.00494
O9 -0.00340 -0.01156 0.02124
O10 0.00064 -0.01008 0.00570
O11 0.03082 -0.02072 0.00570
O12 0.00670 0.01348 -0.02061
O13 -0.00454 0.00303 0.00324
O14 0.00347 0.00945 0.02434
O15 0.00365 -0.00084 0.00510
O16 -0.00116 -0.00149 0.00284
O17 -0.00303 -0.00674 -0.01021
O18 0.00752 0.00653 -0.00241
O19 -0.00876 0.00759 -0.00396
O20 0.00452 0.00369 0.00225
O21 -0.00929 -0.00170 0.00477
O22 -0.10465 -0.04321 -0.03845
O23 0.00782 0.00493 -0.00118
O24 0.00679 -0.00199 0.00426
Cr1 -0.00224 0.00231 -0.01092
Cr2 -0.00252 0.01437 -0.00230
Cr3 -0.00126 -0.00711 0.01328
Cr4 0.00163 -0.01006 -0.00206
Cr5 -0.00195 -0.00159 -0.00619
Cr6 0.06445 0.00549 -0.00043
Cu1 -0.00045 -0.00237 -0.00118
Pa1 0.02563 0.01940 0.02270
Pa2 0.00122 0.00537 -0.02019

O22 moved by -0.01500 0.00001 0.00004
Li1 -0.00022 0.00401 0.00076
O1 0.01966 -0.00990 0.01133
O2 -0.00062 0.00239 0.00044
O3 -0.00018 -0.00212 -0.00226
O4 0.00132 0.00200 0.00143
O5 -0.00139 0.00107 -0.00064
O6 0.00172 -0.00554 0.00281
O7 0.00204 0.00017 0.00309
O8 -0.00276 -0.01146 -0.01979
O9 0.00826 0.01939 -0.02672
O10 -0.00281 0.00320 0.00210
O11 -0.02957 0.02722 -0.01275
O12 -0.01188 -0.02110 0.02417
O13 -0.00117 0.00117 -0.00071
O14 -0.01159 -0.01705 -0.01948
O15 -0.01032 0.00320 -0.00836
O16 -0.00075 0.00026 -0.00003
O17 0.00253 0.00175 -0.00113
O18 -0.01238 -0.00986 0.00113
O19 0.01480 -0.01125 0.00005
O20 0.00186 0.00082 -0.00148
O21 0.00972 0.00171 -0.00568
O22 0.10591 0.04954 0.05178
O23 0.00527 0.00276 -0.00010
O24 0.00108 -0.00075 0.00042
Cr1 -0.00088 -0.00200 0.00192
Cr2 0.00628 -0.01420 0.01006
Cr3 -0.00322 0.00586 -0.00918
Cr4 -0.00220 0.00619 0.00013
Cr5 0.00016 0.00614 0.01040
Cr6 -0.06068 -0.00879 -0.00727
Cu1 -0.00098 0.00155 -0.00096
Pa1 -0.02125 -0.01819 -0.01898
Pa2 -0.00574 -0.00818 0.01351

O22 moved by -0.00190 0.01488 0.00004
Li1 -0.00111 -0.00460 0.00028
O1 -0.00625 0.01595 0.01921
O2 -0.00022 0.00835 0.00739
O3 -0.00029 -0.00334 -0.00212
O4 -0.00350 0.00603 0.00172
O5 -0.00232 0.01252 -0.01071
O6 0.00279 -0.00447 0.00404
O7 0.00255 0.00634 0.01406
O8 -0.00163 0.00631 0.00684
O9 -0.00344 -0.02935 0.01513
O10 0.00139 -0.01345 0.00618
O11 0.00435 -0.01999 -0.00405
O12 0.00765 0.01041 -0.02338
O13 -0.00444 0.00316 0.00388
O14 0.01623 0.00445 0.00898
O15 0.00376 -0.00099 0.00657
O16 -0.00093 -0.00059 0.00064
O17 -0.00386 -0.00821 -0.01044
O18 0.00597 0.00622 -0.00194
O19 -0.01316 0.02417 0.00049
O20 0.00522 0.00463 0.00297
O21 -0.01173 -0.00140 0.01822
O22 -0.03326 -0.12767 -0.12165
O23 0.00665 0.00484 -0.00146
O24 0.00404 -0.00131 0.00170
Cr1 0.00263 0.00336 -0.01567
Cr2 0.00253 0.00926 0.00247
Cr3 0.00015 -0.00793 0.01545
Cr4 0.00941 -0.01824 -0.00447
Cr5 -0.00280 -0.00324 -0.00846
Cr6 0.01005 0.09915 0.08012
Cu1 -0.00112 -0.00370 -0.00077
Pa1 0.00386 0.01788 0.01077
Pa2 0.00079 0.00548 -0.02194

O22 moved by 0.00190 -0.01488 -0.00004
Li1 0.00000 0.00556 0.00058
O1 0.00619 -0.02049 -0.02013
O2 -0.00047 0.00094 -0.00107
O3 0.00116 -0.00361 -0.00235
O4 0.00147 0.00148 0.00138
O5 -0.00092 -0.00242 0.00234
O6 0.00135 -0.00583 0.00355
O7 0.00209 -0.00185 -0.00068
O8 -0.00281 -0.01223 -0.02162
O9 0.00823 0.03672 -0.02033
O10 -0.00356 0.00658 0.00163
O11 -0.00227 0.02587 -0.00260
O12 -0.01286 -0.01777 0.02682
O13 -0.00129 0.00104 -0.00133
O14 -0.02409 -0.01231 -0.00450
O15 -0.01038 0.00335 -0.00983
O16 -0.00103 -0.00064 0.00220
O17 0.00333 0.00320 -0.00094
O18 -0.01067 -0.00941 0.00065
O19 0.01929 -0.02837 -0.00454
O20 0.00117 -0.00012 -0.00217
O21 0.01213 0.00145 -0.01920
O22 0.03323 0.13312 0.13010
O23 0.00644 0.00286 0.00018
O24 0.00394 -0.00147 0.00310
Cr1 -0.00578 -0.00308 0.00658
Cr2 0.00119 -0.00870 0.00510
Cr3 -0.00464 0.00667 -0.01127
Cr4 -0.01023 0.01434 0.00262
Cr5 0.00103 0.00776 0.01263
Cr6 -0.00605 -0.10138 -0.08388
Cu1 -0.00029 0.00286 -0.00140
Pa1 0.00038 -0.01592 -0.00664
Pa2 -0.00528 -0.00820 0.01505

O22 moved by -0.00073 -0.00509 0.01409
Li1 -0.00096 -0.00374 -0.00018
O1 -0.01821 0.01616 -0.00493
O2 -0.00031 0.00958 0.00937
O3 0.00036 -0.00496 -0.00314
O4 -0.00213 0.00286 0.00082
O5 -0.00206 0.00818 -0.00862
O6 0.00261 -0.00463 0.00512
O7 0.00264 0.00497 0.01174
O8 -0.00143 0.00492 0.00529
O9 -0.00171 -0.01133 0.04244
O10 0.00210 -0.01550 0.00769
O11 0.01769 -0.01931 0.00039
O12 -0.00748 -0.00833 -0.00754
O13 -0.00419 0.00293 0.00386
O14 0.02242 0.00708 -0.00773
O15 -0.00087 0.00074 0.00179
O16 0.00083 -0.00318 0.00490
O17 -0.00279 -0.00553 -0.00447
O18 0.00475 0.00558 -0.00133
O19 -0.00797 0.00939 -0.00408
O20 0.00500 0.00407 0.00352
O21 -0.01659 0.00552 0.02943
O22 -0.02402 -0.07695 -0.28189
O23 0.00531 0.00352 -0.00060
O24 0.00223 -0.00323 0.00519
Cr1 0.00888 0.00322 -0.02152
Cr2 -0.00047 0.01655 -0.00110
Cr3 0.00046 0.00026 0.00517
Cr4 0.00356 -0.01060 -0.00277
Cr5 -0.00274 -0.00257 -0.00838
Cr6 0.03899 0.08677 0.25725
Cu1 -0.00090 -0.00190 -0.00027
Pa1 -0.02282 -0.02945 -0.00320
Pa2 -0.00017 0.00893 -0.03220

O22 moved by 0.00073 0.00509 -0.01409
Li1 -0.00015 0.00462 0.00105
O1 0.01765 -0.02064 0.00305
O2 -0.00037 -0.00028 -0.00306
O3 0.00048 -0.00193 -0.00129
O4 0.00005 0.00472 0.00230
O5 -0.00120 0.00202 0.00014
O6 0.00154 -0.00565 0.00246
O7 0.00201 -0.00037 0.00186
O8 -0.00299 -0.01069 -0.01985
O9 0.00658 0.01877 -0.04623
O10 -0.00424 0.00851 0.00013
O11 -0.01546 0.02489 -0.00700
O12 0.00243 0.00122 0.01044
O13 -0.00158 0.00132 -0.00130
O14 -0.02966 -0.01481 0.01149
O15 -0.00561 0.00157 -0.00486
O16 -0.00278 0.00197 -0.00210
O17 0.00214 0.00035 -0.00709
O18 -0.00940 -0.00873 0.00002
O19 0.01373 -0.01271 0.00018
O20 0.00149 0.00053 -0.00266
O21 0.01694 -0.00574 -0.03054
O22 0.02083 0.07338 0.28071
O23 0.00783 0.00422 -0.00072
O24 0.00572 0.00047 -0.00044
Cr1 -0.01205 -0.00287 0.01233
Cr2 0.00421 -0.01590 0.00863
Cr3 -0.00488 -0.00172 -0.00061
Cr4 -0.00405 0.00643 0.00075
Cr5 0.00090 0.00698 0.01239
Cr6 -0.03293 -0.08122 -0.25073
Cu1 -0.00055 0.00101 -0.00192
Pa1 0.02756 0.03184 0.00749
Pa2 -0.00418 -0.01157 0.02499

O23 moved by 0.01500 -0.00001 -0.00004
Li1 -0.00276 0.00241 -0.00032
O1 0.00180 -0.00120 -0.00015
O2 0.00359 0.00402 -0.00554
O3 0.00009 -0.00245 -0.00229
O4 0.04304 -0.02251 -0.00531
O5 0.00081 0.00504 0.01082
O6 -0.00007 -0.00276 0.00154
O7 0.00258 0.00470 0.01249
O8 -0.00146 -0.00116 -0.00408
O9 0.00461 0.00214 -0.00308
O10 0.00810 -0.01100 -0.00600
O11 0.00182 0.00033 -0.00387
O12 -0.00488 0.02382 -0.03775
O13 -0.00162 0.00244 0.00143
O14 -0.00116 -0.00107 0.00236
O15 -0.00761 0.00151 -0.00542
O16 -0.00084 -0.00028 0.00326
O17 0.00620 0.01709 0.02983
O18 -0.01036 -0.00751 0.00047
O19 0.01006 -0.00550 -0.00041
O20 0.00238 0.00198 0.00030
O21 0.00563 0.00048 -0.00517
O22 0.00123 0.00274 0.00446
O23 -0.59998 -0.22397 -0.00557
O24 0.00137 -0.00137 0.00084
Cr1 -0.00469 0.00287 0.00770
Cr2 0.00424 0.00102 0.00282
Cr3 0.55883 0.21226 0.01835
Cr4 -0.00254 0.00460 -0.01820
Cr5 -0.00142 -0.00072 0.00199
Cr6 0.00008 -0.00203 -0.00461
Cu1 0.00096 -0.00726 -0.00267
Pa1 -0.00200 0.00676 0.02097
Pa2 -0.01603 -0.00543 -0.00913

O23 moved by -0.01500 0.00001 0.00004
Li1 0.00052 -0.00272 0.00108
O1 -0.00175 -0.00376 -0.00153
O2 -0.00425 0.00528 0.01182
O3 0.00074 -0.00443 -0.00227
O4 -0.04405 0.02889 0.00811
O5 -0.00393 0.00513 -0.01907
O6 0.00412 -0.00735 0.00599
O7 0.00207 -0.00014 0.00101
O8 -0.00298 -0.00474 -0.01066
O9 0.00030 0.00560 -0.00215
O10 -0.01015 0.00402 0.01379
O11 0.00025 0.00548 -0.00291
O12 -0.00068 -0.03043 0.03973
O13 -0.00415 0.00181 0.00113
O14 -0.00679 -0.00684 0.00188
O15 0.00106 0.00082 0.00222
O16 -0.00116 -0.00094 -0.00036
O17 -0.00694 -0.02179 -0.04008
O18 0.00560 0.00422 -0.00174
O19 -0.00421 0.00195 -0.00360
O20 0.00408 0.00259 0.00052
O21 -0.00533 -0.00052 0.00433
O22 -0.00131 0.00220 0.00681
O23 0.57351 0.21320 0.00323
O24 0.00659 -0.00140 0.00391
Cr1 0.00147 -0.00258 -0.01665
Cr2 -0.00045 -0.00053 0.00482
Cr3 -0.52284 -0.19377 -0.01293
Cr4 0.00185 -0.00854 0.01617
Cr5 -0.00035 0.00510 0.00224
Cr6 0.00317 -0.00062 -0.00164
Cu1 -0.00227 0.00657 0.00055
Pa1 0.00695 -0.00431 -0.01584
Pa2 0.01131 0.00255 0.00211

O23 moved by -0.00190 0.01488 0.00004
Li1 0.00568 0.01053 0.00035
O1 0.00010 -0.00137 -0.00055
O2 0.00230 0.00376 -0.00384
O3 0.00047 -0.00332 -0.00424
O4 -0.01460 -0.02869 -0.00448
O5 0.00183 0.00477 0.00858
O6 -0.00187 0.00059 0.00219
O7 0.00260 0.00340 0.00991
O8 -0.00198 -0.00268 -0.00678
O9 0.00251 0.00571 -0.00375
O10 -0.00034 -0.00778 0.00788
O11 0.00155 0.00147 -0.00341
O12 0.02020 0.00574 -0.00878
O13 -0.00312 0.00316 0.00137
O14 -0.00277 -0.00226 0.00223
O15 -0.00432 0.00123 -0.00290
O16 -0.00060 -0.00054 0.00195
O17 0.01270 0.00505 0.00526
O18 -0.00511 -0.00313 -0.00028
O19 0.00635 -0.00435 -0.00271
O20 0.00372 0.00304 0.00041
O21 0.00166 -0.00025 -0.00189
O22 0.00083 0.00352 0.00582
O23 -0.13567 -0.12595 -0.00936
O24 0.00303 -0.00116 0.00191
Cr1 -0.00320 0.00658 0.00101
Cr2 0.00246 0.00078 0.00327
Cr3 0.11328 0.12653 0.00385
Cr4 -0.00177 0.00452 -0.00714
Cr5 -0.00072 -0.00144 0.00415
Cr6 0.00125 -0.00504 -0.00310
Cu1 -0.00020 -0.00057 -0.00121
Pa1 0.00067 0.00363 0.01116
Pa2 -0.00689 -0.00551 -0.00689

O23 moved by 0.00190 -0.01488 -0.00004
Li1 -0.00751 -0.01008 0.00046
O1 -0.00008 -0.00356 -0.00113
O2 -0.00302 0.00558 0.01029
O3 0.00037 -0.00361 -0.00028
O4 0.01281 0.03607 0.00749
O5 -0.00516 0.00546 -0.01728
O6 0.00614 -0.01105 0.00551
O7 0.00205 0.00113 0.00354
O8 -0.00246 -0.00320 -0.00792
O9 0.00232 0.00196 -0.00136
O10 -0.00183 0.00084 -0.00003
O11 0.00052 0.00436 -0.00336
O12 -0.02466 -0.01300 0.01184
O13 -0.00262 0.00105 0.00119
O14 -0.00529 -0.00576 0.00200
O15 -0.00221 0.00110 -0.00026
O16 -0.00134 -0.00070 0.00086
O17 -0.01306 -0.01020 -0.01679
O18 0.00048 -0.00004 -0.00100
O19 -0.00054 0.00083 -0.00126
O20 0.00268 0.00147 0.00041
O21 -0.00139 0.00021 0.00107
O22 -0.00100 0.00134 0.00535
O23 0.14921 0.13651 0.00830
O24 0.00494 -0.00162 0.00285
Cr1 0.00009 -0.00634 -0.01022
Cr2 0.00128 -0.00027 0.00444
Cr3 -0.11843 -0.12998 0.00051
Cr4 0.00114 -0.00865 0.00529
Cr5 -0.00107 0.00599 -0.00009
Cr6 0.00210 0.00252 -0.00311
Cu1 -0.00131 -0.00001 -0.00089
Pa1 0.00437 -0.00122 -0.00634
Pa2 0.00248 0.00286 -0.00004

O23 moved by -0.00073 -0.00509 0.01409
Li1 -0.00182 -0.00304 0.00224
O1 -0.00014 -0.00299 -0.00129
O2 -0.00426 0.00402 0.00987
O3 0.00054 -0.00291 -0.00125
O4 -0.00486 0.01242 0.00044
O5 0.00045 0.00933 0.00137
O6 0.00455 -0.01147 0.00695
O7 0.00241 0.00291 0.00888
O8 -0.00223 -0.00243 -0.00601
O9 0.00248 0.00414 -0.00416
O10 -0.00795 0.00220 0.01051
O11 0.00090 0.00357 -0.00327
O12 -0.03041 -0.01290 0.00173
O13 -0.00221 0.00119 0.00125
O14 -0.00463 -0.00467 0.00193
O15 -0.00113 0.00060 0.00140
O16 -0.00161 -0.00055 0.00162
O17 0.01829 0.00238 -0.01795
O18 -0.00386 -0.00348 0.00148
O19 0.00426 -0.00229 -0.00123
O20 0.00274 0.00182 0.00048
O21 -0.00294 -0.00039 0.00278
O22 -0.00100 0.00120 0.00536
O23 0.10645 0.06069 -0.06435
O24 0.00511 -0.00128 0.00347
Cr1 0.00104 -0.00253 -0.01182
Cr2 0.00128 -0.00079 0.00289
Cr3 -0.08485 -0.06119 0.06795
Cr4 -0.00159 -0.00185 -0.00601
Cr5 -0.00168 0.00596 -0.00132
Cr6 0.00185 -0.00026 -0.00137
Cu1 -0.00084 0.00107 -0.00072
Pa1 0.00477 0.00439 -0.00750
Pa2 0.00085 -0.00288 -0.00433

O23 moved by 0.00073 0.00509 -0.01409
Li1 0.00083 0.00412 -0.00144
O1 0.00014 -0.00190 -0.00038
O2 0.00342 0.00521 -0.00335
O3 0.00030 -0.00401 -0.00325
O4 0.00271 -0.00478 0.00267
O5 -0.00376 0.00073 -0.00993
O6 -0.00033 0.00106 0.00067
O7 0.00224 0.00165 0.00464
O8 -0.00221 -0.00345 -0.00867
O9 0.00237 0.00356 -0.00100
O10 0.00560 -0.00898 -0.00253
O11 0.00118 0.00222 -0.00348
O12 0.02608 0.00595 0.00142
O13 -0.00351 0.00301 0.00130
O14 -0.00340 -0.00329 0.00231
O15 -0.00540 0.00173 -0.00452
O16 -0.00035 -0.00068 0.00121
O17 -0.01866 -0.00721 0.00657
O18 -0.00081 0.00033 -0.00281
O19 0.00155 -0.00125 -0.00274
O20 0.00366 0.00271 0.00034
O21 0.00319 0.00035 -0.00357
O22 0.00088 0.00369 0.00585
O23 -0.09038 -0.05182 0.06173
O24 0.00285 -0.00150 0.00131
Cr1 -0.00409 0.00278 0.00258
Cr2 0.00246 0.00132 0.00477
Cr3 0.07680 0.05792 -0.06258
Cr4 0.00098 -0.00220 0.00411
Cr5 -0.00014 -0.00140 0.00539
Cr6 0.00148 -0.00234 -0.00486
Cu1 -0.00062 -0.00171 -0.00138
Pa1 0.00022 -0.00194 0.01229
Pa2 -0.00530 0.00015 -0.00264

O24 moved by 0.01500 -0.00001 -0.00004
Li1 -0.00088 0.00003 -0.00064
O1 0.00204 -0.00275 -0.00008
O2 -0.00057 0.00706 0.00517
O3 -0.00305 0.02320 0.01826
O4 -0.00231 0.00692 0.00409
O5 -0.00076 0.00699 -0.00627
O6 0.00300 -0.00645 0.00175
O7 0.01068 -0.01669 -0.00596
O8 -0.00125 -0.00247 -0.00757
O9 -0.00122 -0.00308 0.01485
O10 -0.00624 0.01704 0.01203
O11 0.00415 -0.04507 0.00518
O12 -0.00241 -0.00579 0.00357
O13 0.01287 -0.01046 0.00259
O14 -0.00751 -0.00507 0.00296
O15 -0.01140 0.00101 -0.00820
O16 0.07339 0.00476 -0.04126
O17 0.00752 0.00670 0.00368
O18 -0.00751 -0.00581 -0.00079
O19 0.00901 -0.00537 -0.00264
O20 -0.01423 -0.01379 0.00431
O21 0.00630 0.00471 -0.00363
O22 0.00279 0.00287 0.00403
O23 0.00395 0.00256 -0.00005
O24 -0.40297 0.04780 -0.18246
Cr1 0.00499 -0.01719 -0.00002
Cr2 0.37681 -0.03909 0.19501
Cr3 0.00147 -0.00226 -0.00600
Cr4 -0.00112 0.00240 0.01310
Cr5 0.00221 0.01195 0.00382
Cr6 0.00286 0.00429 -0.00631
Cu1 -0.00070 -0.00006 0.00183
Pa1 -0.01243 0.02177 0.01243
Pa2 -0.04748 0.00936 -0.03675

O24 moved by -0.01500 0.00001 0.00004
Li1 -0.00023 0.00094 0.00149
O1 -0.00198 -0.00219 -0.00158
O2 -0.00012 0.00226 0.00117
O3 0.00332 -0.02921 -0.02213
O4 0.00032 0.00051 -0.00100
O5 -0.00248 0.00302 -0.00218
O6 0.00114 -0.00380 0.00576
O7 -0.00603 0.02159 0.01969
O8 -0.00320 -0.00339 -0.00707
O9 0.00612 0.01087 -0.02030
O10 0.00445 -0.02415 -0.00399
O11 -0.00244 0.04989 -0.01183
O12 -0.00262 -0.00153 -0.00043
O13 -0.01892 0.01492 -0.00011
O14 -0.00042 -0.00284 0.00127
O15 0.00482 0.00140 0.00501
O16 -0.07480 -0.00604 0.04386
O17 -0.00824 -0.01195 -0.01532
O18 0.00281 0.00261 -0.00052
O19 -0.00322 0.00188 -0.00132
O20 0.02086 0.01827 -0.00330
O21 -0.00597 -0.00474 0.00280
O22 -0.00290 0.00204 0.00717
O23 0.00915 0.00515 -0.00124
O24 0.38297 -0.04670 0.16930
Cr1 -0.00816 0.01734 -0.00930
Cr2 -0.34416 0.03548 -0.17010
Cr3 -0.00597 0.00106 0.01037
Cr4 0.00043 -0.00620 -0.01515
Cr5 -0.00377 -0.00749 0.00020
Cr6 0.00037 -0.00696 0.00019
Cu1 -0.00076 -0.00063 -0.00406
Pa1 0.01733 -0.01928 -0.00748
Pa2 0.04230 -0.01213 0.03014

O24 moved by -0.00190 0.01488 0.00004
Li1 -0.00036 0.00055 -0.00013
O1 0.00007 -0.00296 -0.00081
O2 -0.00027 0.00585 0.00402
O3 0.02150 -0.02161 -0.00062
O4 -0.00068 0.00322 0.00100
O5 -0.00207 0.00367 -0.00258
O6 0.00179 -0.00318 0.00352
O7 -0.00903 0.01936 0.01433
O8 -0.00258 -0.00135 -0.00624
O9 0.00366 0.00609 -0.00806
O10 0.00321 -0.00369 0.01444
O11 -0.02108 0.01031 -0.01379
O12 -0.00242 -0.00294 0.00112
O13 -0.00643 0.00576 0.00080
O14 -0.00313 -0.00385 0.00153
O15 -0.00324 0.00434 -0.00077
O16 -0.01539 -0.00695 0.01501
O17 -0.00313 -0.00613 -0.00856
O18 0.00092 0.00163 -0.00094
O19 -0.00169 0.00201 -0.00161
O20 0.01102 0.01498 -0.00936
O21 0.00164 0.00296 -0.00007
O22 -0.00104 0.00240 0.00382
O23 0.00690 0.00425 -0.00052
O24 0.10068 -0.08732 0.04117
Cr1 -0.00329 -0.00372 -0.00924
Cr2 -0.08200 0.07633 -0.03713
Cr3 -0.00316 -0.00034 0.00374
Cr4 0.00120 -0.00625 -0.01152
Cr5 -0.00563 -0.00594 0.00245
Cr6 0.00123 -0.00192 0.00041
Cu1 -0.00122 -0.00098 -0.00247
Pa1 0.00654 -0.01119 0.00371
Pa2 0.00747 0.00663 0.00333

O24 moved by 0.00190 -0.01488 -0.00004
Li1 -0.00074 0.00040 0.00099
O1 -0.00006 -0.00194 -0.00087
O2 -0.00041 0.00349 0.00232
O3 -0.02070 0.01469 -0.00365
O4 -0.00137 0.00430 0.00210
O5 -0.00123 0.00648 -0.00583
O6 0.00235 -0.00709 0.00405
O7 0.01323 -0.01429 -0.00070
O8 -0.00187 -0.00451 -0.00844
O9 0.00118 0.00161 0.00293
O10 -0.00539 -0.00324 -0.00682
O11 0.02375 -0.00459 0.00742
O12 -0.00262 -0.00439 0.00205
O13 0.00076 -0.00162 0.00176
O14 -0.00486 -0.00408 0.00270
O15 -0.00330 -0.00208 -0.00242
O16 0.01327 0.00571 -0.01204
O17 0.00257 0.00107 -0.00283
O18 -0.00561 -0.00480 -0.00036
O19 0.00746 -0.00548 -0.00235
O20 -0.00447 -0.01024 0.00993
O21 -0.00140 -0.00307 -0.00078
O22 0.00091 0.00249 0.00739
O23 0.00622 0.00347 -0.00077
O24 -0.09151 0.08297 -0.03628
Cr1 0.00020 0.00406 0.00018
Cr2 0.08422 -0.07467 0.04391
Cr3 -0.00131 -0.00095 0.00048
Cr4 -0.00177 0.00223 0.00943
Cr5 0.00375 0.01037 0.00167
Cr6 0.00209 -0.00066 -0.00665
Cu1 -0.00023 0.00021 0.00027
Pa1 -0.00157 0.01360 0.00111
Pa2 -0.01156 -0.00946 -0.00988

O24 moved by -0.00073 -0.00509 0.01409
Li1 -0.00071 -0.00002 -0.00110
O1 0.00096 -0.00255 0.00006
O2 -0.00079 0.00674 0.00447
O3 0.01074 0.00983 0.01184
O4 -0.00186 0.00510 0.00329
O5 -0.00219 0.01048 -0.00585
O6 0.00270 -0.00766 0.00339
O7 0.00738 -0.00884 -0.00476
O8 -0.00173 -0.00474 -0.01070
O9 -0.00103 -0.00276 0.01315
O10 -0.00225 0.02419 0.01515
O11 0.02457 -0.03001 0.00692
O12 -0.00283 -0.00656 0.00562
O13 0.00823 -0.00865 0.00267
O14 -0.00655 -0.00475 0.00400
O15 -0.01011 0.00073 -0.00730
O16 0.02422 0.00804 -0.04949
O17 0.00670 0.00661 0.00284
O18 -0.00424 -0.00348 -0.00091
O19 0.00532 -0.00317 -0.00237
O20 -0.01188 -0.02136 0.01294
O21 0.00542 0.00029 -0.00553
O22 0.00182 0.00198 0.00909
O23 0.00524 0.00322 0.00003
O24 -0.16103 0.03926 -0.15802
Cr1 0.00232 -0.01352 0.00647
Cr2 0.12206 -0.03077 0.13942
Cr3 -0.00027 -0.00085 -0.00598
Cr4 -0.00036 -0.00282 0.01065
Cr5 0.00654 0.01554 0.00405
Cr6 0.00348 0.00411 -0.01314
Cu1 -0.00058 -0.00003 -0.00095
Pa1 -0.00739 0.01989 0.01172
Pa2 -0.02189 -0.00343 -0.00164

O24 moved by 0.00073 0.00509 -0.01409
Li1 -0.00040 0.00098 0.00200
O1 -0.00095 -0.00235 -0.00175
O2 0.00012 0.00252 0.00183
O3 -0.00954 -0.01675 -0.01617
O4 -0.00014 0.00236 -0.00023
O5 -0.00104 -0.00039 -0.00257
O6 0.00145 -0.00254 0.00414
O7 -0.00273 0.01351 0.01854
O8 -0.00272 -0.00109 -0.00389
O9 0.00594 0.01059 -0.01862
O10 0.00023 -0.03199 -0.00750
O11 -0.02189 0.03558 -0.01346
O12 -0.00220 -0.00073 -0.00250
O13 -0.01420 0.01310 -0.00019
O14 -0.00138 -0.00316 0.00022
O15 0.00368 0.00167 0.00423
O16 -0.02644 -0.00933 0.05223
O17 -0.00744 -0.01191 -0.01451
O18 -0.00051 0.00024 -0.00038
O19 0.00052 -0.00037 -0.00159
O20 0.01882 0.02673 -0.01254
O21 -0.00521 -0.00029 0.00479
O22 -0.00194 0.00291 0.00208
O23 0.00789 0.00451 -0.00133
O24 0.16357 -0.04232 0.16311
Cr1 -0.00555 0.01403 -0.01595
Cr2 -0.11306 0.03150 -0.13062
Cr3 -0.00424 -0.00038 0.01040
Cr4 -0.00029 -0.00109 -0.01272
Cr5 -0.00850 -0.01139 -0.00002
Cr6 -0.00018 -0.00680 0.00708
Cu1 -0.00092 -0.00071 -0.00130
Pa1 0.01241 -0.01748 -0.00699
Pa2 0.01685 0.00087 -0.00579

Cr1 moved by 0.01500 -0.00001 -0.00004
Li1 -0.00315 0.00013 0.00265
O1 -0.00062 -0.00224 -0.00121
O2 0.09081 0.04583 0.04402
O3 0.00066 -0.00514 -0.00212
O4 -0.00400 0.00506 -0.00006
O5 -0.00114 0.00632 -0.00500
O6 0.00091 -0.00425 0.00431
O7 0.00272 0.00116 0.00722
O8 -0.01065 -0.00116 -0.00707
O9 0.00189 0.00302 -0.00048
O10 0.05892 -0.01069 0.01352
O11 -0.00083 -0.01098 -0.01287
O12 -0.00252 -0.00352 0.00033
O13 -0.00480 0.00337 0.00168
O14 -0.00120 -0.00289 0.00163
O15 0.37892 -0.03160 0.13373
O16 -0.00696 -0.00188 0.00289
O17 -0.00485 -0.00301 -0.00811
O18 0.00466 0.00819 -0.00634
O19 0.00605 -0.00921 0.00098
O20 0.00367 0.00326 0.00090
O21 0.22686 0.00442 -0.14369
O22 -0.00068 0.00659 0.01823
O23 0.00347 0.00179 0.00121
O24 0.01058 -0.00234 0.00658
Cr1 -0.87765 0.00858 -0.05643
Cr2 -0.00024 0.02069 0.00379
Cr3 0.00769 0.00077 0.00266
Cr4 -0.01392 -0.00225 -0.00137
Cr5 0.00732 -0.00170 -0.00038
Cr6 -0.00220 -0.00409 -0.00864
Cu1 -0.00037 0.00013 -0.00094
Pa1 0.12311 0.00240 0.01464
Pa2 0.00751 -0.02477 -0.00626

Cr1 moved by -0.01500 0.00001 0.00004
Li1 0.00205 0.00083 -0.00166
O1 0.00065 -0.00270 -0.00051
O2 -0.08994 -0.03615 -0.03501
O3 0.00018 -0.00176 -0.00240
O4 0.00191 0.00250 0.00319
O5 -0.00211 0.00385 -0.00345
O6 0.00320 -0.00581 0.00327
O7 0.00193 0.00341 0.00636
O8 0.00618 -0.00448 -0.00753
O9 0.00295 0.00466 -0.00470
O10 -0.06080 0.00302 -0.00364
O11 0.00277 0.01678 0.00597
O12 -0.00253 -0.00385 0.00288
O13 -0.00107 0.00089 0.00089
O14 -0.00677 -0.00505 0.00260
O15 -0.35466 0.02998 -0.11874
O16 0.00505 0.00051 -0.00010
O17 0.00420 -0.00227 -0.00313
O18 -0.00939 -0.01130 0.00496
O19 -0.00015 0.00566 -0.00493
O20 0.00292 0.00138 -0.00007
O21 -0.24237 -0.00583 0.16074
O22 0.00056 -0.00173 -0.00710
O23 0.00970 0.00594 -0.00246
O24 -0.00260 -0.00051 -0.00176
Cr1 0.85699 -0.00231 0.00589
Cr2 0.00391 -0.01996 0.00408
Cr3 -0.01215 -0.00203 0.00123
Cr4 0.01322 -0.00184 -0.00057
Cr5 -0.00912 0.00562 0.00429
Cr6 0.00548 0.00156 0.00248
Cu1 -0.00106 -0.00091 -0.00122
Pa1 -0.11770 -0.00019 -0.00893
Pa2 -0.01145 0.02210 -0.00088

Cr1 moved by -0.00190 0.01488 0.00004
Li1 0.00002 -0.00440 0.01913
O1 0.00258 -0.00998 -0.00513
O2 0.02656 0.36907 0.25481
O3 -0.00120 -0.00653 -0.00491
O4 -0.00909 0.01214 -0.00043
O5 -0.00103 0.00263 -0.00238
O6 0.00272 -0.01325 0.00752
O7 0.00229 -0.00562 0.00555
O8 -0.00200 -0.00376 -0.00984
O9 0.00172 -0.00868 0.01333
O10 0.01136 0.31752 -0.17631
O11 -0.00279 0.01639 -0.00178
O12 -0.00343 -0.00583 0.00850
O13 0.00464 -0.01231 0.00286
O14 -0.00507 -0.00511 0.00109
O15 -0.07153 0.07821 -0.01781
O16 0.00306 0.00212 -0.00303
O17 0.01318 0.00626 0.01239
O18 -0.00380 -0.00553 0.00396
O19 0.00208 -0.00232 0.00007
O20 -0.00994 -0.01689 0.00142
O21 -0.02395 0.06673 0.01498
O22 0.00222 0.00549 0.00871
O23 0.00958 0.01092 -0.00103
O24 -0.01426 -0.00746 -0.01600
Cr1 0.11465 -0.91823 -0.08229
Cr2 0.02141 -0.00441 0.02107
Cr3 -0.00209 -0.01403 -0.01639
Cr4 0.00278 0.00625 -0.00978
Cr5 0.00307 0.03125 0.00182
Cr6 -0.00079 0.01141 -0.00836
Cu1 0.00044 -0.00032 0.00132
Pa1 -0.01276 -0.00354 -0.03081
Pa2 -0.06066 0.11182 0.00780

Cr1 moved by 0.00190 -0.01488 -0.00004
Li1 -0.00113 0.00541 -0.01847
O1 -0.00258 0.00517 0.00354
O2 -0.03118 -0.37626 -0.27080
O3 0.00201 -0.00039 0.00037
O4 0.00709 -0.00464 0.00359
O5 -0.00222 0.00751 -0.00604
O6 0.00137 0.00307 0.00004
O7 0.00236 0.01013 0.00763
O8 -0.00245 -0.00233 -0.00507
O9 0.00315 0.01619 -0.01825
O10 -0.01451 -0.29847 0.16706
O11 0.00475 -0.01009 -0.00494
O12 -0.00165 -0.00159 -0.00508
O13 -0.01024 0.01653 -0.00032
O14 -0.00290 -0.00280 0.00317
O15 0.06651 -0.07465 0.01448
O16 -0.00490 -0.00323 0.00574
O17 -0.01354 -0.01131 -0.02358
O18 -0.00121 0.00198 -0.00518
O19 0.00399 -0.00147 -0.00397
O20 0.01616 0.02130 -0.00061
O21 0.02439 -0.06645 -0.01712
O22 -0.00222 -0.00037 0.00285
O23 0.00333 -0.00325 -0.00014
O24 0.02177 0.00440 0.02026
Cr1 -0.11377 0.90596 0.11523
Cr2 -0.01720 0.00452 -0.01297
Cr3 -0.00233 0.01278 0.02036
Cr4 -0.00333 -0.00996 0.00811
Cr5 -0.00474 -0.02675 0.00250
Cr6 0.00411 -0.01406 0.00177
Cu1 -0.00191 -0.00045 -0.00347
Pa1 0.01780 0.00661 0.03392
Pa2 0.05522 -0.11304 -0.01457

Cr1 moved by -0.00073 -0.00509 0.01409
Li1 -0.00018 0.00525 0.01482
O1 0.00108 -0.00489 -0.00321
O2 0.01721 0.14006 0.22084
O3 0.00121 -0.00314 -0.00106
O4 -0.00148 0.00106 -0.00202
O5 -0.00225 0.00901 -0.00991
O6 0.00208 -0.01128 0.00798
O7 0.00268 0.01107 0.01581
O8 -0.00002 0.01632 0.01555
O9 0.00388 0.01480 -0.01901
O10 -0.01961 -0.21517 0.20565
O11 0.00557 -0.01772 -0.00433
O12 0.00091 0.00664 -0.02028
O13 -0.01168 0.00934 0.00148
O14 -0.00349 -0.00359 0.00093
O15 0.15508 -0.03495 0.12547
O16 -0.00502 -0.00754 0.00825
O17 -0.00869 -0.00518 -0.01419
O18 0.00275 0.00799 -0.00615
O19 -0.00204 0.00854 -0.00796
O20 0.01613 0.01478 0.00076
O21 -0.18584 -0.03044 0.21982
O22 -0.00683 -0.01020 -0.01790
O23 0.01694 0.00832 -0.00470
O24 0.01389 -0.00325 0.01817
Cr1 0.01424 0.20731 -0.82848
Cr2 -0.00459 0.01797 -0.00329
Cr3 -0.01260 -0.00994 0.02330
Cr4 -0.00063 -0.02186 0.00488
Cr5 -0.00430 -0.00755 -0.02515
Cr6 0.00186 -0.00118 0.01884
Cu1 -0.00068 0.00120 0.00084
Pa1 -0.02536 -0.01698 0.09771
Pa2 0.03978 -0.07482 -0.03347

Cr1 moved by 0.00073 0.00509 -0.01409
Li1 -0.00096 -0.00454 -0.01414
O1 -0.00103 -0.00005 0.00151
O2 -0.01952 -0.13542 -0.21636
O3 -0.00037 -0.00372 -0.00340
O4 -0.00049 0.00652 0.00515
O5 -0.00099 0.00117 0.00146
O6 0.00204 0.00096 -0.00038
O7 0.00197 -0.00646 -0.00226
O8 -0.00440 -0.02208 -0.03017
O9 0.00100 -0.00723 0.01390
O10 0.01562 0.22866 -0.20623
O11 -0.00361 0.02350 -0.00235
O12 -0.00598 -0.01406 0.02358
O13 0.00597 -0.00516 0.00108
O14 -0.00453 -0.00438 0.00331
O15 -0.15540 0.03819 -0.12731
O16 0.00310 0.00633 -0.00543
O17 0.00806 -0.00009 0.00257
O18 -0.00760 -0.01117 0.00485
O19 0.00803 -0.01217 0.00402
O20 -0.00972 -0.01028 0.00006
O21 0.17034 0.03150 -0.20989
O22 0.00677 0.01510 0.02909
O23 -0.00438 -0.00080 0.00365
O24 -0.00599 0.00039 -0.01350
Cr1 -0.00379 -0.22493 0.81759
Cr2 0.00839 -0.01750 0.01091
Cr3 0.00855 0.00893 -0.01902
Cr4 -0.00005 0.01768 -0.00676
Cr5 0.00251 0.01215 0.02914
Cr6 0.00145 -0.00130 -0.02509
Cu1 -0.00074 -0.00198 -0.00299
Pa1 0.03020 0.01971 -0.09335
Pa2 -0.04445 0.07258 0.02679

Cr2 moved by 0.01500 -0.00001 -0.00004
Li1 -0.00038 0.00004 0.00124
O1 -0.00298 -0.00017 -0.00159
O2 -0.00017 0.00254 0.00184
O3 0.08013 0.02663 0.02611
O4 -0.00237 0.00514 0.00154
O5 -0.00304 0.00628 -0.00411
O6 0.00237 -0.00398 0.00279
O7 -0.00620 0.00292 0.00636
O8 -0.00170 -0.00409 -0.00702
O9 0.00235 0.00401 -0.00357
O10 -0.00335 -0.01508 -0.00438
O11 0.05793 0.00329 -0.00137
O12 -0.00316 -0.00474 0.00395
O13 0.00079 -0.00637 0.00461
O14 -0.00733 -0.00640 0.00307
O15 0.00434 0.00024 0.00278
O16 0.24569 0.00281 -0.14874
O17 -0.00054 0.00154 0.00675
O18 -0.00300 -0.00133 -0.00008
O19 0.00154 -0.00126 -0.00150
O20 0.00932 0.01141 -0.00517
O21 -0.00705 -0.00103 0.00203
O22 -0.00439 0.00269 0.00290
O23 0.00890 0.00476 -0.00082
O24 0.34934 -0.03723 0.12305
Cr1 -0.00357 0.01925 -0.00473
Cr2 -0.84403 0.01480 -0.00511
Cr3 -0.00467 -0.00384 -0.00378
Cr4 0.00879 -0.00424 -0.00199
Cr5 -0.01486 0.00268 0.00221
Cr6 0.01237 -0.00022 -0.00226
Cu1 -0.00111 -0.00127 0.00405
Pa1 0.01075 -0.02184 -0.00089
Pa2 0.11934 0.00207 0.00187

Cr2 moved by -0.01500 0.00001 0.00004
Li1 -0.00073 0.00093 -0.00038
O1 0.00306 -0.00476 -0.00006
O2 -0.00052 0.00673 0.00446
O3 -0.08024 -0.03360 -0.03188
O4 0.00034 0.00231 0.00158
O5 -0.00017 0.00365 -0.00431
O6 0.00176 -0.00630 0.00481
O7 0.01088 0.00145 0.00712
O8 -0.00276 -0.00184 -0.00782
O9 0.00252 0.00375 -0.00170
O10 0.00135 0.00804 0.01233
O11 -0.05564 0.00275 -0.00709
O12 -0.00186 -0.00264 -0.00066
O13 -0.00671 0.01070 -0.00209
O14 -0.00075 -0.00155 0.00116
O15 -0.01098 0.00214 -0.00607
O16 -0.23009 -0.00249 0.13362
O17 -0.00008 -0.00665 -0.01817
O18 -0.00190 -0.00201 -0.00122
O19 0.00445 -0.00232 -0.00248
O20 -0.00279 -0.00686 0.00605
O21 0.00733 0.00111 -0.00284
O22 0.00440 0.00245 0.00824
O23 0.00420 0.00297 -0.00046
O24 -0.37128 0.03915 -0.13680
Cr1 0.00058 -0.01904 -0.00455
Cr2 0.86163 -0.02137 0.05322
Cr3 0.00018 0.00260 0.00797
Cr4 -0.00941 0.00075 0.00016
Cr5 0.01320 0.00176 0.00194
Cr6 -0.00907 -0.00244 -0.00370
Cu1 -0.00025 0.00075 -0.00702
Pa1 -0.00651 0.02458 0.00597
Pa2 -0.12411 -0.00466 -0.00933

Cr2 moved by -0.00190 0.01488 0.00004
Li1 -0.00038 0.00057 0.00327
O1 -0.00679 0.00400 -0.00401
O2 -0.00191 0.00034 -0.00205
O3 0.02201 0.32073 0.24200
O4 0.00186 -0.00263 -0.00248
O5 -0.00062 -0.00282 -0.00024
O6 0.00105 -0.00959 0.01275
O7 0.00313 0.00260 0.00607
O8 -0.00270 -0.01241 -0.01132
O9 0.00225 0.00254 0.00288
O10 -0.00563 0.01223 0.00367
O11 0.02567 0.27592 -0.15416
O12 -0.00358 -0.01680 0.01933
O13 -0.00662 0.00413 0.00277
O14 -0.00262 0.00224 0.00111
O15 -0.02024 -0.00566 -0.01938
O16 -0.01897 0.06270 0.01175
O17 0.00083 -0.00072 -0.00584
O18 -0.01764 -0.02192 0.00053
O19 0.01162 -0.01605 -0.00079
O20 0.00433 0.00088 0.00454
O21 0.00254 0.00176 -0.00355
O22 0.01458 0.01312 0.02751
O23 0.00697 0.00433 -0.00148
O24 -0.07873 0.07344 -0.02278
Cr1 0.01865 -0.00399 0.01428
Cr2 0.12584 -0.82495 -0.09675
Cr3 -0.00546 0.01046 -0.00266
Cr4 0.00314 0.02586 -0.00172
Cr5 0.00292 0.01095 -0.00695
Cr6 0.00134 -0.01215 -0.02290
Cu1 0.00135 -0.00689 0.02179
Pa1 -0.06065 0.12011 0.01119
Pa2 -0.01753 -0.01231 -0.02638

Cr2 moved by 0.00190 -0.01488 -0.00004
Li1 -0.00073 0.00040 -0.00239
O1 0.00678 -0.00887 0.00236
O2 0.00125 0.00898 0.00845
O3 -0.01831 -0.31436 -0.22692
O4 -0.00384 0.01019 0.00556
O5 -0.00258 0.01289 -0.00823
O6 0.00308 -0.00064 -0.00523
O7 0.00154 0.00212 0.00765
O8 -0.00172 0.00663 -0.00297
O9 0.00262 0.00522 -0.00826
O10 0.00360 -0.01963 0.00418
O11 -0.02349 -0.29492 0.16307
O12 -0.00146 0.00971 -0.01652
O13 0.00076 0.00025 -0.00027
O14 -0.00525 -0.01023 0.00306
O15 0.01416 0.00834 0.01678
O16 0.01644 -0.06440 -0.00739
O17 -0.00148 -0.00451 -0.00578
O18 0.01304 0.01881 -0.00183
O19 -0.00582 0.01247 -0.00318
O20 0.00223 0.00386 -0.00376
O21 -0.00234 -0.00189 0.00284
O22 -0.01498 -0.00831 -0.01664
O23 0.00603 0.00331 0.00017
O24 0.08539 -0.07772 0.02782
Cr1 -0.02230 0.00465 -0.02392
Cr2 -0.12417 0.84082 0.06641
Cr3 0.00110 -0.01173 0.00723
Cr4 -0.00388 -0.02982 -0.00035
Cr5 -0.00475 -0.00671 0.01075
Cr6 0.00198 0.00953 0.01702
Cu1 -0.00272 0.00596 -0.02384
Pa1 0.06687 -0.11951 -0.00654
Pa2 0.01294 0.00912 0.02068

Cr2 moved by -0.00073 -0.00509 0.01409
Li1 -0.00025 0.00203 0.00265
O1 -0.00069 -0.00335 -0.00268
O2 0.00047 0.00508 0.00324
O3 0.02058 0.12662 0.19239
O4 -0.00033 0.00554 0.00046
O5 -0.00108 -0.00136 -0.00110
O6 0.00065 -0.00289 0.00328
O7 0.00439 0.01994 0.02865
O8 -0.00199 0.00616 0.00241
O9 0.00517 0.01262 -0.02169
O10 0.00219 -0.02155 0.00278
O11 -0.02766 -0.20181 0.18344
O12 -0.00086 0.00894 -0.01772
O13 -0.00805 0.01235 -0.00426
O14 -0.00088 -0.00468 -0.00102
O15 0.00908 -0.00076 0.01582
O16 -0.17580 -0.02952 0.19795
O17 -0.00636 -0.01323 -0.02587
O18 0.01088 0.01098 -0.00048
O19 -0.00503 0.00418 -0.00188
O20 0.00900 0.01215 -0.00445
O21 -0.00641 -0.00652 0.00797
O22 -0.01048 -0.00307 -0.00739
O23 0.00526 0.00295 -0.00157
O24 0.16701 -0.04089 0.13613
Cr1 -0.00851 0.01606 -0.01229
Cr2 0.00235 0.21200 -0.77928
Cr3 0.00027 -0.00309 0.02333
Cr4 -0.00467 -0.00993 -0.02635
Cr5 -0.00196 -0.01570 0.00484
Cr6 -0.00377 -0.00893 0.01909
Cu1 0.00057 0.00789 0.02719
Pa1 0.05167 -0.07624 -0.02830
Pa2 -0.02477 -0.02198 0.08473

Cr2 moved by 0.00073 0.00509 -0.01409
Li1 -0.00086 -0.00103 -0.00180
O1 0.00073 -0.00165 0.00102
O2 -0.00117 0.00414 0.00299
O3 -0.01815 -0.12724 -0.19331
O4 -0.00168 0.00204 0.00270
O5 -0.00217 0.01156 -0.00732
O6 0.00352 -0.00736 0.00422
O7 0.00024 -0.01546 -0.01521
O8 -0.00249 -0.01219 -0.01736
O9 -0.00027 -0.00481 0.01634
O10 -0.00425 0.01455 0.00494
O11 0.03110 0.18823 -0.18279
O12 -0.00422 -0.01623 0.02100
O13 0.00190 -0.00783 0.00675
O14 -0.00677 -0.00314 0.00517
O15 -0.01565 0.00314 -0.01897
O16 0.18910 0.02724 -0.20464
O17 0.00569 0.00809 0.01434
O18 -0.01560 -0.01416 -0.00080
O19 0.01080 -0.00763 -0.00209
O20 -0.00227 -0.00746 0.00524
O21 0.00670 0.00643 -0.00883
O22 0.01048 0.00823 0.01899
O23 0.00790 0.00478 0.00029
O24 -0.16643 0.03749 -0.13322
Cr1 0.00539 -0.01559 0.00332
Cr2 -0.00963 -0.19651 0.78745
Cr3 -0.00478 0.00183 -0.01907
Cr4 0.00411 0.00576 0.02444
Cr5 0.00035 0.02012 -0.00064
Cr6 0.00674 0.00606 -0.02549
Cu1 -0.00211 -0.00866 -0.02991
Pa1 -0.04670 0.07856 0.03285
Pa2 0.02044 0.01872 -0.09060

Cr3 moved by 0.01500 -0.00001 -0.00004
Li1 0.02899 0.00961 0.00247
O1 -0.00422 0.00099 -0.00049
O2 -0.00558 0.00447 0.00626
O3 0.00098 -0.00290 0.00167
O4 0.25553 -0.19299 -0.05101
O5 -0.00509 0.00562 -0.01369
O6 0.00798 -0.00749 0.00236
O7 0.00207 -0.00031 0.00096
O8 -0.00306 -0.00571 -0.01181
O9 0.00012 0.00094 -0.00034
O10 -0.00551 -0.00029 0.00802
O11 -0.00125 0.01060 -0.00422
O12 0.06261 0.02002 -0.02735
O13 -0.00691 0.00519 0.00175
O14 -0.01021 -0.00771 0.00202
O15 -0.00181 0.00088 0.00088
O16 -0.00229 -0.00108 -0.00011
O17 0.07158 0.02292 0.05591
O18 0.00296 0.00271 -0.00268
O19 -0.00009 -0.00085 -0.00428
O20 0.00566 0.00468 0.00091
O21 -0.00314 -0.00018 0.00237
O22 0.00094 0.00496 0.00948
O23 0.52658 0.17947 0.00763
O24 0.00770 -0.00186 0.00453
Cr1 0.00833 0.00161 -0.01453
Cr2 -0.00044 -0.00340 0.00497
Cr3 -0.94838 -0.02959 0.00899
Cr4 0.00683 -0.00353 0.01563
Cr5 0.00049 0.00284 0.00097
Cr6 0.00672 0.00088 -0.00759
Cu1 -0.00818 -0.01669 -0.00342
Pa1 0.00112 -0.00586 -0.00106
Pa2 0.00901 0.00209 0.00484

Cr3 moved by -0.01500 0.00001 0.00004
Li1 -0.03024 -0.00952 -0.00165
O1 0.00428 -0.00582 -0.00116
O2 0.00490 0.00482 -0.00026
O3 -0.00013 -0.00388 -0.00611
O4 -0.24885 0.18481 0.05018
O5 0.00188 0.00454 0.00567
O6 -0.00389 -0.00254 0.00509
O7 0.00259 0.00493 0.01265
O8 -0.00136 -0.00015 -0.00285
O9 0.00489 0.00656 -0.00499
O10 0.00365 -0.00683 -0.00058
O11 0.00329 -0.00474 -0.00259
O12 -0.06869 -0.02843 0.02996
O13 0.00113 -0.00088 0.00081
O14 0.00215 -0.00027 0.00222
O15 -0.00496 0.00147 -0.00421
O16 0.00019 -0.00012 0.00318
O17 -0.07283 -0.02814 -0.06618
O18 -0.00792 -0.00613 0.00146
O19 0.00610 -0.00284 0.00048
O20 0.00072 -0.00016 -0.00010
O21 0.00364 0.00017 -0.00338
O22 -0.00097 -0.00002 0.00191
O23 -0.55501 -0.19244 -0.01025
O24 0.00020 -0.00093 0.00020
Cr1 -0.01145 -0.00133 0.00601
Cr2 0.00436 0.00382 0.00258
Cr3 0.97959 0.06719 -0.00031
Cr4 -0.00743 -0.00038 -0.01809
Cr5 -0.00222 0.00147 0.00325
Cr6 -0.00338 -0.00341 0.00121
Cu1 0.00669 0.01600 0.00125
Pa1 0.00348 0.00839 0.00659
Pa2 -0.01442 -0.00519 -0.01196

Cr3 moved by -0.00190 0.01488 0.00004
Li1 -0.01181 0.01676 0.00093
O1 0.00467 -0.01208 -0.00294
O2 0.00189 0.00914 0.01538
O3 -0.00038 -0.00838 -0.00535
O4 -0.22256 0.29667 0.06649
O5 -0.00185 0.00999 -0.01448
O6 0.00137 -0.01614 0.00951
O7 0.00265 0.00303 0.00732
O8 -0.00157 0.00115 -0.00124
O9 0.00074 -0.00376 -0.00034
O10 -0.00855 0.00779 0.00275
O11 0.00588 -0.01388 0.00237
O12 -0.00185 0.24889 -0.16305
O13 0.00827 -0.01048 -0.00063
O14 -0.00006 -0.00368 0.00194
O15 0.00110 0.00121 0.00380
O16 0.00450 -0.00111 -0.00450
O17 0.00129 0.09521 0.11343
O18 0.01069 0.01124 0.00171
O19 -0.00888 0.01071 -0.00303
O20 -0.00420 -0.00519 -0.00040
O21 -0.00578 -0.00024 0.00513
O22 -0.00655 -0.00588 0.00307
O23 0.13853 0.13467 0.00110
O24 0.00189 -0.00124 0.00183
Cr1 -0.00142 -0.01319 -0.01791
Cr2 -0.00103 0.01134 0.00474
Cr3 0.05950 -0.85453 0.00518
Cr4 -0.00186 -0.01691 0.01033
Cr5 -0.00587 0.01981 -0.00501
Cr6 0.00383 0.01626 -0.00169
Cu1 0.00107 0.04258 0.00864
Pa1 0.01383 0.00297 -0.06739
Pa2 0.02252 0.02725 0.02233

Cr3 moved by 0.00190 -0.01488 -0.00004
Li1 0.01112 -0.01572 -0.00009
O1 -0.00477 0.00723 0.00128
O2 -0.00265 0.00013 -0.00916
O3 0.00125 0.00163 0.00095
O4 0.24186 -0.30953 -0.07083
O5 -0.00146 0.00012 0.00595
O6 0.00283 0.00635 -0.00221
O7 0.00198 0.00150 0.00611
O8 -0.00288 -0.00712 -0.01360
O9 0.00397 0.01129 -0.00502
O10 0.00638 -0.01483 0.00509
O11 -0.00382 0.01966 -0.00904
O12 -0.00077 -0.24506 0.15089
O13 -0.01421 0.01483 0.00311
O14 -0.00802 -0.00438 0.00232
O15 -0.00763 0.00112 -0.00696
O16 -0.00657 -0.00015 0.00743
O17 0.00022 -0.09937 -0.12031
O18 -0.01534 -0.01440 -0.00297
O19 0.01462 -0.01424 -0.00082
O20 0.01077 0.00983 0.00116
O21 0.00601 0.00020 -0.00591
O22 0.00652 0.01091 0.00843
O23 -0.12717 -0.12616 -0.00328
O24 0.00617 -0.00156 0.00302
Cr1 -0.00161 0.01365 0.00873
Cr2 0.00476 -0.01090 0.00277
Cr3 -0.08812 0.86089 0.01863
Cr4 0.00136 0.01291 -0.01216
Cr5 0.00415 -0.01553 0.00947
Cr6 -0.00041 -0.01873 -0.00482
Cu1 -0.00260 -0.04341 -0.01080
Pa1 -0.00881 -0.00070 0.07170
Pa2 -0.02714 -0.03043 -0.02905

Cr3 moved by -0.00073 -0.00509 0.01409
Li1 -0.00233 -0.00326 -0.00373
O1 0.00044 -0.00064 0.00072
O2 -0.00062 0.00562 0.00200
O3 0.00066 -0.00647 -0.00721
O4 0.00573 -0.02768 0.05563
O5 -0.00095 0.00024 0.00068
O6 0.00174 0.00283 -0.00076
O7 0.00048 -0.00781 -0.01039
O8 -0.00234 -0.00930 -0.01976
O9 -0.00103 -0.00671 0.02277
O10 -0.00934 0.00987 -0.00090
O11 -0.00563 0.02630 -0.01207
O12 -0.01262 -0.25291 0.24887
O13 0.00756 -0.01248 0.00075
O14 -0.00471 -0.00255 0.00355
O15 -0.01174 0.00478 -0.01509
O16 0.01188 -0.00105 -0.01511
O17 0.00081 0.04514 0.24743
O18 -0.01885 -0.01431 -0.00917
O19 0.01255 -0.01161 -0.00313
O20 0.00105 -0.00111 0.00043
O21 0.01123 0.00318 -0.01463
O22 0.01267 0.01906 0.01470
O23 -0.07333 -0.05333 0.06435
O24 -0.00332 -0.00082 -0.00598
Cr1 -0.00183 -0.01274 0.01579
Cr2 -0.00243 -0.00860 0.02240
Cr3 0.05995 0.27192 -0.74523
Cr4 0.00727 0.01867 0.00913
Cr5 -0.00665 0.00156 0.01677
Cr6 -0.00439 -0.00662 -0.02547
Cu1 -0.00083 -0.00544 -0.00210
Pa1 -0.01950 -0.02739 0.12590
Pa2 0.04840 0.06369 0.03890

Cr3 moved by 0.00073 0.00509 -0.01409
Li1 0.00110 0.00457 0.00450
O1 -0.00044 -0.00434 -0.00240
O2 -0.00006 0.00372 0.00443
O3 0.00018 -0.00049 0.00259
O4 -0.00795 0.03694 -0.05286
O5 -0.00231 0.01001 -0.00927
O6 0.00238 -0.01295 0.00836
O7 0.00416 0.01233 0.02383
O8 -0.00211 0.00344 0.00509
O9 0.00570 0.01420 -0.02798
O10 0.00719 -0.01702 0.00880
O11 0.00771 -0.02061 0.00541
O12 0.01015 0.27218 -0.26893
O13 -0.01350 0.01679 0.00176
O14 -0.00328 -0.00546 0.00070
O15 0.00540 -0.00245 0.01198
O16 -0.01383 -0.00026 0.01785
O17 0.00218 -0.03997 -0.24330
O18 0.01442 0.01123 0.00813
O19 -0.00688 0.00823 -0.00079
O20 0.00545 0.00569 0.00037
O21 -0.01108 -0.00321 0.01386
O22 -0.01280 -0.01421 -0.00344
O23 0.08731 0.06347 -0.06704
O24 0.01134 -0.00197 0.01078
Cr1 -0.00136 0.01308 -0.02510
Cr2 0.00609 0.00920 -0.01466
Cr3 -0.07147 -0.31567 0.75924
Cr4 -0.00799 -0.02298 -0.01090
Cr5 0.00495 0.00280 -0.01259
Cr6 0.00774 0.00427 0.01917
Cu1 -0.00049 0.00548 0.00014
Pa1 0.02475 0.03006 -0.12213
Pa2 -0.05266 -0.06612 -0.04558

Cr4 moved by 0.01500 -0.00001 -0.00004
Li1 -0.00225 0.00129 0.00234
O1 -0.00075 0.00022 -0.00063
O2 -0.00045 0.00520 0.00330
O3 -0.00513 -0.00597 -0.00332
O4 -0.00431 0.00581 0.00220
O5 0.07434 -0.04530 0.03952
O6 0.00190 -0.00507 0.00348
O7 0.07380 0.02763 0.06195
O8 -0.00712 -0.00181 -0.00154
O9 0.00217 0.00328 -0.00112
O10 0.00020 -0.00516 0.00417
O11 0.00184 -0.00577 -0.00158
O12 -0.01245 -0.00452 -0.00523
O13 -0.00227 0.00164 0.00082
O14 -0.00308 -0.00324 0.00151
O15 0.00192 -0.00332 0.00590
O16 -0.00497 -0.00427 0.00297
O17 -0.00122 -0.00424 -0.00785
O18 0.24174 0.12904 0.01190
O19 0.21439 -0.09026 -0.09908
O20 0.00898 0.00498 -0.00106
O21 0.00590 0.00325 -0.00856
O22 0.00189 0.01255 0.01340
O23 0.00442 0.00220 -0.00273
O24 0.00327 -0.00001 0.00281
Cr1 -0.01512 0.00151 -0.00517
Cr2 0.01093 0.00470 0.00117
Cr3 0.00483 -0.00136 0.01043
Cr4 -0.75562 -0.01634 -0.04202
Cr5 -0.00112 -0.00215 -0.00040
Cr6 0.00084 -0.00637 -0.00993
Cu1 0.00126 -0.00047 -0.00038
Pa1 0.16744 -0.00341 0.02163
Pa2 -0.00624 0.00574 0.00111

Cr4 moved by -0.01500 0.00001 0.00004
Li1 0.00128 -0.00038 -0.00167
O1 0.00075 -0.00516 -0.00107
O2 -0.00023 0.00417 0.00307
O3 0.00608 -0.00037 -0.00102
O4 0.00231 0.00169 0.00080
O5 -0.07866 0.05853 -0.04788
O6 0.00226 -0.00526 0.00414
O7 -0.06787 -0.02141 -0.04733
O8 0.00267 -0.00404 -0.01265
O9 0.00268 0.00437 -0.00400
O10 -0.00234 -0.00182 0.00365
O11 0.00021 0.01163 -0.00519
O12 0.00744 -0.00292 0.00836
O13 -0.00365 0.00266 0.00174
O14 -0.00493 -0.00472 0.00273
O15 -0.00850 0.00559 -0.00901
O16 0.00288 0.00303 -0.00006
O17 0.00066 -0.00084 -0.00355
O18 -0.22708 -0.11433 -0.01259
O19 -0.22543 0.10162 0.10236
O20 -0.00250 -0.00036 0.00195
O21 -0.00564 -0.00335 0.00786
O22 -0.00201 -0.00775 -0.00226
O23 0.00873 0.00563 0.00143
O24 0.00491 -0.00285 0.00202
Cr1 0.01201 -0.00123 -0.00411
Cr2 -0.00726 -0.00468 0.00601
Cr3 -0.00937 0.00017 -0.00591
Cr4 0.75269 -0.02700 0.03118
Cr5 -0.00065 0.00646 0.00394
Cr6 0.00250 0.00390 0.00369
Cu1 -0.00276 -0.00035 -0.00171
Pa1 -0.16291 0.00738 -0.01716
Pa2 0.00172 -0.00802 -0.00778

Cr4 moved by -0.00190 0.01488 0.00004
Li1 0.00418 -0.00259 -0.01780
O1 0.00255 -0.01172 0.00157
O2 0.00005 0.00818 0.00773
O3 -0.00041 -0.01092 -0.00875
O4 -0.00535 0.00835 0.00291
O5 -0.06216 0.40378 -0.26673
O6 0.00244 -0.00426 0.00342
O7 0.01909 0.13635 0.16240
O8 -0.00169 0.00949 0.01352
O9 0.00263 0.00085 -0.00243
O10 0.00225 -0.01721 0.00529
O11 0.00871 -0.02423 -0.00057
O12 -0.00036 0.00255 -0.02537
O13 -0.01056 0.00664 -0.00221
O14 -0.00704 -0.00910 0.00439
O15 0.00142 -0.00415 0.00697
O16 -0.00256 -0.00403 -0.00090
O17 -0.00306 -0.00735 -0.01074
O18 0.13485 0.15937 0.00197
O19 -0.17618 0.15749 0.07612
O20 0.01386 0.00709 -0.00528
O21 -0.00774 -0.00656 0.01182
O22 -0.00839 -0.01614 -0.01107
O23 0.01322 0.01140 0.00274
O24 0.00831 -0.00524 0.00042
Cr1 -0.00001 0.00807 -0.02255
Cr2 -0.00164 0.02710 0.00550
Cr3 -0.00458 -0.01564 0.01760
Cr4 0.10187 -0.95128 0.04483
Cr5 -0.00537 -0.01356 -0.00981
Cr6 0.00230 0.02053 0.00339
Cu1 -0.00344 0.00101 -0.00687
Pa1 -0.01303 0.10357 -0.01613
Pa2 -0.00416 0.03217 0.03462

Cr4 moved by 0.00190 -0.01488 -0.00004
Li1 -0.00538 0.00362 0.01889
O1 -0.00251 0.00695 -0.00330
O2 -0.00073 0.00117 -0.00140
O3 0.00131 0.00418 0.00438
O4 0.00341 -0.00087 0.00012
O5 0.06222 -0.41472 0.28201
O6 0.00170 -0.00599 0.00418
O7 -0.01583 -0.13304 -0.15492
O8 -0.00274 -0.01529 -0.02801
O9 0.00226 0.00690 -0.00292
O10 -0.00436 0.01016 0.00256
O11 -0.00666 0.03002 -0.00617
O12 -0.00466 -0.00987 0.02856
O13 0.00474 -0.00237 0.00473
O14 -0.00096 0.00122 -0.00019
O15 -0.00803 0.00652 -0.01015
O16 0.00047 0.00269 0.00391
O17 0.00247 0.00225 -0.00068
O18 -0.13150 -0.15898 -0.00295
O19 0.16913 -0.15474 -0.07526
O20 -0.00732 -0.00251 0.00607
O21 0.00800 0.00645 -0.01246
O22 0.00833 0.02101 0.02223
O23 -0.00030 -0.00381 -0.00414
O24 -0.00049 0.00253 0.00452
Cr1 -0.00294 -0.00778 0.01322
Cr2 0.00559 -0.02675 0.00194
Cr3 0.00018 0.01442 -0.01327
Cr4 -0.09889 0.95891 -0.07024
Cr5 0.00351 0.01792 0.01379
Cr6 0.00103 -0.02330 -0.00944
Cu1 0.00200 -0.00176 0.00477
Pa1 0.01742 -0.10097 0.02078
Pa2 -0.00047 -0.03417 -0.04116

Cr4 moved by -0.00073 -0.00509 0.01409
Li1 -0.00630 -0.00390 0.02600
O1 -0.00114 0.00589 -0.00412
O2 -0.00018 0.00687 -0.00107
O3 0.00299 0.00783 0.01033
O4 0.00385 0.00320 -0.00095
O5 0.06275 -0.41005 0.40241
O6 0.00102 -0.00173 0.00129
O7 0.04416 0.09553 0.37703
O8 -0.00135 -0.00302 -0.00705
O9 0.00394 0.00852 -0.01440
O10 -0.00046 -0.00143 0.00226
O11 0.00066 0.00493 -0.00158
O12 -0.00232 -0.00870 0.01313
O13 -0.00954 0.00338 -0.00374
O14 -0.00464 -0.00107 -0.00111
O15 -0.00206 0.00368 -0.00241
O16 -0.01375 -0.00736 0.01064
O17 -0.00717 -0.01103 -0.01834
O18 -0.06077 -0.06661 0.05657
O19 -0.01405 -0.01704 0.06767
O20 0.01127 0.00375 -0.00381
O21 -0.00269 0.00362 0.00000
O22 0.00168 0.00458 0.00772
O23 -0.01209 -0.00671 -0.01061
O24 0.01580 -0.00837 0.01245
Cr1 -0.00117 -0.01111 0.00441
Cr2 0.00118 -0.01034 -0.02229
Cr3 0.01406 0.01754 0.01142
Cr4 -0.00429 0.40038 -0.95826
Cr5 -0.00007 -0.00384 0.01183
Cr6 0.00303 -0.01740 0.00539
Cu1 0.00328 -0.00483 0.00416
Pa1 -0.02498 -0.01686 -0.01642
Pa2 -0.00061 0.04171 0.04146

Cr4 moved by 0.00073 0.00509 -0.01409
Li1 0.00503 0.00480 -0.02439
O1 0.00112 -0.01043 0.00241
O2 -0.00051 0.00229 0.00729
O3 -0.00212 -0.01451 -0.01464
O4 -0.00566 0.00417 0.00397
O5 -0.06006 0.38665 -0.38766
O6 0.00312 -0.00853 0.00623
O7 -0.04355 -0.10447 -0.38607
O8 -0.00295 -0.00306 -0.00786
O9 0.00091 -0.00081 0.00922
O10 -0.00169 -0.00548 0.00554
O11 0.00125 0.00131 -0.00521
O12 -0.00285 0.00109 -0.00940
O13 0.00394 0.00088 0.00643
O14 -0.00331 -0.00674 0.00533
O15 -0.00470 -0.00132 -0.00096
O16 0.01188 0.00626 -0.00781
O17 0.00658 0.00591 0.00687
O18 0.05846 0.06412 -0.05716
O19 0.01894 0.01359 -0.07214
O20 -0.00500 0.00080 0.00473
O21 0.00327 -0.00365 -0.00110
O22 -0.00160 0.00071 0.00392
O23 0.02452 0.01403 0.00890
O24 -0.00795 0.00573 -0.00769
Cr1 -0.00192 0.01163 -0.01338
Cr2 0.00257 0.01037 0.02993
Cr3 -0.01807 -0.01818 -0.00734
Cr4 0.00010 -0.35652 0.95472
Cr5 -0.00175 0.00846 -0.00777
Cr6 0.00033 0.01432 -0.01191
Cu1 -0.00473 0.00403 -0.00619
Pa1 0.03019 0.01746 0.02178
Pa2 -0.00378 -0.04493 -0.04857

Cr5 moved by 0.01500 -0.00001 -0.00004
Li1 0.00038 0.00014 0.00019
O1 -0.00220 0.00000 -0.00017
O2 -0.00672 0.00111 0.00100
O3 0.00015 -0.00186 0.00056
O4 -0.00234 0.00936 0.00214
O5 -0.00190 0.00589 -0.00516
O6 0.07544 -0.04613 0.04790
O7 -0.00259 0.00278 0.01053
O8 0.06628 0.02065 0.04519
O9 -0.00706 0.00205 -0.00673
O10 -0.00032 -0.01119 0.00543
O11 0.00332 -0.00215 -0.00254
O12 -0.00277 -0.00411 0.00222
O13 0.20373 -0.09106 -0.09288
O14 -0.00626 -0.00665 0.00057
O15 -0.00390 0.00206 -0.00174
O16 0.00750 0.00310 -0.00873
O17 0.00236 0.00807 0.00376
O18 0.00327 0.00071 -0.00248
O19 0.00392 -0.00259 -0.00269
O20 0.24307 0.12418 0.01399
O21 -0.00343 -0.00379 0.00026
O22 -0.00112 0.00042 0.00289
O23 0.00596 0.00392 -0.00144
O24 0.00690 -0.00570 0.00886
Cr1 0.00672 0.00548 -0.00561
Cr2 -0.01216 0.00240 0.00270
Cr3 -0.00081 -0.00556 -0.00584
Cr4 -0.00054 -0.00637 -0.00140
Cr5 -0.73779 -0.00149 -0.03768
Cr6 0.00789 -0.00175 0.00300
Cu1 -0.00498 -0.00003 -0.00533
Pa1 -0.00235 0.01265 0.01092
Pa2 0.16234 -0.01451 0.01831

Cr5 moved by -0.01500 0.00001 0.00004
Li1 -0.00147 0.00084 0.00062
O1 0.00213 -0.00477 -0.00140
O2 0.00593 0.00747 0.00509
O3 0.00066 -0.00505 -0.00488
O4 0.00032 -0.00156 0.00101
O5 -0.00138 0.00433 -0.00336
O6 -0.07085 0.03309 -0.04029
O7 0.00726 0.00172 0.00241
O8 -0.07200 -0.02805 -0.06097
O9 0.01193 0.00569 0.00176
O10 -0.00179 0.00407 0.00245
O11 -0.00119 0.00777 -0.00419
O12 -0.00227 -0.00315 0.00083
O13 -0.19423 0.08141 0.08905
O14 -0.00200 -0.00164 0.00366
O15 -0.00297 0.00037 -0.00157
O16 -0.00927 -0.00425 0.01131
O17 -0.00287 -0.01294 -0.01495
O18 -0.00810 -0.00404 0.00109
O19 0.00214 -0.00106 -0.00131
O20 -0.25620 -0.13750 -0.01391
O21 0.00392 0.00373 -0.00125
O22 0.00096 0.00446 0.00826
O23 0.00704 0.00370 0.00016
O24 0.00090 0.00301 -0.00429
Cr1 -0.00972 -0.00447 -0.00299
Cr2 0.01591 -0.00181 0.00507
Cr3 -0.00347 0.00415 0.00997
Cr4 -0.00007 0.00255 0.00010
Cr5 0.74048 0.04410 0.04951
Cr6 -0.00437 -0.00091 -0.00962
Cu1 0.00365 -0.00066 0.00346
Pa1 0.00734 -0.01043 -0.00613
Pa2 -0.16636 0.00986 -0.02470

Cr5 moved by -0.00190 0.01488 0.00004
Li1 -0.00257 0.00145 -0.00358
O1 -0.00300 0.00042 -0.00007
O2 -0.00164 -0.00241 -0.00381
O3 0.00058 -0.00291 -0.00701
O4 0.00197 -0.00453 0.00488
O5 -0.00150 0.00541 -0.00389
O6 -0.04582 0.36277 -0.25088
O7 0.00274 0.01401 0.02802
O8 0.02063 0.12946 0.15503
O9 0.00457 0.01050 -0.03212
O10 0.00754 -0.03314 0.00853
O11 0.00289 -0.00589 -0.00354
O12 -0.00192 -0.00563 0.00060
O13 -0.15442 0.14278 0.07175
O14 0.00202 0.00366 0.00634
O15 0.00065 -0.00228 -0.00358
O16 -0.01366 -0.00787 0.01694
O17 -0.00829 -0.02104 -0.02227
O18 0.00965 0.00457 -0.00637
O19 -0.00601 0.00380 -0.00522
O20 0.12604 0.14605 0.00401
O21 -0.00042 -0.00280 -0.00329
O22 -0.00378 -0.00325 -0.00144
O23 0.00375 -0.00025 0.00173
O24 0.01336 -0.00781 0.01380
Cr1 -0.00633 0.02816 -0.00465
Cr2 0.00399 0.00886 -0.01164
Cr3 -0.00174 0.01783 0.00892
Cr4 -0.00455 -0.01769 -0.01345
Cr5 0.06695 -0.88609 0.05405
Cr6 -0.00120 -0.01465 0.01637
Cu1 0.00694 -0.00396 -0.02743
Pa1 0.00228 0.03075 0.04206
Pa2 -0.01973 0.11174 -0.02877

Cr5 moved by 0.00190 -0.01488 -0.00004
Li1 0.00146 -0.00050 0.00439
O1 0.00303 -0.00535 -0.00158
O2 0.00090 0.01159 0.00998
O3 0.00029 -0.00396 0.00255
O4 -0.00398 0.01183 -0.00177
O5 -0.00175 0.00467 -0.00446
O6 0.04837 -0.35459 0.23683
O7 0.00190 -0.00950 -0.01466
O8 -0.02355 -0.13389 -0.16353
O9 0.00027 -0.00270 0.02669
O10 -0.00961 0.02606 -0.00072
O11 -0.00090 0.01187 -0.00326
O12 -0.00315 -0.00177 0.00278
O13 0.16162 -0.14545 -0.07371
O14 -0.00974 -0.01143 -0.00209
O15 -0.00710 0.00457 0.00023
O16 0.01160 0.00668 -0.01418
O17 0.00760 0.01585 0.01074
O18 -0.01445 -0.00778 0.00512
O19 0.01186 -0.00732 0.00129
O20 -0.12760 -0.14521 -0.00353
O21 0.00088 0.00289 0.00228
O22 0.00372 0.00824 0.01275
O23 0.00937 0.00793 -0.00299
O24 -0.00524 0.00498 -0.00896
Cr1 0.00300 -0.02764 -0.00429
Cr2 -0.00039 -0.00841 0.01940
Cr3 -0.00281 -0.01886 -0.00472
Cr4 0.00404 0.01377 0.01151
Cr5 -0.07414 0.88196 -0.02917
Cr6 0.00440 0.01189 -0.02257
Cu1 -0.00873 0.00299 0.02547
Pa1 0.00286 -0.02923 -0.03778
Pa2 0.01597 -0.11416 0.02200

Cr5 moved by -0.00073 -0.00509 0.01409
Li1 0.00113 -0.00255 0.00468
O1 0.00339 -0.00419 -0.00290
O2 0.00279 0.01650 0.01757
O3 0.00045 0.00101 0.00366
O4 -0.00103 0.00623 -0.00433
O5 -0.00222 0.00970 -0.01010
O6 0.04823 -0.34994 0.34351
O7 0.00381 0.00407 0.01038
O8 0.04767 0.10552 0.37397
O9 0.00291 0.00095 0.00747
O10 -0.00072 -0.00369 0.00573
O11 0.00346 -0.00060 -0.00398
O12 -0.00089 0.00076 -0.01095
O13 -0.00822 -0.01713 0.06151
O14 -0.01478 -0.01149 -0.00743
O15 0.00908 -0.00633 0.00808
O16 -0.00165 0.00319 0.00106
O17 0.00083 -0.00168 -0.00486
O18 0.00276 -0.00277 -0.00493
O19 0.00006 -0.00324 -0.00694
O20 -0.05808 -0.06077 0.05440
O21 -0.01290 -0.00676 0.00898
O22 -0.00652 -0.00634 -0.00643
O23 0.00743 0.00721 -0.00402
O24 0.00238 0.00175 0.00037
Cr1 -0.00299 -0.01016 -0.03185
Cr2 0.00253 -0.01137 0.00888
Cr3 -0.00365 -0.01327 0.01281
Cr4 -0.00083 -0.00771 0.00892
Cr5 0.00045 0.32001 -0.90823
Cr6 0.01244 0.01369 0.00451
Cu1 -0.00840 -0.00266 0.04279
Pa1 0.00221 0.05096 0.04780
Pa2 -0.03115 -0.01890 -0.02009

Cr5 moved by 0.00073 0.00509 -0.01409
Li1 -0.00228 0.00355 -0.00385
O1 -0.00344 -0.00064 0.00125
O2 -0.00349 -0.00740 -0.01149
O3 0.00039 -0.00777 -0.00830
O4 -0.00091 0.00087 0.00745
O5 -0.00102 0.00042 0.00170
O6 -0.04887 0.37132 -0.35954
O7 0.00073 0.00070 0.00345
O8 -0.04795 -0.09790 -0.36720
O9 0.00205 0.00707 -0.01335
O10 -0.00127 -0.00365 0.00212
O11 -0.00141 0.00644 -0.00279
O12 -0.00414 -0.00812 0.01419
O13 0.00352 0.02119 -0.05860
O14 0.00718 0.00386 0.01199
O15 -0.01550 0.00855 -0.01123
O16 -0.00070 -0.00447 0.00216
O17 -0.00165 -0.00387 -0.00710
O18 -0.00740 -0.00050 0.00357
O19 0.00569 -0.00036 0.00288
O20 0.06192 0.06452 -0.05439
O21 0.01307 0.00662 -0.00976
O22 0.00643 0.01127 0.01773
O23 0.00566 0.00044 0.00274
O24 0.00588 -0.00459 0.00469
Cr1 -0.00012 0.01092 0.02274
Cr2 0.00120 0.01169 -0.00139
Cr3 -0.00096 0.01242 -0.00819
Cr4 0.00025 0.00360 -0.01089
Cr5 0.00009 -0.36144 0.91589
Cr6 -0.00945 -0.01689 -0.01049
Cu1 0.00725 0.00195 -0.04541
Pa1 0.00276 -0.04815 -0.04306
Pa2 0.02651 0.01834 0.01250

Cr6 moved by 0.01500 -0.00001 -0.00004
Li1 -0.00824 -0.00980 -0.00126
O1 0.26972 -0.20492 -0.05438
O2 0.00076 0.00697 0.00723
O3 -0.00669 -0.00473 -0.00237
O4 -0.00416 0.00893 0.00238
O5 0.00320 0.00493 -0.00595
O6 -0.00252 -0.00705 -0.00300
O7 0.00239 0.00108 0.00480
O8 -0.00242 -0.00507 -0.01186
O9 0.06523 0.01759 -0.01575
O10 -0.00196 -0.00066 0.00409
O11 -0.00556 0.00815 -0.00067
O12 -0.00496 -0.00812 0.00374
O13 -0.00740 0.00443 0.00011
O14 0.48299 0.17916 0.00937
O15 -0.00076 0.00087 0.00026
O16 -0.00410 -0.00051 0.00374
O17 0.00040 -0.00069 -0.00147
O18 -0.00275 -0.00176 -0.00063
O19 0.00376 -0.00315 -0.00185
O20 0.01008 0.00785 -0.00060
O21 0.00126 -0.00075 -0.00397
O22 0.06279 0.01811 0.05124
O23 0.00504 0.00322 -0.00076
O24 0.00536 -0.00169 0.00441
Cr1 -0.00548 -0.00273 -0.00562
Cr2 0.01257 0.00136 -0.00108
Cr3 0.00283 0.00212 -0.00292
Cr4 -0.00116 -0.00140 0.00055
Cr5 0.00527 0.00004 0.01342
Cr6 -0.94251 -0.03054 0.00600
Cu1 0.05165 0.01175 0.00084
Pa1 0.01927 0.01384 0.01698
Pa2 -0.00391 -0.00682 -0.01499

Cr6 moved by -0.01500 0.00001 0.00004
Li1 0.00715 0.01091 0.00216
O1 -0.28050 0.21775 0.05708
O2 -0.00145 0.00223 -0.00103
O3 0.00756 -0.00220 -0.00192
O4 0.00215 -0.00127 0.00075
O5 -0.00642 0.00502 -0.00231
O6 0.00662 -0.00324 0.01033
O7 0.00226 0.00348 0.00871
O8 -0.00204 -0.00089 -0.00294
O9 -0.05956 -0.00895 0.01143
O10 -0.00014 -0.00641 0.00379
O11 0.00735 -0.00209 -0.00583
O12 -0.00023 0.00095 -0.00035
O13 0.00138 0.00002 0.00230
O14 -0.45377 -0.16736 -0.00400
O15 -0.00574 0.00148 -0.00339
O16 0.00189 -0.00073 -0.00074
O17 -0.00108 -0.00446 -0.01014
O18 -0.00201 -0.00150 -0.00065
O19 0.00223 -0.00058 -0.00212
O20 -0.00336 -0.00306 0.00137
O21 -0.00080 0.00067 0.00287
O22 -0.06256 -0.01325 -0.04137
O23 0.00813 0.00447 -0.00054
O24 0.00284 -0.00110 0.00053
Cr1 0.00217 0.00317 -0.00339
Cr2 -0.00883 -0.00088 0.00831
Cr3 -0.00726 -0.00344 0.00731
Cr4 0.00045 -0.00240 -0.00256
Cr5 -0.00701 0.00428 -0.00892
Cr6 0.91674 -0.01209 -0.01702
Cu1 -0.05288 -0.01183 -0.00298
Pa1 -0.01315 -0.01071 -0.01181
Pa2 -0.00013 0.00401 0.00711

Cr6 moved by -0.00190 0.01488 0.00004
Li1 0.00031 0.02640 0.00577
O1 -0.25310 0.33206 0.07760
O2 -0.00135 -0.00412 -0.00777
O3 0.00356 -0.00117 0.00351
O4 0.00619 -0.00502 -0.00018
O5 -0.00231 -0.01057 0.00899
O6 0.00125 -0.00269 0.00106
O7 0.00261 0.00587 0.01231
O8 -0.00242 -0.00326 -0.00817
O9 -0.00316 0.23952 -0.15026
O10 0.00235 -0.01577 0.00907
O11 -0.00607 0.01474 -0.00438
O12 -0.00399 -0.00995 0.00382
O13 -0.01627 0.01632 -0.00008
O14 0.11731 0.12619 0.00626
O15 -0.00373 0.00118 -0.00164
O16 -0.00719 -0.00084 0.00705
O17 -0.00625 -0.00955 -0.00762
O18 -0.00995 -0.00891 -0.00112
O19 0.01378 -0.01355 -0.00417
O20 0.01719 0.01612 0.00308
O21 0.00409 -0.00052 -0.00573
O22 -0.00140 0.10101 0.12351
O23 0.00600 0.00007 -0.00097
O24 0.00940 -0.00127 0.00818
Cr1 -0.00386 0.01291 0.00009
Cr2 0.00153 -0.01067 -0.00726
Cr3 -0.00078 0.01674 0.00362
Cr4 -0.00535 0.01935 -0.01066
Cr5 -0.00209 -0.01079 0.01194
Cr6 0.12148 -0.87034 -0.02766
Cu1 -0.01517 0.02566 -0.00269
Pa1 0.02723 0.02879 0.02660
Pa2 0.01016 -0.00395 -0.07210

Cr6 moved by 0.00190 -0.01488 -0.00004
Li1 -0.00141 -0.02500 -0.00478
O1 0.23094 -0.31732 -0.07211
O2 0.00066 0.01329 0.01391
O3 -0.00262 -0.00569 -0.00797
O4 -0.00810 0.01240 0.00326
O5 -0.00099 0.02015 -0.01698
O6 0.00290 -0.00753 0.00673
O7 0.00205 -0.00123 0.00134
O8 -0.00200 -0.00260 -0.00645
O9 0.00608 -0.24275 0.15996
O10 -0.00448 0.00884 -0.00134
O11 0.00819 -0.00887 -0.00239
O12 -0.00089 0.00280 -0.00050
O13 0.01065 -0.01212 0.00251
O14 -0.12214 -0.13404 -0.00115
O15 -0.00291 0.00117 -0.00161
O16 0.00529 -0.00038 -0.00427
O17 0.00561 0.00435 -0.00404
O18 0.00505 0.00557 -0.00012
O19 -0.00777 0.00990 0.00027
O20 -0.01086 -0.01165 -0.00231
O21 -0.00371 0.00050 0.00483
O22 -0.00061 -0.09715 -0.11699
O23 0.00702 0.00764 -0.00035
O24 -0.00146 -0.00150 -0.00343
Cr1 0.00077 -0.01254 -0.00907
Cr2 0.00211 0.01105 0.01492
Cr3 -0.00375 -0.01810 0.00089
Cr4 0.00470 -0.02312 0.00834
Cr5 0.00022 0.01528 -0.00793
Cr6 -0.09504 0.86007 0.00263
Cu1 0.01327 -0.02686 0.00047
Pa1 -0.02210 -0.02592 -0.02200
Pa2 -0.01469 0.00136 0.06573

Cr6 moved by -0.00073 -0.00509 0.01409
Li1 0.00009 -0.00215 -0.00398
O1 0.00715 -0.03723 0.05898
O2 -0.00033 0.00221 0.00068
O3 0.00034 -0.00345 -0.00495
O4 -0.00187 0.00527 0.00303
O5 -0.00224 0.01242 -0.00699
O6 0.00245 -0.00788 0.00444
O7 0.00178 -0.00487 -0.00685
O8 -0.00293 -0.01219 -0.02160
O9 -0.00481 -0.26269 0.25773
O10 -0.00720 0.01910 -0.00472
O11 -0.00877 0.02179 -0.00955
O12 -0.00593 -0.01384 0.02740
O13 0.01264 -0.01320 0.00047
O14 -0.07798 -0.06354 0.06302
O15 -0.01084 0.00192 -0.00978
O16 0.00629 0.00240 -0.01020
O17 0.01197 0.01289 0.00267
O18 -0.00199 -0.00243 -0.00032
O19 0.01006 -0.01292 -0.00216
O20 -0.01768 -0.01494 -0.00892
O21 0.01382 0.00010 -0.01722
O22 -0.00311 0.03972 0.23522
O23 0.00545 0.00504 0.00107
O24 -0.00117 0.00158 -0.00900
Cr1 -0.00554 -0.00948 0.01365
Cr2 0.00173 -0.01504 0.02361
Cr3 -0.00740 -0.00600 -0.02003
Cr4 -0.00488 -0.00404 0.01233
Cr5 0.00500 0.02623 0.01235
Cr6 0.06147 0.30502 -0.74307
Cu1 -0.00472 -0.00570 0.00035
Pa1 0.05499 0.05775 0.04298
Pa2 -0.02581 -0.02182 0.11938

Cr6 moved by 0.00073 0.00509 -0.01409
Li1 -0.00117 0.00288 0.00484
O1 -0.00686 0.02984 -0.06035
O2 -0.00036 0.00715 0.00573
O3 0.00047 -0.00347 0.00052
O4 -0.00024 0.00243 0.00010
O5 -0.00099 -0.00240 -0.00145
O6 0.00174 -0.00246 0.00312
O7 0.00287 0.00937 0.02029
O8 -0.00152 0.00631 0.00692
O9 0.00776 0.24449 -0.24004
O10 0.00504 -0.02592 0.01244
O11 0.01081 -0.01574 0.00275
O12 0.00110 0.00678 -0.02426
O13 -0.01826 0.01731 0.00201
O14 0.06989 0.05366 -0.05752
O15 0.00426 0.00043 0.00659
O16 -0.00814 -0.00363 0.01301
O17 -0.01252 -0.01790 -0.01410
O18 -0.00280 -0.00082 -0.00096
O19 -0.00410 0.00935 -0.00176
O20 0.02381 0.01930 0.00946
O21 -0.01357 -0.00006 0.01652
O22 -0.00012 -0.04480 -0.23870
O23 0.00760 0.00269 -0.00238
O24 0.00894 -0.00435 0.01373
Cr1 0.00251 0.00970 -0.02287
Cr2 0.00208 0.01546 -0.01590
Cr3 0.00295 0.00442 0.02434
Cr4 0.00427 0.00011 -0.01432
Cr5 -0.00664 -0.02145 -0.00828
Cr6 -0.05302 -0.26611 0.72663
Cu1 0.00332 0.00433 -0.00247
Pa1 -0.05023 -0.05571 -0.03845
Pa2 0.02110 0.01882 -0.12518

Cu1 moved by 0.01500 -0.00001 -0.00004
Li1 0.01291 0.00417 0.00231
O1 -0.00593 0.01203 0.00727
O2 -0.00114 0.00367 0.00211
O3 0.00445 -0.00197 -0.01344
O4 0.01479 0.02090 0.00523
O5 -0.00495 0.00817 -0.00753
O6 0.00987 -0.01495 0.00396
O7 0.00205 0.00190 0.00534
O8 -0.00212 -0.00339 -0.00900
O9 0.00148 0.00264 -0.00267
O10 -0.00112 -0.00375 0.00420
O11 0.00099 0.00112 -0.00409
O12 -0.00204 -0.00261 -0.00018
O13 -0.00359 0.00329 0.00036
O14 -0.00053 0.01769 0.00536
O15 -0.00371 0.00117 -0.00179
O16 -0.00148 -0.00101 0.00172
O17 0.00088 -0.00058 -0.00263
O18 -0.00218 -0.00146 -0.00127
O19 0.00250 -0.00173 -0.00205
O20 0.00458 0.00325 0.00039
O21 0.00054 -0.00004 -0.00089
O22 0.00013 0.00194 0.00509
O23 0.00814 0.00457 -0.00042
O24 0.00400 -0.00186 0.00235
Cr1 -0.00123 0.00141 -0.00407
Cr2 0.00149 0.00226 0.00604
Cr3 -0.00954 0.00011 0.00185
Cr4 0.00171 -0.00441 0.00243
Cr5 -0.00513 0.00980 -0.00412
Cr6 0.05395 -0.00906 -0.00744
Cu1 -0.07919 -0.05111 0.00544
Pa1 0.00184 0.00125 0.00456
Pa2 -0.00236 -0.00341 -0.00442

Cu1 moved by -0.01500 0.00001 0.00004
Li1 -0.01389 -0.00303 -0.00137
O1 0.00778 -0.01790 -0.00870
O2 0.00047 0.00563 0.00418
O3 -0.00398 -0.00529 0.00873
O4 -0.01731 -0.01248 -0.00195
O5 0.00173 0.00187 -0.00078
O6 -0.00577 0.00436 0.00421
O7 0.00261 0.00267 0.00821
O8 -0.00239 -0.00251 -0.00568
O9 0.00341 0.00483 -0.00210
O10 -0.00101 -0.00327 0.00365
O11 0.00103 0.00487 -0.00270
O12 -0.00299 -0.00468 0.00325
O13 -0.00234 0.00106 0.00221
O14 -0.00982 -0.02881 -0.00142
O15 -0.00285 0.00116 -0.00139
O16 -0.00051 -0.00020 0.00108
O17 -0.00140 -0.00442 -0.00870
O18 -0.00259 -0.00180 -0.00003
O19 0.00341 -0.00186 -0.00194
O20 0.00185 0.00135 0.00047
O21 -0.00022 -0.00001 0.00001
O22 -0.00040 0.00271 0.00572
O23 0.00489 0.00303 -0.00091
O24 0.00396 -0.00089 0.00235
Cr1 -0.00192 -0.00102 -0.00506
Cr2 0.00238 -0.00159 0.00206
Cr3 0.00531 -0.00162 0.00236
Cr4 -0.00232 0.00056 -0.00448
Cr5 0.00352 -0.00509 0.00786
Cr6 -0.05051 0.00627 0.00123
Cu1 0.07862 0.05416 -0.00808
Pa1 0.00332 0.00133 0.00046
Pa2 -0.00210 0.00061 -0.00277

Cu1 moved by -0.00190 0.01488 0.00004
Li1 0.00136 -0.00297 0.00147
O1 0.00933 -0.01459 -0.00517
O2 -0.00070 0.00504 0.00249
O3 0.00107 0.01115 -0.00407
O4 0.02981 0.01723 0.00096
O5 -0.00034 0.00387 -0.00128
O6 -0.00177 0.00692 0.00067
O7 0.00252 0.00310 0.00889
O8 -0.00166 -0.00233 -0.00747
O9 0.00149 0.00178 -0.00047
O10 -0.00099 -0.00408 0.00334
O11 0.00182 0.00192 -0.00652
O12 -0.00280 -0.00909 0.00638
O13 -0.00125 -0.00063 0.00323
O14 0.01639 0.02800 0.00463
O15 -0.00368 0.00110 -0.00193
O16 -0.00157 -0.00092 0.00190
O17 -0.00243 -0.00719 -0.01019
O18 -0.00303 -0.00282 0.00038
O19 0.00292 -0.00286 -0.00075
O20 0.00336 0.00125 0.00070
O21 0.00038 -0.00011 -0.00097
O22 -0.00211 -0.00110 0.00258
O23 -0.00080 0.00256 0.00005
O24 0.00434 -0.00190 0.00258
Cr1 -0.00110 0.00015 -0.00290
Cr2 0.00100 -0.00635 0.01015
Cr3 -0.01733 0.04021 0.01031
Cr4 -0.00061 -0.00032 -0.00555
Cr5 -0.00007 -0.00198 -0.00092
Cr6 0.00683 0.02744 0.00276
Cu1 -0.04264 -0.10519 -0.01024
Pa1 0.00349 0.00831 0.00067
Pa2 -0.00122 0.00442 -0.00569

Cu1 moved by 0.00190 -0.01488 -0.00004
Li1 -0.00249 0.00389 -0.00061
O1 -0.00883 0.00969 0.00353
O2 0.00002 0.00430 0.00389
O3 -0.00029 -0.01834 -0.00101
O4 -0.03007 -0.00561 0.00309
O5 -0.00290 0.00633 -0.00722
O6 0.00582 -0.01746 0.00751
O7 0.00212 0.00143 0.00459
O8 -0.00280 -0.00361 -0.00728
O9 0.00338 0.00574 -0.00433
O10 -0.00115 -0.00291 0.00453
O11 0.00016 0.00411 -0.00029
O12 -0.00219 0.00195 -0.00358
O13 -0.00458 0.00492 -0.00064
O14 -0.02728 -0.03774 -0.00060
O15 -0.00284 0.00123 -0.00122
O16 -0.00056 -0.00033 0.00104
O17 0.00204 0.00233 -0.00085
O18 -0.00171 -0.00043 -0.00169
O19 0.00293 -0.00071 -0.00323
O20 0.00316 0.00336 0.00016
O21 -0.00009 0.00007 0.00012
O22 0.00187 0.00584 0.00832
O23 0.01333 0.00507 -0.00128
O24 0.00377 -0.00090 0.00224
Cr1 -0.00206 0.00019 -0.00631
Cr2 0.00283 0.00716 -0.00216
Cr3 0.01314 -0.04143 -0.00609
Cr4 0.00004 -0.00369 0.00367
Cr5 -0.00173 0.00688 0.00470
Cr6 -0.00340 -0.02998 -0.00901
Cu1 0.04202 0.10184 0.00730
Pa1 0.00168 -0.00586 0.00443
Pa2 -0.00334 -0.00730 -0.00172

Cu1 moved by -0.00073 -0.00509 0.01409
Li1 -0.00077 0.00254 -0.00297
O1 -0.00148 0.00162 0.00001
O2 -0.00096 0.00314 0.00095
O3 -0.00780 -0.03888 0.02383
O4 -0.00652 -0.00017 0.00310
O5 -0.00260 0.00827 -0.00729
O6 -0.00998 0.01967 0.02400
O7 0.00219 0.00142 0.00517
O8 -0.00078 -0.00084 -0.00583
O9 0.00442 0.00504 -0.00464
O10 -0.00051 -0.00527 0.00434
O11 -0.00093 0.01100 -0.00472
O12 -0.00264 -0.00232 0.00045
O13 0.00340 -0.00191 0.00009
O14 -0.01010 -0.01560 -0.00193
O15 -0.00367 0.00133 -0.00253
O16 -0.00493 -0.00112 0.00243
O17 -0.00067 -0.00270 -0.00570
O18 -0.00053 0.00131 -0.00104
O19 0.00129 0.00120 -0.00254
O20 0.00039 -0.00070 -0.00132
O21 0.00112 0.00050 -0.00153
O22 0.00052 0.00395 0.00753
O23 0.00734 0.00383 -0.00078
O24 0.00658 -0.00208 0.00225
Cr1 -0.00161 0.00239 -0.00242
Cr2 0.00754 0.02460 0.03844
Cr3 0.00153 -0.00587 0.00131
Cr4 0.00027 -0.00777 0.00349
Cr5 -0.00480 -0.02268 0.03831
Cr6 -0.00312 -0.01160 -0.00365
Cu1 0.02759 0.03204 -0.10590
Pa1 0.00340 -0.00821 0.00266
Pa2 -0.00317 0.00390 -0.00356

Cu1 moved by 0.00073 0.00509 -0.01409
Li1 -0.00039 -0.00159 0.00381
O1 0.00138 -0.00644 -0.00184
O2 0.00027 0.00612 0.00533
O3 0.00926 0.03279 -0.03531
O4 0.00430 0.00804 0.00026
O5 -0.00066 0.00188 -0.00118
O6 0.01276 -0.02949 -0.01159
O7 0.00246 0.00316 0.00839
O8 -0.00367 -0.00496 -0.00873
O9 0.00058 0.00260 -0.00051
O10 -0.00162 -0.00175 0.00349
O11 0.00309 -0.00557 -0.00204
O12 -0.00236 -0.00494 0.00261
O13 -0.00910 0.00608 0.00252
O14 0.00176 0.00750 0.00586
O15 -0.00291 0.00100 -0.00068
O16 0.00317 -0.00008 0.00022
O17 0.00018 -0.00230 -0.00563
O18 -0.00423 -0.00458 -0.00025
O19 0.00457 -0.00478 -0.00141
O20 0.00598 0.00527 0.00212
O21 -0.00082 -0.00056 0.00067
O22 -0.00059 0.00095 0.00368
O23 0.00585 0.00380 -0.00053
O24 0.00124 -0.00063 0.00241
Cr1 -0.00150 -0.00196 -0.00666
Cr2 -0.00382 -0.02407 -0.03072
Cr3 -0.00589 0.00436 0.00290
Cr4 -0.00084 0.00382 -0.00551
Cr5 0.00304 0.02701 -0.03400
Cr6 0.00641 0.00917 -0.00251
Cu1 -0.02800 -0.03394 0.10592
Pa1 0.00150 0.01081 0.00223
Pa2 -0.00140 -0.00672 -0.00332

Pa1 moved by 0.01500 -0.00001 -0.00004
Li1 0.00002 0.00343 0.00039
O1 0.00709 -0.01005 -0.00325
O2 -0.00206 0.00541 0.00494
O3 0.00151 0.00406 -0.00031
O4 0.00331 0.00169 0.00243
O5 -0.00498 0.00232 -0.00253
O6 0.00292 -0.00618 0.00200
O7 -0.00330 0.00054 0.00354
O8 0.00367 -0.00177 -0.00362
O9 0.00591 0.01525 -0.02159
O10 -0.00265 -0.00963 0.00642
O11 0.03047 0.01255 -0.03608
O12 0.00718 -0.01231 0.00190
O13 -0.00149 0.00300 -0.00016
O14 -0.01772 -0.00998 0.00258
O15 -0.04819 0.00480 -0.02068
O16 0.00901 0.00170 -0.00858
O17 0.00387 0.00205 0.00026
O18 -0.03476 -0.02406 -0.00438
O19 -0.02408 0.00853 0.03114
O20 0.00403 0.00231 -0.00255
O21 -0.02529 0.00191 0.02357
O22 0.02410 0.00815 -0.01758
O23 0.00194 0.00134 0.00069
O24 -0.01107 0.00080 -0.00821
Cr1 0.11890 0.00041 -0.02887
Cr2 0.01061 -0.06301 0.03389
Cr3 -0.00341 0.01105 -0.01795
Cr4 0.16434 0.00293 -0.01955
Cr5 -0.00574 0.00124 0.00115
Cr6 0.01806 0.02556 0.06343
Cu1 -0.00146 0.00042 0.00017
Pa1 -0.22336 0.01711 -0.00027
Pa2 -0.00734 -0.00157 0.01770

Pa1 moved by -0.01500 0.00001 0.00004
Li1 -0.00113 -0.00247 0.00044
O1 -0.00714 0.00521 0.00158
O2 0.00137 0.00400 0.00158
O3 -0.00063 -0.01083 -0.00401
O4 -0.00523 0.00572 0.00067
O5 0.00178 0.00790 -0.00585
O6 0.00121 -0.00404 0.00552
O7 0.00802 0.00414 0.00992
O8 -0.00816 -0.00428 -0.01129
O9 -0.00105 -0.00767 0.01654
O10 0.00056 0.00230 0.00153
O11 -0.02973 -0.00437 0.02992
O12 -0.01225 0.00467 0.00175
O13 -0.00418 0.00120 0.00274
O14 0.00979 0.00207 0.00163
O15 0.04102 -0.00226 0.01686
O16 -0.01077 -0.00295 0.01131
O17 -0.00433 -0.00704 -0.01149
O18 0.02734 0.01836 0.00356
O19 0.03265 -0.01506 -0.03368
O20 0.00227 0.00218 0.00339
O21 0.02721 -0.00133 -0.02586
O22 -0.02251 -0.00139 0.03011
O23 0.01100 0.00630 -0.00195
O24 0.01883 -0.00362 0.01291
Cr1 -0.12170 0.00021 0.01827
Cr2 -0.00681 0.06365 -0.02628
Cr3 -0.00097 -0.01198 0.02172
Cr4 -0.16578 -0.00861 0.01770
Cr5 0.00402 0.00334 0.00334
Cr6 -0.01469 -0.02783 -0.06924
Cu1 0.00002 -0.00121 -0.00237
Pa1 0.22728 -0.01333 0.00372
Pa2 0.00268 -0.00096 -0.02468

Pa1 moved by -0.00190 0.01488 0.00004
Li1 0.00142 0.00557 -0.00935
O1 0.00524 -0.01488 -0.00272
O2 0.00143 0.01256 0.00978
O3 -0.00081 -0.02621 -0.01085
O4 -0.00098 0.00213 0.00272
O5 0.00186 -0.02262 0.02408
O6 -0.00025 0.00100 0.00192
O7 -0.00143 -0.02503 -0.03805
O8 -0.01322 -0.01353 -0.05633
O9 0.00555 0.01590 -0.02384
O10 0.00239 -0.01223 0.00664
O11 -0.03854 -0.00459 0.05069
O12 -0.00336 0.00309 0.00736
O13 0.00699 -0.00981 -0.00145
O14 -0.01019 -0.01016 -0.00038
O15 0.00301 0.01117 -0.00615
O16 -0.01367 -0.01933 0.02167
O17 0.00594 0.00391 0.00639
O18 0.02628 0.03281 -0.00984
O19 -0.01851 0.04081 -0.04004
O20 -0.00945 -0.01335 -0.00094
O21 0.00618 0.01313 -0.00991
O22 0.01647 0.02190 -0.01503
O23 0.01264 0.00729 0.00391
O24 0.02634 -0.01149 0.02108
Cr1 -0.01573 -0.00487 -0.02212
Cr2 -0.02278 0.12597 -0.04113
Cr3 -0.00933 -0.00090 -0.02572
Cr4 -0.02592 0.09876 0.01975
Cr5 0.01136 0.03343 0.06603
Cr6 0.01199 0.02402 0.05959
Cu1 -0.00076 0.00665 -0.00870
Pa1 0.04620 -0.31018 0.02069
Pa2 -0.00637 0.03910 0.00026

Pa1 moved by 0.00190 -0.01488 -0.00004
Li1 -0.00252 -0.00457 0.01029
O1 -0.00530 0.01005 0.00105
O2 -0.00213 -0.00343 -0.00363
O3 0.00176 0.01961 0.00681
O4 -0.00083 0.00501 0.00026
O5 -0.00504 0.03244 -0.03225
O6 0.00441 -0.01112 0.00556
O7 0.00601 0.02914 0.05088
O8 0.00903 0.00708 0.04162
O9 -0.00068 -0.00811 0.01854
O10 -0.00463 0.00581 0.00106
O11 0.03679 0.01493 -0.05576
O12 -0.00176 -0.01075 -0.00362
O13 -0.01287 0.01413 0.00405
O14 0.00247 0.00234 0.00458
O15 -0.00972 -0.00877 0.00297
O16 0.01183 0.01764 -0.01856
O17 -0.00643 -0.00883 -0.01764
O18 -0.03379 -0.03760 0.00892
O19 0.02849 -0.04794 0.03832
O20 0.01596 0.01797 0.00180
O21 -0.00531 -0.01320 0.00874
O22 -0.01489 -0.01561 0.02775
O23 0.00040 0.00040 -0.00522
O24 -0.01830 0.00872 -0.01613
Cr1 0.01221 0.00501 0.01364
Cr2 0.02561 -0.12402 0.04803
Cr3 0.00469 0.00033 0.02942
Cr4 0.02627 -0.10283 -0.02141
Cr5 -0.01324 -0.02963 -0.06302
Cr6 -0.00874 -0.02683 -0.06571
Cu1 -0.00082 -0.00732 0.00659
Pa1 -0.04098 0.31203 -0.02063
Pa2 0.00207 -0.04209 -0.00729

Pa1 moved by -0.00073 -0.00509 0.01409
Li1 -0.00078 -0.00579 0.01490
O1 0.00032 -0.00310 -0.00435
O2 -0.00286 -0.01558 -0.02384
O3 0.00220 0.00663 0.00526
O4 -0.01499 0.02379 0.00060
O5 -0.00313 0.01590 -0.01518
O6 0.00219 -0.00299 -0.00067
O7 0.00585 0.01839 0.04060
O8 -0.00879 -0.01738 -0.02659
O9 0.00232 0.00575 -0.01515
O10 -0.01752 0.06186 -0.01443
O11 0.00156 0.00837 0.00179
O12 -0.00968 0.03901 0.00843
O13 0.00589 -0.00719 0.00086
O14 -0.00959 -0.00862 0.00059
O15 -0.01977 -0.00360 0.01076
O16 -0.00486 0.01027 0.00278
O17 -0.02119 -0.02555 -0.05136
O18 -0.03219 -0.03218 0.01354
O19 0.02410 -0.03559 0.03454
O20 -0.00496 -0.00381 0.00151
O21 -0.00071 -0.01001 0.01019
O22 0.01219 0.00657 0.01490
O23 0.02214 0.01346 -0.00751
O24 0.00702 0.00424 0.00759
Cr1 0.00334 -0.02752 0.08880
Cr2 0.00601 -0.02907 -0.01108
Cr3 -0.00314 -0.06872 0.11416
Cr4 0.01166 -0.05193 -0.02991
Cr5 0.00353 0.03013 0.03994
Cr6 0.01028 0.01217 0.01922
Cu1 0.00125 -0.00434 0.00121
Pa1 0.00540 0.12714 -0.23593
Pa2 0.02692 -0.03070 0.00385

Pa1 moved by 0.00073 0.00509 -0.01409
Li1 -0.00030 0.00664 -0.01416
O1 -0.00036 -0.00173 0.00276
O2 0.00216 0.02493 0.03014
O3 -0.00135 -0.01339 -0.00970
O4 0.01297 -0.01632 0.00248
O5 -0.00014 -0.00589 0.00699
O6 0.00197 -0.00708 0.00805
O7 -0.00128 -0.01407 -0.02758
O8 0.00446 0.01142 0.01167
O9 0.00249 0.00162 0.01036
O10 0.01544 -0.06906 0.02220
O11 0.00050 -0.00184 -0.00898
O12 0.00329 -0.04611 0.00019
O13 -0.01159 0.01135 0.00168
O14 0.00166 0.00068 0.00371
O15 0.01223 0.00634 -0.01569
O16 0.00318 -0.01172 -0.00023
O17 0.02052 0.02023 0.03980
O18 0.02650 0.02839 -0.01520
O19 -0.01636 0.03045 -0.03834
O20 0.01138 0.00834 -0.00069
O21 0.00319 0.01064 -0.01279
O22 -0.01197 -0.00121 -0.00324
O23 -0.00910 -0.00568 0.00626
O24 0.00075 -0.00706 -0.00306
Cr1 -0.00668 0.02804 -0.09888
Cr2 -0.00232 0.02864 0.01967
Cr3 -0.00150 0.06620 -0.10810
Cr4 -0.01207 0.04831 0.02798
Cr5 -0.00538 -0.02594 -0.03587
Cr6 -0.00701 -0.01482 -0.02640
Cu1 -0.00272 0.00366 -0.00330
Pa1 -0.00129 -0.12260 0.23870
Pa2 -0.03128 0.02868 -0.01041

Pa2 moved by 0.01500 -0.00001 -0.00004
Li1 -0.00115 0.00440 -0.00360
O1 0.00309 -0.00542 0.00008
O2 0.00087 0.01461 0.01365
O3 -0.00136 -0.00364 -0.00204
O4 0.01055 -0.00737 -0.00182
O5 -0.00078 0.00405 -0.00555
O6 -0.00068 -0.00768 0.00751
O7 0.00798 0.00209 0.00782
O8 -0.00746 -0.00363 -0.00881
O9 0.01271 -0.00616 0.00066
O10 0.02808 -0.00406 -0.02454
O11 -0.00097 -0.00261 -0.00231
O12 0.00195 0.00916 -0.01880
O13 -0.02344 0.00929 0.03540
O14 -0.00679 -0.00514 0.00412
O15 -0.02444 0.00401 -0.01483
O16 -0.02881 0.00023 0.02425
O17 0.02240 0.00232 -0.02718
O18 0.00088 0.00080 -0.00399
O19 0.00151 0.00144 -0.00372
O20 -0.02816 -0.01845 -0.00375
O21 0.01582 0.00304 -0.01450
O22 0.00343 0.00595 0.00920
O23 -0.00714 -0.00259 -0.00039
O24 -0.04066 0.00244 -0.01889
Cr1 0.00798 -0.05724 0.02018
Cr2 0.12346 0.00044 -0.01339
Cr3 0.00966 0.02547 0.06562
Cr4 -0.00432 -0.00455 -0.00074
Cr5 0.16378 0.00610 -0.01901
Cr6 -0.00029 0.01110 -0.02382
Cu1 -0.00084 0.00070 -0.00168
Pa1 -0.00241 -0.00382 0.03138
Pa2 -0.23444 0.02475 -0.00650

Pa2 moved by -0.01500 0.00001 0.00004
Li1 0.00004 -0.00346 0.00443
O1 -0.00317 0.00062 -0.00174
O2 -0.00159 -0.00541 -0.00738
O3 0.00220 -0.00335 -0.00255
O4 -0.01258 0.01489 0.00496
O5 -0.00246 0.00604 -0.00284
O6 0.00477 -0.00268 0.00009
O7 -0.00328 0.00263 0.00588
O8 0.00294 -0.00234 -0.00580
O9 -0.00782 0.01416 -0.00625
O10 -0.02908 -0.00517 0.03182
O11 0.00304 0.00856 -0.00452
O12 -0.00699 -0.01640 0.02189
O13 0.01449 -0.00147 -0.03450
O14 -0.00108 -0.00278 0.00011
O15 0.01797 -0.00162 0.01167
O16 0.02531 -0.00210 -0.01990
O17 -0.02462 -0.00919 0.01454
O18 -0.00549 -0.00396 0.00268
O19 0.00426 -0.00495 -0.00027
O20 0.03712 0.02537 0.00410
O21 -0.01565 -0.00306 0.01372
O22 -0.00366 -0.00116 0.00182
O23 0.02018 0.01032 -0.00086
O24 0.04906 -0.00537 0.02420
Cr1 -0.01111 0.05745 -0.02934
Cr2 -0.11984 -0.00012 0.02241
Cr3 -0.01413 -0.02711 -0.06184
Cr4 0.00367 0.00045 -0.00155
Cr5 -0.16466 0.00002 0.02296
Cr6 0.00354 -0.01399 0.01801
Cu1 -0.00058 -0.00142 -0.00055
Pa1 0.00756 0.00618 -0.02643
Pa2 0.23163 -0.02957 0.00104

Pa2 moved by -0.00190 0.01488 0.00004
Li1 -0.00282 0.00711 0.00936
O1 0.00035 -0.00301 -0.00082
O2 -0.00179 -0.02204 -0.01812
O3 0.00218 0.00357 -0.00209
O4 0.00915 -0.01512 -0.00329
O5 -0.00291 0.01357 -0.01425
O6 0.00657 -0.02725 0.01495
O7 -0.00613 -0.00024 -0.02728
O8 -0.00230 -0.02496 -0.03718
O9 0.00249 0.01610 -0.00991
O10 -0.03512 -0.00662 0.05263
O11 0.00147 0.00436 -0.00188
O12 0.00064 0.00908 -0.02090
O13 -0.01923 0.03984 -0.04077
O14 0.00195 0.00084 0.00546
O15 0.03042 -0.00922 0.02447
O16 -0.00813 0.01223 0.00265
O17 0.00808 0.00938 -0.03725
O18 -0.02494 -0.02535 -0.00043
O19 0.02426 -0.02248 -0.00370
O20 0.02116 0.02656 -0.00945
O21 -0.02453 -0.01665 0.02894
O22 0.00617 0.00953 0.01888
O23 0.00415 -0.00008 -0.00417
O24 0.02034 0.00745 0.00681
Cr1 -0.02562 0.11617 -0.04701
Cr2 -0.01004 -0.01008 -0.01905
Cr3 0.00010 0.02532 0.07338
Cr4 0.00729 0.03253 0.05796
Cr5 -0.03400 0.11322 0.02460
Cr6 -0.00358 -0.00668 -0.02281
Cu1 -0.00276 0.00518 0.00665
Pa1 0.00282 0.04253 -0.01782
Pa2 0.05432 -0.30478 0.01146

Pa2 moved by 0.00190 -0.01488 -0.00004
Li1 0.00173 -0.00618 -0.00859
O1 -0.00037 -0.00176 -0.00082
O2 0.00101 0.03125 0.02446
O3 -0.00130 -0.01022 -0.00210
O4 -0.01097 0.02223 0.00632
O5 -0.00036 -0.00335 0.00571
O6 -0.00239 0.01749 -0.00822
O7 0.01058 0.00568 0.04127
O8 -0.00202 0.01951 0.02320
O9 0.00244 -0.00806 0.00403
O10 0.03659 -0.00473 -0.04649
O11 0.00061 0.00111 -0.00488
O12 -0.00569 -0.01636 0.02392
O13 0.00913 -0.03192 0.04104
O14 -0.00977 -0.00872 -0.00124
O15 -0.03723 0.01157 -0.02781
O16 0.00548 -0.01354 0.00063
O17 -0.01009 -0.01571 0.02468
O18 0.02004 0.02203 -0.00090
O19 -0.01822 0.01882 -0.00031
O20 -0.01239 -0.02069 0.00988
O21 0.02479 0.01702 -0.03000
O22 -0.00639 -0.00480 -0.00789
O23 0.00867 0.00767 0.00290
O24 -0.01219 -0.01038 -0.00202
Cr1 0.02344 -0.11750 0.03833
Cr2 0.01421 0.01055 0.02606
Cr3 -0.00466 -0.02639 -0.06923
Cr4 -0.00778 -0.03610 -0.05893
Cr5 0.03142 -0.10864 -0.02046
Cr6 0.00687 0.00340 0.01726
Cu1 0.00115 -0.00572 -0.00853
Pa1 0.00213 -0.03996 0.02286
Pa2 -0.05844 0.30241 -0.01411

Pa2 moved by -0.00073 -0.00509 0.01409
Li1 -0.00112 -0.00279 0.00207
O1 -0.00876 0.00958 -0.00200
O2 0.00118 0.01432 0.01252
O3 -0.00158 -0.01772 -0.01261
O4 0.00170 -0.00036 -0.00298
O5 -0.00161 0.01012 -0.01214
O6 -0.00005 0.00372 0.00201
O7 -0.00290 -0.00759 -0.00896
O8 -0.00092 0.00990 0.01778
O9 -0.00370 0.04749 0.00085
O10 -0.00017 -0.00233 0.00823
O11 -0.00603 0.04077 -0.01371
O12 -0.00250 -0.00254 -0.01062
O13 0.00743 -0.02121 0.03804
O14 0.01437 0.00707 -0.00419
O15 -0.00293 0.00560 0.00051
O16 0.01736 -0.00976 0.00165
O17 0.01124 0.00114 0.00318
O18 -0.01472 -0.01134 -0.00033
O19 0.01728 -0.01477 -0.00303
O20 -0.01434 -0.01703 0.01444
O21 -0.00188 0.00851 -0.00033
O22 -0.01837 -0.01962 -0.03554
O23 0.00330 0.00186 -0.00202
O24 -0.02877 -0.00267 0.00471
Cr1 0.00341 -0.02372 -0.01920
Cr2 0.00032 -0.01824 0.09378
Cr3 0.00386 0.01344 0.02419
Cr4 0.00190 0.02290 0.03736
Cr5 0.01532 -0.05774 -0.02661
Cr6 -0.00643 -0.06702 0.10239
Cu1 -0.00091 -0.00435 -0.00466
Pa1 0.02261 -0.00644 0.01681
Pa2 -0.00357 0.11084 -0.22159

Pa2 moved by 0.00073 0.00509 -0.01409
Li1 0.00002 0.00385 -0.00112
O1 0.00876 -0.01450 0.00030
O2 -0.00189 -0.00520 -0.00636
O3 0.00253 0.01128 0.00880
O4 -0.00353 0.00767 0.00597
O5 -0.00165 -0.00009 0.00382
O6 0.00418 -0.01375 0.00517
O7 0.00745 0.01239 0.02281
O8 -0.00349 -0.01570 -0.03225
O9 0.01000 -0.03991 -0.01185
O10 -0.00197 -0.00529 -0.00013
O11 0.00827 -0.03536 0.00708
O12 -0.00249 -0.00454 0.01357
O13 -0.01556 0.02740 -0.03567
O14 -0.02228 -0.01505 0.00851
O15 -0.00336 -0.00328 -0.00347
O16 -0.02079 0.00790 0.00274
O17 -0.01229 -0.00684 -0.01535
O18 0.00993 0.00807 -0.00095
O19 -0.01144 0.01128 -0.00090
O20 0.02196 0.02243 -0.01343
O21 0.00174 -0.00838 -0.00012
O22 0.01848 0.02486 0.04723
O23 0.00981 0.00585 0.00067
O24 0.03695 -0.00034 0.00125
Cr1 -0.00640 0.02495 0.00927
Cr2 0.00346 0.01838 -0.08523
Cr3 -0.00845 -0.01451 -0.01889
Cr4 -0.00242 -0.02672 -0.03936
Cr5 -0.01705 0.06155 0.03091
Cr6 0.00990 0.06559 -0.11056
Cu1 -0.00071 0.00353 0.00216
Pa1 -0.01798 0.00864 -0.01252
Pa2 0.00030 -0.11615 0.21791
```

### The stretched cell

Its vectors, as rows in Å, are:

```
 5.7834  -0.0029  -0.0053
-1.1093   8.7363   0.0039
-0.4485  -3.2755   8.9846
```

It returned this stress in GPa, positive in tension:

```
 0.5724   0.0029  -0.0009
 0.0029   0.5876   0.0042
-0.0009   0.0042   0.5823
```

So its pressure is -0.5819 GPa from the relaxed cell's 0.0012, at a volume +1.20% from it. The largest force left on an atom is 8.0 meV/Å. Its displaced cells returned these forces in eV/Å, with the shifts in Å:

```
at rest
Li1 -0.00056 0.00047 0.00038
O1 0.00005 -0.00264 -0.00084
O2 -0.00020 0.00438 0.00336
O3 0.00034 -0.00325 -0.00252
O4 -0.00067 0.00416 0.00160
O5 -0.00154 0.00463 -0.00477
O6 0.00193 -0.00453 0.00428
O7 0.00211 0.00252 0.00653
O8 -0.00200 -0.00320 -0.00702
O9 0.00236 0.00331 -0.00277
O10 -0.00099 -0.00327 0.00323
O11 0.00089 0.00260 -0.00276
O12 -0.00241 -0.00312 0.00176
O13 -0.00285 0.00185 0.00105
O14 -0.00417 -0.00410 0.00222
O15 -0.00335 0.00114 -0.00154
O16 -0.00094 -0.00066 0.00154
O17 -0.00039 -0.00272 -0.00537
O18 -0.00226 -0.00179 -0.00059
O19 0.00295 -0.00155 -0.00172
O20 0.00309 0.00249 0.00031
O21 0.00018 -0.00006 -0.00056
O22 -0.00002 0.00268 0.00535
O23 0.00668 0.00373 -0.00070
O24 0.00398 -0.00130 0.00218
Cr1 -0.00135 0.00027 -0.00407
Cr2 0.00163 0.00017 0.00334
Cr3 -0.00261 -0.00109 0.00176
Cr4 -0.00038 -0.00196 -0.00041
Cr5 -0.00090 0.00209 0.00155
Cr6 0.00185 -0.00083 -0.00275
Cu1 -0.00076 -0.00033 -0.00106
Pa1 0.00263 0.00143 0.00213
Pa2 -0.00229 -0.00153 -0.00310

Li1 moved by 0.01500 -0.00001 -0.00001
Li1 -0.04488 -0.00953 0.00051
O1 0.00659 -0.00566 -0.00148
O2 0.00205 0.00460 0.00269
O3 -0.00001 -0.00350 -0.00276
O4 0.00092 0.01242 0.00582
O5 0.00161 0.00099 -0.00448
O6 -0.00027 -0.00269 0.00200
O7 0.00227 0.00358 0.00879
O8 -0.00201 -0.00327 -0.00695
O9 0.00235 0.00315 -0.00214
O10 -0.00051 -0.00297 0.00352
O11 0.00100 0.00233 -0.00276
O12 -0.00241 -0.00220 0.00002
O13 -0.00336 0.00239 0.00125
O14 -0.00094 -0.00023 0.00286
O15 -0.00253 0.00126 -0.00123
O16 -0.00071 -0.00049 0.00139
O17 0.00038 -0.00161 -0.00402
O18 -0.00467 -0.00346 -0.00039
O19 0.00519 -0.00300 -0.00216
O20 0.00362 0.00310 0.00032
O21 0.00023 -0.00035 -0.00055
O22 -0.00033 0.00210 0.00473
O23 0.00354 0.00837 0.00068
O24 0.00368 -0.00114 0.00209
Cr1 -0.00379 0.00027 -0.00391
Cr2 0.00179 0.00033 0.00373
Cr3 0.02681 -0.00945 -0.00155
Cr4 -0.00212 0.00259 -0.00489
Cr5 0.00001 0.00029 0.00271
Cr6 -0.00539 -0.00088 -0.00247
Cu1 0.01147 0.00317 0.00064
Pa1 0.00324 0.00352 0.00265
Pa2 -0.00284 -0.00402 -0.00466

Li1 moved by -0.01500 0.00001 0.00001
Li1 0.04497 0.00882 0.00064
O1 -0.00648 0.00020 -0.00026
O2 -0.00244 0.00427 0.00397
O3 0.00068 -0.00299 -0.00227
O4 -0.00389 -0.00343 -0.00281
O5 -0.00472 0.00833 -0.00517
O6 0.00409 -0.00630 0.00647
O7 0.00194 0.00143 0.00423
O8 -0.00199 -0.00316 -0.00713
O9 0.00238 0.00346 -0.00339
O10 -0.00150 -0.00348 0.00293
O11 0.00077 0.00289 -0.00276
O12 -0.00243 -0.00409 0.00359
O13 -0.00237 0.00133 0.00085
O14 -0.00736 -0.00793 0.00159
O15 -0.00412 0.00102 -0.00182
O16 -0.00118 -0.00083 0.00170
O17 -0.00119 -0.00386 -0.00677
O18 0.00018 -0.00011 -0.00079
O19 0.00064 -0.00006 -0.00128
O20 0.00259 0.00191 0.00028
O21 0.00007 0.00024 -0.00054
O22 0.00029 0.00325 0.00597
O23 0.01057 0.00006 -0.00199
O24 0.00430 -0.00145 0.00229
Cr1 0.00107 0.00014 -0.00434
Cr2 0.00146 -0.00001 0.00293
Cr3 -0.03209 0.00751 0.00507
Cr4 0.00139 -0.00659 0.00418
Cr5 -0.00181 0.00381 0.00050
Cr6 0.00892 -0.00065 -0.00302
Cu1 -0.01312 -0.00399 -0.00285
Pa1 0.00206 -0.00067 0.00154
Pa2 -0.00169 0.00092 -0.00152

Li1 moved by -0.00189 0.01488 0.00001
Li1 -0.00399 -0.03061 -0.00027
O1 0.00841 -0.00901 -0.00418
O2 -0.00017 0.00894 0.00193
O3 0.00024 -0.00311 -0.00233
O4 -0.00439 0.00754 0.00027
O5 -0.00288 0.00773 -0.00340
O6 0.00315 -0.00530 0.00572
O7 0.00233 0.00293 0.00774
O8 -0.00191 -0.00256 -0.00565
O9 0.00138 -0.00268 0.00457
O10 -0.00139 -0.00193 0.00032
O11 0.00121 0.00175 -0.00301
O12 -0.00360 -0.00981 0.01171
O13 -0.00243 0.00054 0.00171
O14 -0.00239 -0.00551 0.00127
O15 -0.00285 0.00097 -0.00137
O16 0.00004 -0.00067 0.00019
O17 -0.00461 -0.00949 -0.01425
O18 -0.00139 -0.00089 0.00041
O19 0.00227 -0.00135 0.00058
O20 0.00249 0.00170 0.00099
O21 -0.00003 -0.00016 -0.00072
O22 -0.00344 -0.00287 -0.00107
O23 0.00789 0.01207 -0.00023
O24 0.00357 -0.00129 0.00168
Cr1 -0.00144 -0.00445 -0.00112
Cr2 0.00113 0.00025 0.00487
Cr3 0.00289 0.01707 0.00425
Cr4 0.00053 -0.00527 -0.00537
Cr5 -0.00134 0.00342 -0.00152
Cr6 -0.00744 0.02271 0.00242
Cu1 0.00122 -0.00357 -0.00006
Pa1 0.00539 0.00683 -0.00253
Pa2 0.00157 0.00605 -0.00351

Li1 moved by 0.00189 -0.01488 -0.00001
Li1 0.00296 0.03182 0.00124
O1 -0.00866 0.00288 0.00233
O2 -0.00024 -0.00004 0.00480
O3 0.00044 -0.00340 -0.00271
O4 0.00254 0.00090 0.00288
O5 -0.00026 0.00164 -0.00613
O6 0.00070 -0.00377 0.00282
O7 0.00189 0.00208 0.00528
O8 -0.00208 -0.00386 -0.00840
O9 0.00336 0.00933 -0.01019
O10 -0.00060 -0.00453 0.00607
O11 0.00057 0.00345 -0.00249
O12 -0.00121 0.00359 -0.00821
O13 -0.00326 0.00316 0.00038
O14 -0.00594 -0.00261 0.00321
O15 -0.00383 0.00131 -0.00168
O16 -0.00193 -0.00065 0.00290
O17 0.00386 0.00409 0.00356
O18 -0.00309 -0.00267 -0.00159
O19 0.00358 -0.00171 -0.00397
O20 0.00367 0.00327 -0.00040
O21 0.00035 0.00005 -0.00036
O22 0.00345 0.00828 0.01185
O23 0.00625 -0.00405 -0.00112
O24 0.00439 -0.00130 0.00269
Cr1 -0.00126 0.00478 -0.00710
Cr2 0.00212 0.00010 0.00179
Cr3 -0.00819 -0.01927 -0.00075
Cr4 -0.00123 0.00119 0.00462
Cr5 -0.00046 0.00078 0.00467
Cr6 0.01113 -0.02469 -0.00804
Cu1 -0.00269 0.00299 -0.00205
Pa1 -0.00016 -0.00403 0.00673
Pa2 -0.00617 -0.00915 -0.00261

Li1 moved by -0.00070 -0.00513 0.01408
Li1 0.00442 0.01153 -0.03807
O1 -0.00150 -0.00169 0.00324
O2 -0.00275 -0.01048 0.00866
O3 -0.00023 -0.00526 -0.00441
O4 0.00049 0.00292 0.00533
O5 -0.00501 0.01439 -0.00648
O6 0.00109 -0.00195 0.00194
O7 0.00129 -0.00137 -0.00179
O8 -0.00199 -0.00313 -0.00901
O9 0.00255 0.00369 -0.00225
O10 0.00237 -0.01447 0.00583
O11 0.00057 0.00213 -0.00337
O12 -0.00236 -0.00134 0.00028
O13 -0.00331 0.00294 0.00043
O14 -0.00455 -0.00420 0.00326
O15 -0.01096 0.00253 -0.00729
O16 -0.00051 -0.00123 0.00072
O17 0.00199 -0.00054 -0.00103
O18 0.00513 0.00455 -0.00194
O19 -0.00523 0.00551 -0.00341
O20 0.00389 0.00320 -0.00032
O21 0.00844 0.00124 -0.00841
O22 0.00090 0.00447 0.00691
O23 0.00594 0.00048 0.00116
O24 0.00319 -0.00194 0.00065
Cr1 0.00081 0.01962 0.01595
Cr2 0.00252 0.00284 0.00594
Cr3 -0.00498 -0.00609 -0.00272
Cr4 0.00174 -0.01806 0.02060
Cr5 -0.00099 -0.00185 0.00531
Cr6 0.00399 -0.00438 -0.00719
Cu1 -0.00089 0.00167 -0.00425
Pa1 0.00131 -0.01005 0.01445
Pa2 -0.00736 0.00429 0.00128

Li1 moved by 0.00070 0.00513 -0.01408
Li1 -0.00592 -0.01023 0.03788
O1 0.00166 -0.00362 -0.00493
O2 0.00223 0.01890 -0.00001
O3 0.00091 -0.00123 -0.00061
O4 -0.00183 0.00538 -0.00209
O5 0.00231 -0.00525 -0.00419
O6 0.00277 -0.00710 0.00660
O7 0.00294 0.00644 0.01491
O8 -0.00200 -0.00325 -0.00498
O9 0.00218 0.00291 -0.00325
O10 -0.00432 0.00781 0.00066
O11 0.00121 0.00303 -0.00215
O12 -0.00244 -0.00485 0.00312
O13 -0.00238 0.00077 0.00168
O14 -0.00375 -0.00400 0.00118
O15 0.00419 -0.00025 0.00417
O16 -0.00137 -0.00009 0.00237
O17 -0.00271 -0.00483 -0.00959
O18 -0.00972 -0.00820 0.00076
O19 0.01119 -0.00868 0.00001
O20 0.00227 0.00178 0.00093
O21 -0.00802 -0.00135 0.00723
O22 -0.00097 0.00083 0.00371
O23 0.00742 0.00692 -0.00252
O24 0.00475 -0.00065 0.00371
Cr1 -0.00349 -0.01891 -0.02385
Cr2 0.00075 -0.00250 0.00072
Cr3 -0.00030 0.00374 0.00622
Cr4 -0.00245 0.01426 -0.02172
Cr5 -0.00082 0.00598 -0.00222
Cr6 -0.00036 0.00286 0.00171
Cu1 -0.00059 -0.00230 0.00215
Pa1 0.00394 0.01301 -0.01007
Pa2 0.00273 -0.00739 -0.00757

O1 moved by 0.01500 -0.00001 -0.00001
Li1 0.00592 0.01008 0.00249
O1 -0.30886 0.23802 0.05842
O2 -0.00114 0.00267 0.00086
O3 0.00722 -0.00274 0.01154
O4 0.00542 -0.01067 -0.00083
O5 -0.00152 0.00614 -0.00548
O6 0.00624 -0.00234 -0.00414
O7 0.00210 0.00284 0.00694
O8 -0.00193 -0.00338 -0.00726
O9 -0.00646 -0.01232 0.02333
O10 -0.00022 -0.00560 0.00402
O11 -0.00015 0.00572 -0.00435
O12 -0.00318 -0.00414 0.00393
O13 -0.00315 0.00393 -0.00182
O14 0.04053 -0.01655 -0.00297
O15 -0.00379 0.00129 -0.00190
O16 -0.00203 -0.00066 0.00218
O17 -0.00200 -0.00471 -0.00727
O18 -0.00319 -0.00274 -0.00053
O19 0.00469 -0.00406 -0.00199
O20 0.00462 0.00371 0.00078
O21 0.00175 -0.00010 -0.00241
O22 -0.02071 -0.00675 -0.01861
O23 0.00825 0.00401 -0.00070
O24 0.00589 -0.00088 0.00326
Cr1 -0.00205 0.00275 -0.00199
Cr2 -0.00118 -0.00757 -0.00002
Cr3 -0.00648 0.00320 0.00332
Cr4 -0.00120 0.00059 -0.00087
Cr5 -0.00245 -0.00166 0.00424
Cr6 0.27810 -0.21460 -0.05500
Cu1 -0.00995 0.00930 -0.00040
Pa1 0.00999 0.00785 0.00549
Pa2 0.00095 -0.00064 -0.01224

O1 moved by -0.01500 0.00001 0.00001
Li1 -0.00715 -0.00879 -0.00165
O1 0.30114 -0.22918 -0.05585
O2 0.00073 0.00599 0.00573
O3 -0.00657 -0.00368 -0.01676
O4 -0.00671 0.01909 0.00404
O5 -0.00159 0.00295 -0.00388
O6 -0.00252 -0.00668 0.01294
O7 0.00213 0.00223 0.00616
O8 -0.00207 -0.00305 -0.00681
O9 0.01081 0.01863 -0.02801
O10 -0.00174 -0.00101 0.00246
O11 0.00187 -0.00041 -0.00122
O12 -0.00167 -0.00219 -0.00031
O13 -0.00261 -0.00013 0.00395
O14 -0.04759 0.00774 0.00713
O15 -0.00294 0.00099 -0.00120
O16 0.00012 -0.00066 0.00092
O17 0.00118 -0.00077 -0.00351
O18 -0.00141 -0.00092 -0.00065
O19 0.00132 0.00085 -0.00145
O20 0.00164 0.00136 -0.00015
O21 -0.00133 -0.00001 0.00123
O22 0.02001 0.01192 0.02842
O23 0.00507 0.00339 -0.00072
O24 0.00210 -0.00172 0.00113
Cr1 -0.00067 -0.00211 -0.00607
Cr2 0.00441 0.00782 0.00665
Cr3 0.00131 -0.00522 0.00020
Cr4 0.00039 -0.00431 -0.00006
Cr5 0.00061 0.00577 -0.00113
Cr6 -0.26441 0.19815 0.04577
Cu1 0.00612 -0.00889 -0.00200
Pa1 -0.00451 -0.00469 -0.00107
Pa2 -0.00547 -0.00246 0.00579

O1 moved by -0.00189 0.01488 0.00001
Li1 -0.00414 -0.00648 -0.00120
O1 0.25979 -0.33821 -0.06281
O2 0.00154 0.01187 0.01467
O3 -0.00661 -0.00524 -0.01404
O4 -0.01109 0.02470 0.00498
O5 0.00479 0.01603 -0.01785
O6 -0.00163 -0.00712 0.00859
O7 0.00194 0.00012 0.00294
O8 -0.00244 -0.00411 -0.00892
O9 -0.00318 0.02881 -0.03042
O10 -0.00273 0.00282 0.00147
O11 0.00079 0.00039 -0.00018
O12 -0.00151 0.00106 -0.00182
O13 -0.00398 0.00079 0.00232
O14 -0.03176 -0.03519 -0.00109
O15 -0.00116 0.00085 -0.00014
O16 -0.00090 -0.00083 0.00166
O17 0.00194 0.00090 -0.00236
O18 0.00204 0.00201 -0.00079
O19 -0.00307 0.00460 -0.00112
O20 0.00245 0.00110 -0.00035
O21 -0.00330 -0.00012 0.00324
O22 0.01001 0.02388 0.03481
O23 0.00772 0.00497 -0.00072
O24 0.00350 -0.00197 0.00180
Cr1 -0.00100 -0.00726 -0.00971
Cr2 0.00412 0.00805 0.00529
Cr3 0.00092 -0.01085 0.00041
Cr4 0.00231 -0.01094 0.00535
Cr5 0.00120 0.00611 0.00047
Cr6 -0.23083 0.31654 0.05918
Cu1 0.01602 -0.01152 0.00039
Pa1 -0.00602 -0.01270 -0.00454
Pa2 -0.00575 -0.00309 0.01050

O1 moved by 0.00189 -0.01488 -0.00001
Li1 0.00331 0.00853 0.00217
O1 -0.28023 0.34941 0.06678
O2 -0.00193 -0.00317 -0.00796
O3 0.00730 -0.00127 0.00901
O4 0.00961 -0.01607 -0.00174
O5 -0.00779 -0.00684 0.00828
O6 0.00550 -0.00195 -0.00001
O7 0.00227 0.00488 0.01007
O8 -0.00156 -0.00234 -0.00517
O9 0.00824 -0.02295 0.02556
O10 0.00075 -0.00937 0.00501
O11 0.00098 0.00488 -0.00528
O12 -0.00332 -0.00727 0.00535
O13 -0.00171 0.00299 -0.00038
O14 0.02422 0.02843 0.00573
O15 -0.00554 0.00143 -0.00293
O16 -0.00100 -0.00048 0.00145
O17 -0.00272 -0.00632 -0.00836
O18 -0.00653 -0.00558 -0.00039
O19 0.00893 -0.00768 -0.00231
O20 0.00376 0.00392 0.00095
O21 0.00366 0.00002 -0.00438
O22 -0.01025 -0.01878 -0.02478
O23 0.00568 0.00249 -0.00069
O24 0.00449 -0.00063 0.00260
Cr1 -0.00173 0.00783 0.00159
Cr2 -0.00094 -0.00774 0.00123
Cr3 -0.00613 0.00863 0.00312
Cr4 -0.00307 0.00707 -0.00621
Cr5 -0.00310 -0.00189 0.00277
Cr6 0.25460 -0.33689 -0.07051
Cu1 -0.01843 0.01126 -0.00255
Pa1 0.01141 0.01556 0.00884
Pa2 0.00126 -0.00010 -0.01685

O1 moved by -0.00070 -0.00513 0.01408
Li1 -0.00045 -0.00097 0.00369
O1 -0.01078 0.03916 -0.06216
O2 0.00059 0.00794 0.00735
O3 0.00538 -0.00293 0.00814
O4 0.00093 0.00086 0.00011
O5 -0.00638 -0.00561 0.00342
O6 0.00151 -0.00559 0.00692
O7 0.00214 0.00390 0.00923
O8 -0.00183 -0.00243 -0.00535
O9 0.01615 -0.01038 -0.01078
O10 -0.00109 -0.00278 0.00339
O11 0.00010 0.00401 -0.00407
O12 -0.00243 -0.00354 0.00128
O13 -0.00248 -0.00085 0.00351
O14 -0.00451 0.00382 -0.00182
O15 -0.00219 0.00101 -0.00053
O16 -0.00210 -0.00069 0.00281
O17 -0.00078 -0.00329 -0.00608
O18 -0.00485 -0.00410 -0.00033
O19 0.00542 -0.00352 -0.00180
O20 0.00251 0.00176 0.00080
O21 -0.00097 -0.00023 0.00066
O22 -0.01273 0.01288 -0.00141
O23 0.00681 0.00366 -0.00097
O24 0.00471 -0.00101 0.00321
Cr1 -0.00171 -0.00124 -0.00617
Cr2 0.00027 -0.00497 -0.00015
Cr3 -0.00320 -0.00004 0.00293
Cr4 -0.00100 0.00303 -0.00469
Cr5 -0.00105 0.00226 -0.00026
Cr6 0.01035 -0.03233 0.05855
Cu1 0.00144 -0.00028 -0.00107
Pa1 0.00276 0.00340 -0.00012
Pa2 -0.00050 -0.00093 -0.00823

O1 moved by 0.00070 0.00513 -0.01408
Li1 -0.00070 0.00186 -0.00291
O1 0.01327 -0.04696 0.05977
O2 -0.00098 0.00088 -0.00057
O3 -0.00486 -0.00353 -0.01333
O4 -0.00228 0.00745 0.00310
O5 0.00347 0.01509 -0.01311
O6 0.00235 -0.00347 0.00154
O7 0.00207 0.00112 0.00380
O8 -0.00217 -0.00399 -0.00872
O9 -0.01114 0.01655 0.00525
O10 -0.00088 -0.00378 0.00308
O11 0.00172 0.00118 -0.00143
O12 -0.00239 -0.00269 0.00223
O13 -0.00327 0.00450 -0.00130
O14 -0.00397 -0.01209 0.00635
O15 -0.00450 0.00127 -0.00254
O16 0.00021 -0.00063 0.00028
O17 0.00000 -0.00214 -0.00465
O18 0.00038 0.00055 -0.00085
O19 0.00043 0.00046 -0.00163
O20 0.00369 0.00324 -0.00021
O21 0.00131 0.00012 -0.00175
O22 0.01278 -0.00770 0.01226
O23 0.00656 0.00379 -0.00044
O24 0.00324 -0.00158 0.00115
Cr1 -0.00099 0.00178 -0.00199
Cr2 0.00299 0.00535 0.00682
Cr3 -0.00201 -0.00214 0.00059
Cr4 0.00025 -0.00700 0.00388
Cr5 -0.00077 0.00189 0.00345
Cr6 -0.00958 0.03400 -0.06363
Cu1 -0.00267 -0.00056 -0.00088
Pa1 0.00247 -0.00063 0.00434
Pa2 -0.00404 -0.00221 0.00207

O2 moved by 0.01500 -0.00001 -0.00001
Li1 0.00167 0.00077 -0.00193
O1 -0.00088 -0.00103 0.00052
O2 -0.07629 -0.04272 -0.04212
O3 0.00034 -0.00302 -0.00259
O4 0.00340 0.00059 0.00443
O5 -0.00156 0.00463 -0.00470
O6 0.01105 -0.00389 0.00441
O7 0.00202 0.00256 0.00622
O8 -0.00135 -0.00459 -0.00886
O9 0.00235 0.00369 -0.00336
O10 -0.00649 -0.00101 -0.00079
O11 0.00112 0.00445 -0.00182
O12 -0.00247 -0.00345 0.00234
O13 -0.00198 0.00406 0.00090
O14 -0.00454 -0.00428 0.00237
O15 -0.00618 0.02425 0.01996
O16 -0.00085 -0.00045 0.00140
O17 0.00006 -0.00325 -0.00545
O18 -0.00232 -0.00205 -0.00076
O19 0.00332 -0.00196 -0.00150
O20 0.00388 0.00259 -0.00008
O21 -0.01676 -0.01833 -0.00934
O22 0.00025 0.00283 0.00544
O23 0.01075 0.00705 -0.00357
O24 0.00373 -0.00124 0.00169
Cr1 0.08996 0.03843 0.03472
Cr2 0.00182 -0.00142 0.00368
Cr3 -0.00787 0.00064 0.00177
Cr4 -0.00051 -0.00164 -0.00014
Cr5 -0.00694 -0.00009 0.00365
Cr6 0.00289 -0.00165 -0.00295
Cu1 -0.00156 -0.00079 -0.00190
Pa1 0.00102 0.00305 0.00019
Pa2 -0.00105 -0.00277 -0.00183

O2 moved by -0.01500 0.00001 0.00001
Li1 -0.00282 0.00013 0.00291
O1 0.00099 -0.00426 -0.00221
O2 0.07707 0.05441 0.05098
O3 0.00033 -0.00348 -0.00244
O4 -0.00480 0.00777 -0.00131
O5 -0.00153 0.00464 -0.00485
O6 -0.00719 -0.00531 0.00408
O7 0.00220 0.00247 0.00686
O8 -0.00266 -0.00177 -0.00508
O9 0.00237 0.00291 -0.00216
O10 0.00465 -0.00589 0.00739
O11 0.00066 0.00075 -0.00370
O12 -0.00235 -0.00278 0.00115
O13 -0.00371 -0.00045 0.00121
O14 -0.00379 -0.00391 0.00207
O15 -0.00048 -0.02151 -0.02240
O16 -0.00103 -0.00088 0.00169
O17 -0.00081 -0.00215 -0.00524
O18 -0.00219 -0.00153 -0.00042
O19 0.00258 -0.00114 -0.00193
O20 0.00226 0.00232 0.00069
O21 0.01725 0.01832 0.00849
O22 -0.00030 0.00251 0.00522
O23 0.00264 0.00046 0.00212
O24 0.00420 -0.00136 0.00264
Cr1 -0.09406 -0.04109 -0.04615
Cr2 0.00145 0.00177 0.00301
Cr3 0.00266 -0.00288 0.00174
Cr4 -0.00026 -0.00229 -0.00069
Cr5 0.00523 0.00438 -0.00064
Cr6 0.00081 0.00003 -0.00254
Cu1 0.00005 0.00012 -0.00021
Pa1 0.00422 -0.00023 0.00411
Pa2 -0.00365 -0.00010 -0.00437

O2 moved by -0.00189 0.01488 0.00001
Li1 -0.00068 0.00485 -0.01329
O1 -0.00149 0.00450 0.00529
O2 -0.04126 -0.37682 -0.29710
O3 0.00080 -0.00234 -0.00238
O4 0.00121 0.00173 0.00123
O5 -0.00165 0.00421 -0.00391
O6 0.00032 0.00066 0.00184
O7 0.00199 0.00325 0.00322
O8 -0.00118 -0.00967 -0.01396
O9 0.00259 0.00610 -0.00545
O10 -0.00706 0.04406 0.00778
O11 0.00073 0.00710 -0.00122
O12 -0.00284 -0.00424 0.00431
O13 -0.00181 0.00939 -0.00022
O14 -0.00382 -0.00385 0.00295
O15 0.02773 -0.01877 0.00583
O16 -0.00139 0.00039 0.00155
O17 -0.00293 -0.00386 -0.00891
O18 -0.00484 -0.00490 -0.00024
O19 0.00529 -0.00420 -0.00142
O20 0.00387 0.00790 -0.00039
O21 -0.02684 -0.00987 0.02096
O22 0.00214 0.00661 0.01190
O23 0.00550 0.00234 -0.00142
O24 0.00654 0.00008 0.00515
Cr1 0.03119 0.36650 0.28439
Cr2 -0.00055 -0.00399 0.00205
Cr3 -0.00201 0.00346 0.00430
Cr4 0.00007 0.00141 0.00294
Cr5 -0.00349 -0.00543 0.01111
Cr6 0.00399 -0.00905 -0.00809
Cu1 -0.00163 -0.00010 -0.00254
Pa1 0.00385 0.00923 -0.01504
Pa2 0.00766 -0.02668 -0.00122

O2 moved by 0.00189 -0.01488 -0.00001
Li1 -0.00042 -0.00409 0.01383
O1 0.00155 -0.00972 -0.00699
O2 0.03685 0.37136 0.28402
O3 -0.00012 -0.00413 -0.00263
O4 -0.00245 0.00651 0.00201
O5 -0.00144 0.00503 -0.00559
O6 0.00354 -0.00961 0.00664
O7 0.00223 0.00180 0.00988
O8 -0.00282 0.00325 -0.00007
O9 0.00214 0.00053 -0.00014
O10 0.00501 -0.04926 -0.00113
O11 0.00104 -0.00189 -0.00431
O12 -0.00200 -0.00206 -0.00067
O13 -0.00397 -0.00577 0.00232
O14 -0.00453 -0.00436 0.00150
O15 -0.03374 0.02047 -0.00901
O16 -0.00049 -0.00171 0.00153
O17 0.00208 -0.00168 -0.00195
O18 0.00031 0.00129 -0.00093
O19 0.00062 0.00108 -0.00200
O20 0.00239 -0.00295 0.00099
O21 0.02667 0.00940 -0.02192
O22 -0.00217 -0.00124 -0.00117
O23 0.00769 0.00501 0.00006
O24 0.00147 -0.00267 -0.00073
Cr1 -0.03012 -0.35161 -0.27273
Cr2 0.00376 0.00431 0.00459
Cr3 -0.00314 -0.00541 -0.00077
Cr4 -0.00084 -0.00531 -0.00381
Cr5 0.00167 0.00947 -0.00790
Cr6 -0.00025 0.00735 0.00258
Cu1 0.00011 -0.00060 0.00038
Pa1 0.00142 -0.00632 0.01908
Pa2 -0.01203 0.02349 -0.00494

O2 moved by -0.00070 -0.00513 0.01408
Li1 -0.00128 -0.00239 0.00808
O1 -0.00162 0.00514 0.00453
O2 -0.02437 -0.14518 -0.23286
O3 0.00050 -0.00258 -0.00214
O4 0.00668 -0.00053 0.00592
O5 -0.00161 0.00291 -0.00147
O6 0.00002 0.00006 0.00032
O7 0.00216 0.00208 0.00777
O8 -0.00172 -0.00646 -0.01103
O9 0.00247 0.00518 -0.00525
O10 -0.01158 0.00951 -0.02983
O11 0.00042 0.00595 -0.00123
O12 -0.00337 -0.00650 0.00784
O13 -0.00392 0.00248 0.00036
O14 -0.00471 -0.00437 0.00286
O15 0.01557 0.00939 0.01407
O16 -0.00152 0.00023 0.00174
O17 -0.00349 -0.00613 -0.01183
O18 -0.00362 -0.00356 0.00057
O19 0.00389 -0.00287 -0.00080
O20 0.00542 0.00453 -0.00014
O21 -0.01272 0.01466 0.02333
O22 0.00176 0.00569 0.01102
O23 -0.00191 -0.00396 0.00334
O24 0.00508 -0.00080 0.00301
Cr1 0.02098 0.12671 0.21622
Cr2 0.00103 -0.00340 0.00206
Cr3 0.00097 0.00979 0.00393
Cr4 -0.00045 0.00122 -0.00424
Cr5 -0.00136 -0.00182 0.01005
Cr6 0.00470 -0.00763 -0.00671
Cu1 -0.00137 -0.00126 -0.00300
Pa1 0.00464 0.00560 -0.01615
Pa2 0.00432 -0.01170 -0.00033

O2 moved by 0.00070 0.00513 -0.01408
Li1 0.00024 0.00363 -0.00928
O1 0.00172 -0.01049 -0.00627
O2 0.02318 0.14837 0.24137
O3 0.00018 -0.00392 -0.00289
O4 -0.00815 0.00889 -0.00281
O5 -0.00148 0.00638 -0.00813
O6 0.00384 -0.00912 0.00828
O7 0.00205 0.00294 0.00527
O8 -0.00225 0.00015 -0.00295
O9 0.00226 0.00144 -0.00029
O10 0.00951 -0.01580 0.03600
O11 0.00134 -0.00081 -0.00431
O12 -0.00145 0.00032 -0.00441
O13 -0.00180 0.00124 0.00174
O14 -0.00362 -0.00382 0.00158
O15 -0.02232 -0.00673 -0.01713
O16 -0.00036 -0.00155 0.00135
O17 0.00276 0.00073 0.00119
O18 -0.00088 -0.00001 -0.00176
O19 0.00200 -0.00021 -0.00265
O20 0.00076 0.00046 0.00075
O21 0.01304 -0.01419 -0.02421
O22 -0.00181 -0.00037 -0.00037
O23 0.01539 0.01154 -0.00482
O24 0.00288 -0.00180 0.00135
Cr1 -0.02280 -0.12215 -0.22400
Cr2 0.00223 0.00378 0.00460
Cr3 -0.00624 -0.01208 -0.00046
Cr4 -0.00032 -0.00517 0.00348
Cr5 -0.00046 0.00589 -0.00705
Cr6 -0.00102 0.00602 0.00124
Cu1 -0.00015 0.00061 0.00088
Pa1 0.00065 -0.00277 0.02062
Pa2 -0.00892 0.00857 -0.00592

O3 moved by 0.01500 -0.00001 -0.00001
Li1 -0.00091 0.00032 -0.00030
O1 0.00695 -0.00879 0.00276
O2 -0.00020 0.00485 0.00370
O3 -0.07621 -0.04426 -0.03712
O4 -0.00198 0.00528 0.00314
O5 0.00845 0.00453 -0.00437
O6 0.00096 -0.00421 0.00352
O7 0.00296 0.00111 0.00491
O8 -0.00205 -0.00300 -0.00701
O9 0.00252 0.00298 -0.00231
O10 -0.00064 -0.00182 0.00394
O11 -0.00334 0.00529 -0.00605
O12 -0.00241 -0.00258 0.00095
O13 -0.00238 0.00128 0.00140
O14 0.00269 0.00241 -0.00190
O15 -0.00381 0.00125 -0.00216
O16 -0.01656 -0.01687 -0.00801
O17 -0.00026 -0.00281 -0.00560
O18 -0.00122 -0.00111 -0.00097
O19 0.00369 0.00064 -0.00189
O20 0.00313 0.00235 0.00006
O21 0.00044 0.00020 -0.00076
O22 0.00049 0.00196 0.00509
O23 0.00639 0.00375 -0.00060
O24 0.00066 0.01985 0.02117
Cr1 -0.00113 -0.00133 -0.00382
Cr2 0.08402 0.02984 0.04078
Cr3 -0.00209 -0.00188 0.00183
Cr4 -0.00581 -0.00382 0.00142
Cr5 -0.00119 0.00223 0.00154
Cr6 -0.00524 0.00149 -0.00241
Cu1 0.00403 0.00078 -0.00990
Pa1 0.00386 -0.00007 0.00367
Pa2 -0.00383 0.00015 -0.00469

O3 moved by -0.01500 0.00001 0.00001
Li1 -0.00022 0.00061 0.00105
O1 -0.00681 0.00346 -0.00435
O2 -0.00021 0.00392 0.00303
O3 0.07579 0.03509 0.03029
O4 0.00059 0.00296 0.00002
O5 -0.01160 0.00488 -0.00514
O6 0.00288 -0.00486 0.00506
O7 0.00127 0.00388 0.00807
O8 -0.00195 -0.00340 -0.00702
O9 0.00221 0.00362 -0.00320
O10 -0.00132 -0.00477 0.00253
O11 0.00497 0.00035 0.00035
O12 -0.00241 -0.00363 0.00254
O13 -0.00332 0.00241 0.00071
O14 -0.01106 -0.01069 0.00641
O15 -0.00286 0.00104 -0.00088
O16 0.01457 0.01550 0.01081
O17 -0.00052 -0.00262 -0.00512
O18 -0.00324 -0.00239 -0.00022
O19 0.00217 -0.00363 -0.00155
O20 0.00303 0.00260 0.00056
O21 -0.00009 -0.00031 -0.00036
O22 -0.00058 0.00334 0.00553
O23 0.00699 0.00372 -0.00081
O24 0.00732 -0.02277 -0.01741
Cr1 -0.00162 0.00187 -0.00435
Cr2 -0.07971 -0.02683 -0.03077
Cr3 -0.00316 -0.00032 0.00169
Cr4 0.00497 -0.00023 -0.00216
Cr5 -0.00060 0.00195 0.00157
Cr6 0.00894 -0.00306 -0.00304
Cu1 -0.00527 -0.00128 0.00715
Pa1 0.00157 0.00268 0.00059
Pa2 -0.00075 -0.00314 -0.00157

O3 moved by -0.00189 0.01488 0.00001
Li1 -0.00077 0.00060 -0.00163
O1 -0.00037 -0.00376 -0.00166
O2 0.00002 0.00525 0.00438
O3 -0.02841 -0.32370 -0.23299
O4 -0.00137 0.00895 0.00931
O5 -0.00413 0.00979 -0.00672
O6 0.00262 -0.00499 0.00199
O7 0.00245 -0.00349 -0.00071
O8 -0.00238 -0.00327 -0.01109
O9 0.00197 0.00264 -0.00124
O10 -0.00069 -0.00090 0.00456
O11 -0.00276 0.03991 0.00400
O12 -0.00223 -0.00142 0.00091
O13 -0.00221 0.00062 0.00118
O14 -0.00204 -0.00336 0.00084
O15 -0.00238 0.00257 0.00017
O16 -0.02253 -0.00926 0.01884
O17 0.00133 0.00027 -0.00024
O18 -0.00004 0.00385 -0.00123
O19 0.00298 0.00621 -0.00273
O20 0.00169 0.00057 0.00035
O21 0.00101 0.00089 -0.00149
O22 -0.00140 0.00266 0.00373
O23 0.00757 0.00400 -0.00002
O24 0.02939 -0.01896 0.00841
Cr1 -0.00311 -0.00268 -0.00503
Cr2 0.02033 0.29993 0.24013
Cr3 -0.00218 -0.00615 -0.00308
Cr4 -0.00249 -0.00975 0.00821
Cr5 0.00064 0.00278 0.00623
Cr6 0.00145 0.00092 -0.00209
Cu1 0.00014 0.01454 -0.03152
Pa1 0.00973 -0.02022 0.00503
Pa2 -0.00181 0.00494 -0.01478

O3 moved by 0.00189 -0.01488 -0.00001
Li1 -0.00035 0.00034 0.00241
O1 0.00041 -0.00144 -0.00005
O2 -0.00044 0.00352 0.00235
O3 0.03205 0.32797 0.24479
O4 0.00006 -0.00064 -0.00602
O5 0.00103 -0.00063 -0.00277
O6 0.00120 -0.00409 0.00663
O7 0.00177 0.00849 0.01374
O8 -0.00160 -0.00312 -0.00290
O9 0.00276 0.00400 -0.00436
O10 -0.00127 -0.00563 0.00193
O11 0.00448 -0.03569 -0.00993
O12 -0.00259 -0.00481 0.00259
O13 -0.00342 0.00301 0.00093
O14 -0.00629 -0.00482 0.00356
O15 -0.00434 -0.00029 -0.00327
O16 0.02087 0.00823 -0.01572
O17 -0.00211 -0.00570 -0.01047
O18 -0.00451 -0.00738 0.00006
O19 0.00298 -0.00922 -0.00071
O20 0.00442 0.00436 0.00026
O21 -0.00067 -0.00098 0.00039
O22 0.00135 0.00273 0.00696
O23 0.00578 0.00345 -0.00138
O24 -0.02186 0.01685 -0.00385
Cr1 0.00043 0.00319 -0.00313
Cr2 -0.01978 -0.31086 -0.25010
Cr3 -0.00306 0.00397 0.00659
Cr4 0.00173 0.00597 -0.00907
Cr5 -0.00247 0.00145 -0.00314
Cr6 0.00226 -0.00272 -0.00336
Cu1 -0.00158 -0.01462 0.02939
Pa1 -0.00453 0.02301 -0.00081
Pa2 -0.00275 -0.00791 0.00849

O3 moved by -0.00070 -0.00513 0.01408
Li1 -0.00068 0.00059 -0.00071
O1 0.01299 -0.01097 0.00723
O2 -0.00037 0.00413 0.00337
O3 -0.01374 -0.11372 -0.25464
O4 0.00035 0.01669 0.01094
O5 -0.00395 0.00895 -0.00854
O6 0.00455 -0.00208 -0.00569
O7 0.00220 0.00000 0.00287
O8 -0.00240 -0.00546 -0.00975
O9 0.00137 0.00269 -0.00087
O10 -0.00121 -0.00103 0.00421
O11 -0.00287 -0.00357 -0.02545
O12 -0.00240 -0.00308 0.00224
O13 -0.00636 0.00467 0.00138
O14 -0.01642 -0.01711 0.01100
O15 -0.00431 0.00124 -0.00240
O16 -0.00455 0.01111 0.01811
O17 0.00111 -0.00025 -0.00080
O18 -0.00101 -0.00109 -0.00103
O19 0.00231 -0.00160 -0.00213
O20 0.00520 0.00412 0.00054
O21 0.00075 0.00030 -0.00122
O22 0.00037 0.00275 0.00488
O23 0.00626 0.00194 -0.00058
O24 0.01512 0.00621 0.01454
Cr1 -0.00071 -0.00122 -0.00343
Cr2 0.01582 0.11270 0.19654
Cr3 0.00065 -0.00237 -0.00235
Cr4 -0.00015 -0.00504 0.00664
Cr5 0.00117 -0.00203 0.00449
Cr6 0.00253 0.00389 -0.00362
Cu1 -0.01183 -0.00867 0.03850
Pa1 0.00182 0.00103 0.00549
Pa2 -0.00161 -0.00373 -0.00974

O3 moved by 0.00070 0.00513 -0.01408
Li1 -0.00044 0.00037 0.00148
O1 -0.01265 0.00561 -0.00873
O2 -0.00005 0.00460 0.00332
O3 0.01583 0.11394 0.24476
O4 -0.00159 -0.00820 -0.00764
O5 0.00087 0.00026 -0.00101
O6 -0.00067 -0.00690 0.01415
O7 0.00200 0.00499 0.01017
O8 -0.00161 -0.00101 -0.00441
O9 0.00335 0.00398 -0.00476
O10 -0.00077 -0.00548 0.00224
O11 0.00496 0.00790 0.02049
O12 -0.00243 -0.00323 0.00138
O13 0.00050 -0.00084 0.00071
O14 0.00789 0.00868 -0.00639
O15 -0.00244 0.00103 -0.00070
O16 0.00297 -0.01294 -0.01557
O17 -0.00189 -0.00518 -0.00995
O18 -0.00354 -0.00255 -0.00015
O19 0.00361 -0.00153 -0.00129
O20 0.00108 0.00096 0.00006
O21 -0.00038 -0.00043 0.00009
O22 -0.00032 0.00270 0.00595
O23 0.00711 0.00548 -0.00083
O24 -0.00738 -0.00911 -0.01044
Cr1 -0.00196 0.00179 -0.00464
Cr2 -0.01348 -0.11658 -0.19176
Cr3 -0.00587 0.00032 0.00584
Cr4 -0.00058 0.00126 -0.00745
Cr5 -0.00290 0.00606 -0.00127
Cr6 0.00113 -0.00569 -0.00195
Cu1 0.00950 0.00707 -0.03423
Pa1 0.00320 0.00222 -0.00122
Pa2 -0.00302 0.00044 0.00378

O4 moved by 0.01500 -0.00001 -0.00001
Li1 0.00269 -0.00314 0.00067
O1 0.00610 -0.01235 -0.00236
O2 0.00391 0.00675 0.01236
O3 -0.00094 -0.00411 -0.00188
O4 -0.28585 0.20525 0.05597
O5 0.00070 0.00708 -0.00947
O6 0.00301 0.00002 -0.00124
O7 0.00200 0.00175 0.00522
O8 -0.00189 -0.00287 -0.00675
O9 0.00100 0.00065 0.00060
O10 -0.00331 0.00216 0.00096
O11 0.00212 -0.00123 -0.00146
O12 -0.01303 -0.02283 0.03642
O13 0.00014 -0.00233 0.00063
O14 -0.00140 -0.00167 0.00237
O15 -0.00091 0.00134 -0.00035
O16 0.00181 -0.00073 -0.00152
O17 -0.02480 -0.01696 -0.03767
O18 0.00191 0.00142 0.00078
O19 0.00036 0.00271 -0.00496
O20 0.00154 0.00070 0.00032
O21 -0.00147 -0.00001 0.00044
O22 -0.00230 -0.00011 0.00313
O23 0.04900 -0.00623 -0.00573
O24 0.00284 -0.00114 0.00143
Cr1 -0.00417 -0.00853 -0.00784
Cr2 0.00025 0.00272 0.00497
Cr3 0.23782 -0.19190 -0.04617
Cr4 -0.00320 -0.00716 0.00321
Cr5 -0.00222 0.00492 0.00235
Cr6 -0.00131 0.00592 -0.00148
Cu1 0.01391 0.02768 0.00480
Pa1 0.00681 0.00226 -0.01222
Pa2 0.00887 0.00995 0.00451

O4 moved by -0.01500 0.00001 0.00001
Li1 -0.00208 0.00326 0.00028
O1 -0.00602 0.00699 0.00066
O2 -0.00432 0.00201 -0.00558
O3 0.00163 -0.00232 -0.00313
O4 0.29020 -0.20908 -0.05648
O5 -0.00375 0.00219 -0.00015
O6 0.00089 -0.00901 0.00979
O7 0.00221 0.00327 0.00782
O8 -0.00211 -0.00358 -0.00733
O9 0.00374 0.00602 -0.00620
O10 0.00134 -0.00869 0.00550
O11 -0.00035 0.00646 -0.00406
O12 0.00848 0.01670 -0.03331
O13 -0.00590 0.00607 0.00147
O14 -0.00697 -0.00653 0.00208
O15 -0.00576 0.00094 -0.00271
O16 -0.00373 -0.00058 0.00463
O17 0.02443 0.01149 0.02741
O18 -0.00640 -0.00500 -0.00195
O19 0.00549 -0.00582 0.00154
O20 0.00467 0.00431 0.00029
O21 0.00180 -0.00011 -0.00154
O22 0.00230 0.00550 0.00762
O23 -0.03669 0.01451 0.00460
O24 0.00515 -0.00145 0.00295
Cr1 0.00146 0.00904 -0.00031
Cr2 0.00300 -0.00242 0.00166
Cr3 -0.25053 0.20242 0.05291
Cr4 0.00248 0.00320 -0.00401
Cr5 0.00044 -0.00082 0.00086
Cr6 0.00496 -0.00759 -0.00404
Cu1 -0.01500 -0.02887 -0.00703
Pa1 -0.00157 0.00059 0.01647
Pa2 -0.01348 -0.01313 -0.01072

O4 moved by -0.00189 0.01488 0.00001
Li1 0.00740 0.00508 0.00105
O1 -0.01534 0.01694 0.00186
O2 -0.00431 0.00125 -0.00397
O3 0.00167 0.00191 0.01245
O4 0.25137 -0.36264 -0.06589
O5 -0.00330 0.00226 -0.00298
O6 0.01298 0.00730 -0.01402
O7 0.00195 0.00200 0.00523
O8 -0.00298 -0.00623 -0.01091
O9 0.00345 0.00758 -0.00421
O10 0.00050 -0.00816 0.00728
O11 -0.00235 0.01327 -0.00591
O12 -0.00593 0.02997 -0.03749
O13 -0.01305 0.01221 0.00212
O14 -0.01414 -0.00881 0.00228
O15 -0.00439 0.00065 -0.00205
O16 -0.00576 -0.00034 0.00617
O17 0.01597 0.02530 0.03578
O18 -0.00544 -0.00531 -0.00231
O19 0.00475 -0.00471 -0.00166
O20 0.00867 0.00817 0.00091
O21 0.00125 -0.00036 -0.00128
O22 0.00218 0.00584 0.00609
O23 -0.02600 -0.03075 -0.00418
O24 0.00715 -0.00154 0.00370
Cr1 0.00026 0.01000 -0.00331
Cr2 0.00329 -0.00630 0.00213
Cr3 -0.22851 0.32091 0.06754
Cr4 0.00177 0.00400 0.00013
Cr5 0.00446 -0.00593 0.00256
Cr6 0.00697 -0.00983 -0.00419
Cu1 0.01048 0.00078 -0.00140
Pa1 -0.00010 -0.00108 0.02498
Pa2 -0.01491 -0.02343 -0.01646

O4 moved by 0.00189 -0.01488 -0.00001
Li1 -0.00775 -0.00437 -0.00023
O1 0.01571 -0.02253 -0.00358
O2 0.00386 0.00752 0.01066
O3 -0.00099 -0.00817 -0.01741
O4 -0.23195 0.35554 0.06360
O5 0.00018 0.00700 -0.00659
O6 -0.00928 -0.01620 0.02262
O7 0.00226 0.00305 0.00784
O8 -0.00101 -0.00019 -0.00315
O9 0.00130 -0.00088 -0.00148
O10 -0.00246 0.00156 -0.00084
O11 0.00409 -0.00793 0.00033
O12 0.00090 -0.03522 0.04003
O13 0.00729 -0.00845 -0.00002
O14 0.00579 0.00053 0.00214
O15 -0.00231 0.00163 -0.00102
O16 0.00377 -0.00098 -0.00297
O17 -0.01634 -0.03025 -0.04552
O18 0.00088 0.00166 0.00113
O19 0.00111 0.00153 -0.00162
O20 -0.00246 -0.00318 -0.00031
O21 -0.00090 0.00025 0.00018
O22 -0.00215 -0.00040 0.00472
O23 0.03825 0.03652 0.00257
O24 0.00086 -0.00107 0.00070
Cr1 -0.00289 -0.00943 -0.00477
Cr2 -0.00001 0.00643 0.00440
Cr3 0.20444 -0.30317 -0.05802
Cr4 -0.00241 -0.00794 -0.00101
Cr5 -0.00623 0.00993 0.00070
Cr6 -0.00330 0.00809 -0.00133
Cu1 -0.01361 -0.00502 -0.00143
Pa1 0.00524 0.00395 -0.02044
Pa2 0.01013 0.02015 0.01015

O4 moved by -0.00070 -0.00513 0.01408
Li1 0.00059 -0.00156 0.00377
O1 0.00253 -0.00566 -0.00221
O2 0.00358 0.00521 0.00962
O3 0.00147 0.00248 0.00434
O4 -0.00640 0.05599 -0.06104
O5 -0.00192 0.00398 -0.00320
O6 -0.00655 -0.02036 0.01953
O7 0.00227 0.00330 0.00856
O8 -0.00181 -0.00168 -0.00416
O9 0.00226 0.00315 -0.00382
O10 -0.00168 -0.00120 0.00204
O11 0.00088 0.00255 -0.00247
O12 0.01156 -0.01809 -0.00556
O13 -0.00022 -0.00026 0.00092
O14 -0.00292 -0.00351 0.00166
O15 -0.00186 0.00121 0.00009
O16 -0.00218 -0.00088 0.00283
O17 -0.01247 0.00785 -0.01182
O18 -0.00302 -0.00278 -0.00003
O19 0.00301 -0.00461 0.00192
O20 0.00076 0.00036 0.00059
O21 -0.00145 -0.00019 0.00131
O22 -0.00042 0.00210 0.00482
O23 0.00734 0.01094 -0.00294
O24 0.00524 -0.00147 0.00335
Cr1 -0.00314 -0.00451 -0.00850
Cr2 0.00121 -0.00150 0.00085
Cr3 0.00587 -0.03506 0.05787
Cr4 -0.00023 -0.00168 -0.00325
Cr5 -0.00212 0.00750 -0.00332
Cr6 0.00110 0.00014 -0.00146
Cu1 -0.00320 -0.00521 0.00012
Pa1 0.00397 0.00347 -0.00497
Pa2 -0.00203 -0.00003 -0.00541

O4 moved by 0.00070 0.00513 -0.01408
Li1 -0.00186 0.00256 -0.00305
O1 -0.00250 0.00043 0.00051
O2 -0.00389 0.00353 -0.00278
O3 -0.00081 -0.00907 -0.00942
O4 0.00287 -0.04529 0.06489
O5 -0.00119 0.00530 -0.00633
O6 0.01014 0.01093 -0.01069
O7 0.00195 0.00174 0.00451
O8 -0.00218 -0.00471 -0.00986
O9 0.00246 0.00346 -0.00173
O10 -0.00031 -0.00531 0.00440
O11 0.00088 0.00268 -0.00305
O12 -0.01658 0.01230 0.00916
O13 -0.00546 0.00394 0.00118
O14 -0.00546 -0.00472 0.00278
O15 -0.00482 0.00107 -0.00315
O16 0.00029 -0.00044 0.00025
O17 0.01166 -0.01308 0.00102
O18 -0.00150 -0.00080 -0.00114
O19 0.00290 0.00161 -0.00547
O20 0.00538 0.00458 0.00002
O21 0.00179 0.00007 -0.00242
O22 0.00039 0.00325 0.00589
O23 0.00626 -0.00338 0.00147
O24 0.00273 -0.00112 0.00102
Cr1 0.00041 0.00497 0.00035
Cr2 0.00205 0.00182 0.00584
Cr3 -0.00867 0.02961 -0.05498
Cr4 -0.00048 -0.00225 0.00236
Cr5 0.00034 -0.00329 0.00641
Cr6 0.00261 -0.00178 -0.00406
Cu1 0.00185 0.00491 -0.00229
Pa1 0.00127 -0.00058 0.00915
Pa2 -0.00252 -0.00299 -0.00076

O5 moved by 0.01500 -0.00001 -0.00001
Li1 0.00265 -0.00046 -0.00369
O1 0.00009 0.00366 -0.00374
O2 -0.00022 0.00427 0.00325
O3 0.01042 -0.00466 -0.00517
O4 0.00153 0.00270 0.00080
O5 -0.07726 0.06318 -0.05580
O6 0.00204 -0.00466 0.00452
O7 -0.00142 0.00148 0.01288
O8 -0.00205 -0.00281 -0.00642
O9 0.00217 0.00345 -0.00294
O10 -0.00089 -0.00386 0.00331
O11 0.00134 0.00144 -0.00266
O12 -0.00237 -0.00337 -0.00041
O13 -0.00292 0.00212 0.00116
O14 -0.00550 -0.00824 0.00350
O15 -0.00337 0.00101 -0.00149
O16 0.00011 -0.00003 0.00082
O17 -0.00004 -0.00241 -0.00473
O18 -0.01654 0.01199 -0.01837
O19 0.00577 -0.02012 0.01483
O20 0.00248 0.00243 0.00051
O21 -0.00033 -0.00049 0.00024
O22 -0.00031 0.00190 0.00457
O23 0.00907 0.00731 0.00292
O24 0.00480 -0.00158 0.00173
Cr1 -0.00082 0.00092 -0.00451
Cr2 0.00015 0.00108 0.00422
Cr3 -0.00615 -0.00193 0.00206
Cr4 0.07900 -0.05824 0.05503
Cr5 -0.00111 0.00215 0.00091
Cr6 0.00629 -0.00078 -0.00315
Cu1 -0.00406 0.00060 -0.00199
Pa1 -0.00102 0.00466 0.00147
Pa2 -0.00152 -0.00275 -0.00363

O5 moved by -0.01500 0.00001 0.00001
Li1 -0.00368 0.00138 0.00446
O1 0.00001 -0.00904 0.00213
O2 -0.00019 0.00449 0.00348
O3 -0.00961 -0.00200 -0.00006
O4 -0.00291 0.00564 0.00243
O5 0.07206 -0.05127 0.04363
O6 0.00181 -0.00441 0.00405
O7 0.00571 0.00388 0.00057
O8 -0.00194 -0.00359 -0.00759
O9 0.00255 0.00315 -0.00257
O10 -0.00109 -0.00269 0.00316
O11 0.00044 0.00374 -0.00286
O12 -0.00244 -0.00286 0.00389
O13 -0.00275 0.00157 0.00096
O14 -0.00286 -0.00003 0.00097
O15 -0.00333 0.00127 -0.00158
O16 -0.00194 -0.00127 0.00221
O17 -0.00072 -0.00301 -0.00598
O18 0.01196 -0.01520 0.01704
O19 0.00015 0.01746 -0.01851
O20 0.00369 0.00254 0.00010
O21 0.00069 0.00037 -0.00135
O22 0.00026 0.00343 0.00612
O23 0.00430 0.00018 -0.00432
O24 0.00310 -0.00098 0.00259
Cr1 -0.00189 -0.00036 -0.00364
Cr2 0.00315 -0.00070 0.00259
Cr3 0.00091 -0.00028 0.00148
Cr4 -0.07784 0.05072 -0.05312
Cr5 -0.00071 0.00203 0.00217
Cr6 -0.00259 -0.00081 -0.00238
Cu1 0.00250 -0.00122 -0.00017
Pa1 0.00628 -0.00171 0.00278
Pa2 -0.00307 -0.00043 -0.00266

O5 moved by -0.00189 0.01488 0.00001
Li1 -0.00460 0.00309 0.01215
O1 0.00156 0.00823 -0.00702
O2 -0.00021 0.00398 0.00137
O3 -0.00106 0.00218 0.00430
O4 0.00152 0.00226 0.00034
O5 0.06638 -0.40985 0.31334
O6 0.00149 -0.00375 0.00348
O7 0.00003 -0.03979 -0.02577
O8 -0.00271 -0.00576 -0.01257
O9 0.00306 0.00701 -0.00873
O10 -0.00112 -0.00111 0.00292
O11 -0.00127 0.00930 -0.00265
O12 -0.00318 -0.00415 0.01063
O13 -0.00388 0.00177 0.00002
O14 -0.00352 0.00267 -0.00198
O15 -0.00514 0.00299 -0.00416
O16 -0.00558 -0.00296 0.00563
O17 -0.00095 -0.00312 -0.00630
O18 0.02624 0.02380 -0.00798
O19 -0.02634 0.02619 -0.00748
O20 0.00452 0.00238 -0.00060
O21 0.00164 0.00151 -0.00247
O22 0.00371 0.01006 0.01159
O23 0.00579 0.00253 0.00267
O24 0.00578 -0.00243 0.00681
Cr1 -0.00023 -0.00200 -0.00058
Cr2 0.00311 -0.00753 -0.00613
Cr3 -0.00133 0.00474 -0.00155
Cr4 -0.06500 0.40142 -0.29544
Cr5 -0.00016 0.00248 0.00647
Cr6 0.00141 -0.01520 -0.00092
Cu1 0.00254 -0.00150 0.00221
Pa1 0.00044 -0.02597 0.00300
Pa2 -0.00297 0.00651 0.00539

O5 moved by 0.00189 -0.01488 -0.00001
Li1 0.00347 -0.00230 -0.01114
O1 -0.00160 -0.01343 0.00547
O2 -0.00020 0.00477 0.00531
O3 0.00179 -0.00852 -0.00927
O4 -0.00276 0.00600 0.00279
O5 -0.06615 0.40204 -0.30052
O6 0.00237 -0.00529 0.00504
O7 0.00416 0.04347 0.03827
O8 -0.00129 -0.00067 -0.00151
O9 0.00166 -0.00040 0.00316
O10 -0.00085 -0.00544 0.00353
O11 0.00303 -0.00407 -0.00287
O12 -0.00166 -0.00218 -0.00691
O13 -0.00183 0.00195 0.00208
O14 -0.00476 -0.01103 0.00657
O15 -0.00159 -0.00069 0.00105
O16 0.00365 0.00162 -0.00252
O17 0.00011 -0.00240 -0.00454
O18 -0.03024 -0.02696 0.00668
O19 0.03158 -0.02872 0.00397
O20 0.00168 0.00262 0.00121
O21 -0.00126 -0.00161 0.00132
O22 -0.00374 -0.00473 -0.00086
O23 0.00738 0.00480 -0.00414
O24 0.00225 -0.00017 -0.00247
Cr1 -0.00247 0.00253 -0.00749
Cr2 0.00014 0.00771 0.01266
Cr3 -0.00373 -0.00665 0.00511
Cr4 0.06101 -0.38748 0.27262
Cr5 -0.00166 0.00167 -0.00332
Cr6 0.00237 0.01349 -0.00471
Cu1 -0.00412 0.00080 -0.00431
Pa1 0.00485 0.02867 0.00119
Pa2 -0.00159 -0.00944 -0.01143

O5 moved by -0.00070 -0.00513 0.01408
Li1 0.00062 0.00103 -0.00315
O1 -0.00133 -0.01945 0.00532
O2 -0.00012 0.00534 0.00769
O3 0.00029 -0.00669 -0.00896
O4 -0.00597 0.00605 0.00385
O5 -0.06085 0.40802 -0.43146
O6 0.00249 -0.00624 0.00630
O7 0.00843 0.01093 0.05585
O8 -0.00119 0.00021 0.00071
O9 0.00178 -0.00031 0.00380
O10 -0.00068 -0.00586 0.00416
O11 0.00341 -0.00502 -0.00286
O12 -0.00164 0.00193 -0.01296
O13 -0.00103 0.00200 0.00275
O14 -0.00458 -0.01019 0.00552
O15 -0.00056 -0.00106 0.00224
O16 0.00243 0.00115 -0.00129
O17 0.00236 0.00058 0.00016
O18 -0.04454 -0.03380 -0.00217
O19 0.04585 -0.02674 -0.01768
O20 0.00142 0.00274 0.00150
O21 -0.00271 -0.00202 0.00291
O22 -0.00457 -0.00623 -0.00361
O23 0.02078 0.01723 0.00876
O24 0.00146 0.00034 -0.00074
Cr1 -0.00253 0.00262 -0.01050
Cr2 0.00138 0.00639 0.01099
Cr3 -0.01178 -0.01489 0.00380
Cr4 0.05621 -0.37201 0.39782
Cr5 -0.00200 0.00212 -0.00588
Cr6 -0.00010 0.01578 -0.00182
Cu1 -0.00463 0.00257 -0.00438
Pa1 0.00545 0.03735 0.00123
Pa2 -0.00357 -0.01390 -0.01788

O5 moved by 0.00070 0.00513 -0.01408
Li1 -0.00221 0.00006 0.00545
O1 0.00126 0.01409 -0.00690
O2 -0.00028 0.00344 -0.00095
O3 0.00041 0.00039 0.00409
O4 0.00465 0.00219 -0.00068
O5 0.06522 -0.43110 0.44552
O6 0.00137 -0.00281 0.00224
O7 -0.00449 -0.00611 -0.04434
O8 -0.00281 -0.00665 -0.01479
O9 0.00295 0.00694 -0.00938
O10 -0.00130 -0.00063 0.00230
O11 -0.00170 0.01042 -0.00267
O12 -0.00322 -0.00819 0.01653
O13 -0.00472 0.00171 -0.00067
O14 -0.00370 0.00191 -0.00103
O15 -0.00614 0.00335 -0.00533
O16 -0.00439 -0.00248 0.00449
O17 -0.00314 -0.00601 -0.01087
O18 0.04102 0.03075 0.00129
O19 -0.04085 0.02384 0.01498
O20 0.00476 0.00222 -0.00089
O21 0.00309 0.00193 -0.00406
O22 0.00456 0.01166 0.01436
O23 -0.00756 -0.00979 -0.01028
O24 0.00647 -0.00291 0.00521
Cr1 -0.00019 -0.00217 0.00238
Cr2 0.00194 -0.00634 -0.00454
Cr3 0.00667 0.01287 -0.00027
Cr4 -0.06355 0.40008 -0.42354
Cr5 0.00022 0.00206 0.00902
Cr6 0.00382 -0.01762 -0.00371
Cu1 0.00300 -0.00321 0.00230
Pa1 -0.00017 -0.03490 0.00305
Pa2 -0.00099 0.01100 0.01170

O6 moved by 0.01500 -0.00001 -0.00001
Li1 -0.00272 0.00142 -0.00026
O1 0.00447 -0.00569 -0.00223
O2 0.00888 0.00397 0.00169
O3 -0.00063 -0.00264 0.00044
O4 0.00037 0.01560 -0.00315
O5 -0.00143 0.00421 -0.00433
O6 -0.07246 0.03554 -0.02625
O7 0.00208 0.00285 0.00734
O8 -0.00649 -0.00531 -0.00166
O9 0.00260 0.00453 -0.00539
O10 -0.00044 -0.00463 0.00351
O11 0.00061 0.00320 -0.00285
O12 -0.00260 -0.00260 0.00101
O13 -0.00060 -0.01632 0.01609
O14 -0.00122 -0.00030 0.00765
O15 -0.00256 0.00109 -0.00169
O16 -0.00237 -0.00116 0.00318
O17 -0.00059 -0.00348 -0.00594
O18 -0.00277 -0.00176 -0.00036
O19 0.00285 -0.00129 -0.00163
O20 -0.01367 0.01280 -0.01621
O21 0.00081 0.00047 -0.00084
O22 0.00035 0.00355 0.00625
O23 0.00446 -0.00007 0.00005
O24 0.00480 -0.00145 0.00271
Cr1 -0.00257 0.00098 -0.00395
Cr2 0.00197 -0.00071 0.00141
Cr3 0.00308 -0.00114 0.00161
Cr4 -0.00052 -0.00164 -0.00137
Cr5 0.07340 -0.03601 0.04511
Cr6 -0.00278 -0.00243 -0.00324
Cu1 0.00751 -0.00333 -0.01440
Pa1 0.00336 -0.00069 0.00153
Pa2 -0.00519 0.00242 -0.00381

O6 moved by -0.01500 0.00001 0.00001
Li1 0.00163 -0.00049 0.00105
O1 -0.00430 0.00039 0.00045
O2 -0.00935 0.00490 0.00519
O3 0.00128 -0.00384 -0.00549
O4 -0.00175 -0.00714 0.00625
O5 -0.00166 0.00507 -0.00523
O6 0.07792 -0.04720 0.03746
O7 0.00214 0.00217 0.00568
O8 0.00237 -0.00140 -0.01274
O9 0.00214 0.00207 -0.00008
O10 -0.00155 -0.00189 0.00295
O11 0.00119 0.00194 -0.00265
O12 -0.00222 -0.00362 0.00246
O13 -0.00532 0.01972 -0.01375
O14 -0.00710 -0.00794 -0.00322
O15 -0.00409 0.00116 -0.00134
O16 0.00054 -0.00014 -0.00013
O17 -0.00017 -0.00191 -0.00475
O18 -0.00175 -0.00184 -0.00082
O19 0.00304 -0.00182 -0.00182
O20 0.01991 -0.00807 0.01701
O21 -0.00051 -0.00060 -0.00023
O22 -0.00041 0.00179 0.00443
O23 0.00889 0.00757 -0.00149
O24 0.00313 -0.00113 0.00163
Cr1 -0.00017 -0.00047 -0.00432
Cr2 0.00126 0.00106 0.00526
Cr3 -0.00830 -0.00112 0.00192
Cr4 -0.00023 -0.00228 0.00060
Cr5 -0.07641 0.04351 -0.04497
Cr6 0.00649 0.00081 -0.00227
Cu1 -0.00918 0.00268 0.01248
Pa1 0.00188 0.00372 0.00286
Pa2 0.00064 -0.00568 -0.00234

O6 moved by -0.00189 0.01488 0.00001
Li1 0.00151 -0.00017 0.00306
O1 0.00159 -0.00451 -0.00250
O2 -0.00066 0.00957 0.01033
O3 0.00078 -0.00374 -0.00054
O4 0.00376 0.01506 -0.00973
O5 -0.00169 0.00544 -0.00637
O6 0.05141 -0.35998 0.25329
O7 0.00181 0.00098 0.00315
O8 -0.00332 -0.03937 -0.03010
O9 0.00211 0.00329 0.00283
O10 -0.00292 0.00289 0.00295
O11 0.00050 0.00507 -0.00309
O12 -0.00173 0.00025 -0.00349
O13 -0.02323 0.02496 -0.00489
O14 -0.00053 -0.00237 0.00663
O15 -0.00082 -0.00022 0.00300
O16 -0.00044 0.00073 0.00067
O17 0.00239 0.00264 -0.00145
O18 -0.00212 -0.00275 -0.00117
O19 0.00335 -0.00234 -0.00237
O20 0.02731 0.02470 -0.00647
O21 -0.00452 -0.00191 0.00371
O22 0.00030 0.00325 0.00599
O23 0.00939 0.00950 -0.00444
O24 0.00275 0.00041 0.00023
Cr1 -0.00039 -0.00758 -0.01325
Cr2 0.00273 -0.00401 0.00437
Cr3 -0.00533 -0.01198 0.00534
Cr4 -0.00030 -0.00117 0.00336
Cr5 -0.05051 0.33746 -0.24691
Cr6 0.00061 0.00186 -0.00469
Cu1 -0.01139 0.01049 0.02874
Pa1 0.00187 0.00683 0.00635
Pa2 -0.00426 -0.02330 -0.00254

O6 moved by 0.00189 -0.01488 -0.00001
Li1 -0.00262 0.00114 -0.00232
O1 -0.00162 -0.00066 0.00087
O2 0.00021 -0.00099 -0.00371
O3 -0.00011 -0.00277 -0.00459
O4 -0.00492 -0.00673 0.01271
O5 -0.00141 0.00382 -0.00317
O6 -0.04973 0.36452 -0.26421
O7 0.00240 0.00406 0.00986
O8 -0.00063 0.03413 0.01643
O9 0.00262 0.00335 -0.00840
O10 0.00094 -0.00944 0.00351
O11 0.00131 0.00002 -0.00240
O12 -0.00310 -0.00648 0.00701
O13 0.01782 -0.02159 0.00719
O14 -0.00777 -0.00577 -0.00211
O15 -0.00593 0.00249 -0.00609
O16 -0.00136 -0.00204 0.00236
O17 -0.00314 -0.00799 -0.00922
O18 -0.00241 -0.00085 -0.00002
O19 0.00255 -0.00077 -0.00107
O20 -0.02128 -0.01983 0.00721
O21 0.00494 0.00181 -0.00488
O22 -0.00030 0.00215 0.00476
O23 0.00388 -0.00193 0.00291
O24 0.00514 -0.00300 0.00410
Cr1 -0.00232 0.00830 0.00525
Cr2 0.00052 0.00442 0.00229
Cr3 0.00007 0.00979 -0.00175
Cr4 -0.00045 -0.00274 -0.00414
Cr5 0.05077 -0.34825 0.26913
Cr6 0.00302 -0.00370 -0.00095
Cu1 0.00993 -0.01060 -0.03097
Pa1 0.00335 -0.00395 -0.00208
Pa2 -0.00038 0.02005 -0.00353

O6 moved by -0.00070 -0.00513 0.01408
Li1 -0.00317 0.00174 -0.00254
O1 -0.00892 0.00141 0.00328
O2 -0.00073 0.00025 -0.00380
O3 -0.00043 -0.00543 -0.01432
O4 -0.00726 -0.01859 0.01405
O5 -0.00129 0.00364 -0.00245
O6 -0.04224 0.37267 -0.41790
O7 0.00237 0.00399 0.00915
O8 0.00013 0.00111 0.03026
O9 0.00205 0.00354 -0.00758
O10 0.00039 -0.00810 0.00296
O11 0.00290 -0.00437 -0.00070
O12 -0.00296 -0.00695 0.00904
O13 0.01826 -0.00919 -0.01140
O14 0.01150 0.01608 0.01906
O15 -0.00631 0.00233 -0.00508
O16 0.00208 -0.00149 -0.00070
O17 -0.00293 -0.00740 -0.01005
O18 -0.00227 -0.00076 0.00003
O19 0.00322 -0.00085 -0.00066
O20 -0.02853 -0.01906 -0.00052
O21 0.00375 0.00096 -0.00410
O22 0.00098 0.00307 0.00689
O23 0.00403 0.00078 0.00252
O24 0.00258 -0.00234 0.00233
Cr1 -0.00110 0.00672 0.00478
Cr2 0.00016 0.00982 0.00559
Cr3 -0.00397 0.00856 -0.00168
Cr4 -0.00072 -0.00264 -0.00430
Cr5 0.05696 -0.35165 0.38195
Cr6 -0.00372 -0.00643 -0.00297
Cu1 0.00236 -0.00633 0.00398
Pa1 0.00090 -0.00245 -0.00487
Pa2 0.00194 0.01734 -0.00021

O6 moved by 0.00070 0.00513 -0.01408
Li1 0.00208 -0.00078 0.00327
O1 0.00902 -0.00659 -0.00496
O2 0.00030 0.00830 0.01030
O3 0.00115 -0.00107 0.00924
O4 0.00627 0.02696 -0.01114
O5 -0.00180 0.00556 -0.00702
O6 0.03933 -0.35227 0.40673
O7 0.00186 0.00111 0.00407
O8 -0.00379 -0.00719 -0.04254
O9 0.00278 0.00325 0.00158
O10 -0.00227 0.00129 0.00353
O11 -0.00120 0.00973 -0.00488
O12 -0.00187 0.00069 -0.00544
O13 -0.02236 0.01206 0.01285
O14 -0.01955 -0.02428 -0.01452
O15 -0.00037 -0.00004 0.00192
O16 -0.00424 0.00010 0.00402
O17 0.00204 0.00175 -0.00090
O18 -0.00223 -0.00277 -0.00119
O19 0.00267 -0.00220 -0.00274
O20 0.03334 0.02321 0.00082
O21 -0.00331 -0.00102 0.00289
O22 -0.00093 0.00239 0.00392
O23 0.00935 0.00676 -0.00399
O24 0.00559 -0.00032 0.00219
Cr1 -0.00168 -0.00586 -0.01271
Cr2 0.00313 -0.00957 0.00093
Cr3 -0.00142 -0.01040 0.00536
Cr4 -0.00006 -0.00129 0.00333
Cr5 -0.05412 0.32704 -0.35384
Cr6 0.00715 0.00433 -0.00242
Cu1 -0.00265 0.00569 -0.01131
Pa1 0.00439 0.00474 0.00883
Pa2 -0.00662 -0.01932 -0.00614

O7 moved by 0.01500 -0.00001 -0.00001
Li1 -0.00041 0.00071 -0.00038
O1 0.00003 -0.00279 -0.00087
O2 -0.00029 0.00426 0.00337
O3 0.00118 -0.00278 -0.00219
O4 -0.00077 0.00399 0.00170
O5 -0.00514 0.00225 0.00095
O6 0.00190 -0.00482 0.00443
O7 -0.07980 -0.01753 -0.05125
O8 0.00159 -0.00648 -0.00683
O9 0.00229 0.00324 -0.00211
O10 -0.00115 -0.00249 0.00354
O11 0.00055 0.00422 -0.00318
O12 -0.00150 -0.00345 0.00356
O13 0.00368 0.00010 0.00934
O14 -0.00414 -0.00410 0.00231
O15 -0.00359 0.00115 -0.00191
O16 0.00790 0.00983 -0.00091
O17 -0.00001 -0.00227 -0.00465
O18 0.00023 0.01176 0.02035
O19 -0.01024 -0.00523 -0.01798
O20 0.01424 0.00276 -0.01055
O21 0.00052 0.00006 -0.00095
O22 0.00023 0.00289 0.00573
O23 0.00688 0.00400 -0.00053
O24 0.01232 -0.01111 0.00443
Cr1 -0.00097 0.00029 -0.00370
Cr2 -0.00665 -0.00022 0.00493
Cr3 -0.00282 -0.00086 0.00008
Cr4 0.06937 0.02220 0.05175
Cr5 -0.00645 0.00186 0.00241
Cr6 0.00196 -0.00061 -0.00311
Cu1 -0.00102 -0.00019 -0.00114
Pa1 -0.00324 -0.00251 0.00365
Pa2 0.00331 -0.00814 -0.01025

O7 moved by -0.01500 0.00001 0.00001
Li1 -0.00073 0.00023 0.00117
O1 0.00006 -0.00247 -0.00082
O2 -0.00012 0.00451 0.00335
O3 -0.00051 -0.00371 -0.00284
O4 -0.00057 0.00433 0.00149
O5 0.00199 0.00721 -0.01055
O6 0.00196 -0.00423 0.00412
O7 0.08565 0.02354 0.06753
O8 -0.00575 0.00023 -0.00705
O9 0.00243 0.00336 -0.00340
O10 -0.00086 -0.00400 0.00291
O11 0.00125 0.00090 -0.00232
O12 -0.00332 -0.00280 -0.00005
O13 -0.00941 0.00365 -0.00736
O14 -0.00422 -0.00411 0.00213
O15 -0.00313 0.00112 -0.00116
O16 -0.00988 -0.01138 0.00403
O17 -0.00073 -0.00314 -0.00606
O18 -0.00479 -0.01506 -0.02111
O19 0.01623 0.00225 0.01469
O20 -0.00786 0.00222 0.01087
O21 -0.00015 -0.00017 -0.00016
O22 -0.00026 0.00245 0.00497
O23 0.00646 0.00345 -0.00090
O24 -0.00428 0.00830 -0.00003
Cr1 -0.00174 0.00023 -0.00443
Cr2 0.00992 0.00056 0.00166
Cr3 -0.00238 -0.00133 0.00344
Cr4 -0.07151 -0.02780 -0.05621
Cr5 0.00456 0.00220 0.00045
Cr6 0.00176 -0.00104 -0.00241
Cu1 -0.00049 -0.00048 -0.00099
Pa1 0.00843 0.00550 0.00058
Pa2 -0.00802 0.00546 0.00447

O7 moved by -0.00189 0.01488 0.00001
Li1 0.00047 0.00099 -0.00337
O1 0.00035 -0.00494 -0.00021
O2 -0.00015 0.00512 0.00317
O3 -0.00113 -0.00938 -0.00746
O4 -0.00140 0.00356 0.00214
O5 -0.00231 -0.03709 -0.01177
O6 0.00227 -0.00598 0.00525
O7 -0.00860 -0.15464 -0.17914
O8 -0.00614 -0.00702 -0.01575
O9 0.00093 -0.00110 0.00777
O10 -0.00640 0.01006 0.00135
O11 -0.00215 0.01364 -0.00487
O12 -0.00268 -0.00508 0.01073
O13 0.00644 -0.00593 0.00459
O14 -0.00365 -0.00424 0.00299
O15 -0.00555 0.00307 -0.00449
O16 0.01729 0.01277 -0.00514
O17 0.00671 0.00586 0.00466
O18 0.02617 0.02064 0.00792
O19 -0.01835 0.01980 0.01051
O20 -0.01008 -0.00530 0.00654
O21 0.00358 0.00212 -0.00485
O22 0.00211 0.00725 0.00994
O23 0.00901 0.00513 0.00056
O24 -0.01478 0.01332 -0.00487
Cr1 -0.00239 -0.00779 0.00197
Cr2 0.00293 -0.00030 0.02175
Cr3 -0.00525 -0.00070 -0.00868
Cr4 0.01518 0.14131 0.15939
Cr5 0.00026 0.01418 0.00736
Cr6 0.00065 0.00216 -0.00904
Cu1 -0.00119 0.00048 -0.00164
Pa1 0.00140 -0.02626 0.00889
Pa2 -0.00357 -0.00574 -0.01618

O7 moved by 0.00189 -0.01488 -0.00001
Li1 -0.00161 -0.00007 0.00419
O1 -0.00026 -0.00030 -0.00148
O2 -0.00026 0.00363 0.00354
O3 0.00185 0.00308 0.00255
O4 0.00008 0.00476 0.00104
O5 -0.00078 0.04585 0.00222
O6 0.00158 -0.00306 0.00330
O7 0.01187 0.16115 0.18805
O8 0.00213 0.00075 0.00210
O9 0.00383 0.00779 -0.01354
O10 0.00452 -0.01684 0.00514
O11 0.00398 -0.00864 -0.00061
O12 -0.00215 -0.00112 -0.00735
O13 -0.01243 0.00991 -0.00247
O14 -0.00471 -0.00398 0.00144
O15 -0.00110 -0.00084 0.00148
O16 -0.01975 -0.01444 0.00841
O17 -0.00761 -0.01145 -0.01556
O18 -0.03096 -0.02456 -0.00875
O19 0.02462 -0.02314 -0.01350
O20 0.01646 0.01054 -0.00593
O21 -0.00329 -0.00225 0.00381
O22 -0.00219 -0.00201 0.00066
O23 0.00429 0.00228 -0.00201
O24 0.02333 -0.01638 0.00942
Cr1 -0.00032 0.00846 -0.01021
Cr2 0.00031 0.00049 -0.01547
Cr3 0.00009 -0.00148 0.01239
Cr4 -0.01513 -0.14495 -0.15636
Cr5 -0.00205 -0.01033 -0.00461
Cr6 0.00307 -0.00384 0.00366
Cu1 -0.00033 -0.00115 -0.00047
Pa1 0.00389 0.02968 -0.00474
Pa2 -0.00095 0.00243 0.00971

O7 moved by -0.00070 -0.00513 0.01408
Li1 0.00121 0.00171 -0.00598
O1 0.00031 -0.00514 0.00046
O2 -0.00052 0.00096 0.00349
O3 -0.00072 -0.00817 -0.00712
O4 -0.00162 0.00297 0.00285
O5 0.00496 -0.01041 0.03746
O6 0.00259 -0.00707 0.00538
O7 -0.04502 -0.12798 -0.41660
O8 -0.00042 -0.00969 -0.01839
O9 0.00087 -0.00116 0.00823
O10 -0.00572 0.00721 0.00250
O11 -0.00216 0.01296 -0.00490
O12 -0.00265 -0.00528 0.01143
O13 0.01702 -0.00252 0.01568
O14 -0.00329 -0.00418 0.00365
O15 -0.00786 0.00257 -0.00638
O16 0.00640 0.00163 -0.00721
O17 0.00714 0.00674 0.00646
O18 0.03919 0.02879 -0.01865
O19 -0.03719 0.03085 -0.00475
O20 -0.02107 -0.00168 0.01243
O21 0.00631 0.00045 -0.00672
O22 0.00277 0.00879 0.01167
O23 0.01109 0.00672 0.00239
O24 -0.00121 -0.00022 -0.00463
Cr1 -0.00080 0.00132 0.00225
Cr2 0.00123 -0.00135 0.01790
Cr3 -0.00714 -0.00164 -0.01148
Cr4 0.03753 0.11398 0.38161
Cr5 0.00211 0.01894 0.01008
Cr6 0.00046 0.00245 -0.01226
Cu1 -0.00193 0.00124 -0.00177
Pa1 0.00032 -0.03148 0.01714
Pa2 -0.00216 -0.03235 -0.02620

O7 moved by 0.00070 0.00513 -0.01408
Li1 -0.00231 -0.00075 0.00672
O1 -0.00023 -0.00012 -0.00215
O2 0.00011 0.00783 0.00323
O3 0.00140 0.00167 0.00208
O4 0.00029 0.00530 0.00033
O5 -0.00781 0.01967 -0.04555
O6 0.00126 -0.00197 0.00316
O7 0.04564 0.12092 0.41034
O8 -0.00353 0.00328 0.00453
O9 0.00387 0.00780 -0.01381
O10 0.00377 -0.01379 0.00395
O11 0.00389 -0.00762 -0.00064
O12 -0.00220 -0.00094 -0.00795
O13 -0.02312 0.00621 -0.01391
O14 -0.00503 -0.00403 0.00079
O15 0.00117 -0.00028 0.00332
O16 -0.00823 -0.00284 0.01037
O17 -0.00792 -0.01218 -0.01720
O18 -0.04313 -0.03207 0.01684
O19 0.04250 -0.03358 0.00110
O20 0.02765 0.00667 -0.01193
O21 -0.00596 -0.00056 0.00561
O22 -0.00279 -0.00340 -0.00095
O23 0.00231 0.00077 -0.00379
O24 0.00899 -0.00220 0.00899
Cr1 -0.00190 -0.00080 -0.01045
Cr2 0.00207 0.00155 -0.01108
Cr3 0.00187 -0.00057 0.01502
Cr4 -0.03483 -0.10644 -0.36287
Cr5 -0.00400 -0.01486 -0.00730
Cr6 0.00324 -0.00412 0.00675
Cu1 0.00039 -0.00189 -0.00035
Pa1 0.00500 0.03416 -0.01288
Pa2 -0.00243 0.02916 0.01970

O8 moved by 0.01500 -0.00001 -0.00001
Li1 -0.00057 0.00056 0.00043
O1 0.00012 -0.00308 -0.00082
O2 0.00045 0.00530 0.00401
O3 0.00029 -0.00365 -0.00309
O4 -0.00056 0.00318 0.00145
O5 -0.00160 0.00390 -0.00417
O6 -0.00248 -0.00648 0.00543
O7 0.00586 -0.00125 0.00696
O8 -0.08451 -0.02519 -0.06937
O9 0.00312 0.00349 -0.00261
O10 -0.00145 -0.00136 0.00268
O11 0.00034 0.00462 -0.00267
O12 -0.00247 -0.00324 0.00278
O13 -0.01276 -0.00481 -0.01459
O14 -0.00379 -0.00316 0.00223
O15 0.00571 -0.00886 0.00098
O16 -0.00207 -0.00081 0.00226
O17 -0.00060 -0.00318 -0.00603
O18 0.00861 -0.00102 -0.01047
O19 0.00904 -0.00328 0.00629
O20 0.00309 0.01339 0.01949
O21 0.00921 0.01069 -0.00272
O22 0.00043 0.00326 0.00635
O23 0.00739 0.00403 -0.00060
O24 0.00489 -0.00155 0.00264
Cr1 -0.00954 -0.00067 -0.00260
Cr2 0.00220 -0.00020 0.00340
Cr3 -0.00337 -0.00057 0.00194
Cr4 -0.00584 -0.00189 0.00003
Cr5 0.06875 0.03299 0.06361
Cr6 0.00169 -0.00117 -0.00345
Cu1 -0.00064 0.00019 0.00068
Pa1 0.00871 -0.00816 -0.00796
Pa2 -0.00763 -0.00206 -0.00246

O8 moved by -0.01500 0.00001 0.00001
Li1 -0.00056 0.00039 0.00035
O1 -0.00002 -0.00221 -0.00087
O2 -0.00086 0.00345 0.00269
O3 0.00039 -0.00286 -0.00196
O4 -0.00078 0.00512 0.00176
O5 -0.00149 0.00534 -0.00536
O6 0.00639 -0.00273 0.00314
O7 -0.00148 0.00613 0.00596
O8 0.07876 0.01778 0.05228
O9 0.00161 0.00316 -0.00297
O10 -0.00054 -0.00509 0.00375
O11 0.00146 0.00055 -0.00284
O12 -0.00236 -0.00298 0.00072
O13 0.00703 0.00836 0.01658
O14 -0.00454 -0.00504 0.00222
O15 -0.01248 0.01137 -0.00407
O16 0.00016 -0.00051 0.00084
O17 -0.00019 -0.00225 -0.00473
O18 -0.01330 -0.00256 0.00956
O19 -0.00311 0.00013 -0.00961
O20 0.00310 -0.00870 -0.01930
O21 -0.00876 -0.01056 0.00159
O22 -0.00050 0.00208 0.00434
O23 0.00600 0.00343 -0.00080
O24 0.00310 -0.00104 0.00174
Cr1 0.00682 0.00121 -0.00546
Cr2 0.00106 0.00055 0.00326
Cr3 -0.00188 -0.00161 0.00159
Cr4 0.00516 -0.00192 -0.00063
Cr5 -0.06911 -0.02716 -0.05700
Cr6 0.00199 -0.00048 -0.00205
Cu1 -0.00089 -0.00085 -0.00277
Pa1 -0.00330 0.01061 0.01176
Pa2 0.00313 -0.00110 -0.00370

O8 moved by -0.00189 0.01488 0.00001
Li1 -0.00061 0.00111 0.00069
O1 -0.00012 -0.00351 -0.00036
O2 -0.00172 -0.00249 -0.00280
O3 0.00054 -0.00323 -0.00479
O4 -0.00033 0.00126 0.00214
O5 -0.00115 0.00220 -0.00208
O6 0.00055 -0.04094 -0.00516
O7 -0.00168 -0.00140 -0.00231
O8 -0.01276 -0.15951 -0.18590
O9 0.00239 0.00263 0.00327
O10 -0.00475 0.01049 0.00005
O11 -0.00639 0.02082 -0.00512
O12 -0.00417 -0.00810 0.01439
O13 -0.01870 0.01947 0.01190
O14 -0.00232 -0.00288 0.00340
O15 -0.02337 0.01734 -0.00802
O16 -0.00048 0.00103 -0.00053
O17 0.00083 0.00071 -0.00291
O18 -0.01572 -0.00972 0.00611
O19 0.01117 -0.00860 0.00166
O20 0.02837 0.02258 0.00708
O21 0.01843 0.01370 -0.00619
O22 0.00830 0.01311 0.01784
O23 0.00835 0.00423 -0.00005
O24 0.00440 0.00031 0.00086
Cr1 0.00084 -0.00094 0.01603
Cr2 0.00067 -0.00947 0.00921
Cr3 -0.00526 0.00240 -0.00371
Cr4 0.00129 0.01099 0.00428
Cr5 0.01434 0.14278 0.15853
Cr6 -0.00021 -0.00159 -0.01288
Cu1 -0.00121 0.00004 0.00122
Pa1 0.00280 -0.01007 -0.01811
Pa2 -0.00232 -0.02478 0.00228

O8 moved by 0.00189 -0.01488 -0.00001
Li1 -0.00050 -0.00016 0.00011
O1 0.00022 -0.00179 -0.00133
O2 0.00126 0.01102 0.00935
O3 0.00014 -0.00325 -0.00021
O4 -0.00101 0.00697 0.00104
O5 -0.00193 0.00701 -0.00742
O6 0.00336 0.03258 0.01349
O7 0.00592 0.00629 0.01500
O8 0.00987 0.15212 0.17669
O9 0.00235 0.00399 -0.00880
O10 0.00270 -0.01677 0.00634
O11 0.00801 -0.01524 -0.00045
O12 -0.00069 0.00178 -0.01060
O13 0.01287 -0.01571 -0.01025
O14 -0.00592 -0.00524 0.00106
O15 0.01605 -0.01458 0.00477
O16 -0.00143 -0.00234 0.00362
O17 -0.00160 -0.00608 -0.00778
O18 0.01098 0.00586 -0.00727
O19 -0.00499 0.00523 -0.00510
O20 -0.02204 -0.01737 -0.00680
O21 -0.01749 -0.01344 0.00492
O22 -0.00818 -0.00756 -0.00691
O23 0.00507 0.00326 -0.00135
O24 0.00359 -0.00288 0.00351
Cr1 -0.00354 0.00163 -0.02373
Cr2 0.00258 0.00959 -0.00250
Cr3 -0.00004 -0.00451 0.00714
Cr4 -0.00205 -0.01457 -0.00476
Cr5 -0.01720 -0.13929 -0.15969
Cr6 0.00384 -0.00013 0.00723
Cu1 -0.00039 -0.00074 -0.00318
Pa1 0.00246 0.01292 0.02234
Pa2 -0.00226 0.02136 -0.00844

O8 moved by -0.00070 -0.00513 0.01408
Li1 -0.00045 0.00155 -0.00127
O1 -0.00010 -0.00411 0.00001
O2 -0.00154 -0.00017 -0.00121
O3 0.00027 -0.00708 -0.00573
O4 -0.00051 0.00157 0.00296
O5 -0.00112 0.00034 0.00017
O6 0.00793 -0.01301 0.03556
O7 0.00314 -0.00426 -0.00518
O8 -0.04660 -0.12027 -0.38807
O9 0.00227 0.00247 0.00259
O10 -0.00361 0.00656 0.00100
O11 -0.00649 0.02005 -0.00458
O12 -0.00413 -0.00817 0.01500
O13 -0.03253 0.02680 -0.00265
O14 -0.00039 -0.00099 0.00481
O15 -0.00876 0.00254 -0.00844
O16 0.00038 -0.00114 -0.00112
O17 0.00122 0.00143 -0.00175
O18 -0.02392 -0.00363 0.01158
O19 0.01944 -0.00359 0.01317
O20 0.03695 0.02652 -0.01718
O21 0.00816 0.00314 -0.00936
O22 0.00855 0.01403 0.01943
O23 0.00886 0.00440 0.00064
O24 0.00370 -0.00092 -0.00019
Cr1 -0.00158 -0.00218 0.01042
Cr2 0.00232 -0.00093 0.00943
Cr3 -0.00558 0.00263 -0.00684
Cr4 0.00373 0.01429 0.00605
Cr5 0.03270 0.10779 0.35217
Cr6 -0.00147 -0.00239 -0.01395
Cu1 -0.00215 -0.00078 -0.00067
Pa1 0.00476 -0.03989 -0.02580
Pa2 -0.00346 -0.02259 0.00901

O8 moved by 0.00070 0.00513 -0.01408
Li1 -0.00066 -0.00061 0.00201
O1 0.00020 -0.00116 -0.00169
O2 0.00112 0.00892 0.00793
O3 0.00041 0.00059 0.00077
O4 -0.00081 0.00668 0.00023
O5 -0.00196 0.00888 -0.00967
O6 -0.00427 0.00400 -0.02845
O7 0.00102 0.00927 0.01800
O8 0.04616 0.12588 0.39194
O9 0.00248 0.00415 -0.00810
O10 0.00168 -0.01325 0.00549
O11 0.00823 -0.01477 -0.00095
O12 -0.00071 0.00190 -0.01141
O13 0.02732 -0.02335 0.00496
O14 -0.00797 -0.00726 -0.00040
O15 0.00221 -0.00042 0.00535
O16 -0.00226 -0.00018 0.00420
O17 -0.00200 -0.00688 -0.00898
O18 0.01899 0.00004 -0.01265
O19 -0.01314 0.00050 -0.01625
O20 -0.03133 -0.02177 0.01838
O21 -0.00783 -0.00336 0.00814
O22 -0.00855 -0.00863 -0.00865
O23 0.00450 0.00306 -0.00204
O24 0.00424 -0.00168 0.00453
Cr1 -0.00118 0.00286 -0.01869
Cr2 0.00093 0.00124 -0.00271
Cr3 0.00033 -0.00477 0.01031
Cr4 -0.00440 -0.01808 -0.00649
Cr5 -0.03786 -0.11504 -0.36726
Cr6 0.00518 0.00075 0.00838
Cu1 0.00058 0.00011 -0.00134
Pa1 0.00052 0.04268 0.03030
Pa2 -0.00118 0.01967 -0.01518

O9 moved by 0.01500 -0.00001 -0.00001
Li1 -0.00057 -0.00052 0.00022
O1 -0.00858 -0.00939 0.01073
O2 -0.00021 0.00461 0.00355
O3 0.00049 -0.00363 -0.00369
O4 -0.00204 0.00505 0.00175
O5 -0.00173 0.00531 -0.00516
O6 0.00217 -0.00476 0.00380
O7 0.00204 0.00104 0.00438
O8 -0.00124 -0.00307 -0.00704
O9 -0.07569 -0.01554 0.01526
O10 -0.00291 -0.00201 0.00476
O11 0.00058 0.00346 -0.00323
O12 0.00041 -0.00089 0.00619
O13 0.01191 -0.01200 -0.00562
O14 -0.00759 0.01548 -0.01920
O15 -0.00350 0.00120 -0.00193
O16 0.00257 -0.00011 -0.00120
O17 0.00841 0.00842 -0.00590
O18 -0.00225 -0.00191 -0.00052
O19 0.00330 -0.00229 -0.00188
O20 0.01000 0.01166 0.01243
O21 0.00086 -0.00004 -0.00143
O22 -0.00603 -0.00404 -0.00073
O23 0.00883 0.00401 -0.00040
O24 0.00072 -0.00054 -0.00098
Cr1 -0.00187 -0.00055 -0.00288
Cr2 0.00145 -0.00013 0.00608
Cr3 -0.00510 -0.00290 -0.00303
Cr4 -0.00057 -0.00170 0.00117
Cr5 -0.01074 0.00284 0.00194
Cr6 0.06476 -0.00018 -0.00136
Cu1 -0.00188 -0.00147 0.00070
Pa1 0.00578 0.00471 0.00340
Pa2 0.00826 -0.00013 -0.01016

O9 moved by -0.01500 0.00001 0.00001
Li1 -0.00054 0.00149 0.00056
O1 0.00872 0.00430 -0.01253
O2 -0.00020 0.00415 0.00316
O3 0.00019 -0.00287 -0.00134
O4 0.00071 0.00325 0.00144
O5 -0.00136 0.00394 -0.00438
O6 0.00169 -0.00430 0.00472
O7 0.00218 0.00398 0.00866
O8 -0.00276 -0.00330 -0.00696
O9 0.08057 0.02383 -0.02273
O10 0.00092 -0.00456 0.00172
O11 0.00120 0.00174 -0.00228
O12 -0.00531 -0.00539 -0.00279
O13 -0.01793 0.01600 0.00800
O14 -0.00080 -0.02316 0.02318
O15 -0.00319 0.00108 -0.00114
O16 -0.00441 -0.00120 0.00425
O17 -0.00932 -0.01409 -0.00470
O18 -0.00227 -0.00168 -0.00065
O19 0.00260 -0.00081 -0.00156
O20 -0.00382 -0.00655 -0.01167
O21 -0.00051 -0.00008 0.00032
O22 0.00606 0.00948 0.01158
O23 0.00454 0.00344 -0.00102
O24 0.00721 -0.00205 0.00534
Cr1 -0.00083 0.00112 -0.00528
Cr2 0.00180 0.00047 0.00058
Cr3 -0.00017 0.00068 0.00661
Cr4 -0.00019 -0.00220 -0.00198
Cr5 0.00902 0.00123 0.00122
Cr6 -0.06103 -0.00392 -0.00146
Cu1 0.00038 0.00076 -0.00282
Pa1 -0.00057 -0.00190 0.00082
Pa2 -0.01259 -0.00291 0.00315

O9 moved by -0.00189 0.01488 0.00001
Li1 -0.00073 -0.00544 -0.00139
O1 -0.01447 0.02265 -0.00884
O2 0.00019 0.00717 0.00635
O3 0.00000 -0.00392 -0.00335
O4 -0.00316 0.00793 0.00270
O5 -0.00137 0.00828 -0.00720
O6 0.00314 -0.00440 0.00459
O7 0.00205 -0.00177 0.00040
O8 -0.00193 -0.00391 -0.00818
O9 -0.00785 -0.25511 0.17740
O10 -0.00607 0.01743 -0.00794
O11 0.00027 0.00419 -0.00497
O12 -0.00052 -0.00659 0.01286
O13 0.00366 -0.00533 0.00433
O14 0.02291 0.00533 -0.00132
O15 -0.00699 0.00176 -0.00493
O16 0.00701 0.00098 -0.00641
O17 0.01581 0.01231 -0.00274
O18 -0.00208 -0.00150 -0.00003
O19 0.00401 -0.00330 -0.00117
O20 -0.00290 -0.00788 0.00539
O21 0.00581 0.00060 -0.00694
O22 -0.01495 -0.03221 -0.02211
O23 0.00498 0.00515 0.00016
O24 -0.00207 -0.00006 -0.00374
Cr1 -0.00227 -0.01193 0.00277
Cr2 0.00140 -0.00139 0.01190
Cr3 -0.00467 -0.00805 -0.01245
Cr4 -0.00090 -0.00461 0.00325
Cr5 -0.00143 0.00928 0.00057
Cr6 0.00512 0.23390 -0.18255
Cu1 -0.00187 -0.00274 -0.00117
Pa1 0.01345 0.01462 0.00965
Pa2 -0.01357 0.00854 0.04511

O9 moved by 0.00189 -0.01488 -0.00001
Li1 -0.00041 0.00635 0.00214
O1 0.01403 -0.02694 0.00665
O2 -0.00060 0.00156 0.00034
O3 0.00067 -0.00258 -0.00173
O4 0.00180 0.00036 0.00049
O5 -0.00171 0.00101 -0.00237
O6 0.00076 -0.00470 0.00396
O7 0.00217 0.00675 0.01258
O8 -0.00207 -0.00257 -0.00595
O9 0.01148 0.25338 -0.16961
O10 0.00413 -0.02408 0.01457
O11 0.00148 0.00111 -0.00059
O12 -0.00436 0.00042 -0.00937
O13 -0.00919 0.00887 -0.00230
O14 -0.03057 -0.01330 0.00575
O15 0.00031 0.00052 0.00186
O16 -0.00882 -0.00228 0.00942
O17 -0.01680 -0.01777 -0.00787
O18 -0.00244 -0.00209 -0.00115
O19 0.00191 0.00017 -0.00227
O20 0.00885 0.01262 -0.00493
O21 -0.00546 -0.00071 0.00581
O22 0.01463 0.03674 0.03251
O23 0.00840 0.00230 -0.00158
O24 0.00999 -0.00252 0.00805
Cr1 -0.00044 0.01250 -0.01088
Cr2 0.00185 0.00166 -0.00511
Cr3 -0.00052 0.00583 0.01599
Cr4 0.00013 0.00070 -0.00398
Cr5 -0.00035 -0.00481 0.00257
Cr6 -0.00021 -0.22671 0.16449
Cu1 0.00039 0.00196 -0.00092
Pa1 -0.00807 -0.01168 -0.00533
Pa2 0.00908 -0.01210 -0.05124

O9 moved by -0.00070 -0.00513 0.01408
Li1 0.00009 0.00963 0.00413
O1 0.02924 -0.03366 -0.01420
O2 -0.00092 0.00076 -0.00121
O3 0.00086 -0.00142 0.00043
O4 0.00353 0.00191 -0.00002
O5 -0.00176 -0.00237 0.00065
O6 -0.00103 0.00051 0.00121
O7 0.00276 0.01438 0.02372
O8 -0.00191 0.00277 0.00086
O9 0.03007 0.24820 -0.33063
O10 0.01118 -0.04289 0.01599
O11 0.00308 -0.00515 0.00293
O12 0.00106 0.00939 -0.01117
O13 -0.04016 0.03362 0.00307
O14 -0.04999 -0.02376 0.00028
O15 0.00305 0.00029 0.00480
O16 -0.02353 -0.00560 0.02269
O17 -0.02731 -0.03379 -0.02503
O18 -0.00186 -0.00086 -0.00038
O19 -0.00070 0.00347 -0.00116
O20 0.04574 0.04116 0.01477
O21 -0.01100 -0.00082 0.01248
O22 0.02909 0.03630 0.06905
O23 0.00647 0.00215 -0.00303
O24 0.02167 -0.00488 0.01879
Cr1 0.00137 0.02029 -0.01775
Cr2 0.00155 0.00633 -0.01738
Cr3 0.00043 0.00396 0.03371
Cr4 0.00116 -0.00116 -0.01345
Cr5 -0.00275 -0.03036 0.00232
Cr6 -0.01429 -0.21351 0.24201
Cu1 -0.00038 0.00293 -0.00235
Pa1 -0.01956 -0.02658 -0.02305
Pa2 0.00474 -0.01126 -0.01309

O9 moved by 0.00070 0.00513 -0.01408
Li1 -0.00122 -0.00872 -0.00334
O1 -0.03028 0.02903 0.01329
O2 0.00049 0.00790 0.00781
O3 -0.00018 -0.00501 -0.00542
O4 -0.00481 0.00647 0.00320
O5 -0.00133 0.01155 -0.01013
O6 0.00481 -0.00943 0.00713
O7 0.00146 -0.00913 -0.01037
O8 -0.00208 -0.00913 -0.01481
O9 -0.02607 -0.26415 0.34356
O10 -0.01279 0.03544 -0.00938
O11 -0.00134 0.01038 -0.00840
O12 -0.00570 -0.01521 0.01473
O13 0.03387 -0.02940 -0.00128
O14 0.04296 0.01584 0.00467
O15 -0.00963 0.00198 -0.00776
O16 0.02122 0.00420 -0.01924
O17 0.02580 0.02759 0.01355
O18 -0.00261 -0.00268 -0.00077
O19 0.00654 -0.00649 -0.00221
O20 -0.03897 -0.03556 -0.01432
O21 0.01119 0.00069 -0.01341
O22 -0.02923 -0.03096 -0.05919
O23 0.00678 0.00533 0.00157
O24 -0.01336 0.00222 -0.01414
Cr1 -0.00404 -0.01942 0.00943
Cr2 0.00169 -0.00603 0.02382
Cr3 -0.00567 -0.00643 -0.02946
Cr4 -0.00190 -0.00286 0.01240
Cr5 0.00111 0.03427 0.00090
Cr6 0.01959 0.23496 -0.27143
Cu1 -0.00113 -0.00387 0.00029
Pa1 0.02488 0.02937 0.02680
Pa2 -0.01005 0.00724 0.01193

O10 moved by 0.01500 -0.00001 -0.00001
Li1 -0.00006 0.00014 0.00382
O1 0.00080 -0.00428 -0.00152
O2 -0.00578 -0.00233 -0.01050
O3 0.00068 -0.00292 -0.00260
O4 -0.00296 0.00530 0.00119
O5 -0.00145 0.00451 -0.00448
O6 0.00248 -0.00639 0.00501
O7 0.00195 -0.00297 -0.00052
O8 -0.00245 -0.00698 -0.01121
O9 0.00047 -0.00205 0.00787
O10 -0.09836 0.03160 0.01353
O11 -0.00024 0.00780 -0.00233
O12 -0.00316 -0.00427 0.00508
O13 0.00673 -0.00735 0.00329
O14 -0.00431 -0.00414 0.00229
O15 0.00548 -0.02307 0.01839
O16 0.00567 0.00283 -0.00465
O17 0.02661 0.00220 0.01400
O18 -0.00472 -0.00507 0.00087
O19 0.00462 -0.00356 -0.00123
O20 -0.00760 -0.00481 0.00108
O21 -0.01947 0.01800 0.00258
O22 0.00168 0.00537 0.00978
O23 0.01573 0.00583 -0.00648
O24 -0.00060 0.00247 0.00297
Cr1 0.05908 0.02372 -0.01301
Cr2 -0.00138 -0.00489 0.00475
Cr3 -0.00765 -0.00987 -0.01024
Cr4 0.00086 0.00164 0.00152
Cr5 -0.00029 0.01085 0.00496
Cr6 0.00088 0.00241 -0.00819
Cu1 -0.00082 -0.00024 -0.00045
Pa1 0.00154 0.00482 -0.01398
Pa2 0.02605 -0.03432 -0.01160

O10 moved by -0.01500 0.00001 0.00001
Li1 -0.00106 0.00081 -0.00313
O1 -0.00072 -0.00096 -0.00016
O2 0.00540 0.01130 0.01745
O3 0.00000 -0.00359 -0.00243
O4 0.00171 0.00292 0.00202
O5 -0.00164 0.00475 -0.00507
O6 0.00136 -0.00263 0.00351
O7 0.00226 0.00807 0.01365
O8 -0.00153 0.00065 -0.00275
O9 0.00429 0.00872 -0.01357
O10 0.09672 -0.04193 -0.00592
O11 0.00203 -0.00268 -0.00320
O12 -0.00164 -0.00192 -0.00166
O13 -0.01253 0.01114 -0.00119
O14 -0.00402 -0.00406 0.00215
O15 -0.01234 0.02484 -0.02123
O16 -0.00761 -0.00420 0.00780
O17 -0.02815 -0.00768 -0.02526
O18 0.00022 0.00151 -0.00206
O19 0.00125 0.00050 -0.00222
O20 0.01396 0.00994 -0.00048
O21 0.02009 -0.01819 -0.00377
O22 -0.00174 -0.00006 0.00084
O23 -0.00242 0.00155 0.00504
O24 0.00853 -0.00517 0.00133
Cr1 -0.06120 -0.02055 0.00352
Cr2 0.00468 0.00529 0.00191
Cr3 0.00238 0.00788 0.01392
Cr4 -0.00162 -0.00559 -0.00236
Cr5 -0.00154 -0.00684 -0.00191
Cr6 0.00284 -0.00412 0.00277
Cu1 -0.00070 -0.00042 -0.00169
Pa1 0.00363 -0.00202 0.01850
Pa2 -0.03089 0.03273 0.00567

O10 moved by -0.00189 0.01488 0.00001
Li1 -0.00037 0.00177 -0.01137
O1 -0.00234 0.00341 0.00178
O2 0.00287 0.05151 0.03552
O3 0.00176 -0.00072 0.00086
O4 0.00503 -0.00014 0.00259
O5 -0.00214 0.00672 -0.00680
O6 0.00049 0.00177 0.00130
O7 0.00290 0.01681 0.02357
O8 -0.00006 0.01120 0.00917
O9 0.00387 0.02503 -0.03814
O10 0.04848 -0.38085 0.13181
O11 0.00552 -0.02188 -0.00402
O12 -0.00054 0.00070 -0.00968
O13 -0.02378 0.02601 -0.00361
O14 -0.00364 -0.00362 0.00238
O15 -0.06897 0.00768 -0.04694
O16 -0.01684 -0.00878 0.01686
O17 -0.02413 -0.02437 -0.03241
O18 0.00573 0.00931 -0.00541
O19 -0.00355 0.00784 -0.00508
O20 0.03139 0.03246 -0.00120
O21 0.06287 0.00157 -0.05655
O22 -0.00689 -0.00872 -0.01246
O23 -0.00245 -0.00208 0.00368
O24 0.02492 0.00048 0.03293
Cr1 -0.01551 0.28223 -0.10950
Cr2 -0.00858 0.01667 -0.01145
Cr3 0.00209 0.01283 0.02188
Cr4 -0.00224 -0.01690 -0.00396
Cr5 -0.00870 -0.03067 -0.01027
Cr6 0.00520 -0.01272 0.01810
Cu1 -0.00091 -0.00105 -0.00333
Pa1 -0.00479 -0.00932 0.06911
Pa2 -0.00669 0.00581 0.00065

O10 moved by 0.00189 -0.01488 -0.00001
Li1 -0.00073 -0.00099 0.01206
O1 0.00240 -0.00863 -0.00346
O2 -0.00349 -0.04411 -0.02920
O3 -0.00109 -0.00573 -0.00586
O4 -0.00632 0.00851 0.00065
O5 -0.00095 0.00250 -0.00268
O6 0.00334 -0.01069 0.00718
O7 0.00132 -0.01165 -0.01035
O8 -0.00392 -0.01747 -0.02311
O9 0.00090 -0.01817 0.03196
O10 -0.04896 0.39618 -0.14059
O11 -0.00382 0.02714 -0.00153
O12 -0.00432 -0.00705 0.01345
O13 0.01788 -0.02214 0.00571
O14 -0.00467 -0.00460 0.00207
O15 0.06332 -0.00512 0.04451
O16 0.01459 0.00734 -0.01349
O17 0.02326 0.01836 0.02145
O18 -0.01026 -0.01289 0.00425
O19 0.00947 -0.01095 0.00168
O20 -0.02473 -0.02703 0.00178
O21 -0.06355 -0.00099 0.05601
O22 0.00684 0.01405 0.02312
O23 0.01540 0.00948 -0.00495
O24 -0.01692 -0.00333 -0.02847
Cr1 0.01446 -0.30765 0.11508
Cr2 0.01211 -0.01637 0.01826
Cr3 -0.00705 -0.01483 -0.01847
Cr4 0.00145 0.01297 0.00300
Cr5 0.00680 0.03454 0.01334
Cr6 -0.00151 0.01095 -0.02347
Cu1 -0.00059 0.00035 0.00117
Pa1 0.01011 0.01222 -0.06531
Pa2 -0.00076 -0.00421 -0.00578

O10 moved by -0.00070 -0.00513 0.01408
Li1 -0.00039 -0.00267 0.00577
O1 0.00152 -0.00615 -0.00208
O2 -0.00477 -0.00776 -0.03894
O3 0.00047 -0.00283 -0.00218
O4 -0.00456 0.00910 0.00131
O5 -0.00127 0.00362 -0.00325
O6 0.00263 -0.00675 0.00486
O7 0.00214 -0.00369 -0.00009
O8 -0.00313 -0.01088 -0.01563
O9 0.00342 -0.01405 0.01729
O10 -0.00068 0.26611 -0.21028
O11 -0.00079 0.01228 -0.00192
O12 -0.00383 -0.00722 0.01148
O13 0.00449 -0.00748 0.00214
O14 -0.00551 -0.00508 0.00218
O15 0.03202 -0.00836 0.02214
O16 0.00695 0.00256 -0.00688
O17 0.01475 0.00367 0.00516
O18 -0.00588 -0.00690 0.00223
O19 0.00579 -0.00607 0.00073
O20 -0.00804 -0.01117 0.00043
O21 -0.03315 -0.01951 0.03593
O22 0.00387 0.00870 0.01576
O23 0.00058 0.00792 0.00449
O24 0.00534 0.00900 0.00738
Cr1 0.00751 -0.26306 0.17605
Cr2 -0.00249 -0.00633 0.00678
Cr3 0.00037 -0.00638 -0.00987
Cr4 0.00036 0.00436 -0.00041
Cr5 0.00318 0.01742 0.00878
Cr6 0.00076 0.00759 -0.01617
Cu1 -0.00046 -0.00058 -0.00005
Pa1 0.00806 0.00821 -0.03679
Pa2 -0.02924 0.04238 0.01364

O10 moved by 0.00070 0.00513 -0.01408
Li1 -0.00074 0.00359 -0.00492
O1 -0.00143 0.00086 0.00037
O2 0.00415 0.01651 0.04436
O3 0.00018 -0.00370 -0.00289
O4 0.00318 -0.00080 0.00187
O5 -0.00181 0.00561 -0.00628
O6 0.00123 -0.00233 0.00370
O7 0.00207 0.00864 0.01304
O8 -0.00088 0.00439 0.00149
O9 0.00123 0.02082 -0.02284
O10 -0.00277 -0.25518 0.21141
O11 0.00249 -0.00683 -0.00362
O12 -0.00102 0.00095 -0.00788
O13 -0.01006 0.01104 0.00000
O14 -0.00279 -0.00311 0.00226
O15 -0.03797 0.01046 -0.02478
O16 -0.00872 -0.00389 0.00988
O17 -0.01540 -0.00907 -0.01560
O18 0.00131 0.00325 -0.00338
O19 0.00017 0.00289 -0.00413
O20 0.01406 0.01601 0.00020
O21 0.03268 0.01887 -0.03620
O22 -0.00387 -0.00330 -0.00499
O23 0.01291 -0.00052 -0.00599
O24 0.00234 -0.01152 -0.00326
Cr1 -0.00873 0.24634 -0.17779
Cr2 0.00600 0.00652 0.00015
Cr3 -0.00558 0.00414 0.01313
Cr4 -0.00114 -0.00814 -0.00039
Cr5 -0.00495 -0.01307 -0.00559
Cr6 0.00290 -0.00921 0.01059
Cu1 -0.00106 -0.00008 -0.00207
Pa1 -0.00262 -0.00530 0.04051
Pa2 0.02463 -0.04488 -0.02038

O11 moved by 0.01500 -0.00001 -0.00001
Li1 -0.00044 0.00080 0.00017
O1 -0.00101 -0.00283 -0.00186
O2 0.00002 0.00425 0.00283
O3 -0.00383 -0.00750 -0.00837
O4 0.00057 0.00103 0.00052
O5 -0.00109 0.00250 -0.00278
O6 0.00164 -0.00497 0.00628
O7 0.00175 -0.00065 0.00210
O8 -0.00258 -0.01058 -0.01764
O9 0.00205 0.00265 -0.00063
O10 -0.00213 0.00133 0.00308
O11 -0.09689 0.03033 0.01349
O12 -0.00468 -0.00989 0.01562
O13 -0.00402 0.00217 0.00119
O14 0.00458 -0.00213 -0.00281
O15 -0.00931 0.00480 -0.00201
O16 -0.01385 0.01790 0.00026
O17 0.00071 -0.00092 -0.00289
O18 -0.01343 -0.00913 0.00032
O19 0.01194 -0.01027 0.00042
O20 0.00319 0.00169 0.00124
O21 0.00815 0.00327 -0.00789
O22 0.03080 0.01015 0.02919
O23 0.00742 0.00432 -0.00059
O24 0.00699 -0.02336 0.01808
Cr1 -0.00396 -0.00394 -0.00088
Cr2 0.05769 0.02975 -0.01145
Cr3 -0.00489 0.00354 -0.00394
Cr4 0.00035 0.00607 0.00217
Cr5 0.00129 0.00444 0.00496
Cr6 -0.00463 -0.00980 -0.01679
Cu1 -0.00075 0.00046 -0.00299
Pa1 0.03213 -0.03417 -0.00747
Pa2 -0.00376 -0.00135 -0.01092

O11 moved by -0.01500 0.00001 0.00001
Li1 -0.00068 0.00013 0.00059
O1 0.00102 -0.00238 0.00014
O2 -0.00043 0.00451 0.00389
O3 0.00450 0.00090 0.00339
O4 -0.00189 0.00722 0.00265
O5 -0.00199 0.00673 -0.00673
O6 0.00222 -0.00408 0.00227
O7 0.00246 0.00563 0.01088
O8 -0.00143 0.00408 0.00347
O9 0.00266 0.00394 -0.00484
O10 0.00015 -0.00782 0.00337
O11 0.09851 -0.02147 -0.01996
O12 -0.00019 0.00358 -0.01191
O13 -0.00173 0.00155 0.00092
O14 -0.01287 -0.00600 0.00729
O15 0.00264 -0.00240 -0.00097
O16 0.01186 -0.01913 0.00281
O17 -0.00148 -0.00449 -0.00781
O18 0.00873 0.00540 -0.00149
O19 -0.00596 0.00709 -0.00386
O20 0.00302 0.00332 -0.00063
O21 -0.00770 -0.00333 0.00668
O22 -0.03005 -0.00471 -0.01789
O23 0.00596 0.00315 -0.00081
O24 0.00103 0.02128 -0.01395
Cr1 0.00118 0.00445 -0.00723
Cr2 -0.05533 -0.03192 0.01917
Cr3 -0.00039 -0.00564 0.00738
Cr4 -0.00109 -0.00986 -0.00295
Cr5 -0.00307 -0.00029 -0.00179
Cr6 0.00838 0.00794 0.01107
Cu1 -0.00077 -0.00112 0.00078
Pa1 -0.02654 0.03544 0.01144
Pa2 -0.00074 -0.00174 0.00463

O11 moved by -0.00189 0.01488 0.00001
Li1 -0.00085 -0.00042 -0.00042
O1 0.00318 -0.00448 0.00026
O2 0.00161 0.00910 0.00880
O3 0.00339 0.03626 0.00682
O4 -0.00457 0.01453 0.00514
O5 -0.00273 0.01136 -0.01077
O6 0.00259 -0.00179 -0.00257
O7 0.00381 0.01418 0.02205
O8 0.00011 0.01590 0.01929
O9 0.00327 0.00512 -0.01074
O10 0.00435 -0.02769 0.00490
O11 0.03786 -0.35963 0.11837
O12 -0.00023 0.02247 -0.04145
O13 -0.00049 0.00405 -0.00134
O14 -0.01079 -0.00898 0.00495
O15 0.01967 0.00385 0.03260
O16 0.04322 -0.00033 -0.04064
O17 -0.00496 -0.01076 -0.01593
O18 0.02703 0.02890 -0.00226
O19 -0.01627 0.02058 -0.00590
O20 0.00345 0.00619 -0.00303
O21 -0.01652 -0.00689 0.01524
O22 -0.02914 -0.02510 -0.03281
O23 0.00406 0.00194 -0.00074
O24 -0.04447 0.00343 -0.03575
Cr1 -0.01420 0.01386 -0.02308
Cr2 -0.00719 0.28300 -0.09381
Cr3 0.00519 -0.01695 0.02222
Cr4 -0.00907 -0.03190 -0.00942
Cr5 -0.00598 -0.00857 -0.00621
Cr6 0.00796 0.01396 0.02387
Cu1 -0.00254 -0.00143 0.00693
Pa1 0.00836 -0.00289 0.00659
Pa2 -0.00910 -0.00087 0.03884

O11 moved by 0.00189 -0.01488 -0.00001
Li1 -0.00027 0.00143 0.00116
O1 -0.00313 -0.00083 -0.00193
O2 -0.00201 -0.00039 -0.00211
O3 -0.00261 -0.04102 -0.01059
O4 0.00336 -0.00646 -0.00199
O5 -0.00034 -0.00225 0.00138
O6 0.00127 -0.00711 0.01090
O7 0.00039 -0.00930 -0.00924
O8 -0.00414 -0.02250 -0.03369
O9 0.00149 0.00165 0.00491
O10 -0.00631 0.02117 0.00154
O11 -0.03807 0.34430 -0.11005
O12 -0.00464 -0.02898 0.04571
O13 -0.00544 -0.00016 0.00338
O14 0.00287 0.00082 -0.00064
O15 -0.02640 -0.00125 -0.03574
O16 -0.04399 -0.00170 0.04322
O17 0.00421 0.00537 0.00524
O18 -0.03201 -0.03293 0.00111
O19 0.02226 -0.02374 0.00247
O20 0.00291 -0.00105 0.00358
O21 0.01728 0.00691 -0.01667
O22 0.02921 0.03118 0.04391
O23 0.00927 0.00550 -0.00067
O24 0.05124 -0.00623 0.03954
Cr1 0.01119 -0.01332 0.01485
Cr2 0.00931 -0.25843 0.08743
Cr3 -0.01051 0.01503 -0.01888
Cr4 0.00848 0.02824 0.00866
Cr5 0.00430 0.01250 0.00961
Cr6 -0.00454 -0.01592 -0.02936
Cu1 0.00104 0.00112 -0.00928
Pa1 -0.00019 0.00078 -0.00344
Pa2 0.00452 -0.00249 -0.04431

O11 moved by -0.00070 -0.00513 0.01408
Li1 -0.00047 0.00051 -0.00003
O1 -0.00240 0.00023 -0.00170
O2 0.00004 0.00435 0.00372
O3 -0.00328 -0.00991 -0.02520
O4 0.00181 -0.00197 -0.00019
O5 -0.00108 0.00260 -0.00291
O6 0.00163 -0.00571 0.00834
O7 0.00115 -0.00328 -0.00134
O8 -0.00260 -0.01131 -0.01776
O9 0.00164 0.00064 0.00457
O10 -0.00229 0.00349 0.00314
O11 0.01274 0.22376 -0.19245
O12 -0.00135 -0.02284 0.02567
O13 -0.00467 0.00132 0.00286
O14 -0.00821 0.00107 0.00702
O15 -0.00274 0.01169 0.00391
O16 -0.02169 -0.01801 0.02750
O17 0.00248 0.00162 0.00144
O18 -0.01356 -0.01540 -0.00059
O19 0.00907 -0.00909 -0.00100
O20 0.00345 0.00142 0.00219
O21 0.00950 0.00276 -0.01027
O22 0.01710 0.01242 0.02133
O23 0.00706 0.00417 -0.00062
O24 0.02773 -0.00961 0.02021
Cr1 -0.00593 -0.00349 0.00087
Cr2 0.00276 -0.22783 0.15314
Cr3 -0.00587 0.00907 -0.01155
Cr4 0.00431 0.01073 0.00532
Cr5 0.00142 0.00550 0.00348
Cr6 0.00277 -0.00633 -0.01738
Cu1 -0.00074 -0.00305 -0.00645
Pa1 -0.03119 0.05051 0.02112
Pa2 0.00141 -0.00004 -0.02636

O11 moved by 0.00070 0.00513 -0.01408
Li1 -0.00065 0.00043 0.00078
O1 0.00252 -0.00551 0.00005
O2 -0.00043 0.00446 0.00307
O3 0.00408 0.00355 0.02148
O4 -0.00313 0.01029 0.00341
O5 -0.00201 0.00668 -0.00665
O6 0.00223 -0.00328 0.00010
O7 0.00308 0.00838 0.01446
O8 -0.00139 0.00500 0.00383
O9 0.00309 0.00599 -0.01017
O10 0.00038 -0.01029 0.00336
O11 -0.00994 -0.23431 0.19137
O12 -0.00339 0.01645 -0.02215
O13 -0.00111 0.00247 -0.00078
O14 -0.00024 -0.00922 -0.00250
O15 -0.00368 -0.00950 -0.00673
O16 0.02052 0.01722 -0.02510
O17 -0.00327 -0.00706 -0.01218
O18 0.00921 0.01197 -0.00062
O19 -0.00331 0.00614 -0.00248
O20 0.00278 0.00363 -0.00160
O21 -0.00923 -0.00284 0.00922
O22 -0.01731 -0.00712 -0.01095
O23 0.00625 0.00327 -0.00079
O24 -0.02039 0.00723 -0.01620
Cr1 0.00292 0.00416 -0.00931
Cr2 -0.00052 0.24361 -0.15217
Cr3 0.00069 -0.01126 0.01510
Cr4 -0.00509 -0.01483 -0.00618
Cr5 -0.00320 -0.00151 -0.00037
Cr6 0.00094 0.00473 0.01212
Cu1 -0.00075 0.00239 0.00419
Pa1 0.03649 -0.04828 -0.01616
Pa2 -0.00615 -0.00306 0.02058

O12 moved by 0.01500 -0.00001 -0.00001
Li1 -0.00054 -0.00075 -0.00001
O1 -0.00072 -0.00181 -0.00060
O2 -0.00027 0.00395 0.00217
O3 0.00034 -0.00307 -0.00242
O4 -0.01150 -0.00071 0.01434
O5 -0.00152 0.00385 -0.00416
O6 0.00174 -0.00385 0.00391
O7 0.00302 0.00234 0.00623
O8 -0.00206 -0.00497 -0.00949
O9 0.00526 0.00562 0.00187
O10 -0.00175 -0.00146 0.00235
O11 -0.00136 0.00457 -0.00109
O12 -0.08258 -0.03166 0.02951
O13 -0.00246 0.00085 0.00085
O14 -0.00259 -0.00417 0.00254
O15 -0.00619 0.00186 -0.00453
O16 -0.00043 -0.00057 0.00072
O17 -0.00753 -0.01106 -0.01296
O18 0.00482 0.00726 0.01076
O19 0.01782 -0.01529 -0.00905
O20 0.00297 0.00223 0.00038
O21 0.00322 0.00042 -0.00287
O22 0.00937 0.01489 0.00479
O23 0.00412 0.02484 -0.02300
O24 0.00407 -0.00121 0.00190
Cr1 -0.00145 -0.00065 -0.00078
Cr2 0.00100 -0.00100 0.00463
Cr3 0.06373 0.00756 -0.00477
Cr4 -0.01071 -0.00119 -0.00031
Cr5 -0.00111 0.00273 0.00339
Cr6 -0.00055 -0.00271 -0.00785
Cu1 -0.00034 -0.00063 -0.00126
Pa1 0.01232 0.00167 -0.00365
Pa2 0.00184 0.00211 -0.00151

O12 moved by -0.01500 0.00001 0.00001
Li1 -0.00056 0.00166 0.00077
O1 0.00080 -0.00345 -0.00108
O2 -0.00015 0.00481 0.00454
O3 0.00034 -0.00343 -0.00261
O4 0.01004 0.00888 -0.01110
O5 -0.00159 0.00539 -0.00532
O6 0.00212 -0.00520 0.00463
O7 0.00120 0.00265 0.00676
O8 -0.00194 -0.00143 -0.00453
O9 -0.00046 0.00104 -0.00730
O10 -0.00023 -0.00509 0.00411
O11 0.00315 0.00065 -0.00445
O12 0.07749 0.02376 -0.02409
O13 -0.00324 0.00285 0.00126
O14 -0.00575 -0.00402 0.00191
O15 -0.00050 0.00042 0.00145
O16 -0.00145 -0.00075 0.00236
O17 0.00668 0.00554 0.00206
O18 -0.00931 -0.01095 -0.01208
O19 -0.01167 0.01194 0.00537
O20 0.00320 0.00275 0.00023
O21 -0.00290 -0.00054 0.00177
O22 -0.00925 -0.00928 0.00578
O23 0.00931 -0.01794 0.02214
O24 0.00389 -0.00139 0.00246
Cr1 -0.00126 0.00119 -0.00734
Cr2 0.00225 0.00133 0.00205
Cr3 -0.06882 -0.00729 0.00564
Cr4 0.00989 -0.00266 -0.00056
Cr5 -0.00070 0.00142 -0.00027
Cr6 0.00428 0.00110 0.00227
Cu1 -0.00117 -0.00003 -0.00085
Pa1 -0.00730 0.00111 0.00870
Pa2 -0.00637 -0.00509 -0.00463

O12 moved by -0.00189 0.01488 0.00001
Li1 0.00035 -0.00593 -0.00005
O1 -0.00080 0.00131 0.00010
O2 -0.00053 0.00331 -0.00050
O3 0.00086 -0.00148 -0.00176
O4 -0.01869 0.03431 -0.00586
O5 -0.00181 0.00374 0.00006
O6 0.00245 -0.00120 0.00158
O7 0.00168 0.00057 0.00359
O8 -0.00213 -0.00791 -0.01380
O9 0.00428 -0.00023 0.00860
O10 -0.00206 0.00021 0.00034
O11 -0.00552 0.02728 -0.01508
O12 -0.01902 -0.26136 0.17643
O13 -0.00188 -0.00021 0.00151
O14 -0.00603 -0.00395 0.00298
O15 -0.00832 0.00232 -0.00692
O16 0.00272 -0.00014 -0.00375
O17 -0.01704 -0.03796 -0.03444
O18 -0.00552 -0.00968 0.00467
O19 0.00568 -0.00588 0.00242
O20 0.00324 0.00253 0.00090
O21 0.00718 0.00153 -0.00772
O22 0.01652 0.01850 0.00797
O23 0.03338 0.01288 -0.00249
O24 0.00209 -0.00090 -0.00050
Cr1 -0.00142 -0.00185 0.00588
Cr2 0.00066 -0.01276 0.01138
Cr3 0.01015 0.23121 -0.17065
Cr4 0.00022 0.00456 -0.00335
Cr5 -0.00134 0.00042 0.00530
Cr6 -0.00201 -0.00713 -0.01665
Cu1 0.00010 -0.00574 -0.00162
Pa1 -0.00699 0.00701 0.04743
Pa2 0.00955 0.01261 0.00401

O12 moved by 0.00189 -0.01488 -0.00001
Li1 -0.00151 0.00692 0.00085
O1 0.00094 -0.00657 -0.00179
O2 0.00012 0.00546 0.00727
O3 -0.00018 -0.00496 -0.00323
O4 0.01778 -0.02710 0.00948
O5 -0.00131 0.00559 -0.00971
O6 0.00139 -0.00789 0.00701
O7 0.00255 0.00455 0.00959
O8 -0.00187 0.00155 -0.00017
O9 0.00051 0.00679 -0.01412
O10 0.00008 -0.00679 0.00614
O11 0.00727 -0.02197 0.00939
O12 0.01577 0.26377 -0.18653
O13 -0.00385 0.00394 0.00061
O14 -0.00232 -0.00424 0.00147
O15 0.00170 -0.00006 0.00392
O16 -0.00461 -0.00117 0.00686
O17 0.01655 0.03333 0.02400
O18 0.00119 0.00629 -0.00570
O19 0.00009 0.00290 -0.00578
O20 0.00294 0.00246 -0.00029
O21 -0.00694 -0.00166 0.00670
O22 -0.01635 -0.01314 0.00259
O23 -0.02071 -0.00557 0.00108
O24 0.00587 -0.00169 0.00488
Cr1 -0.00128 0.00241 -0.01416
Cr2 0.00259 0.01304 -0.00475
Cr3 -0.01704 -0.24242 0.18707
Cr4 -0.00100 -0.00877 0.00256
Cr5 -0.00045 0.00375 -0.00228
Cr6 0.00565 0.00552 0.01113
Cu1 -0.00156 0.00521 -0.00045
Pa1 0.01219 -0.00367 -0.04329
Pa2 -0.01421 -0.01583 -0.01030

O12 moved by -0.00070 -0.00513 0.01408
Li1 -0.00254 0.01203 0.00243
O1 0.00239 -0.00724 -0.00271
O2 0.00047 0.00719 0.01180
O3 -0.00058 -0.00469 -0.00265
O4 0.03973 -0.03894 -0.01498
O5 -0.00348 0.01302 -0.01835
O6 0.00109 -0.01077 0.01056
O7 0.00388 0.01192 0.02046
O8 -0.00098 0.01038 0.01296
O9 0.00558 0.01519 -0.01585
O10 0.00259 -0.01508 0.01026
O11 0.01598 -0.04510 0.01133
O12 0.03659 0.27675 -0.35720
O13 -0.00534 0.00681 0.00188
O14 -0.00204 -0.00221 0.00041
O15 0.01217 -0.00246 0.01414
O16 -0.00752 -0.00099 0.01206
O17 0.03079 0.03199 0.06191
O18 0.03210 0.02919 0.01346
O19 -0.02333 0.02144 0.00046
O20 0.00274 0.00345 0.00054
O21 -0.02066 -0.00491 0.01899
O22 -0.02717 -0.03036 -0.01512
O23 -0.04010 -0.01602 -0.00417
O24 0.00630 -0.00156 0.00691
Cr1 -0.00195 0.00773 -0.02795
Cr2 0.00427 0.02180 -0.01260
Cr3 -0.03937 -0.24310 0.28049
Cr4 -0.00503 -0.03180 0.00248
Cr5 0.00000 0.00112 -0.01251
Cr6 0.00530 0.00428 0.02881
Cu1 -0.00237 0.00668 -0.00016
Pa1 0.00680 0.00612 -0.00990
Pa2 -0.02631 -0.03188 -0.02816

O12 moved by 0.00070 0.00513 -0.01408
Li1 0.00143 -0.01104 -0.00167
O1 -0.00231 0.00189 0.00103
O2 -0.00090 0.00151 -0.00516
O3 0.00127 -0.00167 -0.00228
O4 -0.04016 0.04639 0.01720
O5 0.00041 -0.00385 0.00896
O6 0.00277 0.00177 -0.00208
O7 0.00032 -0.00701 -0.00762
O8 -0.00305 -0.01707 -0.02740
O9 -0.00102 -0.00893 0.01022
O10 -0.00461 0.00875 -0.00389
O11 -0.01466 0.05145 -0.01705
O12 -0.03989 -0.25974 0.34192
O13 -0.00049 -0.00305 0.00015
O14 -0.00622 -0.00609 0.00407
O15 -0.01907 0.00479 -0.01740
O16 0.00566 -0.00031 -0.00903
O17 -0.03138 -0.03733 -0.07160
O18 -0.03719 -0.03338 -0.01450
O19 0.02964 -0.02497 -0.00359
O20 0.00351 0.00157 0.00004
O21 0.02127 0.00487 -0.02033
O22 0.02790 0.03653 0.02661
O23 0.05205 0.02330 0.00223
O24 0.00166 -0.00103 -0.00258
Cr1 -0.00073 -0.00729 0.02000
Cr2 -0.00104 -0.02197 0.01941
Cr3 0.03197 0.21719 -0.25282
Cr4 0.00424 0.02810 -0.00329
Cr5 -0.00174 0.00310 0.01588
Cr6 -0.00158 -0.00569 -0.03505
Cu1 0.00094 -0.00686 -0.00178
Pa1 -0.00069 -0.00252 0.00905
Pa2 0.02169 0.02857 0.02234

O13 moved by 0.01500 -0.00001 -0.00001
Li1 -0.00105 0.00083 0.00000
O1 -0.00030 -0.00378 -0.00081
O2 0.00064 0.00551 0.00267
O3 0.00080 -0.00254 -0.00582
O4 0.00236 -0.00571 0.00093
O5 -0.00163 0.00357 -0.00318
O6 0.00427 -0.02454 0.01800
O7 0.00862 0.01289 0.03207
O8 -0.01161 -0.02031 -0.04525
O9 0.01737 0.01171 -0.03879
O10 0.00866 -0.02311 0.00427
O11 -0.00026 0.00497 -0.00386
O12 -0.00203 -0.00207 -0.00041
O13 -0.27247 0.15772 0.05256
O14 0.00302 0.00141 0.00434
O15 0.00276 -0.00173 0.00116
O16 -0.02358 -0.00321 0.01879
O17 -0.01421 -0.02290 -0.02813
O18 0.00300 0.00123 -0.00237
O19 -0.00483 0.00264 -0.00409
O20 0.09130 0.04616 -0.00974
O21 -0.00329 -0.00121 0.00169
O22 -0.00172 0.00102 0.00328
O23 0.00787 0.00359 -0.00008
O24 0.01848 -0.00276 0.01267
Cr1 -0.00321 0.00790 -0.01090
Cr2 0.00629 -0.00275 -0.00301
Cr3 -0.00611 0.00970 0.01639
Cr4 0.00069 -0.01014 -0.01052
Cr5 0.19006 -0.12278 -0.03477
Cr6 -0.00200 -0.01588 0.00905
Cu1 -0.00150 0.00117 0.00599
Pa1 0.00399 0.01114 0.01562
Pa2 -0.02037 -0.01779 0.00227

O13 moved by -0.01500 0.00001 0.00001
Li1 -0.00006 0.00012 0.00077
O1 0.00023 -0.00141 -0.00076
O2 -0.00109 0.00312 0.00397
O3 -0.00013 -0.00388 0.00096
O4 -0.00367 0.01403 0.00225
O5 -0.00146 0.00565 -0.00634
O6 -0.00044 0.01625 -0.01067
O7 -0.00452 -0.00778 -0.01886
O8 0.00824 0.01403 0.03205
O9 -0.01244 -0.00505 0.03254
O10 -0.01058 0.01645 0.00223
O11 0.00203 0.00026 -0.00167
O12 -0.00281 -0.00415 0.00396
O13 0.27937 -0.16421 -0.05602
O14 -0.01130 -0.00967 0.00010
O15 -0.00948 0.00402 -0.00423
O16 0.02161 0.00204 -0.01584
O17 0.01322 0.01759 0.01734
O18 -0.00749 -0.00480 0.00118
O19 0.01077 -0.00578 0.00062
O20 -0.08644 -0.04152 0.01051
O21 0.00364 0.00109 -0.00279
O22 0.00169 0.00439 0.00747
O23 0.00549 0.00387 -0.00135
O24 -0.01037 0.00013 -0.00821
Cr1 0.00053 -0.00721 0.00280
Cr2 -0.00324 0.00298 0.00971
Cr3 0.00086 -0.01195 -0.01292
Cr4 -0.00144 0.00626 0.00978
Cr5 -0.20655 0.13909 0.04295
Cr6 0.00585 0.01386 -0.01456
Cu1 -0.00007 -0.00169 -0.00802
Pa1 0.00127 -0.00845 -0.01157
Pa2 0.01878 0.01229 -0.00735

O13 moved by -0.00189 0.01488 0.00001
Li1 0.00003 -0.00080 0.00117
O1 0.00201 -0.00328 -0.00382
O2 0.00192 0.01203 0.00702
O3 -0.00027 -0.00455 0.00041
O4 -0.00515 0.01510 0.00278
O5 -0.00126 0.00470 -0.00483
O6 -0.01664 0.01943 -0.00237
O7 -0.00058 -0.00689 -0.00449
O8 -0.00725 0.01588 0.03059
O9 -0.01328 -0.00647 0.03073
O10 -0.01133 0.02202 0.00123
O11 0.00133 0.00445 -0.00243
O12 -0.00344 -0.00539 0.00635
O13 0.19544 -0.19981 -0.03582
O14 -0.00921 -0.00892 0.00099
O15 -0.00788 0.00409 -0.00343
O16 0.02287 0.00792 -0.02446
O17 0.01194 0.02889 0.02295
O18 -0.00590 -0.00348 0.00143
O19 0.00780 -0.00391 0.00138
O20 -0.05646 -0.06454 0.00442
O21 0.00198 0.00147 -0.00170
O22 0.00112 0.00398 0.00693
O23 0.00685 0.00480 -0.00129
O24 -0.00903 0.00082 -0.00895
Cr1 0.00003 -0.01489 -0.00056
Cr2 -0.00827 0.00077 0.01487
Cr3 0.00022 -0.01471 -0.01909
Cr4 -0.00112 0.00380 0.00388
Cr5 -0.11175 0.15066 0.02709
Cr6 0.00430 0.01558 -0.01509
Cu1 0.00054 -0.00296 -0.00686
Pa1 0.00333 -0.01142 -0.01393
Pa2 0.00710 0.03563 -0.01510

O13 moved by 0.00189 -0.01488 -0.00001
Li1 -0.00115 0.00178 -0.00037
O1 -0.00207 -0.00190 0.00224
O2 -0.00236 -0.00340 -0.00040
O3 0.00096 -0.00185 -0.00531
O4 0.00394 -0.00698 0.00033
O5 -0.00183 0.00455 -0.00473
O6 0.01969 -0.02771 0.01020
O7 0.00461 0.01198 0.01725
O8 0.00324 -0.02195 -0.04372
O9 0.01821 0.01339 -0.03701
O10 0.00942 -0.02878 0.00528
O11 0.00043 0.00076 -0.00309
O12 -0.00137 -0.00073 -0.00293
O13 -0.19311 0.20046 0.03413
O14 0.00100 0.00075 0.00347
O15 0.00118 -0.00181 0.00038
O16 -0.02514 -0.00930 0.02793
O17 -0.01301 -0.03505 -0.03430
O18 0.00127 -0.00018 -0.00260
O19 -0.00180 0.00069 -0.00484
O20 0.06268 0.06879 -0.00408
O21 -0.00164 -0.00157 0.00061
O22 -0.00110 0.00146 0.00388
O23 0.00651 0.00266 -0.00014
O24 0.01715 -0.00347 0.01346
Cr1 -0.00272 0.01563 -0.00756
Cr2 0.01159 -0.00055 -0.00835
Cr3 -0.00552 0.01262 0.02306
Cr4 0.00040 -0.00755 -0.00452
Cr5 0.09955 -0.13994 -0.02116
Cr6 -0.00054 -0.01765 0.00965
Cu1 -0.00220 0.00249 0.00492
Pa1 0.00189 0.01415 0.01795
Pa2 -0.00814 -0.04181 0.01041

O13 moved by -0.00070 -0.00513 0.01408
Li1 -0.00053 0.00154 -0.00023
O1 -0.00330 -0.00133 0.00271
O2 -0.00117 0.00038 0.00099
O3 0.00084 -0.00268 -0.00279
O4 0.00024 0.00217 0.00143
O5 -0.00154 0.00373 -0.00352
O6 0.02185 -0.01465 -0.00774
O7 0.01041 0.00924 0.02496
O8 -0.01396 0.00048 -0.01778
O9 0.00006 0.00832 -0.00854
O10 0.00383 -0.01442 0.00351
O11 0.00096 -0.00048 -0.00175
O12 -0.00228 -0.00201 0.00137
O13 0.00447 0.03031 -0.09153
O14 -0.00316 -0.00397 0.00262
O15 -0.00274 0.00061 -0.00137
O16 -0.01165 -0.00899 0.01686
O17 -0.00554 -0.00988 -0.01484
O18 0.00052 0.00026 -0.00115
O19 -0.00123 0.00221 -0.00113
O20 0.01751 0.02248 -0.00522
O21 -0.00004 -0.00044 -0.00043
O22 0.00154 0.00507 0.00854
O23 0.00668 0.00349 -0.00053
O24 0.00799 -0.00219 0.00605
Cr1 -0.00130 0.00650 -0.00389
Cr2 0.00820 0.00218 -0.00486
Cr3 -0.00297 0.00113 0.00655
Cr4 -0.00036 -0.00694 -0.00744
Cr5 -0.06072 0.01592 0.06959
Cr6 0.00059 -0.00592 -0.00130
Cu1 -0.00208 0.00221 -0.00015
Pa1 0.00098 0.00225 0.00509
Pa2 0.02792 -0.04662 0.02597

O13 moved by 0.00070 0.00513 -0.01408
Li1 -0.00058 -0.00059 0.00100
O1 0.00347 -0.00388 -0.00461
O2 0.00075 0.00836 0.00572
O3 -0.00015 -0.00381 -0.00223
O4 -0.00157 0.00607 0.00175
O5 -0.00155 0.00552 -0.00600
O6 -0.01823 0.00579 0.01622
O7 -0.00592 -0.00406 -0.01149
O8 0.00988 -0.00681 0.00366
O9 0.00466 -0.00167 0.00298
O10 -0.00579 0.00782 0.00297
O11 0.00081 0.00565 -0.00376
O12 -0.00254 -0.00424 0.00217
O13 -0.01298 -0.02555 0.09521
O14 -0.00517 -0.00420 0.00183
O15 -0.00394 0.00165 -0.00169
O16 0.00956 0.00741 -0.01339
O17 0.00469 0.00438 0.00397
O18 -0.00500 -0.00382 -0.00004
O19 0.00705 -0.00527 -0.00233
O20 -0.01111 -0.01732 0.00577
O21 0.00039 0.00032 -0.00068
O22 -0.00159 0.00029 0.00218
O23 0.00670 0.00398 -0.00088
O24 -0.00003 -0.00043 -0.00169
Cr1 -0.00141 -0.00591 -0.00426
Cr2 -0.00480 -0.00184 0.01140
Cr3 -0.00230 -0.00324 -0.00296
Cr4 -0.00035 0.00296 0.00657
Cr5 0.06073 -0.01256 -0.06796
Cr6 0.00317 0.00428 -0.00431
Cu1 0.00056 -0.00286 -0.00181
Pa1 0.00428 0.00066 -0.00079
Pa2 -0.03168 0.04291 -0.03251

O14 moved by 0.01500 -0.00001 -0.00001
Li1 0.00259 0.00269 0.00093
O1 0.04353 -0.02474 -0.00704
O2 -0.00058 0.00467 0.00284
O3 0.00720 -0.00017 -0.01396
O4 0.00211 -0.00555 -0.00046
O5 -0.00282 0.00498 -0.00504
O6 0.00478 -0.00045 0.02221
O7 0.00215 0.00307 0.00768
O8 -0.00162 -0.00135 -0.00228
O9 -0.00078 0.02950 -0.04216
O10 -0.00113 -0.00279 0.00195
O11 0.00957 -0.00315 -0.00870
O12 -0.00086 -0.00482 0.00350
O13 0.00427 -0.00236 0.00095
O14 -0.50457 -0.21390 0.00677
O15 -0.00479 0.00111 -0.00256
O16 0.00378 -0.00029 -0.00242
O17 -0.00012 -0.00363 -0.00865
O18 -0.00132 -0.00065 -0.00022
O19 0.00104 0.00094 -0.00120
O20 -0.00487 -0.00378 0.00023
O21 -0.00108 0.00048 0.00237
O22 0.00842 0.02463 0.04045
O23 0.00941 0.00521 -0.00070
O24 0.00072 -0.00076 -0.00045
Cr1 0.00142 -0.00027 -0.00364
Cr2 -0.00194 0.00134 0.00724
Cr3 -0.00826 0.00209 0.00187
Cr4 0.00063 -0.00480 -0.00199
Cr5 -0.00288 0.00802 -0.00745
Cr6 0.44991 0.16814 -0.00205
Cu1 0.00233 0.01945 0.00154
Pa1 -0.01110 -0.00622 -0.00769
Pa2 -0.00515 0.00333 0.01815

O14 moved by -0.01500 0.00001 0.00001
Li1 -0.00385 -0.00170 -0.00014
O1 -0.04459 0.02048 0.00563
O2 0.00018 0.00405 0.00383
O3 -0.00653 -0.00623 0.00900
O4 -0.00344 0.01385 0.00364
O5 -0.00018 0.00405 -0.00431
O6 -0.00112 -0.00848 -0.01402
O7 0.00208 0.00200 0.00544
O8 -0.00238 -0.00507 -0.01177
O9 0.00605 -0.02359 0.03787
O10 -0.00083 -0.00379 0.00452
O11 -0.00786 0.00843 0.00313
O12 -0.00401 -0.00147 0.00012
O13 -0.01005 0.00613 0.00118
O14 0.52963 0.22103 -0.00293
O15 -0.00191 0.00117 -0.00051
O16 -0.00574 -0.00102 0.00556
O17 -0.00073 -0.00188 -0.00217
O18 -0.00327 -0.00300 -0.00095
O19 0.00495 -0.00413 -0.00223
O20 0.01113 0.00885 0.00038
O21 0.00148 -0.00060 -0.00355
O22 -0.00833 -0.01975 -0.03094
O23 0.00399 0.00225 -0.00072
O24 0.00725 -0.00183 0.00486
Cr1 -0.00417 0.00086 -0.00446
Cr2 0.00528 -0.00112 -0.00078
Cr3 0.00302 -0.00417 0.00169
Cr4 -0.00145 0.00105 0.00103
Cr5 0.00118 -0.00408 0.01078
Cr6 -0.48181 -0.18823 -0.00324
Cu1 -0.00128 -0.01697 -0.00323
Pa1 0.01664 0.00931 0.01203
Pa2 0.00066 -0.00642 -0.02472

O14 moved by -0.00189 0.01488 0.00001
Li1 0.00289 -0.00081 0.00004
O1 -0.01776 -0.03294 -0.00434
O2 -0.00035 0.00457 0.00321
O3 0.00599 -0.00206 -0.01384
O4 0.00140 0.00106 0.00103
O5 -0.00552 0.01100 -0.00908
O6 0.00540 -0.00287 0.02445
O7 0.00211 0.00231 0.00625
O8 -0.00111 -0.00215 -0.00377
O9 0.02168 0.01164 -0.01332
O10 -0.00101 -0.00286 0.00252
O11 0.00169 -0.00131 0.00182
O12 -0.00269 -0.00277 0.00363
O13 0.00172 -0.00175 -0.00004
O14 -0.15519 -0.15550 -0.00563
O15 -0.00380 0.00142 -0.00182
O16 0.00068 -0.00101 0.00016
O17 -0.00114 -0.00361 -0.00824
O18 -0.00044 0.00002 -0.00031
O19 0.00086 0.00068 -0.00127
O20 -0.00014 0.00084 -0.00022
O21 -0.00012 0.00026 0.00043
O22 0.01303 0.01048 0.01648
O23 0.00900 0.00543 -0.00065
O24 0.00340 -0.00129 0.00158
Cr1 -0.00062 -0.00056 -0.00403
Cr2 -0.00048 0.00595 0.00452
Cr3 -0.00512 -0.00172 0.00300
Cr4 0.00035 -0.00644 0.00105
Cr5 -0.00281 0.00814 -0.00277
Cr6 0.11373 0.12945 -0.00511
Cu1 0.01909 0.02862 0.00117
Pa1 -0.00169 -0.00428 -0.00435
Pa2 -0.00306 0.00203 0.00749

O14 moved by 0.00189 -0.01488 -0.00001
Li1 -0.00394 0.00169 0.00071
O1 0.01744 0.02806 0.00278
O2 -0.00006 0.00420 0.00353
O3 -0.00524 -0.00443 0.00871
O4 -0.00271 0.00734 0.00219
O5 0.00231 -0.00157 -0.00060
O6 -0.00148 -0.00623 -0.01564
O7 0.00211 0.00270 0.00678
O8 -0.00289 -0.00428 -0.01027
O9 -0.01746 -0.00518 0.00800
O10 -0.00096 -0.00370 0.00395
O11 0.00006 0.00656 -0.00736
O12 -0.00213 -0.00346 -0.00011
O13 -0.00747 0.00548 0.00215
O14 0.14574 0.14391 0.00968
O15 -0.00290 0.00087 -0.00125
O16 -0.00258 -0.00031 0.00295
O17 0.00035 -0.00182 -0.00250
O18 -0.00404 -0.00357 -0.00087
O19 0.00501 -0.00377 -0.00216
O20 0.00631 0.00415 0.00082
O21 0.00047 -0.00036 -0.00153
O22 -0.01330 -0.00515 -0.00577
O23 0.00443 0.00204 -0.00077
O24 0.00459 -0.00131 0.00280
Cr1 -0.00209 0.00108 -0.00413
Cr2 0.00370 -0.00563 0.00216
Cr3 -0.00011 -0.00046 0.00052
Cr4 -0.00111 0.00247 -0.00182
Cr5 0.00106 -0.00396 0.00585
Cr6 -0.11019 -0.12966 -0.00056
Cu1 -0.01833 -0.02770 -0.00306
Pa1 0.00695 0.00708 0.00860
Pa2 -0.00153 -0.00509 -0.01374

O14 moved by -0.00070 -0.00513 0.01408
Li1 -0.00143 -0.00013 0.00122
O1 -0.00258 0.00606 -0.00477
O2 0.00002 0.00499 0.00435
O3 -0.00601 -0.00565 0.01017
O4 -0.00150 0.00622 0.00147
O5 0.00108 -0.00142 -0.00138
O6 0.00566 -0.00063 0.01449
O7 0.00219 0.00327 0.00821
O8 -0.00234 -0.00265 -0.00558
O9 -0.02428 -0.00804 -0.00082
O10 -0.00090 -0.00331 0.00361
O11 -0.00483 0.00647 0.00139
O12 -0.00216 -0.00233 -0.00058
O13 -0.00312 0.00259 0.00160
O14 0.09798 0.06009 -0.06094
O15 -0.00250 0.00133 -0.00048
O16 -0.00327 -0.00093 0.00394
O17 -0.00089 -0.00334 -0.00479
O18 -0.00348 -0.00289 -0.00069
O19 0.00457 -0.00322 -0.00189
O20 0.00262 0.00193 0.00228
O21 -0.00005 -0.00009 -0.00061
O22 0.01517 0.00645 -0.00829
O23 0.00585 0.00315 -0.00087
O24 0.00506 -0.00178 0.00435
Cr1 -0.00230 -0.00034 -0.00560
Cr2 0.00381 -0.00273 -0.00127
Cr3 -0.00134 -0.00128 0.00281
Cr4 -0.00134 0.00177 -0.00311
Cr5 -0.00137 0.00348 -0.00409
Cr6 -0.08128 -0.06134 0.06069
Cu1 -0.00312 -0.00775 -0.00393
Pa1 0.00599 0.00189 0.00313
Pa2 0.00010 0.00014 -0.01400

O14 moved by 0.00070 0.00513 -0.01408
Li1 0.00032 0.00110 -0.00045
O1 0.00272 -0.01140 0.00307
O2 -0.00043 0.00376 0.00235
O3 0.00690 -0.00072 -0.01539
O4 0.00015 0.00215 0.00175
O5 -0.00423 0.01078 -0.00820
O6 -0.00168 -0.00830 -0.00599
O7 0.00202 0.00175 0.00482
O8 -0.00168 -0.00380 -0.00850
O9 0.02840 0.01430 -0.00475
O10 -0.00107 -0.00323 0.00285
O11 0.00677 -0.00138 -0.00706
O12 -0.00265 -0.00390 0.00410
O13 -0.00264 0.00118 0.00051
O14 -0.10806 -0.06911 0.06671
O15 -0.00420 0.00095 -0.00260
O16 0.00139 -0.00038 -0.00088
O17 0.00010 -0.00210 -0.00594
O18 -0.00102 -0.00068 -0.00049
O19 0.00131 0.00013 -0.00154
O20 0.00352 0.00300 -0.00165
O21 0.00040 -0.00002 -0.00050
O22 -0.01522 -0.00126 0.01904
O23 0.00752 0.00430 -0.00055
O24 0.00290 -0.00081 -0.00002
Cr1 -0.00040 0.00089 -0.00254
Cr2 -0.00062 0.00309 0.00806
Cr3 -0.00386 -0.00091 0.00071
Cr4 0.00059 -0.00572 0.00232
Cr5 -0.00036 0.00069 0.00720
Cr6 0.08722 0.06118 -0.06738
Cu1 0.00131 0.00675 0.00199
Pa1 -0.00077 0.00095 0.00112
Pa2 -0.00466 -0.00325 0.00783

O15 moved by 0.01500 -0.00001 -0.00001
Li1 0.00022 0.00106 -0.00742
O1 -0.00038 -0.00048 0.00114
O2 -0.00275 0.03450 0.03428
O3 -0.00013 -0.00233 -0.00320
O4 0.00176 0.00341 0.00302
O5 -0.00156 0.00284 -0.00246
O6 0.00269 -0.00179 0.00213
O7 0.00188 0.00024 0.00085
O8 0.00708 -0.02207 -0.01930
O9 0.00221 -0.00040 0.00264
O10 0.00811 -0.06840 0.01701
O11 -0.00525 0.02509 0.00549
O12 -0.00527 -0.00857 0.01639
O13 0.00328 -0.00195 0.00062
O14 -0.00560 -0.00474 0.00282
O15 -0.40823 0.04536 -0.17294
O16 0.00426 0.00287 -0.00155
O17 0.00529 -0.00015 -0.00149
O18 -0.01281 -0.01112 0.00224
O19 0.01023 -0.00688 -0.00170
O20 -0.00243 -0.00232 0.00020
O21 0.08103 0.00635 -0.05045
O22 0.00625 0.00988 0.01024
O23 0.00261 0.00227 0.00062
O24 -0.00386 -0.00193 -0.00528
Cr1 0.36372 -0.02761 0.16613
Cr2 0.00877 -0.01637 0.01061
Cr3 -0.00133 0.00292 -0.00514
Cr4 0.00496 0.00314 0.00275
Cr5 -0.00174 0.00639 0.01524
Cr6 0.00419 -0.00093 -0.00972
Cu1 -0.00117 -0.00077 -0.00155
Pa1 -0.04326 0.00296 -0.01832
Pa2 -0.02275 0.02953 0.00612

O15 moved by -0.01500 0.00001 0.00001
Li1 -0.00136 -0.00014 0.00821
O1 0.00046 -0.00478 -0.00284
O2 0.00294 -0.02674 -0.02810
O3 0.00081 -0.00418 -0.00184
O4 -0.00310 0.00490 0.00018
O5 -0.00152 0.00643 -0.00709
O6 0.00116 -0.00713 0.00642
O7 0.00235 0.00478 0.01215
O8 -0.01107 0.01535 0.00510
O9 0.00251 0.00699 -0.00814
O10 -0.00965 0.06263 -0.01065
O11 0.00666 -0.01977 -0.01124
O12 0.00040 0.00226 -0.01264
O13 -0.00896 0.00563 0.00149
O14 -0.00272 -0.00347 0.00162
O15 0.43158 -0.04702 0.18771
O16 -0.00617 -0.00419 0.00462
O17 -0.00605 -0.00530 -0.00918
O18 0.00814 0.00763 -0.00361
O19 -0.00407 0.00358 -0.00168
O20 0.00859 0.00729 0.00043
O21 -0.08139 -0.00645 0.04969
O22 -0.00616 -0.00439 0.00061
O23 0.01070 0.00517 -0.00200
O24 0.01180 -0.00074 0.00961
Cr1 -0.39732 0.03254 -0.19169
Cr2 -0.00542 0.01690 -0.00373
Cr3 -0.00384 -0.00504 0.00850
Cr4 -0.00593 -0.00709 -0.00344
Cr5 0.00004 -0.00244 -0.01208
Cr6 -0.00051 -0.00074 0.00413
Cu1 -0.00034 0.00011 -0.00058
Pa1 0.04926 -0.00009 0.02248
Pa2 0.01818 -0.03251 -0.01240

O15 moved by -0.00189 0.01488 0.00001
Li1 -0.00054 0.00024 0.00277
O1 0.00025 -0.00317 -0.00132
O2 0.02287 -0.01618 0.00293
O3 0.00050 -0.00193 -0.00180
O4 -0.00077 0.00378 0.00134
O5 -0.00167 0.00666 -0.00672
O6 0.00181 -0.00621 0.00528
O7 0.00216 0.00475 0.00945
O8 -0.01295 0.01358 0.00088
O9 0.00245 0.00440 -0.00411
O10 -0.02615 0.00830 -0.00857
O11 0.00524 0.00275 0.00877
O12 -0.00134 -0.00116 -0.00339
O13 -0.00644 0.00489 0.00136
O14 -0.00403 -0.00375 0.00245
O15 0.09455 -0.08484 0.03475
O16 -0.00031 0.00189 0.00258
O17 -0.00224 -0.00326 -0.00843
O18 0.00313 0.00820 -0.00956
O19 0.00214 -0.00020 -0.00184
O20 0.00569 0.00510 0.00010
O21 -0.01626 -0.00671 0.01546
O22 -0.00259 -0.00040 0.00353
O23 0.00763 0.00408 -0.00142
O24 0.00511 0.00163 0.00382
Cr1 -0.08638 0.07899 -0.04319
Cr2 -0.00052 -0.00410 -0.00188
Cr3 -0.00312 -0.00156 0.00636
Cr4 -0.00550 -0.00844 -0.00036
Cr5 0.00015 -0.00196 -0.00865
Cr6 0.00123 -0.00084 -0.00125
Cu1 -0.00068 -0.00034 -0.00086
Pa1 0.01341 0.01152 0.00495
Pa2 0.00316 -0.01574 -0.00341

O15 moved by 0.00189 -0.01488 -0.00001
Li1 -0.00058 0.00070 -0.00204
O1 -0.00015 -0.00210 -0.00036
O2 -0.02324 0.02500 0.00368
O3 0.00017 -0.00459 -0.00325
O4 -0.00056 0.00452 0.00187
O5 -0.00142 0.00257 -0.00280
O6 0.00207 -0.00281 0.00323
O7 0.00207 0.00027 0.00359
O8 0.00939 -0.02049 -0.01502
O9 0.00228 0.00221 -0.00144
O10 0.02362 -0.01496 0.01471
O11 -0.00343 0.00237 -0.01408
O12 -0.00348 -0.00509 0.00691
O13 0.00080 -0.00124 0.00074
O14 -0.00433 -0.00446 0.00200
O15 -0.10247 0.08869 -0.03802
O16 -0.00151 -0.00315 0.00051
O17 0.00145 -0.00219 -0.00231
O18 -0.00777 -0.01197 0.00861
O19 0.00370 -0.00284 -0.00160
O20 0.00045 -0.00017 0.00052
O21 0.01687 0.00661 -0.01677
O22 0.00256 0.00574 0.00716
O23 0.00571 0.00338 0.00002
O24 0.00281 -0.00416 0.00053
Cr1 0.08510 -0.07952 0.03577
Cr2 0.00376 0.00445 0.00849
Cr3 -0.00209 -0.00060 -0.00286
Cr4 0.00481 0.00458 -0.00046
Cr5 -0.00196 0.00611 0.01189
Cr6 0.00249 -0.00081 -0.00425
Cu1 -0.00084 -0.00033 -0.00127
Pa1 -0.00851 -0.00855 -0.00094
Pa2 -0.00778 0.01281 -0.00273

O15 moved by -0.00070 -0.00513 0.01408
Li1 -0.00036 0.00068 -0.00544
O1 -0.00032 -0.00136 0.00061
O2 0.01182 0.01829 0.02080
O3 -0.00028 -0.00223 -0.00302
O4 0.00027 0.00400 0.00313
O5 -0.00146 0.00158 -0.00137
O6 0.00172 0.00014 0.00215
O7 0.00176 -0.00096 0.00003
O8 0.00339 -0.01317 -0.01764
O9 0.00198 -0.00002 0.00231
O10 0.02514 -0.04234 0.01542
O11 -0.00059 0.03322 0.00969
O12 -0.00535 -0.00885 0.01598
O13 0.00038 -0.00035 0.00073
O14 -0.00505 -0.00456 0.00297
O15 -0.16628 0.04012 -0.16152
O16 0.00272 -0.00091 -0.00264
O17 0.00288 -0.00236 0.00048
O18 -0.01244 -0.02049 0.01150
O19 0.00782 -0.00746 -0.00092
O20 0.00048 -0.00021 0.00002
O21 0.02497 0.00901 -0.05289
O22 0.00589 0.01070 0.01136
O23 0.00323 0.00207 0.00156
O24 -0.00146 -0.00217 -0.00313
Cr1 0.11589 -0.02766 0.12878
Cr2 0.00564 -0.01284 0.01530
Cr3 -0.00025 0.00370 -0.00986
Cr4 0.00792 0.00853 0.00165
Cr5 -0.00143 0.00175 0.01200
Cr6 0.00339 -0.00067 -0.00966
Cu1 -0.00093 -0.00063 -0.00197
Pa1 -0.01698 -0.00764 0.00885
Pa2 -0.01413 0.02306 0.00472

O15 moved by 0.00070 0.00513 -0.01408
Li1 -0.00075 0.00026 0.00611
O1 0.00040 -0.00389 -0.00227
O2 -0.01259 -0.00946 -0.01397
O3 0.00094 -0.00424 -0.00200
O4 -0.00158 0.00429 0.00009
O5 -0.00163 0.00759 -0.00809
O6 0.00210 -0.00911 0.00635
O7 0.00246 0.00592 0.01286
O8 -0.00738 0.00669 0.00339
O9 0.00274 0.00659 -0.00778
O10 -0.02759 0.03567 -0.00907
O11 0.00223 -0.02715 -0.01503
O12 0.00047 0.00251 -0.01221
O13 -0.00607 0.00405 0.00137
O14 -0.00328 -0.00365 0.00149
O15 0.16427 -0.03744 0.15744
O16 -0.00457 -0.00045 0.00566
O17 -0.00363 -0.00306 -0.01113
O18 0.00754 0.01623 -0.01229
O19 -0.00181 0.00423 -0.00245
O20 0.00569 0.00518 0.00058
O21 -0.02425 -0.00906 0.05175
O22 -0.00579 -0.00516 -0.00050
O23 0.01008 0.00537 -0.00293
O24 0.00930 -0.00049 0.00738
Cr1 -0.12319 0.02796 -0.13754
Cr2 -0.00225 0.01301 -0.00830
Cr3 -0.00497 -0.00580 0.01317
Cr4 -0.00851 -0.01219 -0.00236
Cr5 -0.00032 0.00231 -0.00881
Cr6 0.00032 -0.00100 0.00402
Cu1 -0.00059 -0.00003 -0.00017
Pa1 0.02280 0.01016 -0.00391
Pa2 0.00942 -0.02586 -0.01082

O16 moved by 0.01500 -0.00001 -0.00001
Li1 -0.00032 0.00150 0.00124
O1 -0.00101 -0.00274 -0.00217
O2 -0.00012 0.00393 0.00258
O3 -0.01485 -0.02671 -0.01581
O4 0.00213 -0.00034 -0.00122
O5 -0.00051 0.00007 -0.00271
O6 0.00047 -0.00420 0.00762
O7 0.01101 0.02246 0.02210
O8 -0.00311 -0.00288 -0.00552
O9 0.00588 0.01182 -0.02357
O10 0.00576 -0.01855 0.00648
O11 -0.01167 0.04471 -0.01052
O12 -0.00190 0.00065 -0.00387
O13 -0.02575 0.02336 -0.00358
O14 0.00061 -0.00185 0.00079
O15 0.00195 0.00243 0.00311
O16 -0.26161 -0.02988 0.18162
O17 -0.01090 -0.01651 -0.02988
O18 0.00401 0.00266 -0.00065
O19 -0.00043 -0.00005 -0.00160
O20 0.02036 0.01706 0.00094
O21 0.00083 -0.00493 0.00165
O22 -0.00051 0.00285 0.00662
O23 0.00677 0.00412 -0.00128
O24 0.07564 -0.00615 0.02838
Cr1 -0.00704 0.00413 -0.00830
Cr2 0.22202 0.01518 -0.15839
Cr3 -0.00345 0.00460 0.01751
Cr4 -0.00436 -0.00426 -0.01505
Cr5 0.00785 -0.00973 -0.00275
Cr6 -0.00109 -0.00759 0.00314
Cu1 -0.00114 -0.00076 -0.00589
Pa1 0.01259 -0.01224 -0.00489
Pa2 -0.02809 -0.01218 0.01391

O16 moved by -0.01500 0.00001 0.00001
Li1 -0.00080 -0.00055 -0.00046
O1 0.00114 -0.00257 0.00048
O2 -0.00029 0.00481 0.00413
O3 0.01630 0.02101 0.01121
O4 -0.00341 0.00855 0.00439
O5 -0.00256 0.00911 -0.00679
O6 0.00339 -0.00476 0.00081
O7 -0.00680 -0.01712 -0.00883
O8 -0.00089 -0.00355 -0.00848
O9 -0.00107 -0.00506 0.01765
O10 -0.00751 0.01147 0.00004
O11 0.01403 -0.04001 0.00488
O12 -0.00292 -0.00688 0.00741
O13 0.01946 -0.01933 0.00572
O14 -0.00890 -0.00635 0.00364
O15 -0.00848 -0.00010 -0.00611
O16 0.27422 0.02963 -0.19375
O17 0.00981 0.01088 0.01904
O18 -0.00846 -0.00620 -0.00054
O19 0.00629 -0.00301 -0.00183
O20 -0.01380 -0.01187 -0.00035
O21 -0.00060 0.00479 -0.00267
O22 0.00049 0.00255 0.00410
O23 0.00663 0.00336 -0.00015
O24 -0.06835 0.00355 -0.02365
Cr1 0.00427 -0.00338 -0.00007
Cr2 -0.23487 -0.01652 0.18023
Cr3 -0.00187 -0.00672 -0.01389
Cr4 0.00358 0.00041 0.01414
Cr5 -0.00960 0.01374 0.00576
Cr6 0.00475 0.00584 -0.00852
Cu1 -0.00048 0.00018 0.00360
Pa1 -0.00731 0.01473 0.00921
Pa2 0.02464 0.00934 -0.02033

O16 moved by -0.00189 0.01488 0.00001
Li1 -0.00042 0.00036 -0.00031
O1 0.00018 -0.00280 -0.00078
O2 0.00000 0.00551 0.00479
O3 -0.01385 -0.01111 0.00731
O4 -0.00109 0.00502 0.00182
O5 -0.00105 0.00297 -0.00388
O6 0.00161 -0.00324 0.00347
O7 0.01167 0.01511 0.01296
O8 -0.00201 -0.00158 -0.00713
O9 0.00246 0.00394 -0.00468
O10 0.00164 -0.00894 0.00363
O11 0.02069 0.00026 -0.01818
O12 -0.00239 -0.00307 0.00231
O13 -0.00260 0.00751 -0.00422
O14 -0.00441 -0.00470 0.00202
O15 -0.00054 0.00392 -0.00111
O16 0.00228 -0.06510 -0.00476
O17 -0.00049 -0.00268 0.00218
O18 0.00146 0.00189 -0.00061
O19 0.00097 0.00056 -0.00175
O20 0.00190 0.00295 -0.00001
O21 -0.00390 0.00333 0.00128
O22 -0.00071 0.00251 0.00278
O23 0.00703 0.00381 -0.00051
O24 0.00070 -0.00663 0.00671
Cr1 -0.00175 0.00200 -0.00936
Cr2 -0.01891 0.06178 0.01358
Cr3 -0.00305 -0.00228 -0.00082
Cr4 -0.00343 -0.00577 -0.00743
Cr5 0.00202 -0.00343 0.00380
Cr6 0.00229 -0.00037 -0.00036
Cu1 -0.00118 -0.00066 -0.00124
Pa1 0.00388 -0.01420 0.00721
Pa2 0.00101 0.01313 -0.00870

O16 moved by 0.00189 -0.01488 -0.00001
Li1 -0.00070 0.00059 0.00108
O1 -0.00009 -0.00248 -0.00092
O2 -0.00041 0.00325 0.00191
O3 0.01434 0.00444 -0.01205
O4 -0.00024 0.00327 0.00136
O5 -0.00203 0.00625 -0.00564
O6 0.00225 -0.00582 0.00510
O7 -0.00716 -0.00977 0.00019
O8 -0.00200 -0.00483 -0.00695
O9 0.00226 0.00267 -0.00081
O10 -0.00365 0.00251 0.00283
O11 -0.01926 0.00491 0.01307
O12 -0.00243 -0.00317 0.00122
O13 -0.00309 -0.00366 0.00616
O14 -0.00393 -0.00351 0.00243
O15 -0.00623 -0.00169 -0.00197
O16 -0.00627 0.06399 0.00914
O17 -0.00029 -0.00271 -0.01298
O18 -0.00593 -0.00544 -0.00057
O19 0.00490 -0.00365 -0.00169
O20 0.00418 0.00195 0.00062
O21 0.00437 -0.00353 -0.00243
O22 0.00069 0.00287 0.00798
O23 0.00635 0.00366 -0.00090
O24 0.00745 0.00396 -0.00214
Cr1 -0.00096 -0.00154 0.00131
Cr2 0.02496 -0.06145 -0.00939
Cr3 -0.00219 0.00011 0.00436
Cr4 0.00264 0.00188 0.00656
Cr5 -0.00374 0.00756 -0.00064
Cr6 0.00140 -0.00129 -0.00518
Cu1 -0.00035 0.00000 -0.00094
Pa1 0.00139 0.01723 -0.00311
Pa2 -0.00624 -0.01657 0.00302

O16 moved by -0.00070 -0.00513 0.01408
Li1 -0.00078 -0.00087 -0.00075
O1 0.00070 -0.00241 0.00060
O2 -0.00042 0.00402 0.00313
O3 -0.00223 0.01702 0.01761
O4 -0.00362 0.00815 0.00434
O5 -0.00246 0.00935 -0.00680
O6 0.00371 -0.00555 0.00170
O7 -0.00431 -0.01026 -0.00832
O8 -0.00123 -0.00566 -0.01038
O9 -0.00050 -0.00541 0.01757
O10 -0.00823 0.01339 -0.00089
O11 -0.00626 -0.04054 0.01527
O12 -0.00322 -0.00857 0.01067
O13 0.01507 -0.02432 0.01076
O14 -0.00822 -0.00588 0.00398
O15 -0.00762 0.00071 -0.00613
O16 0.20398 0.04003 -0.23502
O17 0.00681 0.01592 0.02944
O18 -0.00662 -0.00541 -0.00056
O19 0.00503 -0.00267 -0.00172
O20 -0.00989 -0.01040 -0.00003
O21 0.00408 0.00181 -0.00628
O22 0.00167 0.00238 0.00940
O23 0.00830 0.00434 -0.00018
O24 -0.04109 0.00925 -0.05041
Cr1 0.00065 -0.00483 0.00393
Cr2 -0.14549 -0.03309 0.20827
Cr3 -0.00438 -0.00735 -0.01744
Cr4 0.00249 -0.00229 0.01162
Cr5 -0.01246 0.01853 0.00499
Cr6 0.00397 0.00530 -0.01379
Cu1 -0.00048 0.00013 0.00072
Pa1 -0.00833 0.02648 0.00761
Pa2 0.02138 -0.00132 -0.00287

O16 moved by 0.00070 0.00513 -0.01408
Li1 -0.00035 0.00183 0.00154
O1 -0.00058 -0.00289 -0.00231
O2 0.00001 0.00474 0.00361
O3 0.00284 -0.02310 -0.02207
O4 0.00236 0.00004 -0.00119
O5 -0.00064 -0.00015 -0.00273
O6 0.00012 -0.00341 0.00678
O7 0.00845 0.01530 0.02157
O8 -0.00277 -0.00073 -0.00356
O9 0.00528 0.01219 -0.02347
O10 0.00648 -0.02050 0.00738
O11 0.00762 0.04517 -0.02034
O12 -0.00159 0.00239 -0.00725
O13 -0.02135 0.02885 -0.00896
O14 -0.00005 -0.00230 0.00045
O15 0.00108 0.00164 0.00315
O16 -0.19326 -0.04151 0.23071
O17 -0.00782 -0.02188 -0.04092
O18 0.00208 0.00180 -0.00063
O19 0.00086 -0.00044 -0.00172
O20 0.01631 0.01558 0.00060
O21 -0.00393 -0.00188 0.00533
O22 -0.00171 0.00303 0.00125
O23 0.00501 0.00311 -0.00122
O24 0.04884 -0.01173 0.05398
Cr1 -0.00340 0.00559 -0.01240
Cr2 0.13580 0.03315 -0.19246
Cr3 -0.00082 0.00530 0.02121
Cr4 -0.00320 -0.00151 -0.01244
Cr5 0.01096 -0.01469 -0.00204
Cr6 -0.00031 -0.00706 0.00848
Cu1 -0.00112 -0.00075 -0.00304
Pa1 0.01352 -0.02384 -0.00324
Pa2 -0.02475 -0.00136 -0.00404

O17 moved by 0.01500 -0.00001 -0.00001
Li1 0.00023 -0.00372 0.00141
O1 -0.00155 -0.00048 -0.00056
O2 0.00023 0.00189 -0.00089
O3 0.00047 -0.00149 -0.00025
O4 -0.02524 0.01723 -0.00764
O5 -0.00120 0.00414 -0.00199
O6 0.00171 -0.00174 0.00261
O7 0.00249 0.00981 0.01726
O8 -0.00220 -0.00201 -0.00488
O9 0.01129 0.02104 -0.02440
O10 0.02680 -0.02396 0.01337
O11 0.00197 -0.00188 -0.00127
O12 -0.00950 -0.02098 0.02813
O13 -0.01665 0.01273 -0.00116
O14 -0.00386 -0.00482 0.00145
O15 0.00239 -0.00002 0.00184
O16 -0.01135 -0.00210 0.00830
O17 -0.10797 -0.05225 -0.06415
O18 -0.00032 -0.00029 0.00150
O19 0.00065 -0.00049 0.00044
O20 0.01380 0.01129 -0.00118
O21 -0.00265 -0.00094 0.00241
O22 -0.00298 -0.00160 0.00085
O23 0.01466 0.01810 0.02395
O24 0.01097 -0.00295 0.00842
Cr1 -0.00583 0.01426 -0.00856
Cr2 0.00174 0.00145 -0.00267
Cr3 0.07202 0.01230 0.01418
Cr4 -0.00128 -0.00485 -0.00871
Cr5 0.00185 -0.00545 0.00038
Cr6 0.00264 -0.00655 0.00869
Cu1 0.00034 -0.00254 -0.00225
Pa1 0.00696 0.00884 -0.01819
Pa2 0.01938 0.00800 0.01357

O17 moved by -0.01500 0.00001 0.00001
Li1 -0.00134 0.00460 -0.00063
O1 0.00163 -0.00477 -0.00113
O2 -0.00063 0.00682 0.00751
O3 0.00021 -0.00498 -0.00473
O4 0.02391 -0.00899 0.01096
O5 -0.00188 0.00512 -0.00751
O6 0.00213 -0.00726 0.00591
O7 0.00174 -0.00468 -0.00407
O8 -0.00179 -0.00440 -0.00915
O9 -0.00641 -0.01409 0.01843
O10 -0.02792 0.01681 -0.00661
O11 -0.00020 0.00707 -0.00423
O12 0.00466 0.01460 -0.02427
O13 0.01071 -0.00887 0.00321
O14 -0.00448 -0.00341 0.00299
O15 -0.00895 0.00226 -0.00481
O16 0.00930 0.00074 -0.00513
O17 0.10573 0.04576 0.05181
O18 -0.00415 -0.00327 -0.00263
O19 0.00523 -0.00261 -0.00384
O20 -0.00749 -0.00619 0.00179
O21 0.00292 0.00082 -0.00346
O22 0.00290 0.00688 0.00981
O23 -0.00119 -0.01102 -0.02607
O24 -0.00288 0.00032 -0.00397
Cr1 0.00309 -0.01344 0.00033
Cr2 0.00151 -0.00113 0.00923
Cr3 -0.07744 -0.01393 -0.00959
Cr4 0.00049 0.00090 0.00779
Cr5 -0.00363 0.00947 0.00274
Cr6 0.00109 0.00485 -0.01406
Cu1 -0.00182 0.00195 0.00011
Pa1 -0.00164 -0.00589 0.02211
Pa2 -0.02340 -0.01008 -0.01882

O17 moved by -0.00189 0.01488 0.00001
Li1 0.00044 -0.00567 0.00015
O1 -0.00171 0.00046 -0.00036
O2 -0.00083 0.00355 -0.00020
O3 0.00024 -0.00048 0.00090
O4 -0.01171 0.02828 0.02225
O5 -0.00128 0.00437 -0.00172
O6 0.00117 0.00038 0.00148
O7 0.00251 0.01034 0.01842
O8 -0.00243 0.00000 -0.00166
O9 0.01250 0.01761 -0.02612
O10 0.00046 -0.02150 0.00133
O11 0.00252 -0.00471 -0.00112
O12 -0.00972 -0.03745 0.02137
O13 -0.02139 0.03027 0.00356
O14 -0.00507 -0.00503 0.00125
O15 -0.00152 0.00107 -0.00155
O16 -0.01329 -0.00223 0.01946
O17 -0.03567 -0.13511 -0.12952
O18 0.00076 0.00113 0.00188
O19 0.00041 0.00009 0.00074
O20 0.01343 0.01215 -0.00064
O21 -0.00138 -0.00034 -0.00016
O22 -0.00412 -0.00356 -0.00012
O23 0.02617 0.01201 0.00491
O24 0.01140 -0.00329 0.00961
Cr1 -0.00108 0.00792 -0.00277
Cr2 0.00607 0.00275 -0.00630
Cr3 0.01616 0.10230 0.08492
Cr4 -0.00191 -0.00661 -0.01025
Cr5 0.00923 -0.01394 -0.00271
Cr6 0.00359 -0.00686 0.01073
Cu1 0.00100 -0.00475 -0.00266
Pa1 0.00677 0.00834 -0.01779
Pa2 -0.00173 0.00847 0.00267

O17 moved by 0.00189 -0.01488 -0.00001
Li1 -0.00158 0.00658 0.00061
O1 0.00180 -0.00572 -0.00132
O2 0.00039 0.00524 0.00690
O3 0.00044 -0.00599 -0.00591
O4 0.01028 -0.02039 -0.01976
O5 -0.00180 0.00489 -0.00779
O6 0.00267 -0.00937 0.00702
O7 0.00171 -0.00526 -0.00530
O8 -0.00158 -0.00636 -0.01229
O9 -0.00758 -0.01091 0.02025
O10 -0.00244 0.01487 0.00502
O11 -0.00074 0.00986 -0.00439
O12 0.00497 0.03148 -0.01777
O13 0.01532 -0.02586 -0.00136
O14 -0.00326 -0.00319 0.00319
O15 -0.00520 0.00122 -0.00155
O16 0.01126 0.00084 -0.01621
O17 0.03507 0.12917 0.12186
O18 -0.00524 -0.00468 -0.00304
O19 0.00547 -0.00317 -0.00416
O20 -0.00724 -0.00718 0.00125
O21 0.00174 0.00024 -0.00097
O22 0.00406 0.00885 0.01081
O23 -0.01296 -0.00456 -0.00652
O24 -0.00336 0.00067 -0.00517
Cr1 -0.00160 -0.00744 -0.00531
Cr2 -0.00278 -0.00240 0.01292
Cr3 -0.02219 -0.10489 -0.08420
Cr4 0.00113 0.00266 0.00938
Cr5 -0.01077 0.01795 0.00574
Cr6 0.00013 0.00518 -0.01616
Cu1 -0.00246 0.00422 0.00052
Pa1 -0.00148 -0.00549 0.02195
Pa2 -0.00219 -0.01110 -0.00823

O17 moved by -0.00070 -0.00513 0.01408
Li1 0.00031 -0.00526 0.00170
O1 -0.00094 -0.00131 -0.00089
O2 -0.00015 0.00160 -0.00275
O3 0.00015 0.00047 0.00243
O4 -0.02489 0.02889 -0.00002
O5 -0.00108 0.00400 -0.00081
O6 0.00165 -0.00285 0.00209
O7 0.00261 0.00878 0.01680
O8 -0.00244 -0.00221 -0.00469
O9 -0.00247 -0.00092 -0.01120
O10 0.01441 -0.01823 0.00576
O11 0.00252 -0.00416 -0.00008
O12 -0.00626 -0.01805 0.04792
O13 -0.01660 0.01548 -0.00121
O14 -0.00694 -0.00684 0.00194
O15 -0.00090 -0.00117 0.00326
O16 -0.01875 0.00432 0.03050
O17 -0.03164 -0.07429 -0.27695
O18 0.00023 0.00010 0.00279
O19 0.00079 -0.00047 0.00091
O20 0.01218 0.01118 -0.00011
O21 -0.00289 -0.00225 0.00532
O22 -0.00287 -0.00030 0.00659
O23 0.03200 0.01322 -0.01151
O24 0.00849 -0.00185 0.00629
Cr1 -0.00336 0.01399 -0.00674
Cr2 0.01190 0.00128 -0.01178
Cr3 0.04342 0.07671 0.24578
Cr4 -0.00170 -0.00524 -0.01041
Cr5 0.00406 -0.00606 -0.00018
Cr6 0.00509 0.00056 0.00025
Cu1 0.00120 -0.00269 -0.00175
Pa1 0.00648 0.01131 -0.03014
Pa2 -0.02360 -0.03773 -0.00910

O17 moved by 0.00070 0.00513 -0.01408
Li1 -0.00143 0.00629 -0.00094
O1 0.00108 -0.00402 -0.00080
O2 -0.00027 0.00717 0.00949
O3 0.00054 -0.00694 -0.00745
O4 0.02412 -0.02112 0.00346
O5 -0.00202 0.00525 -0.00875
O6 0.00221 -0.00621 0.00646
O7 0.00159 -0.00383 -0.00387
O8 -0.00156 -0.00425 -0.00944
O9 0.00721 0.00736 0.00585
O10 -0.01646 0.01182 0.00057
O11 -0.00077 0.00945 -0.00546
O12 0.00141 0.01207 -0.04586
O13 0.01093 -0.01196 0.00325
O14 -0.00142 -0.00140 0.00254
O15 -0.00583 0.00344 -0.00633
O16 0.01676 -0.00549 -0.02715
O17 0.03431 0.07731 0.27808
O18 -0.00481 -0.00374 -0.00401
O19 0.00514 -0.00264 -0.00435
O20 -0.00608 -0.00628 0.00074
O21 0.00327 0.00213 -0.00642
O22 0.00294 0.00578 0.00430
O23 -0.01941 -0.00589 0.01062
O24 -0.00056 -0.00072 -0.00200
Cr1 0.00067 -0.01358 -0.00137
Cr2 -0.00861 -0.00102 0.01849
Cr3 -0.05174 -0.08703 -0.25438
Cr4 0.00098 0.00140 0.00970
Cr5 -0.00592 0.01035 0.00337
Cr6 -0.00141 -0.00207 -0.00607
Cu1 -0.00274 0.00224 -0.00038
Pa1 -0.00134 -0.00862 0.03471
Pa2 0.01921 0.03471 0.00340

O18 moved by 0.01500 -0.00001 -0.00001
Li1 -0.00298 0.00100 0.00837
O1 -0.00085 0.00159 -0.00214
O2 -0.00028 0.00177 0.00095
O3 0.00137 -0.00082 -0.00023
O4 0.00350 0.00149 0.00001
O5 -0.01537 0.03115 -0.04087
O6 0.00141 -0.00444 0.00425
O7 0.00485 0.03153 0.06066
O8 0.00897 -0.01536 -0.03394
O9 0.00238 0.00348 -0.00230
O10 -0.00344 0.00445 0.00210
O11 -0.01033 0.03114 -0.00510
O12 0.00459 -0.00565 0.03839
O13 0.00239 -0.00110 0.00319
O14 -0.00319 -0.00217 0.00167
O15 -0.01388 0.00523 -0.01113
O16 0.00530 0.00387 -0.00113
O17 0.00153 0.00054 -0.00140
O18 -0.30763 -0.19600 0.00084
O19 0.10758 -0.06117 -0.00083
O20 -0.00744 -0.00323 0.00377
O21 0.01062 -0.00048 -0.00719
O22 0.00979 0.01228 0.01694
O23 -0.00133 -0.00010 -0.00390
O24 -0.00109 0.00132 0.00084
Cr1 0.00511 -0.00024 0.00129
Cr2 0.00096 -0.01603 0.01192
Cr3 0.00290 0.01275 -0.01066
Cr4 0.21664 0.15280 0.00452
Cr5 0.00446 0.01504 0.01141
Cr6 0.00158 -0.00805 -0.00530
Cu1 -0.00054 -0.00106 0.00066
Pa1 -0.02814 0.02812 -0.02144
Pa2 0.00056 -0.02369 -0.02420

O18 moved by -0.01500 0.00001 0.00001
Li1 0.00187 -0.00008 -0.00760
O1 0.00092 -0.00682 0.00045
O2 -0.00013 0.00698 0.00577
O3 -0.00066 -0.00559 -0.00477
O4 -0.00481 0.00681 0.00316
O5 0.01316 -0.02218 0.03224
O6 0.00243 -0.00460 0.00430
O7 -0.00026 -0.02662 -0.04851
O8 -0.01289 0.00876 0.01950
O9 0.00235 0.00311 -0.00324
O10 0.00149 -0.01104 0.00436
O11 0.01180 -0.02553 -0.00041
O12 -0.00958 -0.00065 -0.03427
O13 -0.00809 0.00480 -0.00107
O14 -0.00515 -0.00605 0.00278
O15 0.00708 -0.00311 0.00815
O16 -0.00717 -0.00517 0.00421
O17 -0.00230 -0.00598 -0.00932
O18 0.31818 0.20657 -0.00200
O19 -0.10220 0.05778 -0.00240
O20 0.01353 0.00820 -0.00309
O21 -0.00997 0.00039 0.00592
O22 -0.00964 -0.00680 -0.00610
O23 0.01455 0.00753 0.00243
O24 0.00904 -0.00390 0.00352
Cr1 -0.00800 0.00087 -0.00949
Cr2 0.00227 0.01614 -0.00519
Cr3 -0.00797 -0.01475 0.01419
Cr4 -0.23541 -0.17246 -0.00532
Cr5 -0.00611 -0.01085 -0.00839
Cr6 0.00211 0.00639 -0.00029
Cu1 -0.00101 0.00039 -0.00278
Pa1 0.03574 -0.02327 0.02524
Pa2 -0.00518 0.02069 0.01803

O18 moved by -0.00189 0.01488 0.00001
Li1 -0.00192 0.00107 0.00629
O1 -0.00075 0.00053 -0.00184
O2 -0.00046 0.00156 0.00062
O3 0.00085 0.00219 0.00011
O4 0.00199 0.00139 -0.00023
O5 0.01338 0.02812 -0.02363
O6 0.00204 -0.00549 0.00499
O7 0.01503 0.02306 0.04115
O8 -0.00267 -0.00936 -0.00828
O9 0.00225 0.00356 -0.00177
O10 -0.00395 0.00648 0.00174
O11 -0.00495 0.02927 -0.00638
O12 0.00577 -0.00975 0.02834
O13 -0.00053 0.00097 0.00263
O14 -0.00311 -0.00239 0.00190
O15 -0.01140 0.00957 -0.01710
O16 0.00269 0.00301 -0.00018
O17 0.00084 -0.00004 -0.00265
O18 -0.15915 -0.18362 -0.00133
O19 0.04753 -0.06626 -0.00171
O20 -0.00188 0.00172 0.00331
O21 0.00653 0.00116 -0.00613
O22 0.00651 0.01008 0.01483
O23 0.00190 0.00193 -0.00299
O24 0.00039 0.00110 0.00108
Cr1 0.00739 -0.00246 0.00449
Cr2 0.00210 -0.01816 0.00851
Cr3 0.00089 0.01021 -0.00520
Cr4 0.08862 0.15480 -0.00259
Cr5 0.00061 0.00691 0.00133
Cr6 0.00183 -0.00694 -0.00602
Cu1 -0.00061 -0.00144 0.00127
Pa1 -0.01735 0.02934 -0.01543
Pa2 -0.00040 -0.02214 -0.01911

O18 moved by 0.00189 -0.01488 -0.00001
Li1 0.00078 -0.00014 -0.00550
O1 0.00083 -0.00578 0.00015
O2 0.00005 0.00716 0.00607
O3 -0.00018 -0.00861 -0.00509
O4 -0.00332 0.00689 0.00339
O5 -0.01716 -0.01935 0.01430
O6 0.00182 -0.00358 0.00356
O7 -0.01105 -0.01817 -0.02845
O8 -0.00143 0.00298 -0.00561
O9 0.00248 0.00305 -0.00377
O10 0.00195 -0.01294 0.00471
O11 0.00666 -0.02359 0.00080
O12 -0.01056 0.00331 -0.02456
O13 -0.00519 0.00277 -0.00052
O14 -0.00522 -0.00580 0.00256
O15 0.00457 -0.00719 0.01371
O16 -0.00454 -0.00431 0.00325
O17 -0.00164 -0.00540 -0.00812
O18 0.16129 0.18286 -0.00001
O19 -0.04127 0.06329 -0.00156
O20 0.00809 0.00333 -0.00269
O21 -0.00613 -0.00125 0.00502
O22 -0.00652 -0.00469 -0.00410
O23 0.01136 0.00549 0.00152
O24 0.00752 -0.00367 0.00326
Cr1 -0.00999 0.00303 -0.01263
Cr2 0.00118 0.01824 -0.00176
Cr3 -0.00600 -0.01225 0.00877
Cr4 -0.09595 -0.16204 0.00215
Cr5 -0.00241 -0.00282 0.00167
Cr6 0.00186 0.00527 0.00046
Cu1 -0.00092 0.00076 -0.00339
Pa1 0.02322 -0.02587 0.01944
Pa2 -0.00417 0.01900 0.01298

O18 moved by -0.00070 -0.00513 0.01408
Li1 0.00031 0.00118 -0.00334
O1 0.00046 -0.00428 -0.00019
O2 -0.00027 0.00588 0.00577
O3 -0.00029 -0.00596 -0.00430
O4 -0.00068 0.00388 0.00244
O5 -0.02250 -0.01525 -0.00088
O6 0.00215 -0.00472 0.00447
O7 0.01688 0.00313 -0.02343
O8 -0.01204 0.00507 0.00925
O9 0.00246 0.00374 -0.00278
O10 0.00161 -0.01166 0.00510
O11 0.00472 -0.01051 -0.00179
O12 0.00491 0.00571 0.00617
O13 -0.00577 0.00411 0.00031
O14 -0.00428 -0.00456 0.00241
O15 0.00306 -0.01018 0.01345
O16 -0.00279 -0.00234 0.00240
O17 0.00094 -0.00137 -0.00226
O18 0.08228 0.07902 -0.07263
O19 -0.03071 0.02763 -0.00681
O20 0.00816 0.00589 -0.00172
O21 -0.00169 -0.00060 0.00126
O22 -0.00470 -0.00206 -0.00019
O23 0.00955 0.00506 0.00189
O24 0.00555 -0.00262 0.00233
Cr1 -0.01021 0.00499 -0.01173
Cr2 0.00206 0.00898 0.00140
Cr3 -0.00574 -0.00389 -0.00284
Cr4 -0.04379 -0.06914 0.05977
Cr5 -0.00339 -0.00643 -0.00540
Cr6 0.00191 0.00147 -0.00131
Cu1 -0.00134 0.00092 -0.00209
Pa1 0.00944 -0.01852 0.02098
Pa2 -0.00625 0.00743 0.00429

O18 moved by 0.00070 0.00513 -0.01408
Li1 -0.00143 -0.00024 0.00414
O1 -0.00037 -0.00098 -0.00151
O2 -0.00013 0.00287 0.00092
O3 0.00095 -0.00051 -0.00070
O4 -0.00066 0.00442 0.00074
O5 0.01872 0.02403 -0.00885
O6 0.00171 -0.00433 0.00408
O7 -0.01257 0.00188 0.03643
O8 0.00828 -0.01162 -0.02353
O9 0.00227 0.00288 -0.00279
O10 -0.00362 0.00523 0.00133
O11 -0.00297 0.01581 -0.00373
O12 -0.00965 -0.01177 -0.00262
O13 0.00011 -0.00043 0.00181
O14 -0.00406 -0.00364 0.00203
O15 -0.00985 0.01286 -0.01697
O16 0.00093 0.00105 0.00069
O17 -0.00174 -0.00408 -0.00852
O18 -0.08721 -0.08282 0.07251
O19 0.03675 -0.03084 0.00335
O20 -0.00207 -0.00093 0.00240
O21 0.00197 0.00051 -0.00230
O22 0.00466 0.00740 0.01085
O23 0.00384 0.00237 -0.00326
O24 0.00240 0.00004 0.00205
Cr1 0.00766 -0.00450 0.00362
Cr2 0.00118 -0.00872 0.00528
Cr3 0.00051 0.00169 0.00649
Cr4 0.04383 0.06581 -0.06104
Cr5 0.00166 0.01069 0.00851
Cr6 0.00179 -0.00313 -0.00418
Cu1 -0.00018 -0.00159 -0.00003
Pa1 -0.00443 0.02118 -0.01662
Pa2 0.00172 -0.01059 -0.01056

O19 moved by 0.01500 -0.00001 -0.00001
Li1 0.00173 0.00007 -0.00839
O1 0.00174 -0.00847 -0.00023
O2 0.00017 0.00678 0.00527
O3 0.00112 -0.00310 -0.00312
O4 -0.00315 0.00563 0.00202
O5 0.00121 -0.02454 0.03154
O6 0.00183 -0.00413 0.00469
O7 -0.01150 -0.02092 -0.04562
O8 0.00415 0.00566 0.01380
O9 0.00271 0.00441 -0.00623
O10 0.00070 -0.00964 0.00399
O11 0.00979 -0.01562 -0.00241
O12 0.01221 0.00158 -0.02371
O13 -0.01068 0.00573 -0.00233
O14 -0.00613 -0.00645 0.00302
O15 0.00373 0.00127 0.00395
O16 -0.00432 -0.00306 0.00272
O17 -0.00268 -0.00557 -0.00884
O18 0.10329 0.05653 -0.01022
O19 -0.30980 0.18046 0.06850
O20 0.00869 0.00507 -0.00239
O21 -0.01327 -0.00115 0.00941
O22 -0.01153 -0.01489 -0.01294
O23 0.01360 0.00803 0.00229
O24 0.01008 -0.00508 0.00373
Cr1 0.00257 -0.00006 -0.00954
Cr2 0.00017 0.00880 -0.00217
Cr3 -0.00554 -0.01369 0.00832
Cr4 0.22934 -0.15272 -0.05694
Cr5 0.00027 -0.00743 -0.00490
Cr6 0.00283 0.00992 0.00852
Cu1 -0.00123 -0.00030 -0.00282
Pa1 -0.02848 -0.02295 0.01064
Pa2 -0.00361 0.01981 0.02039

O19 moved by -0.01500 0.00001 0.00001
Li1 -0.00281 0.00081 0.00916
O1 -0.00164 0.00320 -0.00147
O2 -0.00057 0.00197 0.00145
O3 -0.00040 -0.00328 -0.00187
O4 0.00197 0.00261 0.00106
O5 -0.00442 0.03317 -0.04013
O6 0.00202 -0.00490 0.00384
O7 0.01506 0.02575 0.05767
O8 -0.00804 -0.01215 -0.02799
O9 0.00203 0.00220 0.00066
O10 -0.00267 0.00306 0.00247
O11 -0.00809 0.02096 -0.00315
O12 -0.01725 -0.00782 0.02787
O13 0.00493 -0.00197 0.00447
O14 -0.00221 -0.00177 0.00144
O15 -0.01059 0.00103 -0.00712
O16 0.00241 0.00175 0.00037
O17 0.00190 0.00011 -0.00190
O18 -0.10659 -0.05970 0.00885
O19 0.30101 -0.17193 -0.06555
O20 -0.00255 -0.00010 0.00301
O21 0.01372 0.00090 -0.01040
O22 0.01171 0.02018 0.02373
O23 -0.00033 -0.00058 -0.00373
O24 -0.00211 0.00248 0.00064
Cr1 -0.00508 0.00063 0.00131
Cr2 0.00308 -0.00863 0.00880
Cr3 0.00021 0.01180 -0.00479
Cr4 -0.21347 0.13538 0.05042
Cr5 -0.00207 0.01157 0.00793
Cr6 0.00089 -0.01150 -0.01401
Cu1 -0.00032 -0.00038 0.00070
Pa1 0.03127 0.02784 -0.00730
Pa2 -0.00097 -0.02272 -0.02640

O19 moved by -0.00189 0.01488 0.00001
Li1 -0.00229 0.00047 0.00896
O1 -0.00264 0.00398 -0.00101
O2 -0.00067 0.00136 0.00069
O3 0.00239 0.00478 0.00058
O4 0.00396 0.00133 -0.00254
O5 -0.02010 0.03305 -0.02775
O6 0.00220 -0.00533 0.00467
O7 0.00015 0.02630 0.05413
O8 -0.00438 -0.01147 -0.01434
O9 0.00158 0.00130 0.00227
O10 -0.00322 0.00673 0.00162
O11 -0.00888 0.02610 -0.00363
O12 -0.01787 -0.00993 0.02694
O13 0.00227 -0.00035 0.00502
O14 -0.00137 -0.00125 0.00141
O15 -0.00949 0.00180 -0.00848
O16 0.00094 0.00194 0.00114
O17 0.00094 -0.00061 -0.00311
O18 -0.07471 -0.08117 0.00233
O19 0.21156 -0.21216 -0.04048
O20 -0.00125 0.00087 0.00311
O21 0.01527 0.00710 -0.01921
O22 0.01089 0.03187 0.02965
O23 0.00202 0.00015 -0.00283
O24 -0.00039 0.00240 0.00138
Cr1 -0.00977 -0.00150 0.00690
Cr2 0.00228 -0.01518 0.00530
Cr3 -0.00134 0.01342 -0.00505
Cr4 -0.11362 0.15300 0.03152
Cr5 -0.00189 0.00892 0.00274
Cr6 0.00024 -0.01386 -0.02001
Cu1 -0.00065 -0.00154 0.00185
Pa1 0.01678 0.05184 -0.01669
Pa2 0.00107 -0.02435 -0.02708

O19 moved by 0.00189 -0.01488 -0.00001
Li1 0.00119 0.00040 -0.00810
O1 0.00266 -0.00915 -0.00066
O2 0.00025 0.00735 0.00599
O3 -0.00167 -0.01116 -0.00554
O4 -0.00513 0.00688 0.00561
O5 0.01789 -0.02440 0.01832
O6 0.00166 -0.00372 0.00388
O7 0.00414 -0.02155 -0.04192
O8 0.00055 0.00501 0.00061
O9 0.00313 0.00523 -0.00773
O10 0.00122 -0.01316 0.00481
O11 0.01057 -0.02064 -0.00194
O12 0.01283 0.00347 -0.02282
O13 -0.00805 0.00416 -0.00287
O14 -0.00692 -0.00693 0.00304
O15 0.00270 0.00051 0.00531
O16 -0.00285 -0.00325 0.00197
O17 -0.00175 -0.00486 -0.00768
O18 0.06979 0.07800 -0.00328
O19 -0.21458 0.21219 0.04105
O20 0.00750 0.00417 -0.00250
O21 -0.01460 -0.00713 0.01777
O22 -0.01064 -0.02578 -0.01838
O23 0.01123 0.00726 0.00137
O24 0.00835 -0.00498 0.00300
Cr1 0.00698 0.00203 -0.01494
Cr2 0.00096 0.01528 0.00132
Cr3 -0.00393 -0.01524 0.00857
Cr4 0.12400 -0.16325 -0.03505
Cr5 0.00004 -0.00488 0.00017
Cr6 0.00345 0.01212 0.01412
Cu1 -0.00090 0.00083 -0.00395
Pa1 -0.01450 -0.04612 0.01950
Pa2 -0.00557 0.02128 0.02095

O19 moved by -0.00070 -0.00513 0.01408
Li1 -0.00058 0.00260 -0.00270
O1 0.00055 -0.00383 -0.00075
O2 0.00012 0.00549 0.00513
O3 -0.00059 -0.00697 -0.00430
O4 -0.00510 0.00453 0.00644
O5 0.02050 -0.00615 -0.01699
O6 0.00194 -0.00489 0.00492
O7 -0.01126 0.00577 -0.00554
O8 0.00566 0.00292 0.01009
O9 0.00245 0.00439 -0.00348
O10 0.00008 -0.00922 0.00501
O11 0.00543 -0.00749 -0.00302
O12 -0.00521 0.00178 -0.00173
O13 -0.00610 0.00493 0.00148
O14 -0.00446 -0.00438 0.00245
O15 -0.00188 0.00079 0.00108
O16 -0.00118 -0.00134 0.00158
O17 0.00137 -0.00061 -0.00217
O18 0.01371 0.02025 -0.00571
O19 0.02120 0.02470 -0.10094
O20 0.00518 0.00385 -0.00039
O21 -0.00678 -0.00754 0.01138
O22 -0.00441 -0.00336 -0.00244
O23 0.00870 0.00402 0.00024
O24 0.00435 -0.00196 0.00201
Cr1 0.00412 0.00325 -0.01227
Cr2 0.00198 0.00582 0.00373
Cr3 -0.00466 -0.00553 0.00131
Cr4 -0.06858 0.01086 0.07723
Cr5 -0.00111 -0.00292 -0.00449
Cr6 0.00241 0.00075 0.00100
Cu1 -0.00082 0.00118 -0.00206
Pa1 0.02780 -0.04423 0.03255
Pa2 -0.00481 0.00256 0.00135

O19 moved by 0.00070 0.00513 -0.01408
Li1 -0.00055 -0.00164 0.00352
O1 -0.00046 -0.00141 -0.00095
O2 -0.00054 0.00326 0.00157
O3 0.00127 0.00050 -0.00073
O4 0.00367 0.00370 -0.00307
O5 -0.02335 0.01529 0.00718
O6 0.00192 -0.00417 0.00363
O7 0.01562 -0.00076 0.01878
O8 -0.00991 -0.00945 -0.02449
O9 0.00228 0.00224 -0.00206
O10 -0.00207 0.00277 0.00143
O11 -0.00367 0.01274 -0.00252
O12 0.00039 -0.00803 0.00521
O13 0.00046 -0.00126 0.00067
O14 -0.00387 -0.00381 0.00199
O15 -0.00478 0.00149 -0.00413
O16 -0.00070 0.00004 0.00150
O17 -0.00214 -0.00481 -0.00856
O18 -0.01865 -0.02420 0.00458
O19 -0.01247 -0.02881 0.09581
O20 0.00096 0.00111 0.00102
O21 0.00727 0.00767 -0.01280
O22 0.00444 0.00876 0.01323
O23 0.00466 0.00343 -0.00166
O24 0.00359 -0.00061 0.00235
Cr1 -0.00695 -0.00274 0.00423
Cr2 0.00127 -0.00554 0.00295
Cr3 -0.00063 0.00332 0.00236
Cr4 0.06610 -0.01405 -0.07632
Cr5 -0.00074 0.00716 0.00760
Cr6 0.00129 -0.00246 -0.00655
Cu1 -0.00070 -0.00184 -0.00006
Pa1 -0.02328 0.04788 -0.02800
Pa2 0.00026 -0.00581 -0.00769

O20 moved by 0.01500 -0.00001 -0.00001
Li1 -0.00005 -0.00005 0.00108
O1 0.00153 -0.00310 -0.00156
O2 0.00061 0.00518 0.00616
O3 0.00040 -0.00459 -0.00078
O4 -0.00220 0.00953 0.00102
O5 -0.00215 0.00596 -0.00608
O6 -0.01518 0.01797 -0.02188
O7 0.01310 -0.00935 -0.02304
O8 -0.00216 0.02219 0.03906
O9 0.00940 -0.00168 0.04046
O10 -0.01160 0.02342 0.00073
O11 0.00095 0.00293 -0.00231
O12 -0.00253 -0.00297 0.00140
O13 0.08624 -0.04678 0.00285
O14 -0.01210 -0.00838 -0.00020
O15 -0.00885 0.00308 -0.00386
O16 0.01593 0.00035 -0.01107
O17 0.01017 0.00896 0.00907
O18 -0.01269 -0.00814 0.00198
O19 0.00856 -0.00524 -0.00054
O20 -0.31355 -0.19641 0.00187
O21 0.00656 0.00308 -0.00410
O22 0.00132 0.00485 0.00815
O23 0.00577 0.00403 -0.00100
O24 -0.01217 0.00415 -0.01145
Cr1 -0.00117 -0.01339 0.00494
Cr2 0.00699 0.00168 0.00995
Cr3 -0.00021 -0.00813 -0.00319
Cr4 0.00491 0.00965 0.01241
Cr5 0.24920 0.16830 0.00418
Cr6 0.00833 0.01422 -0.01909
Cu1 0.00070 0.00008 -0.00386
Pa1 0.00327 -0.01095 -0.01133
Pa2 -0.03732 0.00952 -0.01998

O20 moved by -0.01500 0.00001 0.00001
Li1 -0.00107 0.00101 -0.00031
O1 -0.00144 -0.00218 -0.00011
O2 -0.00102 0.00348 0.00050
O3 0.00029 -0.00184 -0.00417
O4 0.00092 -0.00129 0.00215
O5 -0.00093 0.00326 -0.00343
O6 0.01840 -0.02675 0.02940
O7 -0.00894 0.01458 0.03651
O8 -0.00221 -0.02854 -0.05220
O9 -0.00446 0.00843 -0.04673
O10 0.00992 -0.03037 0.00572
O11 0.00078 0.00236 -0.00323
O12 -0.00230 -0.00324 0.00212
O13 -0.09142 0.05070 -0.00096
O14 0.00389 0.00014 0.00467
O15 0.00217 -0.00081 0.00082
O16 -0.01819 -0.00170 0.01438
O17 -0.01116 -0.01457 -0.02001
O18 0.00828 0.00458 -0.00323
O19 -0.00268 0.00217 -0.00290
O20 0.30403 0.18689 -0.00123
O21 -0.00624 -0.00320 0.00303
O22 -0.00134 0.00054 0.00258
O23 0.00761 0.00345 -0.00042
O24 0.02026 -0.00658 0.01571
Cr1 -0.00152 0.01417 -0.01314
Cr2 -0.00352 -0.00151 -0.00328
Cr3 -0.00504 0.00600 0.00683
Cr4 -0.00581 -0.01358 -0.01315
Cr5 -0.23272 -0.14813 -0.00106
Cr6 -0.00481 -0.01609 0.01357
Cu1 -0.00233 -0.00066 0.00184
Pa1 0.00204 0.01367 0.01549
Pa2 0.03055 -0.01437 0.01428

O20 moved by -0.00189 0.01488 0.00001
Li1 -0.00004 -0.00017 0.00083
O1 0.00103 -0.00384 -0.00193
O2 -0.00016 0.00968 0.00710
O3 0.00021 -0.00495 -0.00172
O4 -0.00225 0.00887 0.00132
O5 -0.00152 0.00433 -0.00438
O6 0.01475 0.01644 -0.00595
O7 0.00104 -0.00386 0.00297
O8 0.00912 0.01501 0.02125
O9 0.01055 -0.00503 0.02920
O10 -0.00690 0.02191 -0.00065
O11 0.00007 0.00607 -0.00274
O12 -0.00265 -0.00313 0.00279
O13 0.02932 -0.05329 0.00164
O14 -0.00934 -0.00598 0.00079
O15 -0.00738 0.00291 -0.00356
O16 0.01117 0.00152 -0.00897
O17 0.00692 0.00650 0.00632
O18 -0.00663 -0.00256 0.00185
O19 0.00483 -0.00243 -0.00077
O20 -0.15138 -0.16902 -0.00111
O21 0.00418 0.00261 -0.00311
O22 0.00121 0.00483 0.00781
O23 0.00638 0.00434 -0.00083
O24 -0.00884 0.00835 -0.01682
Cr1 -0.00045 -0.01681 0.00142
Cr2 0.00940 -0.00069 0.01270
Cr3 -0.00057 -0.00729 -0.00373
Cr4 0.00138 0.00183 0.00145
Cr5 0.10175 0.15043 -0.00247
Cr6 0.00605 0.01145 -0.01334
Cu1 0.00006 -0.00121 -0.00396
Pa1 0.00249 -0.01234 -0.00844
Pa2 -0.02378 0.01547 -0.01496

O20 moved by 0.00189 -0.01488 -0.00001
Li1 -0.00109 0.00112 -0.00003
O1 -0.00093 -0.00144 0.00025
O2 -0.00024 -0.00099 -0.00046
O3 0.00048 -0.00147 -0.00323
O4 0.00093 -0.00066 0.00184
O5 -0.00157 0.00493 -0.00516
O6 -0.01018 -0.02509 0.01405
O7 0.00331 0.00889 0.01000
O8 -0.01289 -0.02132 -0.03495
O9 -0.00583 0.01193 -0.03517
O10 0.00500 -0.02895 0.00717
O11 0.00170 -0.00089 -0.00277
O12 -0.00217 -0.00310 0.00073
O13 -0.03522 0.05672 0.00029
O14 0.00117 -0.00216 0.00371
O15 0.00077 -0.00066 0.00055
O16 -0.01321 -0.00288 0.01215
O17 -0.00777 -0.01205 -0.01719
O18 0.00206 -0.00111 -0.00302
O19 0.00111 -0.00072 -0.00265
O20 0.15096 0.17126 0.00190
O21 -0.00390 -0.00273 0.00206
O22 -0.00122 0.00055 0.00295
O23 0.00703 0.00314 -0.00060
O24 0.01702 -0.01107 0.02158
Cr1 -0.00228 0.01760 -0.00967
Cr2 -0.00625 0.00092 -0.00612
Cr3 -0.00472 0.00518 0.00738
Cr4 -0.00215 -0.00565 -0.00222
Cr5 -0.09730 -0.14292 0.00537
Cr6 -0.00252 -0.01329 0.00783
Cu1 -0.00166 0.00061 0.00197
Pa1 0.00280 0.01522 0.01250
Pa2 0.01876 -0.01896 0.00895

O20 moved by -0.00070 -0.00513 0.01408
Li1 -0.00077 0.00141 -0.00022
O1 0.00001 -0.00274 -0.00008
O2 -0.00065 0.00175 0.00107
O3 0.00014 -0.00250 -0.00269
O4 0.00004 0.00259 0.00224
O5 -0.00130 0.00377 -0.00388
O6 -0.01608 -0.02192 0.00553
O7 -0.00866 0.01049 0.02393
O8 0.01235 -0.00286 -0.03441
O9 0.01021 0.01293 -0.00044
O10 0.00278 -0.01584 0.00448
O11 0.00205 -0.00168 -0.00196
O12 -0.00225 -0.00256 0.00191
O13 -0.03153 0.02806 -0.00429
O14 -0.00171 -0.00356 0.00471
O15 -0.00156 0.00013 -0.00098
O16 -0.00607 -0.00174 0.00594
O17 -0.00528 -0.00805 -0.01162
O18 0.00346 0.00230 -0.00242
O19 -0.00076 0.00144 -0.00213
O20 0.08467 0.07733 -0.07159
O21 -0.00173 -0.00120 0.00056
O22 0.00119 0.00441 0.00839
O23 0.00675 0.00348 -0.00056
O24 0.01359 -0.01394 0.01984
Cr1 -0.00124 0.00851 -0.00610
Cr2 -0.00686 0.00367 -0.00424
Cr3 -0.00307 0.00107 0.00386
Cr4 -0.00279 -0.01002 -0.00834
Cr5 -0.04858 -0.06049 0.06101
Cr6 -0.00074 -0.00371 -0.00615
Cu1 -0.00118 0.00022 -0.00150
Pa1 -0.00016 0.00579 0.00732
Pa2 0.00575 -0.01654 0.01281

O20 moved by 0.00070 0.00513 -0.01408
Li1 -0.00035 -0.00046 0.00098
O1 0.00007 -0.00253 -0.00161
O2 0.00025 0.00698 0.00563
O3 0.00052 -0.00397 -0.00231
O4 -0.00138 0.00569 0.00096
O5 -0.00178 0.00547 -0.00565
O6 0.02069 0.01335 0.00305
O7 0.01262 -0.00530 -0.01061
O8 -0.01644 -0.00351 0.02049
O9 -0.00555 -0.00647 -0.00519
O10 -0.00473 0.00919 0.00199
O11 -0.00025 0.00680 -0.00354
O12 -0.00257 -0.00369 0.00163
O13 0.02579 -0.02432 0.00641
O14 -0.00664 -0.00463 -0.00029
O15 -0.00514 0.00214 -0.00210
O16 0.00421 0.00040 -0.00290
O17 0.00450 0.00261 0.00088
O18 -0.00787 -0.00585 0.00117
O19 0.00661 -0.00449 -0.00131
O20 -0.07807 -0.07217 0.07119
O21 0.00206 0.00107 -0.00167
O22 -0.00120 0.00098 0.00237
O23 0.00663 0.00399 -0.00085
O24 -0.00548 0.01093 -0.01500
Cr1 -0.00146 -0.00790 -0.00206
Cr2 0.00996 -0.00330 0.01085
Cr3 -0.00218 -0.00323 -0.00033
Cr4 0.00197 0.00601 0.00750
Cr5 0.04582 0.06409 -0.05745
Cr6 0.00442 0.00208 0.00052
Cu1 -0.00038 -0.00088 -0.00057
Pa1 0.00539 -0.00291 -0.00305
Pa2 -0.01004 0.01381 -0.01910

O21 moved by 0.01500 -0.00001 -0.00001
Li1 -0.00048 0.00028 0.00909
O1 0.00158 -0.00594 -0.00319
O2 -0.01761 -0.02511 -0.02191
O3 0.00060 -0.00236 -0.00159
O4 -0.00230 0.00502 0.00011
O5 -0.00206 0.00601 -0.00737
O6 0.00258 -0.00918 0.00635
O7 0.00245 0.00601 0.01430
O8 0.00701 0.01588 0.00886
O9 0.00304 0.00906 -0.01243
O10 -0.02101 0.05813 -0.01042
O11 0.00869 -0.01319 0.00174
O12 0.00060 0.00436 -0.01757
O13 -0.00631 0.00323 0.00116
O14 -0.00545 -0.00456 0.00175
O15 0.07831 -0.00525 0.02628
O16 -0.00017 -0.00473 0.00433
O17 -0.00316 -0.00464 -0.00945
O18 0.00790 0.00584 0.00078
O19 -0.01035 0.01170 -0.00502
O20 0.00947 0.00736 0.00039
O21 -0.28254 -0.03012 0.21180
O22 -0.00967 -0.01084 -0.01791
O23 0.01223 0.00606 -0.00295
O24 0.01007 0.00070 0.00870
Cr1 0.23366 0.00910 -0.17954
Cr2 -0.00526 0.00220 -0.00387
Cr3 -0.00599 -0.00749 0.01181
Cr4 0.00570 -0.00915 -0.00577
Cr5 -0.00455 0.00064 -0.01268
Cr6 0.00314 0.00357 0.01345
Cu1 -0.00032 0.00003 0.00007
Pa1 -0.02360 0.00373 0.00209
Pa2 0.01380 -0.02633 -0.01137

O21 moved by -0.01500 0.00001 0.00001
Li1 -0.00065 0.00065 -0.00834
O1 -0.00149 0.00068 0.00151
O2 0.01645 0.03317 0.02855
O3 0.00007 -0.00413 -0.00346
O4 0.00098 0.00328 0.00309
O5 -0.00103 0.00322 -0.00214
O6 0.00126 0.00020 0.00218
O7 0.00176 -0.00100 -0.00138
O8 -0.01101 -0.02260 -0.02311
O9 0.00168 -0.00249 0.00695
O10 0.01854 -0.06440 0.01707
O11 -0.00716 0.01890 -0.00734
O12 -0.00549 -0.01068 0.02136
O13 0.00061 0.00045 0.00094
O14 -0.00289 -0.00365 0.00270
O15 -0.08424 0.00755 -0.02969
O16 -0.00161 0.00343 -0.00132
O17 0.00242 -0.00079 -0.00120
O18 -0.01272 -0.00955 -0.00196
O19 0.01665 -0.01500 0.00157
O20 -0.00333 -0.00242 0.00023
O21 0.26959 0.02920 -0.19797
O22 0.00992 0.01638 0.02868
O23 0.00108 0.00140 0.00158
O24 -0.00229 -0.00336 -0.00443
Cr1 -0.22138 -0.00705 0.15595
Cr2 0.00861 -0.00203 0.01079
Cr3 0.00077 0.00536 -0.00845
Cr4 -0.00645 0.00526 0.00513
Cr5 0.00277 0.00346 0.01589
Cr6 0.00057 -0.00522 -0.01907
Cu1 -0.00119 -0.00069 -0.00220
Pa1 0.02767 -0.00131 0.00280
Pa2 -0.01849 0.02372 0.00510

O21 moved by -0.00189 0.01488 0.00001
Li1 -0.00086 0.00035 0.00057
O1 -0.00020 -0.00229 -0.00076
O2 -0.01611 -0.00378 0.01641
O3 0.00056 -0.00239 -0.00189
O4 -0.00042 0.00375 0.00154
O5 -0.00190 0.00596 -0.00600
O6 0.00237 -0.00571 0.00443
O7 0.00219 0.00427 0.00689
O8 0.00729 0.00914 0.00030
O9 0.00230 0.00324 -0.00210
O10 0.01963 -0.00748 -0.01331
O11 0.00317 -0.00192 -0.00258
O12 -0.00232 -0.00240 -0.00036
O13 -0.00354 0.00305 0.00108
O14 -0.00348 -0.00367 0.00241
O15 -0.00736 -0.00387 0.00254
O16 -0.00590 0.00272 0.00394
O17 -0.00091 -0.00288 -0.00737
O18 -0.00393 -0.00156 -0.00095
O19 0.00362 0.00369 -0.00676
O20 0.00538 0.00492 0.00037
O21 0.00663 -0.06707 -0.01209
O22 -0.00051 0.00246 0.01317
O23 0.00655 0.00333 -0.00087
O24 0.00737 0.00136 0.00294
Cr1 -0.02336 0.06617 0.00796
Cr2 0.00142 0.00145 -0.00156
Cr3 -0.00236 -0.00068 0.00397
Cr4 0.00240 -0.00727 0.00189
Cr5 -0.00406 -0.00133 -0.00509
Cr6 0.00099 -0.00192 -0.00492
Cu1 -0.00083 -0.00047 -0.00066
Pa1 0.00726 0.01539 -0.00365
Pa2 -0.00108 -0.01456 0.00054

O21 moved by 0.00189 -0.01488 -0.00001
Li1 -0.00026 0.00060 0.00017
O1 0.00029 -0.00297 -0.00092
O2 0.01595 0.01276 -0.00994
O3 0.00012 -0.00410 -0.00315
O4 -0.00092 0.00456 0.00166
O5 -0.00118 0.00330 -0.00354
O6 0.00147 -0.00331 0.00412
O7 0.00204 0.00075 0.00618
O8 -0.01156 -0.01582 -0.01445
O9 0.00243 0.00338 -0.00344
O10 -0.02123 0.00086 0.01938
O11 -0.00136 0.00700 -0.00295
O12 -0.00250 -0.00382 0.00381
O13 -0.00214 0.00065 0.00103
O14 -0.00487 -0.00455 0.00203
O15 0.00044 0.00622 -0.00583
O16 0.00392 -0.00394 -0.00083
O17 0.00013 -0.00256 -0.00339
O18 -0.00047 -0.00192 -0.00023
O19 0.00225 -0.00691 0.00349
O20 0.00075 0.00003 0.00025
O21 -0.00417 0.06678 0.00960
O22 0.00047 0.00283 -0.00243
O23 0.00681 0.00412 -0.00054
O24 0.00065 -0.00390 0.00143
Cr1 0.01782 -0.06559 -0.01356
Cr2 0.00184 -0.00101 0.00817
Cr3 -0.00285 -0.00151 -0.00044
Cr4 -0.00325 0.00338 -0.00274
Cr5 0.00227 0.00546 0.00824
Cr6 0.00272 0.00027 -0.00061
Cu1 -0.00069 -0.00019 -0.00147
Pa1 -0.00136 -0.01221 0.00750
Pa2 -0.00355 0.01137 -0.00657

O21 moved by -0.00070 -0.00513 0.01408
Li1 -0.00048 0.00036 -0.00838
O1 -0.00173 0.00095 0.00171
O2 -0.00143 0.02888 0.03131
O3 0.00004 -0.00454 -0.00383
O4 0.00033 0.00363 0.00346
O5 -0.00061 0.00231 -0.00117
O6 0.00143 0.00036 0.00199
O7 0.00167 -0.00258 -0.00209
O8 -0.00805 -0.01473 -0.02193
O9 0.00150 -0.00336 0.00860
O10 -0.00303 -0.06002 0.02682
O11 -0.00756 0.02007 -0.00816
O12 -0.00490 -0.01119 0.02131
O13 -0.00019 0.00050 0.00096
O14 -0.00148 -0.00292 0.00274
O15 -0.05626 0.01272 -0.05635
O16 0.00280 0.00055 -0.00457
O17 0.00283 -0.00177 0.00204
O18 -0.00881 -0.00865 -0.00131
O19 0.01341 -0.02122 0.00710
O20 -0.00162 -0.00166 0.00018
O21 0.20867 0.04005 -0.25452
O22 0.00640 0.02267 0.04178
O23 0.00165 0.00158 0.00189
O24 -0.00095 -0.00258 -0.00388
Cr1 -0.14559 -0.02821 0.20436
Cr2 0.00466 -0.00355 0.01369
Cr3 0.00027 0.00505 -0.01251
Cr4 -0.01019 0.01106 0.00343
Cr5 0.00120 0.00096 0.01323
Cr6 -0.00156 -0.00679 -0.02269
Cu1 -0.00126 -0.00096 -0.00261
Pa1 0.02665 -0.00965 0.01351
Pa2 -0.01780 0.03264 0.00393

O21 moved by 0.00070 0.00513 -0.01408
Li1 -0.00064 0.00057 0.00910
O1 0.00179 -0.00619 -0.00337
O2 0.00110 -0.02051 -0.02487
O3 0.00062 -0.00197 -0.00123
O4 -0.00166 0.00465 -0.00025
O5 -0.00245 0.00689 -0.00830
O6 0.00243 -0.00936 0.00655
O7 0.00254 0.00755 0.01496
O8 0.00414 0.00837 0.00776
O9 0.00321 0.00991 -0.01403
O10 0.00156 0.05393 -0.02081
O11 0.00911 -0.01436 0.00259
O12 0.00004 0.00486 -0.01757
O13 -0.00551 0.00322 0.00114
O14 -0.00678 -0.00525 0.00170
O15 0.04979 -0.01052 0.05416
O16 -0.00451 -0.00192 0.00752
O17 -0.00356 -0.00368 -0.01262
O18 0.00417 0.00498 0.00016
O19 -0.00715 0.01748 -0.01025
O20 0.00782 0.00665 0.00043
O21 -0.22155 -0.03986 0.26183
O22 -0.00626 -0.01681 -0.03038
O23 0.01168 0.00588 -0.00326
O24 0.00875 -0.00010 0.00814
Cr1 0.15655 0.02884 -0.22284
Cr2 -0.00135 0.00371 -0.00670
Cr3 -0.00550 -0.00717 0.01581
Cr4 0.00922 -0.01480 -0.00404
Cr5 -0.00306 0.00308 -0.01015
Cr6 0.00517 0.00507 0.01699
Cu1 -0.00026 0.00029 0.00047
Pa1 -0.02266 0.01195 -0.00839
Pa2 0.01322 -0.03539 -0.01025

O22 moved by 0.01500 -0.00001 -0.00001
Li1 -0.00088 -0.00301 0.00009
O1 -0.02038 0.00501 -0.01272
O2 0.00007 0.00656 0.00604
O3 0.00086 -0.00455 -0.00256
O4 -0.00295 0.00604 0.00174
O5 -0.00183 0.00830 -0.00825
O6 0.00231 -0.00418 0.00542
O7 0.00236 0.00469 0.01026
O8 -0.00153 0.00508 0.00506
O9 -0.00365 -0.01226 0.02204
O10 0.00070 -0.00991 0.00497
O11 0.03084 -0.02253 0.00760
O12 0.00681 0.01447 -0.02040
O13 -0.00456 0.00276 0.00294
O14 0.00414 0.01039 0.02438
O15 0.00280 -0.00066 0.00430
O16 -0.00143 -0.00142 0.00303
O17 -0.00330 -0.00716 -0.01021
O18 0.00738 0.00594 -0.00224
O19 -0.00855 0.00773 -0.00356
O20 0.00440 0.00387 0.00213
O21 -0.00951 -0.00177 0.00498
O22 -0.10422 -0.04342 -0.04305
O23 0.00803 0.00467 -0.00129
O24 0.00676 -0.00197 0.00413
Cr1 -0.00157 0.00255 -0.01036
Cr2 -0.00277 0.01495 -0.00285
Cr3 -0.00167 -0.00734 0.01337
Cr4 0.00175 -0.00976 -0.00145
Cr5 -0.00185 -0.00175 -0.00644
Cr6 0.06680 0.00879 0.00401
Cu1 -0.00055 -0.00266 -0.00131
Pa1 0.02380 0.01691 0.02048
Pa2 0.00138 0.00562 -0.02025

O22 moved by -0.01500 0.00001 0.00001
Li1 -0.00024 0.00400 0.00069
O1 0.02031 -0.01018 0.01096
O2 -0.00049 0.00216 0.00063
O3 -0.00020 -0.00192 -0.00239
O4 0.00164 0.00227 0.00146
O5 -0.00126 0.00089 -0.00122
O6 0.00154 -0.00488 0.00311
O7 0.00186 0.00031 0.00274
O8 -0.00248 -0.01161 -0.01927
O9 0.00838 0.01903 -0.02794
O10 -0.00270 0.00345 0.00146
O11 -0.02995 0.02851 -0.01346
O12 -0.01178 -0.02103 0.02434
O13 -0.00115 0.00096 -0.00087
O14 -0.01258 -0.01823 -0.01930
O15 -0.00959 0.00296 -0.00743
O16 -0.00043 0.00011 0.00004
O17 0.00258 0.00181 -0.00046
O18 -0.01202 -0.00963 0.00107
O19 0.01464 -0.01096 0.00018
O20 0.00175 0.00109 -0.00156
O21 0.01001 0.00171 -0.00617
O22 0.10564 0.05009 0.05570
O23 0.00533 0.00278 -0.00011
O24 0.00112 -0.00059 0.00016
Cr1 -0.00114 -0.00203 0.00235
Cr2 0.00604 -0.01499 0.00959
Cr3 -0.00359 0.00520 -0.01001
Cr4 -0.00251 0.00601 0.00064
Cr5 0.00008 0.00595 0.00968
Cr6 -0.06272 -0.01114 -0.01081
Cu1 -0.00095 0.00195 -0.00082
Pa1 -0.01912 -0.01524 -0.01730
Pa2 -0.00600 -0.00881 0.01434

O22 moved by -0.00189 0.01488 0.00001
Li1 -0.00110 -0.00473 0.00026
O1 -0.00667 0.01677 0.01879
O2 -0.00007 0.00804 0.00766
O3 -0.00039 -0.00322 -0.00253
O4 -0.00315 0.00667 0.00184
O5 -0.00226 0.01142 -0.01112
O6 0.00274 -0.00391 0.00477
O7 0.00230 0.00686 0.01413
O8 -0.00146 0.00612 0.00720
O9 -0.00362 -0.03023 0.01640
O10 0.00148 -0.01343 0.00545
O11 0.00443 -0.02134 -0.00326
O12 0.00829 0.01197 -0.02370
O13 -0.00432 0.00280 0.00363
O14 0.01691 0.00476 0.00862
O15 0.00293 -0.00080 0.00564
O16 -0.00074 -0.00073 0.00098
O17 -0.00422 -0.00886 -0.01062
O18 0.00600 0.00584 -0.00178
O19 -0.01284 0.02357 0.00091
O20 0.00506 0.00472 0.00286
O21 -0.01203 -0.00170 0.01818
O22 -0.03346 -0.13105 -0.12440
O23 0.00695 0.00464 -0.00160
O24 0.00394 -0.00128 0.00163
Cr1 0.00324 0.00370 -0.01525
Cr2 0.00207 0.00963 0.00212
Cr3 -0.00029 -0.00841 0.01601
Cr4 0.00926 -0.01780 -0.00397
Cr5 -0.00278 -0.00330 -0.00883
Cr6 0.01297 0.10528 0.08508
Cu1 -0.00126 -0.00406 -0.00094
Pa1 0.00114 0.01605 0.00819
Pa2 0.00096 0.00600 -0.02234

O22 moved by 0.00189 -0.01488 -0.00001
Li1 -0.00003 0.00568 0.00050
O1 0.00669 -0.02164 -0.01973
O2 -0.00034 0.00070 -0.00096
O3 0.00111 -0.00331 -0.00246
O4 0.00183 0.00161 0.00135
O5 -0.00082 -0.00224 0.00167
O6 0.00110 -0.00514 0.00378
O7 0.00191 -0.00190 -0.00122
O8 -0.00255 -0.01259 -0.02134
O9 0.00828 0.03652 -0.02201
O10 -0.00348 0.00698 0.00099
O11 -0.00265 0.02667 -0.00215
O12 -0.01331 -0.01827 0.02753
O13 -0.00141 0.00092 -0.00154
O14 -0.02506 -0.01287 -0.00396
O15 -0.00968 0.00309 -0.00877
O16 -0.00117 -0.00060 0.00214
O17 0.00347 0.00349 -0.00009
O18 -0.01049 -0.00939 0.00060
O19 0.01902 -0.02731 -0.00443
O20 0.00111 0.00025 -0.00228
O21 0.01250 0.00168 -0.01943
O22 0.03329 0.13671 0.13175
O23 0.00641 0.00281 0.00020
O24 0.00405 -0.00133 0.00277
Cr1 -0.00598 -0.00320 0.00714
Cr2 0.00116 -0.00927 0.00445
Cr3 -0.00497 0.00626 -0.01257
Cr4 -0.01025 0.01402 0.00324
Cr5 0.00103 0.00747 0.01201
Cr6 -0.00846 -0.10632 -0.08755
Cu1 -0.00021 0.00332 -0.00121
Pa1 0.00345 -0.01372 -0.00462
Pa2 -0.00554 -0.00911 0.01620

O22 moved by -0.00070 -0.00513 0.01408
Li1 -0.00094 -0.00363 -0.00023
O1 -0.01815 0.01563 -0.00519
O2 -0.00016 0.00909 0.00957
O3 0.00034 -0.00468 -0.00357
O4 -0.00173 0.00352 0.00100
O5 -0.00200 0.00775 -0.00917
O6 0.00247 -0.00407 0.00578
O7 0.00238 0.00526 0.01152
O8 -0.00126 0.00467 0.00540
O9 -0.00076 -0.01045 0.04318
O10 0.00220 -0.01545 0.00694
O11 0.01905 -0.02038 0.00158
O12 -0.00747 -0.00734 -0.00747
O13 -0.00419 0.00267 0.00350
O14 0.02169 0.00642 -0.00877
O15 -0.00152 0.00082 0.00124
O16 0.00020 -0.00287 0.00489
O17 -0.00305 -0.00594 -0.00434
O18 0.00487 0.00524 -0.00125
O19 -0.00775 0.00945 -0.00364
O20 0.00495 0.00426 0.00336
O21 -0.01651 0.00519 0.02898
O22 -0.02725 -0.07804 -0.26972
O23 0.00551 0.00327 -0.00065
O24 0.00246 -0.00298 0.00471
Cr1 0.00920 0.00366 -0.02092
Cr2 -0.00075 0.01686 -0.00179
Cr3 0.00003 -0.00035 0.00505
Cr4 0.00349 -0.01049 -0.00198
Cr5 -0.00267 -0.00279 -0.00846
Cr6 0.03983 0.08701 0.24549
Cu1 -0.00101 -0.00223 -0.00057
Pa1 -0.02145 -0.02826 -0.00279
Pa2 -0.00003 0.00915 -0.03168

O22 moved by 0.00070 0.00513 -0.01408
Li1 -0.00018 0.00451 0.00101
O1 0.01768 -0.02052 0.00331
O2 -0.00025 -0.00036 -0.00288
O3 0.00034 -0.00179 -0.00139
O4 0.00035 0.00484 0.00220
O5 -0.00109 0.00153 -0.00039
O6 0.00139 -0.00496 0.00277
O7 0.00184 -0.00019 0.00160
O8 -0.00273 -0.01100 -0.01934
O9 0.00552 0.01689 -0.04737
O10 -0.00417 0.00890 -0.00049
O11 -0.01717 0.02544 -0.00696
O12 0.00263 0.00131 0.01077
O13 -0.00158 0.00109 -0.00140
O14 -0.02933 -0.01448 0.01272
O15 -0.00511 0.00144 -0.00421
O16 -0.00210 0.00157 -0.00183
O17 0.00218 0.00040 -0.00656
O18 -0.00931 -0.00875 0.00006
O19 0.01358 -0.01237 0.00028
O20 0.00131 0.00079 -0.00272
O21 0.01694 -0.00547 -0.03037
O22 0.02423 0.07522 0.26930
O23 0.00789 0.00422 -0.00079
O24 0.00551 0.00040 -0.00035
Cr1 -0.01195 -0.00311 0.01274
Cr2 0.00399 -0.01645 0.00835
Cr3 -0.00523 -0.00200 -0.00122
Cr4 -0.00417 0.00645 0.00109
Cr5 0.00085 0.00685 0.01150
Cr6 -0.03344 -0.08076 -0.23957
Cu1 -0.00050 0.00145 -0.00160
Pa1 0.02650 0.03105 0.00651
Pa2 -0.00442 -0.01216 0.02525

O23 moved by 0.01500 -0.00001 -0.00001
Li1 -0.00462 0.00027 -0.00052
O1 0.00165 -0.00143 -0.00019
O2 0.00385 0.00378 -0.00589
O3 0.00004 -0.00237 -0.00269
O4 0.04267 -0.02336 -0.00567
O5 0.00092 0.00412 0.01036
O6 -0.00033 -0.00194 0.00221
O7 0.00233 0.00492 0.01207
O8 -0.00131 -0.00149 -0.00406
O9 0.00452 0.00189 -0.00340
O10 0.00812 -0.01112 -0.00577
O11 0.00160 0.00010 -0.00323
O12 -0.00529 0.02418 -0.03822
O13 -0.00170 0.00221 0.00122
O14 -0.00143 -0.00144 0.00243
O15 -0.00739 0.00160 -0.00524
O16 -0.00090 -0.00030 0.00347
O17 0.00747 0.01820 0.03056
O18 -0.01021 -0.00760 -0.00005
O19 0.00991 -0.00532 -0.00061
O20 0.00220 0.00207 0.00016
O21 0.00576 0.00052 -0.00543
O22 0.00136 0.00316 0.00435
O23 -0.60122 -0.21673 0.00772
O24 0.00147 -0.00122 0.00077
Cr1 -0.00480 0.00335 0.00857
Cr2 0.00397 0.00094 0.00243
Cr3 0.56213 0.20542 0.00447
Cr4 -0.00252 0.00505 -0.01664
Cr5 -0.00117 -0.00076 0.00165
Cr6 0.00035 -0.00154 -0.00423
Cu1 0.00079 -0.00582 -0.00246
Pa1 -0.00188 0.00620 0.02102
Pa2 -0.01633 -0.00556 -0.00913

O23 moved by -0.01500 0.00001 0.00001
Li1 0.00241 -0.00048 0.00115
O1 -0.00153 -0.00389 -0.00151
O2 -0.00424 0.00496 0.01257
O3 0.00064 -0.00410 -0.00240
O4 -0.04299 0.03050 0.00854
O5 -0.00388 0.00513 -0.01968
O6 0.00410 -0.00694 0.00628
O7 0.00189 0.00011 0.00095
O8 -0.00270 -0.00496 -0.01004
O9 0.00025 0.00479 -0.00224
O10 -0.01001 0.00457 0.01220
O11 0.00015 0.00517 -0.00232
O12 -0.00007 -0.02972 0.04057
O13 -0.00407 0.00156 0.00088
O14 -0.00686 -0.00675 0.00201
O15 0.00071 0.00068 0.00214
O16 -0.00105 -0.00101 -0.00030
O17 -0.00840 -0.02322 -0.04013
O18 0.00566 0.00395 -0.00112
O19 -0.00401 0.00220 -0.00287
O20 0.00404 0.00295 0.00044
O21 -0.00538 -0.00063 0.00430
O22 -0.00133 0.00227 0.00643
O23 0.57435 0.20593 -0.00884
O24 0.00650 -0.00138 0.00359
Cr1 0.00199 -0.00285 -0.01654
Cr2 -0.00067 -0.00064 0.00423
Cr3 -0.52627 -0.18818 -0.00107
Cr4 0.00166 -0.00886 0.01573
Cr5 -0.00059 0.00480 0.00159
Cr6 0.00328 -0.00018 -0.00130
Cu1 -0.00218 0.00526 0.00036
Pa1 0.00710 -0.00338 -0.01647
Pa2 0.01152 0.00231 0.00288

O23 moved by -0.00189 0.01488 0.00001
Li1 0.00370 0.00879 0.00038
O1 0.00015 -0.00152 -0.00052
O2 0.00252 0.00354 -0.00379
O3 0.00039 -0.00309 -0.00428
O4 -0.01624 -0.02748 -0.00324
O5 0.00167 0.00403 0.00744
O6 -0.00153 0.00032 0.00313
O7 0.00236 0.00366 0.00949
O8 -0.00179 -0.00291 -0.00650
O9 0.00237 0.00495 -0.00382
O10 -0.00002 -0.00778 0.00694
O11 0.00137 0.00125 -0.00283
O12 0.01939 0.00542 -0.00869
O13 -0.00315 0.00287 0.00115
O14 -0.00306 -0.00258 0.00235
O15 -0.00427 0.00125 -0.00282
O16 -0.00058 -0.00059 0.00201
O17 0.01318 0.00474 0.00461
O18 -0.00500 -0.00330 -0.00024
O19 0.00632 -0.00408 -0.00243
O20 0.00349 0.00318 0.00031
O21 0.00177 -0.00023 -0.00212
O22 0.00074 0.00365 0.00540
O23 -0.12844 -0.12033 -0.00599
O24 0.00308 -0.00107 0.00174
Cr1 -0.00309 0.00667 0.00153
Cr2 0.00216 0.00060 0.00290
Cr3 0.10912 0.12409 0.00062
Cr4 -0.00176 0.00419 -0.00628
Cr5 -0.00055 -0.00143 0.00360
Cr6 0.00159 -0.00431 -0.00271
Cu1 -0.00026 -0.00082 -0.00143
Pa1 0.00102 0.00364 0.01072
Pa2 -0.00667 -0.00535 -0.00660

O23 moved by 0.00189 -0.01488 -0.00001
Li1 -0.00543 -0.00828 0.00033
O1 -0.00007 -0.00378 -0.00118
O2 -0.00298 0.00524 0.01061
O3 0.00029 -0.00342 -0.00075
O4 0.01515 0.03561 0.00633
O5 -0.00483 0.00528 -0.01720
O6 0.00549 -0.00951 0.00549
O7 0.00186 0.00135 0.00351
O8 -0.00221 -0.00351 -0.00756
O9 0.00234 0.00167 -0.00169
O10 -0.00197 0.00127 -0.00045
O11 0.00039 0.00402 -0.00270
O12 -0.02368 -0.01163 0.01215
O13 -0.00257 0.00084 0.00095
O14 -0.00531 -0.00567 0.00209
O15 -0.00240 0.00103 -0.00023
O16 -0.00131 -0.00074 0.00106
O17 -0.01376 -0.01027 -0.01548
O18 0.00058 -0.00023 -0.00093
O19 -0.00046 0.00100 -0.00100
O20 0.00268 0.00179 0.00031
O21 -0.00144 0.00012 0.00103
O22 -0.00080 0.00170 0.00529
O23 0.14243 0.13062 0.00481
O24 0.00491 -0.00153 0.00264
Cr1 0.00040 -0.00621 -0.00975
Cr2 0.00108 -0.00029 0.00379
Cr3 -0.11533 -0.12842 0.00304
Cr4 0.00095 -0.00820 0.00554
Cr5 -0.00123 0.00564 -0.00051
Cr6 0.00213 0.00270 -0.00279
Cu1 -0.00133 0.00033 -0.00064
Pa1 0.00428 -0.00085 -0.00652
Pa2 0.00217 0.00232 0.00044

O23 moved by -0.00070 -0.00513 0.01408
Li1 -0.00049 -0.00186 0.00255
O1 -0.00014 -0.00314 -0.00129
O2 -0.00427 0.00364 0.01033
O3 0.00045 -0.00273 -0.00151
O4 -0.00403 0.01370 0.00005
O5 0.00050 0.00849 0.00060
O6 0.00410 -0.00988 0.00693
O7 0.00219 0.00314 0.00854
O8 -0.00204 -0.00284 -0.00591
O9 0.00245 0.00374 -0.00434
O10 -0.00764 0.00248 0.00905
O11 0.00075 0.00330 -0.00261
O12 -0.03042 -0.01268 0.00306
O13 -0.00227 0.00101 0.00103
O14 -0.00480 -0.00482 0.00202
O15 -0.00142 0.00053 0.00139
O16 -0.00161 -0.00060 0.00175
O17 0.01779 0.00132 -0.01886
O18 -0.00352 -0.00323 0.00075
O19 0.00397 -0.00196 -0.00107
O20 0.00276 0.00215 0.00040
O21 -0.00303 -0.00048 0.00276
O22 -0.00095 0.00139 0.00515
O23 0.11541 0.06249 -0.06612
O24 0.00508 -0.00120 0.00318
Cr1 0.00154 -0.00258 -0.01167
Cr2 0.00106 -0.00085 0.00241
Cr3 -0.09531 -0.06497 0.07125
Cr4 -0.00137 -0.00166 -0.00499
Cr5 -0.00172 0.00555 -0.00160
Cr6 0.00205 0.00015 -0.00097
Cu1 -0.00094 0.00115 -0.00052
Pa1 0.00485 0.00446 -0.00807
Pa2 0.00105 -0.00321 -0.00367

O23 moved by 0.00070 0.00513 -0.01408
Li1 -0.00050 0.00293 -0.00181
O1 0.00021 -0.00212 -0.00040
O2 0.00370 0.00503 -0.00344
O3 0.00023 -0.00377 -0.00351
O4 0.00259 -0.00530 0.00314
O5 -0.00364 0.00066 -0.01024
O6 -0.00018 0.00074 0.00164
O7 0.00204 0.00190 0.00451
O8 -0.00196 -0.00358 -0.00814
O9 0.00227 0.00290 -0.00123
O10 0.00547 -0.00884 -0.00244
O11 0.00101 0.00193 -0.00291
O12 0.02634 0.00682 0.00045
O13 -0.00344 0.00270 0.00107
O14 -0.00356 -0.00340 0.00242
O15 -0.00526 0.00174 -0.00440
O16 -0.00029 -0.00071 0.00135
O17 -0.01842 -0.00654 0.00812
O18 -0.00093 -0.00030 -0.00194
O19 0.00191 -0.00114 -0.00236
O20 0.00342 0.00283 0.00021
O21 0.00334 0.00036 -0.00383
O22 0.00094 0.00399 0.00558
O23 -0.09948 -0.05398 0.06314
O24 0.00291 -0.00140 0.00121
Cr1 -0.00417 0.00305 0.00341
Cr2 0.00218 0.00117 0.00424
Cr3 0.08689 0.06098 -0.06637
Cr4 0.00059 -0.00229 0.00420
Cr5 -0.00008 -0.00134 0.00470
Cr6 0.00166 -0.00182 -0.00455
Cu1 -0.00060 -0.00170 -0.00156
Pa1 0.00042 -0.00162 0.01226
Pa2 -0.00559 0.00010 -0.00252

O24 moved by 0.01500 -0.00001 -0.00001
Li1 -0.00088 0.00002 -0.00063
O1 0.00195 -0.00291 -0.00006
O2 -0.00044 0.00690 0.00544
O3 -0.00329 0.02261 0.01888
O4 -0.00179 0.00714 0.00397
O5 -0.00069 0.00643 -0.00670
O6 0.00276 -0.00560 0.00228
O7 0.01039 -0.01547 -0.00501
O8 -0.00111 -0.00269 -0.00707
O9 -0.00084 -0.00312 0.01320
O10 -0.00535 0.01712 0.01215
O11 0.00364 -0.04567 0.00562
O12 -0.00232 -0.00501 0.00354
O13 0.01139 -0.00937 0.00187
O14 -0.00739 -0.00510 0.00283
O15 -0.01118 0.00134 -0.00759
O16 0.07124 0.00506 -0.04073
O17 0.00646 0.00551 0.00272
O18 -0.00730 -0.00602 -0.00072
O19 0.00901 -0.00516 -0.00233
O20 -0.01301 -0.01261 0.00423
O21 0.00636 0.00411 -0.00389
O22 0.00282 0.00301 0.00399
O23 0.00417 0.00249 -0.00013
O24 -0.41624 0.05168 -0.18498
Cr1 0.00456 -0.01727 0.00007
Cr2 0.39401 -0.04446 0.19774
Cr3 0.00079 -0.00264 -0.00533
Cr4 -0.00171 0.00301 0.01285
Cr5 0.00254 0.01096 0.00278
Cr6 0.00269 0.00402 -0.00544
Cu1 -0.00065 0.00012 0.00177
Pa1 -0.01182 0.02190 0.01139
Pa2 -0.04876 0.00966 -0.03671

O24 moved by -0.01500 0.00001 0.00001
Li1 -0.00025 0.00093 0.00140
O1 -0.00182 -0.00240 -0.00162
O2 0.00002 0.00185 0.00128
O3 0.00337 -0.02820 -0.02327
O4 0.00051 0.00110 -0.00079
O5 -0.00239 0.00266 -0.00282
O6 0.00109 -0.00341 0.00622
O7 -0.00617 0.02084 0.01826
O8 -0.00290 -0.00373 -0.00696
O9 0.00562 0.00986 -0.01906
O10 0.00374 -0.02384 -0.00549
O11 -0.00227 0.05000 -0.01104
O12 -0.00250 -0.00122 -0.00002
O13 -0.01744 0.01334 0.00017
O14 -0.00088 -0.00308 0.00159
O15 0.00448 0.00101 0.00452
O16 -0.07264 -0.00643 0.04363
O17 -0.00740 -0.01112 -0.01367
O18 0.00283 0.00246 -0.00048
O19 -0.00317 0.00210 -0.00110
O20 0.01941 0.01755 -0.00344
O21 -0.00599 -0.00422 0.00279
O22 -0.00282 0.00240 0.00675
O23 0.00920 0.00498 -0.00128
O24 0.39489 -0.04978 0.17105
Cr1 -0.00734 0.01767 -0.00841
Cr2 -0.36059 0.04006 -0.17356
Cr3 -0.00605 0.00053 0.00895
Cr4 0.00084 -0.00671 -0.01377
Cr5 -0.00411 -0.00683 0.00025
Cr6 0.00092 -0.00578 0.00004
Cu1 -0.00087 -0.00070 -0.00399
Pa1 0.01701 -0.01905 -0.00706
Pa2 0.04367 -0.01285 0.03098

O24 moved by -0.00189 0.01488 0.00001
Li1 -0.00036 0.00055 -0.00015
O1 0.00022 -0.00322 -0.00085
O2 -0.00011 0.00545 0.00414
O3 0.02186 -0.02167 -0.00145
O4 -0.00037 0.00355 0.00104
O5 -0.00196 0.00321 -0.00323
O6 0.00167 -0.00269 0.00405
O7 -0.00875 0.01867 0.01358
O8 -0.00237 -0.00171 -0.00606
O9 0.00351 0.00546 -0.00803
O10 0.00337 -0.00344 0.01392
O11 -0.02134 0.01063 -0.01289
O12 -0.00234 -0.00248 0.00142
O13 -0.00608 0.00523 0.00066
O14 -0.00322 -0.00389 0.00168
O15 -0.00295 0.00391 -0.00067
O16 -0.01490 -0.00730 0.01560
O17 -0.00289 -0.00595 -0.00787
O18 0.00099 0.00148 -0.00086
O19 -0.00161 0.00215 -0.00136
O20 0.01052 0.01488 -0.00938
O21 0.00139 0.00228 -0.00030
O22 -0.00105 0.00259 0.00370
O23 0.00709 0.00413 -0.00058
O24 0.10568 -0.08831 0.04149
Cr1 -0.00329 -0.00298 -0.00833
Cr2 -0.09052 0.07983 -0.04049
Cr3 -0.00354 -0.00076 0.00312
Cr4 0.00129 -0.00642 -0.01046
Cr5 -0.00561 -0.00584 0.00222
Cr6 0.00134 -0.00135 0.00062
Cu1 -0.00129 -0.00094 -0.00253
Pa1 0.00661 -0.01116 0.00303
Pa2 0.00901 0.00610 0.00524

O24 moved by 0.00189 -0.01488 -0.00001
Li1 -0.00076 0.00039 0.00092
O1 -0.00014 -0.00205 -0.00085
O2 -0.00030 0.00332 0.00259
O3 -0.02126 0.01516 -0.00337
O4 -0.00097 0.00474 0.00215
O5 -0.00116 0.00602 -0.00626
O6 0.00219 -0.00633 0.00448
O7 0.01256 -0.01316 -0.00042
O8 -0.00164 -0.00470 -0.00799
O9 0.00121 0.00118 0.00248
O10 -0.00538 -0.00307 -0.00767
O11 0.02370 -0.00545 0.00774
O12 -0.00249 -0.00377 0.00213
O13 0.00040 -0.00156 0.00144
O14 -0.00510 -0.00430 0.00275
O15 -0.00373 -0.00169 -0.00241
O16 0.01281 0.00596 -0.01237
O17 0.00210 0.00052 -0.00286
O18 -0.00546 -0.00501 -0.00032
O19 0.00743 -0.00519 -0.00206
O20 -0.00420 -0.00969 0.00976
O21 -0.00108 -0.00244 -0.00083
O22 0.00104 0.00280 0.00704
O23 0.00630 0.00334 -0.00083
O24 -0.09673 0.08409 -0.03702
Cr1 0.00060 0.00352 0.00025
Cr2 0.09252 -0.07828 0.04643
Cr3 -0.00170 -0.00141 0.00038
Cr4 -0.00203 0.00251 0.00949
Cr5 0.00373 0.00992 0.00092
Cr6 0.00235 -0.00033 -0.00614
Cu1 -0.00023 0.00028 0.00035
Pa1 -0.00136 0.01394 0.00120
Pa2 -0.01323 -0.00927 -0.01107

O24 moved by -0.00070 -0.00513 0.01408
Li1 -0.00069 0.00000 -0.00104
O1 0.00080 -0.00266 0.00006
O2 -0.00065 0.00648 0.00469
O3 0.01151 0.00889 0.01170
O4 -0.00137 0.00537 0.00317
O5 -0.00187 0.00924 -0.00651
O6 0.00246 -0.00678 0.00394
O7 0.00712 -0.00777 -0.00379
O8 -0.00155 -0.00495 -0.01008
O9 -0.00067 -0.00274 0.01158
O10 -0.00123 0.02368 0.01461
O11 0.02368 -0.02964 0.00680
O12 -0.00270 -0.00574 0.00550
O13 0.00664 -0.00753 0.00202
O14 -0.00665 -0.00495 0.00407
O15 -0.00970 0.00085 -0.00660
O16 0.02160 0.00839 -0.04783
O17 0.00559 0.00527 0.00189
O18 -0.00418 -0.00373 -0.00084
O19 0.00540 -0.00308 -0.00209
O20 -0.01049 -0.01978 0.01262
O21 0.00531 0.00026 -0.00545
O22 0.00196 0.00240 0.00856
O23 0.00546 0.00312 -0.00011
O24 -0.16415 0.03973 -0.15572
Cr1 0.00219 -0.01290 0.00605
Cr2 0.13010 -0.03357 0.14274
Cr3 -0.00088 -0.00128 -0.00525
Cr4 -0.00078 -0.00213 0.01027
Cr5 0.00643 0.01442 0.00294
Cr6 0.00363 0.00399 -0.01198
Cu1 -0.00061 -0.00006 -0.00114
Pa1 -0.00687 0.01988 0.01044
Pa2 -0.02484 -0.00272 -0.00521

O24 moved by 0.00070 0.00513 -0.01408
Li1 -0.00043 0.00095 0.00184
O1 -0.00073 -0.00261 -0.00177
O2 0.00025 0.00222 0.00199
O3 -0.01045 -0.01541 -0.01657
O4 0.00006 0.00287 -0.00002
O5 -0.00119 -0.00007 -0.00299
O6 0.00140 -0.00219 0.00456
O7 -0.00290 0.01291 0.01709
O8 -0.00247 -0.00143 -0.00388
O9 0.00546 0.00950 -0.01744
O10 -0.00063 -0.03103 -0.00831
O11 -0.02136 0.03470 -0.01214
O12 -0.00212 -0.00047 -0.00201
O13 -0.01259 0.01147 0.00002
O14 -0.00162 -0.00323 0.00035
O15 0.00314 0.00148 0.00363
O16 -0.02374 -0.00976 0.05084
O17 -0.00653 -0.01091 -0.01286
O18 -0.00035 0.00013 -0.00034
O19 0.00049 -0.00003 -0.00134
O20 0.01717 0.02556 -0.01242
O21 -0.00504 -0.00035 0.00444
O22 -0.00197 0.00299 0.00215
O23 0.00793 0.00436 -0.00131
O24 0.16651 -0.04260 0.16045
Cr1 -0.00502 0.01362 -0.01450
Cr2 -0.12163 0.03411 -0.13517
Cr3 -0.00440 -0.00084 0.00893
Cr4 -0.00004 -0.00167 -0.01121
Cr5 -0.00838 -0.01059 0.00011
Cr6 0.00004 -0.00576 0.00662
Cu1 -0.00095 -0.00059 -0.00110
Pa1 0.01217 -0.01711 -0.00631
Pa2 0.01991 -0.00025 -0.00130

Cr1 moved by 0.01500 -0.00001 -0.00001
Li1 -0.00298 0.00007 0.00244
O1 -0.00065 -0.00237 -0.00118
O2 0.09259 0.04657 0.04759
O3 0.00058 -0.00499 -0.00248
O4 -0.00350 0.00538 0.00003
O5 -0.00101 0.00582 -0.00554
O6 0.00071 -0.00359 0.00481
O7 0.00250 0.00153 0.00679
O8 -0.01020 -0.00193 -0.00719
O9 0.00184 0.00233 -0.00031
O10 0.05926 -0.01108 0.01302
O11 -0.00178 -0.01048 -0.01247
O12 -0.00251 -0.00324 0.00112
O13 -0.00480 0.00304 0.00144
O14 -0.00135 -0.00300 0.00174
O15 0.39301 -0.03952 0.14021
O16 -0.00659 -0.00184 0.00299
O17 -0.00490 -0.00313 -0.00779
O18 0.00430 0.00785 -0.00633
O19 0.00680 -0.00952 0.00148
O20 0.00335 0.00350 0.00078
O21 0.22008 0.00728 -0.13879
O22 -0.00020 0.00730 0.01828
O23 0.00330 0.00153 0.00139
O24 0.00995 -0.00253 0.00590
Cr1 -0.88226 0.01098 -0.06630
Cr2 0.00007 0.02006 0.00378
Cr3 0.00732 0.00065 0.00207
Cr4 -0.01424 -0.00222 -0.00040
Cr5 0.00701 -0.00151 -0.00043
Cr6 -0.00205 -0.00377 -0.00868
Cu1 -0.00048 0.00006 -0.00104
Pa1 0.12003 0.00367 0.00898
Pa2 0.00679 -0.02292 -0.00591

Cr1 moved by -0.01500 0.00001 0.00001
Li1 0.00187 0.00088 -0.00155
O1 0.00074 -0.00294 -0.00056
O2 -0.09140 -0.03757 -0.03832
O3 0.00009 -0.00149 -0.00256
O4 0.00212 0.00293 0.00319
O5 -0.00207 0.00343 -0.00398
O6 0.00312 -0.00525 0.00373
O7 0.00173 0.00352 0.00632
O8 0.00617 -0.00423 -0.00676
O9 0.00288 0.00430 -0.00530
O10 -0.06099 0.00393 -0.00468
O11 0.00339 0.01575 0.00679
O12 -0.00232 -0.00305 0.00247
O13 -0.00107 0.00073 0.00068
O14 -0.00694 -0.00519 0.00269
O15 -0.36791 0.03708 -0.12489
O16 0.00472 0.00039 0.00007
O17 0.00403 -0.00251 -0.00282
O18 -0.00881 -0.01132 0.00506
O19 -0.00085 0.00642 -0.00489
O20 0.00301 0.00160 -0.00016
O21 -0.23496 -0.00905 0.15501
O22 0.00019 -0.00195 -0.00764
O23 0.01012 0.00594 -0.00276
O24 -0.00196 -0.00013 -0.00149
Cr1 0.86055 -0.00340 0.01738
Cr2 0.00312 -0.01954 0.00310
Cr3 -0.01254 -0.00278 0.00112
Cr4 0.01337 -0.00175 -0.00042
Cr5 -0.00879 0.00512 0.00335
Cr6 0.00570 0.00216 0.00326
Cu1 -0.00102 -0.00074 -0.00110
Pa1 -0.11447 -0.00111 -0.00389
Pa2 -0.01082 0.01981 -0.00043

Cr1 moved by -0.00189 0.01488 0.00001
Li1 -0.00018 -0.00407 0.01874
O1 0.00252 -0.00987 -0.00488
O2 0.02623 0.35562 0.25356
O3 -0.00130 -0.00616 -0.00533
O4 -0.00901 0.01259 -0.00049
O5 -0.00097 0.00228 -0.00289
O6 0.00278 -0.01243 0.00800
O7 0.00209 -0.00550 0.00450
O8 -0.00192 -0.00486 -0.01031
O9 0.00161 -0.00897 0.01347
O10 0.01289 0.30849 -0.16570
O11 -0.00300 0.01758 -0.00102
O12 -0.00333 -0.00540 0.00904
O13 0.00493 -0.01259 0.00271
O14 -0.00506 -0.00511 0.00129
O15 -0.08002 0.08210 -0.02158
O16 0.00354 0.00178 -0.00321
O17 0.01404 0.00675 0.01375
O18 -0.00376 -0.00596 0.00412
O19 0.00224 -0.00248 0.00040
O20 -0.01070 -0.01663 0.00133
O21 -0.02042 0.06602 0.01195
O22 0.00235 0.00595 0.00895
O23 0.01010 0.01082 -0.00125
O24 -0.01435 -0.00672 -0.01540
Cr1 0.11665 -0.90105 -0.08325
Cr2 0.02063 -0.00578 0.02051
Cr3 -0.00283 -0.01535 -0.01693
Cr4 0.00276 0.00692 -0.00862
Cr5 0.00354 0.03080 0.00171
Cr6 -0.00067 0.01129 -0.00855
Cu1 0.00029 -0.00015 0.00129
Pa1 -0.01076 -0.00307 -0.03196
Pa2 -0.06090 0.11315 0.00606

Cr1 moved by 0.00189 -0.01488 -0.00001
Li1 -0.00094 0.00506 -0.01815
O1 -0.00246 0.00469 0.00327
O2 -0.03047 -0.36188 -0.26860
O3 0.00195 -0.00033 0.00027
O4 0.00772 -0.00431 0.00373
O5 -0.00211 0.00694 -0.00662
O6 0.00104 0.00348 0.00051
O7 0.00213 0.01048 0.00823
O8 -0.00210 -0.00177 -0.00395
O9 0.00313 0.01543 -0.01880
O10 -0.01587 -0.28886 0.15586
O11 0.00465 -0.01183 -0.00448
O12 -0.00154 -0.00093 -0.00526
O13 -0.01053 0.01632 -0.00062
O14 -0.00324 -0.00307 0.00317
O15 0.07510 -0.07843 0.01840
O16 -0.00533 -0.00299 0.00617
O17 -0.01459 -0.01216 -0.02426
O18 -0.00102 0.00207 -0.00524
O19 0.00388 -0.00087 -0.00377
O20 0.01670 0.02148 -0.00072
O21 0.02097 -0.06567 -0.01438
O22 -0.00224 -0.00035 0.00212
O23 0.00309 -0.00340 -0.00005
O24 0.02186 0.00386 0.01928
Cr1 -0.11579 0.88699 0.11572
Cr2 -0.01692 0.00569 -0.01342
Cr3 -0.00237 0.01319 0.02016
Cr4 -0.00349 -0.01053 0.00807
Cr5 -0.00522 -0.02663 0.00161
Cr6 0.00436 -0.01304 0.00269
Cu1 -0.00183 -0.00052 -0.00342
Pa1 0.01611 0.00652 0.03458
Pa2 0.05536 -0.11469 -0.01206

Cr1 moved by -0.00070 -0.00513 0.01408
Li1 -0.00026 0.00481 0.01470
O1 0.00116 -0.00526 -0.00328
O2 0.01925 0.14238 0.22818
O3 0.00113 -0.00292 -0.00120
O4 -0.00105 0.00138 -0.00204
O5 -0.00219 0.00854 -0.01062
O6 0.00191 -0.01059 0.00848
O7 0.00244 0.01119 0.01565
O8 0.00009 0.01625 0.01567
O9 0.00380 0.01417 -0.01968
O10 -0.01993 -0.20310 0.19158
O11 0.00534 -0.01883 -0.00361
O12 0.00095 0.00749 -0.02080
O13 -0.01177 0.00922 0.00121
O14 -0.00371 -0.00374 0.00111
O15 0.16009 -0.03881 0.12974
O16 -0.00580 -0.00691 0.00898
O17 -0.00913 -0.00538 -0.01444
O18 0.00263 0.00749 -0.00593
O19 -0.00212 0.00908 -0.00768
O20 0.01629 0.01528 0.00061
O21 -0.17834 -0.03294 0.21582
O22 -0.00675 -0.01016 -0.01827
O23 0.01730 0.00822 -0.00503
O24 0.01364 -0.00296 0.01695
Cr1 0.00394 0.20121 -0.82143
Cr2 -0.00427 0.01825 -0.00436
Cr3 -0.01279 -0.01001 0.02315
Cr4 -0.00032 -0.02185 0.00523
Cr5 -0.00405 -0.00836 -0.02499
Cr6 0.00226 -0.00003 0.01929
Cu1 -0.00062 0.00126 0.00075
Pa1 -0.02864 -0.01725 0.09570
Pa2 0.03952 -0.07716 -0.02945

Cr1 moved by 0.00070 0.00513 -0.01408
Li1 -0.00088 -0.00410 -0.01412
O1 -0.00107 -0.00002 0.00157
O2 -0.02141 -0.13881 -0.22369
O3 -0.00045 -0.00353 -0.00376
O4 -0.00024 0.00695 0.00526
O5 -0.00088 0.00071 0.00110
O6 0.00194 0.00152 0.00004
O7 0.00179 -0.00611 -0.00257
O8 -0.00407 -0.02255 -0.02966
O9 0.00095 -0.00764 0.01415
O10 0.01617 0.21594 -0.19262
O11 -0.00370 0.02408 -0.00183
O12 -0.00581 -0.01382 0.02447
O13 0.00607 -0.00552 0.00089
O14 -0.00462 -0.00447 0.00333
O15 -0.16046 0.04187 -0.13153
O16 0.00394 0.00561 -0.00589
O17 0.00829 -0.00026 0.00351
O18 -0.00726 -0.01103 0.00474
O19 0.00818 -0.01228 0.00427
O20 -0.01010 -0.01033 -0.00001
O21 0.16296 0.03359 -0.20596
O22 0.00679 0.01554 0.02897
O23 -0.00446 -0.00095 0.00385
O24 -0.00574 0.00029 -0.01268
Cr1 0.00682 -0.21661 0.81087
Cr2 0.00757 -0.01800 0.01097
Cr3 0.00795 0.00811 -0.01961
Cr4 -0.00054 0.01779 -0.00600
Cr5 0.00226 0.01258 0.02803
Cr6 0.00143 -0.00156 -0.02481
Cu1 -0.00089 -0.00194 -0.00288
Pa1 0.03376 0.02034 -0.09192
Pa2 -0.04428 0.07455 0.02354

Cr2 moved by 0.01500 -0.00001 -0.00001
Li1 -0.00040 0.00000 0.00116
O1 -0.00272 -0.00046 -0.00162
O2 -0.00002 0.00221 0.00194
O3 0.08167 0.02694 0.02731
O4 -0.00204 0.00561 0.00164
O5 -0.00303 0.00584 -0.00465
O6 0.00228 -0.00336 0.00313
O7 -0.00617 0.00266 0.00571
O8 -0.00145 -0.00414 -0.00667
O9 0.00219 0.00310 -0.00300
O10 -0.00396 -0.01412 -0.00531
O11 0.05748 0.00147 0.00056
O12 -0.00303 -0.00421 0.00426
O13 0.00180 -0.00749 0.00477
O14 -0.00782 -0.00668 0.00346
O15 0.00371 -0.00009 0.00251
O16 0.23583 0.00721 -0.14333
O17 -0.00028 0.00175 0.00721
O18 -0.00300 -0.00147 -0.00002
O19 0.00157 -0.00109 -0.00125
O20 0.00841 0.01105 -0.00524
O21 -0.00676 -0.00109 0.00190
O22 -0.00435 0.00271 0.00256
O23 0.00900 0.00458 -0.00088
O24 0.36568 -0.04316 0.12966
Cr1 -0.00283 0.01892 -0.00371
Cr2 -0.84727 0.01644 -0.01563
Cr3 -0.00517 -0.00445 -0.00442
Cr4 0.00837 -0.00393 -0.00107
Cr5 -0.01506 0.00284 0.00199
Cr6 0.01257 0.00076 -0.00201
Cu1 -0.00132 -0.00138 0.00431
Pa1 0.01105 -0.02009 -0.00159
Pa2 0.11505 0.00309 -0.00367

Cr2 moved by -0.01500 0.00001 0.00001
Li1 -0.00073 0.00096 -0.00039
O1 0.00286 -0.00484 -0.00005
O2 -0.00039 0.00650 0.00475
O3 -0.08202 -0.03340 -0.03355
O4 0.00072 0.00262 0.00158
O5 -0.00003 0.00320 -0.00484
O6 0.00156 -0.00568 0.00544
O7 0.01041 0.00216 0.00727
O8 -0.00258 -0.00235 -0.00754
O9 0.00255 0.00361 -0.00269
O10 0.00213 0.00750 0.01191
O11 -0.05552 0.00385 -0.00761
O12 -0.00179 -0.00210 -0.00058
O13 -0.00774 0.01133 -0.00270
O14 -0.00059 -0.00154 0.00096
O15 -0.01049 0.00241 -0.00568
O16 -0.22106 -0.00662 0.12906
O17 -0.00055 -0.00721 -0.01795
O18 -0.00169 -0.00224 -0.00117
O19 0.00448 -0.00206 -0.00220
O20 -0.00210 -0.00604 0.00592
O21 0.00710 0.00109 -0.00300
O22 0.00447 0.00292 0.00815
O23 0.00436 0.00290 -0.00053
O24 -0.38879 0.04591 -0.14405
Cr1 0.00022 -0.01851 -0.00459
Cr2 0.86642 -0.02416 0.06215
Cr3 -0.00010 0.00231 0.00787
Cr4 -0.00917 0.00054 0.00039
Cr5 0.01341 0.00126 0.00118
Cr6 -0.00892 -0.00252 -0.00328
Cu1 -0.00010 0.00095 -0.00726
Pa1 -0.00654 0.02329 0.00605
Pa2 -0.11983 -0.00605 -0.00301

Cr2 moved by -0.00189 0.01488 0.00001
Li1 -0.00040 0.00064 0.00317
O1 -0.00726 0.00404 -0.00404
O2 -0.00180 0.00030 -0.00190
O3 0.01991 0.30794 0.23864
O4 0.00207 -0.00208 -0.00226
O5 -0.00045 -0.00310 -0.00075
O6 0.00101 -0.00896 0.01298
O7 0.00278 0.00212 0.00501
O8 -0.00244 -0.01262 -0.01154
O9 0.00210 0.00182 0.00308
O10 -0.00559 0.01374 0.00308
O11 0.02453 0.26496 -0.14342
O12 -0.00348 -0.01593 0.01961
O13 -0.00637 0.00343 0.00264
O14 -0.00241 0.00216 0.00117
O15 -0.02052 -0.00491 -0.01858
O16 -0.01433 0.06174 0.00845
O17 0.00083 -0.00063 -0.00479
O18 -0.01807 -0.02201 0.00052
O19 0.01175 -0.01577 -0.00049
O20 0.00409 0.00090 0.00453
O21 0.00309 0.00153 -0.00399
O22 0.01527 0.01400 0.02802
O23 0.00713 0.00413 -0.00152
O24 -0.08600 0.07720 -0.02582
Cr1 0.01824 -0.00516 0.01459
Cr2 0.12809 -0.80636 -0.09592
Cr3 -0.00571 0.00976 -0.00344
Cr4 0.00342 0.02557 -0.00082
Cr5 0.00283 0.01122 -0.00684
Cr6 0.00156 -0.01251 -0.02270
Cu1 0.00127 -0.00651 0.02133
Pa1 -0.05984 0.12142 0.00923
Pa2 -0.01531 -0.01209 -0.02723

Cr2 moved by 0.00189 -0.01488 -0.00001
Li1 -0.00071 0.00032 -0.00238
O1 0.00731 -0.00928 0.00238
O2 0.00141 0.00846 0.00867
O3 -0.01654 -0.30236 -0.22458
O4 -0.00336 0.01039 0.00542
O5 -0.00259 0.01226 -0.00879
O6 0.00284 -0.00001 -0.00454
O7 0.00146 0.00306 0.00822
O8 -0.00154 0.00629 -0.00213
O9 0.00264 0.00488 -0.00886
O10 0.00373 -0.02073 0.00341
O11 -0.02241 -0.28453 0.15283
O12 -0.00135 0.00991 -0.01640
O13 0.00052 0.00046 -0.00059
O14 -0.00579 -0.01039 0.00319
O15 0.01431 0.00751 0.01607
O16 0.01187 -0.06371 -0.00385
O17 -0.00170 -0.00497 -0.00617
O18 0.01369 0.01854 -0.00170
O19 -0.00590 0.01262 -0.00293
O20 0.00224 0.00427 -0.00395
O21 -0.00283 -0.00173 0.00300
O22 -0.01559 -0.00869 -0.01763
O23 0.00614 0.00326 0.00010
O24 0.09249 -0.08145 0.03044
Cr1 -0.02147 0.00604 -0.02322
Cr2 -0.12680 0.82363 0.06597
Cr3 0.00056 -0.01188 0.00726
Cr4 -0.00432 -0.02942 -0.00012
Cr5 -0.00464 -0.00732 0.00971
Cr6 0.00214 0.01080 0.01754
Cu1 -0.00270 0.00569 -0.02339
Pa1 0.06631 -0.12048 -0.00519
Pa2 0.01057 0.00853 0.02223

Cr2 moved by -0.00070 -0.00513 0.01408
Li1 -0.00025 0.00199 0.00252
O1 -0.00033 -0.00364 -0.00273
O2 0.00064 0.00478 0.00359
O3 0.02150 0.12809 0.19877
O4 0.00009 0.00531 0.00021
O5 -0.00101 -0.00164 -0.00155
O6 0.00042 -0.00232 0.00383
O7 0.00418 0.02041 0.02816
O8 -0.00184 0.00560 0.00252
O9 0.00507 0.01231 -0.02234
O10 0.00227 -0.02215 0.00234
O11 -0.02585 -0.18867 0.17128
O12 -0.00080 0.00924 -0.01770
O13 -0.00828 0.01259 -0.00458
O14 -0.00047 -0.00438 -0.00149
O15 0.00876 -0.00064 0.01475
O16 -0.16809 -0.03257 0.19579
O17 -0.00650 -0.01370 -0.02579
O18 0.01132 0.01107 -0.00042
O19 -0.00515 0.00457 -0.00160
O20 0.00866 0.01207 -0.00437
O21 -0.00709 -0.00602 0.00827
O22 -0.01071 -0.00290 -0.00809
O23 0.00549 0.00298 -0.00155
O24 0.17126 -0.04398 0.13943
Cr1 -0.00774 0.01668 -0.01233
Cr2 -0.00791 0.20501 -0.77433
Cr3 -0.00019 -0.00286 0.02298
Cr4 -0.00449 -0.01070 -0.02536
Cr5 -0.00140 -0.01597 0.00429
Cr6 -0.00363 -0.00810 0.01922
Cu1 0.00031 0.00776 0.02752
Pa1 0.05086 -0.07805 -0.02480
Pa2 -0.02910 -0.02220 0.08356

Cr2 moved by 0.00070 0.00513 -0.01408
Li1 -0.00087 -0.00101 -0.00177
O1 0.00043 -0.00172 0.00107
O2 -0.00107 0.00388 0.00303
O3 -0.01913 -0.12791 -0.19982
O4 -0.00139 0.00304 0.00303
O5 -0.00207 0.01090 -0.00794
O6 0.00346 -0.00669 0.00464
O7 0.00002 -0.01546 -0.01519
O8 -0.00220 -0.01218 -0.01681
O9 -0.00030 -0.00556 0.01657
O10 -0.00416 0.01556 0.00401
O11 0.02909 0.17563 -0.17018
O12 -0.00407 -0.01545 0.02136
O13 0.00214 -0.00856 0.00662
O14 -0.00751 -0.00371 0.00582
O15 -0.01544 0.00296 -0.01776
O16 0.18154 0.03060 -0.20264
O17 0.00560 0.00820 0.01494
O18 -0.01582 -0.01461 -0.00075
O19 0.01098 -0.00760 -0.00183
O20 -0.00217 -0.00694 0.00496
O21 0.00744 0.00587 -0.00940
O22 0.01081 0.00857 0.01921
O23 0.00793 0.00450 0.00015
O24 -0.17059 0.04085 -0.13675
Cr1 0.00503 -0.01600 0.00434
Cr2 -0.00028 -0.19165 0.78215
Cr3 -0.00508 0.00072 -0.01945
Cr4 0.00376 0.00667 0.02457
Cr5 -0.00020 0.02007 -0.00108
Cr6 0.00699 0.00614 -0.02490
Cu1 -0.00190 -0.00843 -0.03018
Pa1 -0.04561 0.08073 0.02874
Pa2 0.02466 0.01858 -0.08872

Cr3 moved by 0.01500 -0.00001 -0.00001
Li1 0.02882 0.00935 0.00274
O1 -0.00384 0.00047 -0.00054
O2 -0.00547 0.00426 0.00671
O3 0.00088 -0.00267 0.00122
O4 0.24740 -0.19076 -0.04857
O5 -0.00506 0.00538 -0.01426
O6 0.00759 -0.00641 0.00241
O7 0.00189 -0.00016 0.00079
O8 -0.00274 -0.00592 -0.01119
O9 -0.00002 0.00085 -0.00064
O10 -0.00585 0.00059 0.00743
O11 -0.00138 0.01027 -0.00361
O12 0.06333 0.01853 -0.02519
O13 -0.00639 0.00438 0.00142
O14 -0.00982 -0.00736 0.00210
O15 -0.00218 0.00078 0.00084
O16 -0.00183 -0.00118 -0.00045
O17 0.07401 0.02595 0.05989
O18 0.00307 0.00228 -0.00210
O19 0.00016 -0.00069 -0.00358
O20 0.00550 0.00489 0.00082
O21 -0.00310 -0.00023 0.00221
O22 0.00099 0.00518 0.00920
O23 0.52977 0.17597 -0.00427
O24 0.00738 -0.00180 0.00404
Cr1 0.00856 0.00131 -0.01395
Cr2 -0.00082 -0.00337 0.00446
Cr3 -0.94760 -0.03053 0.01095
Cr4 0.00619 -0.00383 0.01515
Cr5 -0.00008 0.00270 0.00070
Cr6 0.00634 0.00096 -0.00698
Cu1 -0.00750 -0.01658 -0.00306
Pa1 0.00130 -0.00567 -0.00078
Pa2 0.01049 0.00303 0.00612

Cr3 moved by -0.01500 0.00001 0.00001
Li1 -0.03011 -0.00926 -0.00202
O1 0.00396 -0.00567 -0.00112
O2 0.00506 0.00447 -0.00035
O3 -0.00020 -0.00370 -0.00619
O4 -0.24092 0.18383 0.04815
O5 0.00202 0.00384 0.00519
O6 -0.00379 -0.00241 0.00603
O7 0.00234 0.00525 0.01235
O8 -0.00124 -0.00049 -0.00284
O9 0.00490 0.00564 -0.00510
O10 0.00415 -0.00731 -0.00132
O11 0.00311 -0.00496 -0.00197
O12 -0.06915 -0.02573 0.02822
O13 0.00061 -0.00057 0.00069
O14 0.00145 -0.00089 0.00234
O15 -0.00471 0.00152 -0.00406
O16 -0.00021 -0.00011 0.00377
O17 -0.07552 -0.03135 -0.06920
O18 -0.00782 -0.00606 0.00097
O19 0.00592 -0.00257 0.00030
O20 0.00066 0.00008 -0.00022
O21 0.00368 0.00015 -0.00349
O22 -0.00091 0.00025 0.00171
O23 -0.55857 -0.18885 0.00291
O24 0.00053 -0.00081 0.00030
Cr1 -0.01128 -0.00079 0.00641
Cr2 0.00424 0.00359 0.00209
Cr3 0.97951 0.06602 -0.00507
Cr4 -0.00697 0.00008 -0.01649
Cr5 -0.00164 0.00129 0.00254
Cr6 -0.00264 -0.00259 0.00134
Cu1 0.00595 0.01601 0.00090
Pa1 0.00357 0.00854 0.00573
Pa2 -0.01596 -0.00646 -0.01245

Cr3 moved by -0.00189 0.01488 0.00001
Li1 -0.01246 0.01644 0.00070
O1 0.00465 -0.01221 -0.00292
O2 0.00217 0.00903 0.01620
O3 -0.00050 -0.00838 -0.00626
O4 -0.21630 0.30421 0.06480
O5 -0.00195 0.01010 -0.01624
O6 0.00122 -0.01493 0.01043
O7 0.00236 0.00326 0.00681
O8 -0.00139 0.00061 -0.00135
O9 0.00084 -0.00362 -0.00037
O10 -0.00918 0.00891 0.00131
O11 0.00570 -0.01374 0.00273
O12 -0.00224 0.23695 -0.15820
O13 0.00822 -0.01070 -0.00067
O14 -0.00040 -0.00399 0.00212
O15 0.00045 0.00120 0.00339
O16 0.00471 -0.00109 -0.00473
O17 0.00450 0.09946 0.11451
O18 0.01073 0.01066 0.00208
O19 -0.00937 0.01105 -0.00208
O20 -0.00415 -0.00489 -0.00046
O21 -0.00579 -0.00043 0.00511
O22 -0.00631 -0.00567 0.00264
O23 0.13251 0.13218 -0.00241
O24 0.00203 -0.00112 0.00171
Cr1 -0.00088 -0.01386 -0.01741
Cr2 -0.00141 0.01095 0.00486
Cr3 0.05843 -0.85200 0.00406
Cr4 -0.00144 -0.01810 0.01133
Cr5 -0.00592 0.01896 -0.00538
Cr6 0.00364 0.01598 -0.00122
Cu1 0.00103 0.04232 0.00840
Pa1 0.01377 0.00490 -0.06653
Pa2 0.02272 0.02755 0.02307

Cr3 moved by 0.00189 -0.01488 -0.00001
Li1 0.01177 -0.01542 0.00006
O1 -0.00468 0.00700 0.00125
O2 -0.00267 -0.00031 -0.00960
O3 0.00120 0.00205 0.00133
O4 0.23628 -0.31738 -0.06903
O5 -0.00119 -0.00090 0.00665
O6 0.00268 0.00633 -0.00213
O7 0.00185 0.00174 0.00616
O8 -0.00262 -0.00712 -0.01285
O9 0.00378 0.01012 -0.00540
O10 0.00717 -0.01553 0.00516
O11 -0.00396 0.01900 -0.00819
O12 -0.00030 -0.23296 0.14697
O13 -0.01415 0.01455 0.00270
O14 -0.00801 -0.00434 0.00234
O15 -0.00713 0.00107 -0.00644
O16 -0.00673 -0.00026 0.00791
O17 -0.00306 -0.10378 -0.12036
O18 -0.01518 -0.01419 -0.00322
O19 0.01517 -0.01415 -0.00123
O20 0.01049 0.00997 0.00102
O21 0.00610 0.00031 -0.00617
O22 0.00638 0.01119 0.00838
O23 -0.12058 -0.12398 0.00021
O24 0.00604 -0.00149 0.00273
Cr1 -0.00175 0.01452 0.00924
Cr2 0.00465 -0.01071 0.00168
Cr3 -0.08817 0.85935 0.01795
Cr4 0.00076 0.01422 -0.01206
Cr5 0.00421 -0.01500 0.00883
Cr6 0.00016 -0.01756 -0.00454
Cu1 -0.00264 -0.04310 -0.01056
Pa1 -0.00848 -0.00224 0.07025
Pa2 -0.02739 -0.03107 -0.02902

Cr3 moved by -0.00070 -0.00513 0.01408
Li1 -0.00222 -0.00373 -0.00389
O1 0.00024 -0.00073 0.00069
O2 -0.00055 0.00519 0.00170
O3 0.00065 -0.00608 -0.00734
O4 0.00879 -0.03180 0.05622
O5 -0.00083 -0.00043 0.00091
O6 0.00152 0.00273 -0.00005
O7 0.00044 -0.00768 -0.01013
O8 -0.00200 -0.00939 -0.01905
O9 -0.00149 -0.00823 0.02236
O10 -0.00905 0.00971 -0.00210
O11 -0.00589 0.02631 -0.01128
O12 -0.01162 -0.24324 0.24931
O13 0.00724 -0.01214 0.00039
O14 -0.00488 -0.00272 0.00376
O15 -0.01108 0.00470 -0.01396
O16 0.01187 -0.00108 -0.01492
O17 0.00490 0.04614 0.23567
O18 -0.01875 -0.01448 -0.00944
O19 0.01350 -0.01157 -0.00364
O20 0.00074 -0.00099 0.00023
O21 0.01196 0.00339 -0.01521
O22 0.01308 0.02026 0.01517
O23 -0.08313 -0.05656 0.06786
O24 -0.00230 -0.00087 -0.00505
Cr1 -0.00199 -0.01241 0.01640
Cr2 -0.00290 -0.00903 0.02153
Cr3 0.06256 0.27233 -0.73599
Cr4 0.00618 0.01955 0.00874
Cr5 -0.00635 0.00208 0.01544
Cr6 -0.00371 -0.00605 -0.02624
Cu1 -0.00103 -0.00606 -0.00228
Pa1 -0.01969 -0.02936 0.12547
Pa2 0.04577 0.06221 0.03877

Cr3 moved by 0.00070 0.00513 -0.01408
Li1 0.00097 0.00500 0.00457
O1 -0.00017 -0.00462 -0.00238
O2 0.00013 0.00359 0.00510
O3 0.00004 -0.00046 0.00222
O4 -0.01027 0.04185 -0.05355
O5 -0.00227 0.00975 -0.01057
O6 0.00233 -0.01164 0.00859
O7 0.00378 0.01268 0.02311
O8 -0.00201 0.00300 0.00502
O9 0.00606 0.01467 -0.02799
O10 0.00708 -0.01645 0.00863
O11 0.00765 -0.02116 0.00584
O12 0.00929 0.26308 -0.26971
O13 -0.01317 0.01598 0.00167
O14 -0.00343 -0.00555 0.00068
O15 0.00459 -0.00242 0.01095
O16 -0.01377 -0.00032 0.01793
O17 -0.00200 -0.04147 -0.23231
O18 0.01453 0.01103 0.00850
O19 -0.00779 0.00862 0.00028
O20 0.00554 0.00603 0.00036
O21 -0.01174 -0.00350 0.01416
O22 -0.01311 -0.01494 -0.00438
O23 0.09699 0.06633 -0.07095
O24 0.01034 -0.00173 0.00946
Cr1 -0.00079 0.01298 -0.02469
Cr2 0.00607 0.00942 -0.01480
Cr3 -0.07453 -0.31609 0.75199
Cr4 -0.00705 -0.02373 -0.00941
Cr5 0.00466 0.00193 -0.01225
Cr6 0.00743 0.00462 0.02068
Cu1 -0.00038 0.00615 0.00033
Pa1 0.02520 0.03241 -0.12237
Pa2 -0.05017 -0.06505 -0.04472

Cr4 moved by 0.01500 -0.00001 -0.00001
Li1 -0.00224 0.00112 0.00267
O1 -0.00076 -0.00005 -0.00061
O2 -0.00033 0.00484 0.00347
O3 -0.00501 -0.00580 -0.00352
O4 -0.00349 0.00588 0.00217
O5 0.07624 -0.04739 0.04321
O6 0.00179 -0.00449 0.00397
O7 0.07310 0.02736 0.05746
O8 -0.00751 -0.00222 -0.00239
O9 0.00217 0.00275 -0.00134
O10 0.00025 -0.00497 0.00347
O11 0.00158 -0.00607 -0.00093
O12 -0.01270 -0.00387 -0.00395
O13 -0.00188 0.00127 0.00088
O14 -0.00314 -0.00324 0.00156
O15 0.00209 -0.00340 0.00588
O16 -0.00498 -0.00422 0.00311
O17 -0.00127 -0.00436 -0.00742
O18 0.23303 0.12888 0.00849
O19 0.21556 -0.08597 -0.09256
O20 0.00847 0.00499 -0.00102
O21 0.00624 0.00354 -0.00921
O22 0.00214 0.01275 0.01322
O23 0.00463 0.00216 -0.00244
O24 0.00280 0.00019 0.00230
Cr1 -0.01515 0.00165 -0.00420
Cr2 0.01036 0.00493 0.00102
Cr3 0.00391 -0.00134 0.00915
Cr4 -0.74879 -0.01581 -0.04488
Cr5 -0.00130 -0.00170 -0.00035
Cr6 0.00076 -0.00599 -0.00939
Cu1 0.00102 -0.00041 -0.00046
Pa1 0.16824 -0.00608 0.02161
Pa2 -0.00586 0.00501 0.00107

Cr4 moved by -0.01500 0.00001 0.00001
Li1 0.00125 -0.00022 -0.00209
O1 0.00083 -0.00526 -0.00110
O2 -0.00008 0.00396 0.00329
O3 0.00578 -0.00016 -0.00138
O4 0.00220 0.00240 0.00092
O5 -0.08056 0.05958 -0.05265
O6 0.00207 -0.00459 0.00464
O7 -0.06775 -0.02059 -0.04322
O8 0.00349 -0.00417 -0.01118
O9 0.00256 0.00385 -0.00420
O10 -0.00222 -0.00158 0.00299
O11 0.00016 0.01139 -0.00462
O12 0.00791 -0.00249 0.00744
O13 -0.00404 0.00254 0.00122
O14 -0.00521 -0.00499 0.00288
O15 -0.00880 0.00561 -0.00887
O16 0.00294 0.00289 0.00006
O17 0.00048 -0.00109 -0.00331
O18 -0.21895 -0.11470 -0.00930
O19 -0.22719 0.09769 0.09603
O20 -0.00221 0.00008 0.00170
O21 -0.00592 -0.00372 0.00824
O22 -0.00215 -0.00746 -0.00254
O23 0.00880 0.00541 0.00103
O24 0.00538 -0.00285 0.00214
Cr1 0.01246 -0.00115 -0.00409
Cr2 -0.00718 -0.00507 0.00522
Cr3 -0.00924 -0.00077 -0.00536
Cr4 0.74754 -0.02713 0.03566
Cr5 -0.00044 0.00565 0.00292
Cr6 0.00295 0.00443 0.00389
Cu1 -0.00256 -0.00029 -0.00162
Pa1 -0.16354 0.01045 -0.01775
Pa2 0.00123 -0.00768 -0.00698

Cr4 moved by -0.00189 0.01488 0.00001
Li1 0.00415 -0.00223 -0.01762
O1 0.00258 -0.01160 0.00134
O2 0.00014 0.00774 0.00798
O3 -0.00074 -0.01089 -0.00867
O4 -0.00540 0.00922 0.00347
O5 -0.06382 0.38923 -0.26837
O6 0.00226 -0.00368 0.00392
O7 0.01760 0.14499 0.16785
O8 -0.00126 0.00948 0.01430
O9 0.00265 0.00080 -0.00311
O10 0.00246 -0.01758 0.00472
O11 0.00867 -0.02535 0.00032
O12 -0.00041 0.00373 -0.02666
O13 -0.01118 0.00662 -0.00288
O14 -0.00720 -0.00900 0.00434
O15 0.00102 -0.00414 0.00661
O16 -0.00285 -0.00439 -0.00058
O17 -0.00315 -0.00752 -0.01059
O18 0.13477 0.16376 0.00036
O19 -0.17395 0.15296 0.06949
O20 0.01401 0.00741 -0.00554
O21 -0.00774 -0.00679 0.01168
O22 -0.00809 -0.01549 -0.01115
O23 0.01377 0.01094 0.00272
O24 0.00890 -0.00531 0.00085
Cr1 0.00022 0.00878 -0.02196
Cr2 -0.00158 0.02666 0.00411
Cr3 -0.00535 -0.01742 0.01768
Cr4 0.10050 -0.94332 0.04680
Cr5 -0.00480 -0.01463 -0.01023
Cr6 0.00253 0.01986 0.00413
Cu1 -0.00311 0.00123 -0.00654
Pa1 -0.01100 0.10299 -0.01459
Pa2 -0.00461 0.03294 0.03583

Cr4 moved by 0.00189 -0.01488 -0.00001
Li1 -0.00536 0.00324 0.01861
O1 -0.00249 0.00645 -0.00309
O2 -0.00055 0.00105 -0.00126
O3 0.00148 0.00456 0.00379
O4 0.00414 -0.00098 -0.00034
O5 0.06416 -0.39943 0.28209
O6 0.00159 -0.00532 0.00461
O7 -0.01480 -0.14156 -0.16168
O8 -0.00274 -0.01582 -0.02813
O9 0.00211 0.00590 -0.00264
O10 -0.00439 0.01094 0.00177
O11 -0.00694 0.03059 -0.00582
O12 -0.00441 -0.00998 0.03021
O13 0.00537 -0.00282 0.00496
O14 -0.00112 0.00087 0.00006
O15 -0.00777 0.00645 -0.00967
O16 0.00081 0.00296 0.00386
O17 0.00235 0.00206 -0.00016
O18 -0.13090 -0.16338 -0.00133
O19 0.16724 -0.15011 -0.06856
O20 -0.00770 -0.00237 0.00612
O21 0.00808 0.00660 -0.01260
O22 0.00813 0.02085 0.02183
O23 -0.00056 -0.00360 -0.00422
O24 -0.00108 0.00278 0.00368
Cr1 -0.00278 -0.00826 0.01362
Cr2 0.00503 -0.02651 0.00232
Cr3 0.00017 0.01532 -0.01408
Cr4 -0.09843 0.94976 -0.06921
Cr5 0.00296 0.01863 0.01324
Cr6 0.00117 -0.02170 -0.00946
Cu1 0.00159 -0.00188 0.00445
Pa1 0.01570 -0.09997 0.01864
Pa2 -0.00009 -0.03534 -0.04160

Cr4 moved by -0.00070 -0.00513 0.01408
Li1 -0.00638 -0.00394 0.02582
O1 -0.00116 0.00585 -0.00397
O2 -0.00006 0.00634 -0.00097
O3 0.00292 0.00816 0.01000
O4 0.00475 0.00312 -0.00145
O5 0.06770 -0.40591 0.41590
O6 0.00089 -0.00137 0.00179
O7 0.03960 0.09998 0.36620
O8 -0.00139 -0.00345 -0.00700
O9 0.00376 0.00787 -0.01438
O10 -0.00046 -0.00123 0.00165
O11 0.00044 0.00506 -0.00115
O12 -0.00213 -0.00835 0.01426
O13 -0.00958 0.00308 -0.00399
O14 -0.00461 -0.00125 -0.00083
O15 -0.00254 0.00380 -0.00279
O16 -0.01362 -0.00737 0.01048
O17 -0.00714 -0.01120 -0.01760
O18 -0.06247 -0.07043 0.05874
O19 -0.00887 -0.02048 0.06619
O20 0.01080 0.00386 -0.00365
O21 -0.00260 0.00348 -0.00006
O22 0.00172 0.00472 0.00769
O23 -0.01111 -0.00634 -0.01003
O24 0.01483 -0.00783 0.01117
Cr1 -0.00062 -0.01060 0.00489
Cr2 0.00127 -0.01011 -0.02195
Cr3 0.01282 0.01785 0.01008
Cr4 -0.00846 0.39838 -0.96013
Cr5 0.00010 -0.00367 0.01117
Cr6 0.00322 -0.01618 0.00502
Cu1 0.00293 -0.00480 0.00392
Pa1 -0.02442 -0.01672 -0.01602
Pa2 -0.00012 0.03963 0.04100

Cr4 moved by 0.00070 0.00513 -0.01408
Li1 0.00508 0.00484 -0.02430
O1 0.00121 -0.01077 0.00225
O2 -0.00036 0.00227 0.00757
O3 -0.00221 -0.01443 -0.01485
O4 -0.00584 0.00502 0.00454
O5 -0.06429 0.38152 -0.40045
O6 0.00295 -0.00765 0.00671
O7 -0.03889 -0.10852 -0.37420
O8 -0.00250 -0.00317 -0.00728
O9 0.00097 -0.00122 0.00878
O10 -0.00152 -0.00525 0.00478
O11 0.00115 0.00066 -0.00442
O12 -0.00284 0.00182 -0.01015
O13 0.00397 0.00069 0.00622
O14 -0.00369 -0.00685 0.00524
O15 -0.00434 -0.00150 -0.00044
O16 0.01179 0.00617 -0.00738
O17 0.00632 0.00573 0.00681
O18 0.06057 0.06770 -0.05911
O19 0.01394 0.01738 -0.07002
O20 -0.00474 0.00115 0.00435
O21 0.00326 -0.00357 -0.00133
O22 -0.00153 0.00107 0.00347
O23 0.02386 0.01344 0.00825
O24 -0.00695 0.00535 -0.00680
Cr1 -0.00209 0.01132 -0.01287
Cr2 0.00199 0.00994 0.02859
Cr3 -0.01764 -0.01940 -0.00673
Cr4 0.00266 -0.35437 0.95416
Cr5 -0.00191 0.00795 -0.00807
Cr6 0.00051 0.01403 -0.01081
Cu1 -0.00444 0.00410 -0.00592
Pa1 0.02990 0.01772 0.02074
Pa2 -0.00436 -0.04321 -0.04732

Cr5 moved by 0.01500 -0.00001 -0.00001
Li1 0.00035 0.00016 0.00019
O1 -0.00154 -0.00060 -0.00030
O2 -0.00635 0.00066 0.00122
O3 0.00003 -0.00172 0.00028
O4 -0.00199 0.00950 0.00215
O5 -0.00175 0.00537 -0.00572
O6 0.07711 -0.04733 0.05182
O7 -0.00338 0.00294 0.00937
O8 0.06633 0.02038 0.04187
O9 -0.00752 0.00154 -0.00586
O10 -0.00035 -0.01106 0.00480
O11 0.00308 -0.00235 -0.00196
O12 -0.00262 -0.00358 0.00248
O13 0.20323 -0.08646 -0.08654
O14 -0.00634 -0.00648 0.00076
O15 -0.00438 0.00214 -0.00189
O16 0.00787 0.00340 -0.00917
O17 0.00239 0.00782 0.00400
O18 0.00296 0.00035 -0.00226
O19 0.00424 -0.00244 -0.00216
O20 0.23465 0.12464 0.00949
O21 -0.00338 -0.00371 0.00012
O22 -0.00098 0.00065 0.00269
O23 0.00635 0.00399 -0.00147
O24 0.00724 -0.00554 0.00859
Cr1 0.00660 0.00599 -0.00479
Cr2 -0.01261 0.00215 0.00276
Cr3 -0.00176 -0.00616 -0.00597
Cr4 -0.00083 -0.00579 -0.00049
Cr5 -0.73021 -0.00249 -0.04118
Cr6 0.00755 -0.00081 0.00266
Cu1 -0.00499 0.00008 -0.00451
Pa1 -0.00175 0.01226 0.01011
Pa2 0.16275 -0.01753 0.01895

Cr5 moved by -0.01500 0.00001 0.00001
Li1 -0.00146 0.00081 0.00053
O1 0.00153 -0.00454 -0.00129
O2 0.00583 0.00742 0.00527
O3 0.00062 -0.00476 -0.00513
O4 0.00067 -0.00094 0.00109
O5 -0.00136 0.00392 -0.00388
O6 -0.07267 0.03564 -0.04327
O7 0.00763 0.00203 0.00312
O8 -0.07148 -0.02841 -0.05708
O9 0.01224 0.00514 0.00051
O10 -0.00159 0.00436 0.00172
O11 -0.00127 0.00743 -0.00353
O12 -0.00221 -0.00262 0.00097
O13 -0.19330 0.07647 0.08266
O14 -0.00228 -0.00207 0.00364
O15 -0.00258 0.00021 -0.00129
O16 -0.00958 -0.00463 0.01201
O17 -0.00312 -0.01305 -0.01453
O18 -0.00757 -0.00404 0.00098
O19 0.00188 -0.00079 -0.00129
O20 -0.24720 -0.13734 -0.00926
O21 0.00391 0.00358 -0.00138
O22 0.00093 0.00471 0.00799
O23 0.00692 0.00338 0.00007
O24 0.00059 0.00303 -0.00439
Cr1 -0.00921 -0.00483 -0.00287
Cr2 0.01586 -0.00178 0.00401
Cr3 -0.00331 0.00386 0.00936
Cr4 0.00003 0.00210 0.00030
Cr5 0.73132 0.04443 0.05138
Cr6 -0.00365 -0.00092 -0.00856
Cu1 0.00361 -0.00067 0.00268
Pa1 0.00702 -0.00965 -0.00591
Pa2 -0.16675 0.01248 -0.02458

Cr5 moved by -0.00189 0.01488 0.00001
Li1 -0.00243 0.00162 -0.00344
O1 -0.00344 0.00064 0.00040
O2 -0.00170 -0.00299 -0.00346
O3 0.00053 -0.00274 -0.00686
O4 0.00237 -0.00418 0.00462
O5 -0.00146 0.00490 -0.00442
O6 -0.04787 0.34702 -0.24947
O7 0.00266 0.01466 0.02835
O8 0.02023 0.13948 0.16239
O9 0.00438 0.01076 -0.03402
O10 0.00774 -0.03385 0.00810
O11 0.00290 -0.00690 -0.00280
O12 -0.00175 -0.00468 0.00018
O13 -0.15123 0.13762 0.06528
O14 0.00223 0.00306 0.00666
O15 0.00121 -0.00248 -0.00291
O16 -0.01375 -0.00812 0.01728
O17 -0.00822 -0.02097 -0.02179
O18 0.00989 0.00444 -0.00641
O19 -0.00662 0.00426 -0.00537
O20 0.12552 0.15057 0.00176
O21 -0.00069 -0.00311 -0.00322
O22 -0.00368 -0.00288 -0.00168
O23 0.00397 -0.00020 0.00149
O24 0.01248 -0.00755 0.01259
Cr1 -0.00573 0.02797 -0.00478
Cr2 0.00413 0.00924 -0.01212
Cr3 -0.00204 0.01672 0.00904
Cr4 -0.00396 -0.01850 -0.01290
Cr5 0.06517 -0.87778 0.05086
Cr6 -0.00122 -0.01554 0.01694
Cu1 0.00661 -0.00277 -0.02671
Pa1 0.00194 0.03173 0.04265
Pa2 -0.01814 0.11053 -0.02622

Cr5 moved by 0.00189 -0.01488 -0.00001
Li1 0.00130 -0.00067 0.00417
O1 0.00354 -0.00593 -0.00208
O2 0.00122 0.01161 0.01002
O3 0.00017 -0.00371 0.00188
O4 -0.00367 0.01226 -0.00142
O5 -0.00163 0.00426 -0.00501
O6 0.04999 -0.33914 0.23694
O7 0.00155 -0.00968 -0.01548
O8 -0.02263 -0.14404 -0.16932
O9 0.00034 -0.00401 0.02819
O10 -0.00963 0.02720 -0.00165
O11 -0.00123 0.01234 -0.00277
O12 -0.00310 -0.00164 0.00357
O13 0.15814 -0.14048 -0.06723
O14 -0.01028 -0.01110 -0.00221
O15 -0.00779 0.00472 -0.00030
O16 0.01172 0.00685 -0.01425
O17 0.00731 0.01542 0.01094
O18 -0.01446 -0.00801 0.00526
O19 0.01253 -0.00736 0.00197
O20 -0.12761 -0.14965 -0.00136
O21 0.00121 0.00312 0.00195
O22 0.00373 0.00835 0.01251
O23 0.00941 0.00764 -0.00287
O24 -0.00435 0.00491 -0.00815
Cr1 0.00282 -0.02725 -0.00318
Cr2 -0.00100 -0.00901 0.01889
Cr3 -0.00327 -0.01866 -0.00558
Cr4 0.00327 0.01471 0.01210
Cr5 -0.07161 0.87450 -0.02908
Cr6 0.00479 0.01371 -0.02241
Cu1 -0.00848 0.00188 0.02478
Pa1 0.00346 -0.02979 -0.03898
Pa2 0.01426 -0.11337 0.02022

Cr5 moved by -0.00070 -0.00513 0.01408
Li1 0.00103 -0.00267 0.00450
O1 0.00386 -0.00467 -0.00332
O2 0.00285 0.01633 0.01776
O3 0.00029 0.00096 0.00321
O4 -0.00086 0.00725 -0.00397
O5 -0.00214 0.00899 -0.01057
O6 0.05189 -0.34235 0.35415
O7 0.00330 0.00416 0.00969
O8 0.04334 0.11022 0.36125
O9 0.00295 0.00020 0.00826
O10 -0.00074 -0.00301 0.00484
O11 0.00311 -0.00068 -0.00332
O12 -0.00092 0.00124 -0.01040
O13 -0.00330 -0.02066 0.05953
O14 -0.01452 -0.01135 -0.00699
O15 0.00807 -0.00584 0.00705
O16 -0.00154 0.00313 0.00116
O17 0.00079 -0.00176 -0.00417
O18 0.00240 -0.00314 -0.00458
O19 0.00007 -0.00306 -0.00664
O20 -0.06119 -0.06497 0.05655
O21 -0.01263 -0.00671 0.00839
O22 -0.00621 -0.00599 -0.00622
O23 0.00768 0.00699 -0.00383
O24 0.00211 0.00197 -0.00010
Cr1 -0.00239 -0.00970 -0.03035
Cr2 0.00241 -0.01105 0.00851
Cr3 -0.00383 -0.01334 0.01142
Cr4 -0.00063 -0.00720 0.00934
Cr5 -0.00103 0.31620 -0.90470
Cr6 0.01185 0.01496 0.00401
Cu1 -0.00827 -0.00338 0.04239
Pa1 0.00291 0.04850 0.04623
Pa2 -0.03070 -0.01958 -0.01905

Cr5 moved by 0.00070 0.00513 -0.01408
Li1 -0.00218 0.00366 -0.00375
O1 -0.00388 -0.00049 0.00167
O2 -0.00330 -0.00780 -0.01130
O3 0.00039 -0.00730 -0.00835
O4 -0.00039 0.00060 0.00718
O5 -0.00093 0.00021 0.00110
O6 -0.05333 0.36482 -0.37089
O7 0.00083 0.00109 0.00368
O8 -0.04368 -0.10310 -0.35552
O9 0.00189 0.00677 -0.01456
O10 -0.00107 -0.00393 0.00165
O11 -0.00138 0.00598 -0.00221
O12 -0.00390 -0.00752 0.01402
O13 -0.00147 0.02428 -0.05720
O14 0.00658 0.00345 0.01172
O15 -0.01465 0.00803 -0.01009
O16 -0.00077 -0.00450 0.00233
O17 -0.00184 -0.00416 -0.00712
O18 -0.00683 -0.00049 0.00334
O19 0.00574 -0.00010 0.00311
O20 0.06457 0.06902 -0.05689
O21 0.01288 0.00650 -0.00946
O22 0.00623 0.01142 0.01703
O23 0.00569 0.00043 0.00242
O24 0.00614 -0.00462 0.00473
Cr1 -0.00031 0.01067 0.02226
Cr2 0.00086 0.01117 -0.00202
Cr3 -0.00154 0.01162 -0.00754
Cr4 -0.00013 0.00322 -0.01021
Cr5 0.00297 -0.35769 0.91502
Cr6 -0.00847 -0.01726 -0.00928
Cu1 0.00704 0.00277 -0.04502
Pa1 0.00233 -0.04536 -0.04211
Pa2 0.02595 0.01860 0.01228

Cr6 moved by 0.01500 -0.00001 -0.00001
Li1 -0.00772 -0.00974 -0.00139
O1 0.26607 -0.20423 -0.05134
O2 0.00084 0.00660 0.00724
O3 -0.00674 -0.00457 -0.00250
O4 -0.00379 0.00900 0.00239
O5 0.00291 0.00461 -0.00652
O6 -0.00274 -0.00632 -0.00254
O7 0.00221 0.00132 0.00461
O8 -0.00217 -0.00530 -0.01138
O9 0.06559 0.01444 -0.01349
O10 -0.00194 -0.00007 0.00326
O11 -0.00575 0.00822 0.00000
O12 -0.00489 -0.00722 0.00388
O13 -0.00695 0.00393 0.00013
O14 0.48020 0.17791 -0.00175
O15 -0.00096 0.00080 0.00012
O16 -0.00400 -0.00060 0.00381
O17 0.00032 -0.00092 -0.00130
O18 -0.00253 -0.00185 -0.00056
O19 0.00398 -0.00312 -0.00162
O20 0.00983 0.00778 -0.00024
O21 0.00152 -0.00078 -0.00444
O22 0.06498 0.02149 0.05345
O23 0.00525 0.00327 -0.00074
O24 0.00498 -0.00170 0.00409
Cr1 -0.00532 -0.00271 -0.00489
Cr2 0.01237 0.00122 -0.00161
Cr3 0.00188 0.00121 -0.00302
Cr4 -0.00153 -0.00131 0.00114
Cr5 0.00474 -0.00036 0.01200
Cr6 -0.93861 -0.03026 0.00835
Cu1 0.05187 0.01188 0.00108
Pa1 0.02003 0.01424 0.01709
Pa2 -0.00394 -0.00689 -0.01331

Cr6 moved by -0.01500 0.00001 0.00001
Li1 0.00661 0.01083 0.00218
O1 -0.27638 0.21647 0.05375
O2 -0.00126 0.00205 -0.00064
O3 0.00744 -0.00194 -0.00232
O4 0.00249 -0.00057 0.00082
O5 -0.00597 0.00444 -0.00284
O6 0.00654 -0.00272 0.01081
O7 0.00201 0.00372 0.00843
O8 -0.00186 -0.00121 -0.00280
O9 -0.06014 -0.00694 0.00872
O10 0.00001 -0.00657 0.00325
O11 0.00722 -0.00268 -0.00530
O12 -0.00008 0.00108 -0.00013
O13 0.00091 0.00004 0.00185
O14 -0.45148 -0.16645 0.00608
O15 -0.00567 0.00148 -0.00315
O16 0.00184 -0.00074 -0.00053
O17 -0.00122 -0.00458 -0.00963
O18 -0.00201 -0.00177 -0.00062
O19 0.00206 -0.00017 -0.00182
O20 -0.00333 -0.00254 0.00083
O21 -0.00100 0.00063 0.00308
O22 -0.06459 -0.01624 -0.04420
O23 0.00817 0.00418 -0.00068
O24 0.00322 -0.00091 0.00045
Cr1 0.00243 0.00335 -0.00314
Cr2 -0.00910 -0.00097 0.00786
Cr3 -0.00709 -0.00341 0.00666
Cr4 0.00064 -0.00238 -0.00202
Cr5 -0.00646 0.00431 -0.00849
Cr6 0.91307 -0.01092 -0.01692
Cu1 -0.05313 -0.01183 -0.00319
Pa1 -0.01369 -0.01081 -0.01253
Pa2 -0.00020 0.00374 0.00618

Cr6 moved by -0.00189 0.01488 0.00001
Li1 0.00025 0.02566 0.00548
O1 -0.24984 0.33465 0.07366
O2 -0.00119 -0.00428 -0.00752
O3 0.00355 -0.00095 0.00348
O4 0.00648 -0.00465 -0.00012
O5 -0.00210 -0.00999 0.00810
O6 0.00091 -0.00169 0.00036
O7 0.00232 0.00573 0.01141
O8 -0.00231 -0.00371 -0.00842
O9 -0.00457 0.22751 -0.14682
O10 0.00238 -0.01510 0.00806
O11 -0.00707 0.01580 -0.00435
O12 -0.00394 -0.00910 0.00439
O13 -0.01706 0.01636 0.00034
O14 0.11539 0.12633 0.00257
O15 -0.00378 0.00116 -0.00161
O16 -0.00721 -0.00105 0.00731
O17 -0.00618 -0.00974 -0.00737
O18 -0.00947 -0.00885 -0.00106
O19 0.01353 -0.01307 -0.00371
O20 0.01726 0.01609 0.00324
O21 0.00442 -0.00049 -0.00636
O22 0.00090 0.10670 0.12482
O23 0.00616 0.00019 -0.00102
O24 0.00873 -0.00113 0.00740
Cr1 -0.00378 0.01247 0.00108
Cr2 0.00183 -0.01149 -0.00770
Cr3 -0.00144 0.01560 0.00313
Cr4 -0.00544 0.01823 -0.00968
Cr5 -0.00157 -0.01226 0.01195
Cr6 0.12020 -0.86730 -0.02562
Cu1 -0.01556 0.02584 -0.00228
Pa1 0.02816 0.02923 0.02721
Pa2 0.01004 -0.00271 -0.07033

Cr6 moved by 0.00189 -0.01488 -0.00001
Li1 -0.00135 -0.02429 -0.00458
O1 0.22776 -0.31979 -0.06844
O2 0.00077 0.01290 0.01404
O3 -0.00277 -0.00549 -0.00844
O4 -0.00770 0.01278 0.00328
O5 -0.00103 0.01873 -0.01722
O6 0.00295 -0.00729 0.00835
O7 0.00191 -0.00062 0.00177
O8 -0.00167 -0.00269 -0.00557
O9 0.00754 -0.23087 0.15557
O10 -0.00434 0.00856 -0.00168
O11 0.00888 -0.01050 -0.00118
O12 -0.00076 0.00301 -0.00070
O13 0.01144 -0.01264 0.00163
O14 -0.12057 -0.13432 0.00260
O15 -0.00299 0.00113 -0.00151
O16 0.00537 -0.00026 -0.00426
O17 0.00532 0.00418 -0.00362
O18 0.00480 0.00516 -0.00007
O19 -0.00747 0.00985 0.00035
O20 -0.01115 -0.01116 -0.00268
O21 -0.00398 0.00041 0.00520
O22 -0.00294 -0.10263 -0.11929
O23 0.00714 0.00727 -0.00042
O24 -0.00078 -0.00146 -0.00303
Cr1 0.00110 -0.01187 -0.00908
Cr2 0.00132 0.01169 0.01434
Cr3 -0.00386 -0.01781 0.00064
Cr4 0.00462 -0.02190 0.00849
Cr5 -0.00028 0.01639 -0.00888
Cr6 -0.09341 0.85672 0.00281
Cu1 0.01359 -0.02693 0.00007
Pa1 -0.02281 -0.02604 -0.02322
Pa2 -0.01467 -0.00026 0.06472

Cr6 moved by -0.00070 -0.00513 0.01408
Li1 0.00008 -0.00234 -0.00381
O1 0.01080 -0.04242 0.05855
O2 -0.00016 0.00209 0.00093
O3 0.00017 -0.00327 -0.00511
O4 -0.00166 0.00561 0.00304
O5 -0.00211 0.01126 -0.00740
O6 0.00227 -0.00717 0.00528
O7 0.00168 -0.00455 -0.00674
O8 -0.00256 -0.01245 -0.02084
O9 -0.00192 -0.25382 0.25903
O10 -0.00720 0.01960 -0.00520
O11 -0.00887 0.02126 -0.00930
O12 -0.00628 -0.01429 0.02739
O13 0.01355 -0.01367 -0.00040
O14 -0.08608 -0.06755 0.06661
O15 -0.00994 0.00177 -0.00862
O16 0.00699 0.00244 -0.01043
O17 0.01223 0.01364 0.00371
O18 -0.00215 -0.00275 -0.00032
O19 0.00987 -0.01230 -0.00209
O20 -0.01788 -0.01472 -0.00926
O21 0.01384 0.00011 -0.01727
O22 -0.00078 0.04252 0.22518
O23 0.00558 0.00487 0.00107
O24 -0.00040 0.00156 -0.00817
Cr1 -0.00570 -0.00974 0.01379
Cr2 0.00120 -0.01497 0.02277
Cr3 -0.00736 -0.00612 -0.02148
Cr4 -0.00479 -0.00324 0.01223
Cr5 0.00418 0.02666 0.01097
Cr6 0.06199 0.30605 -0.73659
Cu1 -0.00520 -0.00646 0.00035
Pa1 0.05286 0.05633 0.04212
Pa2 -0.02622 -0.02396 0.12005

Cr6 moved by 0.00070 0.00513 -0.01408
Li1 -0.00118 0.00308 0.00458
O1 -0.01045 0.03470 -0.05972
O2 -0.00025 0.00671 0.00587
O3 0.00048 -0.00323 0.00015
O4 0.00027 0.00286 0.00017
O5 -0.00096 -0.00213 -0.00212
O6 0.00163 -0.00192 0.00325
O7 0.00253 0.00952 0.01970
O8 -0.00145 0.00602 0.00679
O9 0.00499 0.23508 -0.24098
O10 0.00521 -0.02601 0.01157
O11 0.01059 -0.01574 0.00373
O12 0.00164 0.00829 -0.02386
O13 -0.01915 0.01728 0.00240
O14 0.07808 0.05757 -0.06069
O15 0.00322 0.00052 0.00553
O16 -0.00881 -0.00377 0.01351
O17 -0.01298 -0.01899 -0.01448
O18 -0.00242 -0.00087 -0.00085
O19 -0.00385 0.00914 -0.00130
O20 0.02380 0.01954 0.00960
O21 -0.01352 -0.00014 0.01629
O22 -0.00234 -0.04701 -0.22775
O23 0.00773 0.00262 -0.00249
O24 0.00820 -0.00415 0.01251
Cr1 0.00309 0.01017 -0.02201
Cr2 0.00212 0.01517 -0.01605
Cr3 0.00213 0.00365 0.02504
Cr4 0.00399 -0.00057 -0.01307
Cr5 -0.00583 -0.02222 -0.00787
Cr6 -0.05387 -0.26711 0.71816
Cu1 0.00375 0.00520 -0.00245
Pa1 -0.04778 -0.05389 -0.03814
Pa2 0.02141 0.02059 -0.12499

Cu1 moved by 0.01500 -0.00001 -0.00001
Li1 0.01179 0.00410 0.00217
O1 -0.00707 0.01324 0.00703
O2 -0.00100 0.00339 0.00230
O3 0.00480 -0.00194 -0.01323
O4 0.01356 0.01846 0.00478
O5 -0.00481 0.00749 -0.00785
O6 0.01027 -0.01439 0.00412
O7 0.00184 0.00205 0.00512
O8 -0.00191 -0.00362 -0.00862
O9 0.00125 0.00193 -0.00271
O10 -0.00104 -0.00346 0.00350
O11 0.00086 0.00090 -0.00343
O12 -0.00199 -0.00221 0.00030
O13 -0.00369 0.00324 0.00008
O14 -0.00349 0.01350 0.00671
O15 -0.00377 0.00117 -0.00172
O16 -0.00129 -0.00111 0.00168
O17 0.00072 -0.00080 -0.00249
O18 -0.00204 -0.00163 -0.00113
O19 0.00253 -0.00151 -0.00178
O20 0.00462 0.00359 0.00036
O21 0.00063 -0.00007 -0.00109
O22 0.00012 0.00207 0.00473
O23 0.00815 0.00441 -0.00056
O24 0.00409 -0.00180 0.00216
Cr1 -0.00110 0.00140 -0.00351
Cr2 0.00107 0.00214 0.00535
Cr3 -0.00923 -0.00022 0.00142
Cr4 0.00139 -0.00401 0.00277
Cr5 -0.00511 0.00926 -0.00444
Cr6 0.05437 -0.00897 -0.00782
Cu1 -0.07422 -0.04458 0.00571
Pa1 0.00207 0.00151 0.00423
Pa2 -0.00236 -0.00356 -0.00411

Cu1 moved by -0.01500 0.00001 0.00001
Li1 -0.01280 -0.00298 -0.00133
O1 0.00899 -0.01942 -0.00848
O2 0.00060 0.00534 0.00438
O3 -0.00449 -0.00489 0.00799
O4 -0.01534 -0.00943 -0.00145
O5 0.00175 0.00162 -0.00154
O6 -0.00643 0.00506 0.00500
O7 0.00238 0.00299 0.00796
O8 -0.00216 -0.00283 -0.00542
O9 0.00351 0.00449 -0.00247
O10 -0.00092 -0.00313 0.00299
O11 0.00084 0.00452 -0.00213
O12 -0.00283 -0.00399 0.00314
O13 -0.00224 0.00064 0.00203
O14 -0.00712 -0.02466 -0.00265
O15 -0.00293 0.00111 -0.00134
O16 -0.00064 -0.00019 0.00137
O17 -0.00146 -0.00457 -0.00818
O18 -0.00251 -0.00199 -0.00005
O19 0.00343 -0.00165 -0.00167
O20 0.00158 0.00147 0.00029
O21 -0.00025 -0.00005 -0.00006
O22 -0.00028 0.00307 0.00561
O23 0.00515 0.00296 -0.00088
O24 0.00388 -0.00077 0.00215
Cr1 -0.00164 -0.00080 -0.00462
Cr2 0.00230 -0.00167 0.00174
Cr3 0.00419 -0.00216 0.00207
Cr4 -0.00219 0.00027 -0.00370
Cr5 0.00350 -0.00491 0.00722
Cr6 -0.05058 0.00709 0.00232
Cu1 0.07355 0.04761 -0.00819
Pa1 0.00335 0.00145 0.00019
Pa2 -0.00219 0.00038 -0.00229

Cu1 moved by -0.00189 0.01488 0.00001
Li1 0.00143 -0.00282 0.00140
O1 0.01031 -0.01493 -0.00493
O2 -0.00055 0.00470 0.00258
O3 0.00074 0.01112 -0.00437
O4 0.02635 0.01069 0.00004
O5 -0.00022 0.00322 -0.00167
O6 -0.00215 0.00675 0.00182
O7 0.00229 0.00340 0.00865
O8 -0.00151 -0.00274 -0.00714
O9 0.00141 0.00091 0.00003
O10 -0.00088 -0.00394 0.00272
O11 0.00162 0.00178 -0.00597
O12 -0.00273 -0.00865 0.00691
O13 -0.00141 -0.00080 0.00301
O14 0.01240 0.02316 0.00584
O15 -0.00372 0.00107 -0.00187
O16 -0.00146 -0.00100 0.00188
O17 -0.00268 -0.00761 -0.01001
O18 -0.00300 -0.00302 0.00032
O19 0.00305 -0.00276 -0.00055
O20 0.00333 0.00154 0.00061
O21 0.00047 -0.00015 -0.00118
O22 -0.00237 -0.00129 0.00178
O23 0.00074 0.00233 0.00008
O24 0.00445 -0.00180 0.00231
Cr1 -0.00101 0.00037 -0.00238
Cr2 0.00059 -0.00618 0.00950
Cr3 -0.01780 0.03949 0.00935
Cr4 -0.00066 -0.00013 -0.00493
Cr5 0.00001 -0.00092 -0.00192
Cr6 0.00706 0.02807 0.00246
Cu1 -0.03686 -0.09295 -0.00933
Pa1 0.00391 0.00883 0.00052
Pa2 -0.00114 0.00424 -0.00555

Cu1 moved by 0.00189 -0.01488 -0.00001
Li1 -0.00257 0.00373 -0.00064
O1 -0.00978 0.00966 0.00328
O2 0.00014 0.00407 0.00419
O3 -0.00013 -0.01790 -0.00126
O4 -0.02617 0.00128 0.00401
O5 -0.00286 0.00604 -0.00790
O6 0.00591 -0.01605 0.00729
O7 0.00193 0.00161 0.00437
O8 -0.00251 -0.00375 -0.00697
O9 0.00333 0.00557 -0.00528
O10 -0.00108 -0.00262 0.00379
O11 0.00005 0.00367 0.00040
O12 -0.00205 0.00260 -0.00373
O13 -0.00442 0.00461 -0.00088
O14 -0.02330 -0.03292 -0.00165
O15 -0.00295 0.00120 -0.00118
O16 -0.00060 -0.00033 0.00131
O17 0.00207 0.00239 -0.00038
O18 -0.00152 -0.00059 -0.00152
O19 0.00285 -0.00038 -0.00289
O20 0.00297 0.00352 0.00005
O21 -0.00012 0.00004 0.00006
O22 0.00226 0.00654 0.00869
O23 0.01212 0.00506 -0.00143
O24 0.00366 -0.00082 0.00210
Cr1 -0.00173 0.00017 -0.00584
Cr2 0.00274 0.00678 -0.00251
Cr3 0.01278 -0.04158 -0.00586
Cr4 -0.00009 -0.00375 0.00417
Cr5 -0.00180 0.00544 0.00472
Cr6 -0.00327 -0.02971 -0.00801
Cu1 0.03616 0.08989 0.00657
Pa1 0.00150 -0.00601 0.00398
Pa2 -0.00351 -0.00750 -0.00105

Cu1 moved by -0.00070 -0.00513 0.01408
Li1 -0.00075 0.00243 -0.00284
O1 -0.00200 0.00165 0.00029
O2 -0.00082 0.00285 0.00119
O3 -0.00791 -0.03784 0.02070
O4 -0.00554 0.00217 0.00386
O5 -0.00256 0.00781 -0.00786
O6 -0.01076 0.01926 0.02446
O7 0.00200 0.00170 0.00501
O8 -0.00058 -0.00103 -0.00555
O9 0.00452 0.00431 -0.00489
O10 -0.00043 -0.00511 0.00368
O11 -0.00112 0.01039 -0.00430
O12 -0.00251 -0.00181 0.00060
O13 0.00326 -0.00207 -0.00008
O14 -0.00838 -0.01328 -0.00162
O15 -0.00365 0.00129 -0.00228
O16 -0.00513 -0.00120 0.00275
O17 -0.00075 -0.00277 -0.00526
O18 -0.00041 0.00100 -0.00093
O19 0.00131 0.00137 -0.00227
O20 0.00019 -0.00039 -0.00155
O21 0.00111 0.00049 -0.00161
O22 0.00057 0.00419 0.00714
O23 0.00722 0.00356 -0.00073
O24 0.00648 -0.00207 0.00185
Cr1 -0.00147 0.00241 -0.00206
Cr2 0.00751 0.02404 0.03820
Cr3 0.00145 -0.00653 0.00093
Cr4 0.00011 -0.00747 0.00391
Cr5 -0.00415 -0.02235 0.03783
Cr6 -0.00269 -0.01086 -0.00290
Cu1 0.02544 0.02817 -0.10471
Pa1 0.00357 -0.00792 0.00228
Pa2 -0.00317 0.00358 -0.00322

Cu1 moved by 0.00070 0.00513 -0.01408
Li1 -0.00043 -0.00149 0.00359
O1 0.00199 -0.00686 -0.00212
O2 0.00039 0.00585 0.00548
O3 0.00925 0.03214 -0.03247
O4 0.00406 0.00648 -0.00044
O5 -0.00053 0.00141 -0.00168
O6 0.01319 -0.02794 -0.01094
O7 0.00223 0.00336 0.00808
O8 -0.00344 -0.00533 -0.00839
O9 0.00035 0.00228 -0.00068
O10 -0.00154 -0.00148 0.00278
O11 0.00297 -0.00550 -0.00122
O12 -0.00229 -0.00438 0.00284
O13 -0.00897 0.00577 0.00223
O14 -0.00023 0.00494 0.00585
O15 -0.00307 0.00098 -0.00081
O16 0.00343 -0.00009 0.00017
O17 0.00003 -0.00259 -0.00540
O18 -0.00412 -0.00463 -0.00025
O19 0.00460 -0.00451 -0.00115
O20 0.00595 0.00542 0.00214
O21 -0.00074 -0.00061 0.00048
O22 -0.00052 0.00120 0.00360
O23 0.00622 0.00384 -0.00070
O24 0.00136 -0.00046 0.00243
Cr1 -0.00123 -0.00179 -0.00603
Cr2 -0.00429 -0.02374 -0.03150
Cr3 -0.00661 0.00414 0.00256
Cr4 -0.00086 0.00365 -0.00480
Cr5 0.00241 0.02633 -0.03450
Cr6 0.00635 0.00934 -0.00257
Cu1 -0.02599 -0.02989 0.10433
Pa1 0.00160 0.01089 0.00201
Pa2 -0.00149 -0.00678 -0.00290

Pa1 moved by 0.01500 -0.00001 -0.00001
Li1 0.00003 0.00335 0.00004
O1 0.00725 -0.01045 -0.00319
O2 -0.00180 0.00546 0.00590
O3 0.00151 0.00417 -0.00042
O4 0.00359 0.00192 0.00246
O5 -0.00516 0.00199 -0.00292
O6 0.00266 -0.00514 0.00219
O7 -0.00369 0.00060 0.00301
O8 0.00400 -0.00235 -0.00418
O9 0.00552 0.01450 -0.02211
O10 -0.00199 -0.01117 0.00616
O11 0.02958 0.01192 -0.03420
O12 0.00738 -0.01175 0.00343
O13 -0.00149 0.00277 -0.00030
O14 -0.01799 -0.01020 0.00289
O15 -0.04981 0.00638 -0.02334
O16 0.00911 0.00186 -0.00875
O17 0.00398 0.00205 0.00084
O18 -0.03553 -0.02743 -0.00354
O19 -0.02548 0.00888 0.02906
O20 0.00367 0.00241 -0.00264
O21 -0.02455 0.00136 0.02405
O22 0.02225 0.00514 -0.01788
O23 0.00209 0.00147 0.00064
O24 -0.01056 0.00088 -0.00794
Cr1 0.11595 0.00182 -0.03176
Cr2 0.01046 -0.06236 0.03244
Cr3 -0.00372 0.01023 -0.01850
Cr4 0.16500 0.00477 -0.01824
Cr5 -0.00526 0.00074 0.00126
Cr6 0.01879 0.02709 0.06197
Cu1 -0.00139 0.00079 0.00035
Pa1 -0.21612 0.01956 0.00492
Pa2 -0.00826 -0.00130 0.01832

Pa1 moved by -0.01500 0.00001 0.00001
Li1 -0.00116 -0.00240 0.00070
O1 -0.00722 0.00525 0.00150
O2 0.00139 0.00339 0.00102
O3 -0.00079 -0.01051 -0.00443
O4 -0.00481 0.00628 0.00074
O5 0.00214 0.00733 -0.00656
O6 0.00118 -0.00383 0.00631
O7 0.00798 0.00457 0.01001
O8 -0.00804 -0.00427 -0.01010
O9 -0.00079 -0.00798 0.01665
O10 0.00008 0.00423 0.00044
O11 -0.02910 -0.00422 0.02918
O12 -0.01225 0.00519 0.00060
O13 -0.00418 0.00094 0.00243
O14 0.00972 0.00200 0.00152
O15 0.04271 -0.00397 0.01990
O16 -0.01081 -0.00319 0.01174
O17 -0.00466 -0.00739 -0.01141
O18 0.02836 0.02152 0.00276
O19 0.03418 -0.01502 -0.03115
O20 0.00240 0.00253 0.00327
O21 0.02667 -0.00082 -0.02671
O22 -0.02060 0.00201 0.02990
O23 0.01111 0.00592 -0.00202
O24 0.01833 -0.00351 0.01224
Cr1 -0.11849 -0.00094 0.02218
Cr2 -0.00715 0.06273 -0.02578
Cr3 -0.00144 -0.01205 0.02152
Cr4 -0.16672 -0.01039 0.01752
Cr5 0.00355 0.00350 0.00222
Cr6 -0.01504 -0.02844 -0.06707
Cu1 -0.00010 -0.00147 -0.00252
Pa1 0.22007 -0.01537 -0.00201
Pa2 0.00349 -0.00162 -0.02454

Pa1 moved by -0.00189 0.01488 0.00001
Li1 0.00144 0.00583 -0.00953
O1 0.00530 -0.01494 -0.00297
O2 0.00163 0.01214 0.01036
O3 -0.00115 -0.02579 -0.01114
O4 -0.00027 0.00182 0.00272
O5 0.00212 -0.02212 0.02366
O6 -0.00035 0.00077 0.00243
O7 -0.00122 -0.02591 -0.03862
O8 -0.01202 -0.01625 -0.05611
O9 0.00524 0.01553 -0.02488
O10 0.00248 -0.01235 0.00634
O11 -0.03935 -0.00215 0.05028
O12 -0.00340 0.00317 0.00844
O13 0.00661 -0.00976 -0.00164
O14 -0.00999 -0.00992 -0.00020
O15 0.00395 0.01076 -0.00439
O16 -0.01552 -0.01861 0.02256
O17 0.00641 0.00459 0.00769
O18 0.02591 0.03139 -0.00850
O19 -0.01644 0.04088 -0.03769
O20 -0.00916 -0.01279 -0.00090
O21 0.00621 0.01391 -0.01007
O22 0.01403 0.02010 -0.01527
O23 0.01198 0.00685 0.00360
O24 0.02616 -0.01155 0.02047
Cr1 -0.01401 -0.00450 -0.02172
Cr2 -0.02140 0.12697 -0.04265
Cr3 -0.00964 0.00052 -0.02797
Cr4 -0.02891 0.09751 0.01997
Cr5 0.01058 0.03404 0.06301
Cr6 0.01219 0.02475 0.05871
Cu1 -0.00071 0.00699 -0.00847
Pa1 0.04752 -0.31030 0.02131
Pa2 -0.00622 0.03843 0.00118

Pa1 moved by 0.00189 -0.01488 -0.00001
Li1 -0.00255 -0.00484 0.01038
O1 -0.00531 0.00977 0.00129
O2 -0.00205 -0.00355 -0.00383
O3 0.00192 0.01962 0.00663
O4 -0.00085 0.00608 0.00035
O5 -0.00514 0.03105 -0.03292
O6 0.00421 -0.00964 0.00599
O7 0.00537 0.03050 0.05101
O8 0.00824 0.00932 0.04208
O9 -0.00049 -0.00880 0.01917
O10 -0.00455 0.00634 0.00000
O11 0.03710 0.01237 -0.05415
O12 -0.00150 -0.00974 -0.00429
O13 -0.01249 0.01359 0.00379
O14 0.00195 0.00186 0.00460
O15 -0.01073 -0.00839 0.00134
O16 0.01372 0.01687 -0.01919
O17 -0.00712 -0.00987 -0.01825
O18 -0.03309 -0.03644 0.00763
O19 0.02646 -0.04767 0.03642
O20 0.01544 0.01786 0.00154
O21 -0.00522 -0.01405 0.00858
O22 -0.01245 -0.01334 0.02747
O23 0.00133 0.00058 -0.00503
O24 -0.01814 0.00896 -0.01592
Cr1 0.01082 0.00485 0.01422
Cr2 0.02381 -0.12524 0.04849
Cr3 0.00423 -0.00200 0.03095
Cr4 0.02913 -0.10146 -0.02054
Cr5 -0.01242 -0.03059 -0.06088
Cr6 -0.00856 -0.02665 -0.06411
Cu1 -0.00093 -0.00757 0.00635
Pa1 -0.04197 0.31200 -0.02171
Pa2 0.00183 -0.04180 -0.00743

Pa1 moved by -0.00070 -0.00513 0.01408
Li1 -0.00077 -0.00599 0.01450
O1 0.00060 -0.00356 -0.00410
O2 -0.00257 -0.01477 -0.02376
O3 0.00222 0.00695 0.00490
O4 -0.01459 0.02483 0.00057
O5 -0.00309 0.01474 -0.01521
O6 0.00202 -0.00225 -0.00047
O7 0.00520 0.01893 0.03955
O8 -0.00829 -0.01923 -0.02640
O9 0.00227 0.00521 -0.01548
O10 -0.01729 0.06217 -0.01507
O11 0.00251 0.00841 0.00143
O12 -0.00942 0.03764 0.00787
O13 0.00648 -0.00767 0.00077
O14 -0.01008 -0.00884 0.00089
O15 -0.02122 -0.00211 0.00624
O16 -0.00328 0.00918 0.00170
O17 -0.02212 -0.02693 -0.05157
O18 -0.03187 -0.03080 0.01297
O19 0.02237 -0.03473 0.03326
O20 -0.00530 -0.00372 0.00135
O21 0.00128 -0.00996 0.00848
O22 0.01141 0.00534 0.01440
O23 0.02281 0.01327 -0.00780
O24 0.00623 0.00399 0.00623
Cr1 -0.00163 -0.02886 0.08704
Cr2 0.00500 -0.03179 -0.00775
Cr3 -0.00320 -0.06828 0.11469
Cr4 0.01318 -0.05012 -0.02810
Cr5 0.00311 0.03045 0.03918
Cr6 0.01068 0.01336 0.01995
Cu1 0.00115 -0.00429 0.00111
Pa1 0.00938 0.12904 -0.22808
Pa2 0.02683 -0.02962 0.00676

Pa1 moved by 0.00070 0.00513 -0.01408
Li1 -0.00033 0.00684 -0.01384
O1 -0.00057 -0.00164 0.00249
O2 0.00214 0.02355 0.03045
O3 -0.00153 -0.01328 -0.00987
O4 0.01328 -0.01659 0.00259
O5 -0.00001 -0.00564 0.00594
O6 0.00184 -0.00659 0.00884
O7 -0.00105 -0.01414 -0.02699
O8 0.00441 0.01272 0.01211
O9 0.00241 0.00112 0.01028
O10 0.01538 -0.06899 0.02148
O11 -0.00082 -0.00238 -0.00731
O12 0.00326 -0.04382 0.00126
O13 -0.01220 0.01135 0.00131
O14 0.00182 0.00062 0.00359
O15 0.01377 0.00474 -0.01076
O16 0.00165 -0.01068 0.00112
O17 0.02124 0.02127 0.04066
O18 0.02650 0.02672 -0.01451
O19 -0.01465 0.03006 -0.03655
O20 0.01151 0.00870 -0.00074
O21 0.00127 0.01052 -0.01135
O22 -0.01106 0.00054 -0.00319
O23 -0.00950 -0.00574 0.00642
O24 0.00155 -0.00662 -0.00208
Cr1 -0.00123 0.02963 -0.09609
Cr2 -0.00179 0.03114 0.01533
Cr3 -0.00221 0.06487 -0.10933
Cr4 -0.01377 0.04662 0.02732
Cr5 -0.00494 -0.02661 -0.03613
Cr6 -0.00704 -0.01511 -0.02637
Cu1 -0.00268 0.00371 -0.00318
Pa1 -0.00536 -0.12414 0.22969
Pa2 -0.03130 0.02722 -0.01256

Pa2 moved by 0.01500 -0.00001 -0.00001
Li1 -0.00113 0.00430 -0.00365
O1 0.00321 -0.00572 0.00007
O2 0.00108 0.01441 0.01412
O3 -0.00120 -0.00300 -0.00178
O4 0.01049 -0.00703 -0.00165
O5 -0.00076 0.00398 -0.00627
O6 -0.00102 -0.00688 0.00784
O7 0.00781 0.00201 0.00687
O8 -0.00742 -0.00398 -0.00873
O9 0.01281 -0.00667 0.00173
O10 0.02804 -0.00378 -0.02409
O11 -0.00064 -0.00437 -0.00142
O12 0.00167 0.00941 -0.01905
O13 -0.02406 0.00889 0.03296
O14 -0.00702 -0.00524 0.00419
O15 -0.02380 0.00409 -0.01403
O16 -0.02814 -0.00068 0.02571
O17 0.02017 -0.00063 -0.02662
O18 0.00070 0.00053 -0.00388
O19 0.00157 0.00167 -0.00333
O20 -0.02960 -0.02213 -0.00258
O21 0.01626 0.00326 -0.01506
O22 0.00365 0.00640 0.00919
O23 -0.00726 -0.00248 -0.00011
O24 -0.04210 0.00400 -0.02188
Cr1 0.00745 -0.05733 0.02008
Cr2 0.11903 0.00193 -0.01816
Cr3 0.01066 0.02562 0.06305
Cr4 -0.00397 -0.00477 0.00042
Cr5 0.16433 0.00748 -0.01880
Cr6 -0.00005 0.01130 -0.02363
Cu1 -0.00083 0.00087 -0.00157
Pa1 -0.00316 -0.00347 0.03109
Pa2 -0.22677 0.02799 -0.00101

Pa2 moved by -0.01500 0.00001 0.00001
Li1 0.00001 -0.00336 0.00439
O1 -0.00323 0.00055 -0.00175
O2 -0.00154 -0.00577 -0.00747
O3 0.00187 -0.00357 -0.00336
O4 -0.01181 0.01533 0.00487
O5 -0.00231 0.00519 -0.00320
O6 0.00481 -0.00225 0.00073
O7 -0.00354 0.00319 0.00636
O8 0.00334 -0.00256 -0.00525
O9 -0.00804 0.01362 -0.00775
O10 -0.02890 -0.00509 0.03008
O11 0.00238 0.00981 -0.00418
O12 -0.00650 -0.01556 0.02252
O13 0.01502 -0.00147 -0.03244
O14 -0.00118 -0.00295 0.00024
O15 0.01720 -0.00177 0.01100
O16 0.02456 -0.00129 -0.02102
O17 -0.02254 -0.00652 0.01466
O18 -0.00509 -0.00406 0.00267
O19 0.00426 -0.00475 -0.00012
O20 0.03828 0.02931 0.00280
O21 -0.01604 -0.00336 0.01401
O22 -0.00377 -0.00112 0.00137
O23 0.02056 0.00995 -0.00126
O24 0.05031 -0.00668 0.02651
Cr1 -0.01017 0.05778 -0.02827
Cr2 -0.11579 -0.00186 0.02616
Cr3 -0.01590 -0.02814 -0.05995
Cr4 0.00313 0.00079 -0.00157
Cr5 -0.16510 -0.00165 0.02175
Cr6 0.00369 -0.01327 0.01855
Cu1 -0.00066 -0.00149 -0.00064
Pa1 0.00858 0.00621 -0.02675
Pa2 0.22411 -0.03323 -0.00367

Pa2 moved by -0.00189 0.01488 0.00001
Li1 -0.00292 0.00726 0.00955
O1 0.00051 -0.00355 -0.00073
O2 -0.00178 -0.02218 -0.01798
O3 0.00218 0.00348 -0.00214
O4 0.00946 -0.01499 -0.00331
O5 -0.00281 0.01256 -0.01498
O6 0.00633 -0.02514 0.01525
O7 -0.00548 -0.00193 -0.02794
O8 -0.00178 -0.02603 -0.03725
O9 0.00246 0.01528 -0.00964
O10 -0.03594 -0.00494 0.05058
O11 0.00126 0.00419 -0.00103
O12 0.00062 0.01001 -0.02211
O13 -0.01755 0.03995 -0.03883
O14 0.00114 0.00025 0.00551
O15 0.02991 -0.00960 0.02359
O16 -0.00866 0.01275 0.00326
O17 0.00519 0.00722 -0.03718
O18 -0.02474 -0.02551 -0.00029
O19 0.02431 -0.02216 -0.00340
O20 0.02033 0.02507 -0.00814
O21 -0.02667 -0.01641 0.03001
O22 0.00665 0.01060 0.01946
O23 0.00439 0.00012 -0.00429
O24 0.02103 0.00704 0.00780
Cr1 -0.02321 0.11793 -0.04757
Cr2 -0.00841 -0.00983 -0.01906
Cr3 0.00046 0.02552 0.07235
Cr4 0.00646 0.03357 0.05678
Cr5 -0.03685 0.11159 0.02335
Cr6 -0.00322 -0.00463 -0.02422
Cu1 -0.00277 0.00524 0.00653
Pa1 0.00351 0.04223 -0.01682
Pa2 0.05660 -0.30498 0.01292

Pa2 moved by 0.00189 -0.01488 -0.00001
Li1 0.00181 -0.00635 -0.00887
O1 -0.00047 -0.00159 -0.00094
O2 0.00127 0.03085 0.02470
O3 -0.00147 -0.00972 -0.00257
O4 -0.01059 0.02289 0.00644
O5 -0.00030 -0.00327 0.00536
O6 -0.00245 0.01662 -0.00753
O7 0.00952 0.00779 0.04142
O8 -0.00210 0.02003 0.02388
O9 0.00233 -0.00830 0.00329
O10 0.03774 -0.00631 -0.04573
O11 0.00049 0.00072 -0.00450
O12 -0.00546 -0.01621 0.02552
O13 0.00740 -0.03239 0.03872
O14 -0.00930 -0.00841 -0.00110
O15 -0.03683 0.01189 -0.02678
O16 0.00601 -0.01415 0.00033
O17 -0.00733 -0.01393 0.02530
O18 0.02006 0.02183 -0.00093
O19 -0.01822 0.01894 -0.00007
O20 -0.01189 -0.01884 0.00843
O21 0.02702 0.01668 -0.03134
O22 -0.00675 -0.00536 -0.00894
O23 0.00869 0.00722 0.00291
O24 -0.01293 -0.00982 -0.00344
Cr1 0.02136 -0.11907 0.03991
Cr2 0.01216 0.01012 0.02508
Cr3 -0.00578 -0.02750 -0.06897
Cr4 -0.00716 -0.03702 -0.05667
Cr5 0.03425 -0.10736 -0.02018
Cr6 0.00689 0.00230 0.01940
Cu1 0.00111 -0.00569 -0.00842
Pa1 0.00169 -0.03928 0.02125
Pa2 -0.06080 0.30267 -0.01495

Pa2 moved by -0.00070 -0.00513 0.01408
Li1 -0.00117 -0.00279 0.00174
O1 -0.00889 0.00984 -0.00222
O2 0.00139 0.01443 0.01322
O3 -0.00158 -0.01651 -0.01324
O4 0.00211 -0.00008 -0.00271
O5 -0.00165 0.00978 -0.01299
O6 -0.00002 0.00339 0.00291
O7 -0.00281 -0.00875 -0.00946
O8 -0.00096 0.00997 0.01778
O9 -0.00412 0.04498 -0.00043
O10 0.00107 -0.00190 0.00651
O11 -0.00632 0.04092 -0.01325
O12 -0.00236 -0.00168 -0.01090
O13 0.00654 -0.02159 0.03666
O14 0.01444 0.00707 -0.00439
O15 -0.00418 0.00535 -0.00051
O16 0.01927 -0.00913 -0.00018
O17 0.01047 0.00014 0.00400
O18 -0.01465 -0.01156 -0.00041
O19 0.01768 -0.01467 -0.00263
O20 -0.01489 -0.01571 0.01378
O21 0.00004 0.00780 -0.00206
O22 -0.01882 -0.02051 -0.03630
O23 0.00305 0.00147 -0.00188
O24 -0.02946 -0.00109 0.00071
Cr1 0.00301 -0.02670 -0.01518
Cr2 -0.00570 -0.02024 0.09095
Cr3 0.00384 0.01318 0.02390
Cr4 0.00147 0.02333 0.03781
Cr5 0.01692 -0.05581 -0.02573
Cr6 -0.00525 -0.06526 0.10405
Cu1 -0.00101 -0.00457 -0.00479
Pa1 0.02281 -0.00571 0.01889
Pa2 -0.00028 0.11259 -0.21363

Pa2 moved by 0.00070 0.00513 -0.01408
Li1 0.00004 0.00383 -0.00088
O1 0.00895 -0.01512 0.00050
O2 -0.00183 -0.00587 -0.00668
O3 0.00236 0.01046 0.00887
O4 -0.00324 0.00819 0.00579
O5 -0.00145 -0.00068 0.00358
O6 0.00385 -0.01219 0.00528
O7 0.00692 0.01401 0.02283
O8 -0.00302 -0.01633 -0.03163
O9 0.01029 -0.03831 -0.01107
O10 -0.00300 -0.00533 0.00016
O11 0.00823 -0.03599 0.00786
O12 -0.00242 -0.00432 0.01421
O13 -0.01463 0.02727 -0.03472
O14 -0.02271 -0.01533 0.00889
O15 -0.00225 -0.00309 -0.00236
O16 -0.02267 0.00721 0.00483
O17 -0.01176 -0.00622 -0.01548
O18 0.01007 0.00793 -0.00076
O19 -0.01178 0.01160 -0.00076
O20 0.02222 0.02149 -0.01297
O21 -0.00012 -0.00777 0.00135
O22 0.01903 0.02623 0.04753
O23 0.01032 0.00600 0.00041
O24 0.03744 -0.00169 0.00460
Cr1 -0.00560 0.02814 0.00625
Cr2 0.00891 0.02015 -0.08345
Cr3 -0.00916 -0.01515 -0.01938
Cr4 -0.00217 -0.02701 -0.03864
Cr5 -0.01865 0.05928 0.02902
Cr6 0.00910 0.06474 -0.11151
Cu1 -0.00064 0.00386 0.00231
Pa1 -0.01788 0.00828 -0.01519
Pa2 -0.00274 -0.11830 0.21123
```

### The modes' shifts

Each relaxed mode's eigenvector was applied to the two cells' dynamical matrices, which gives its frequency in each to first order and keeps the modes paired. The bulk modulus from the two cells is 1.1546/0.02400 = 48.1 GPa. For the highest mode the slope is (1040.19 − 1037.65)/1.1546 = 2.20 cm⁻¹ per GPa, and its Grüneisen parameter, the modulus times the slope over the frequency, is 48.1 × 2.20/1039.3 = 0.10. An error bar is half the difference between the slopes from squeezing and from stretching, so it holds both the noise and the curvature.

| cm⁻¹ | Symmetry | Squeezed | Stretched | Slope (cm⁻¹ per GPa) | Grüneisen parameter | Kinetic energy and motion |
| --- | --- | --- | --- | --- | --- | --- |
| 50.23 | A | 49.58 | 52.13 | -2.21 ± 1.07 | -2.11 | O 81%, Cr 17%; turns CrO₄ groups |
| 57.30 | A | 58.04 | 57.30 | 0.64 ± 0.65 | 0.53 | O 52%, Pa 30%, Cr 17% |
| 66.96 | A | 67.98 | 66.53 | 1.25 ± 0.52 | 0.90 | O 51%, Cr 16%, Pa 16% |
| 70.01 | A | 71.11 | 69.31 | 1.55 ± 0.37 | 1.07 | O 40%, Cu 23%, Cr 19% |
| 74.18 | A | 75.94 | 73.06 | 2.49 ± 0.58 | 1.61 | Pa 48%, O 36% |
| 76.69 | A | 77.24 | 77.05 | 0.17 ± 0.79 | 0.11 | O 75%; turns CrO₄ groups |
| 90.62 | A | 91.21 | 90.37 | 0.73 ± 0.30 | 0.39 | O 47%, Pa 27%, Cr 16% |
| 91.75 | A | 92.73 | 91.18 | 1.34 ± 0.36 | 0.70 | Pa 40%, O 38% |
| 97.23 | A | 97.56 | 97.48 | 0.07 ± 0.51 | 0.04 | O 63%, Cr 22% |
| 103.46 | A | 104.42 | 102.87 | 1.35 ± 0.33 | 0.63 | O 56%, Cu 21% |
| 105.60 | A | 106.13 | 105.75 | 0.32 ± 0.60 | 0.15 | O 69%, Cr 15% |
| 109.47 | A | 111.35 | 107.81 | 3.07 ± 0.22 | 1.35 | O 40%, Pa 34%, Cr 15% |
| 115.46 | A | 117.51 | 113.89 | 3.14 ± 0.44 | 1.31 | O 61%, Cr 26% |
| 118.68 | A | 120.36 | 117.30 | 2.65 ± 0.29 | 1.08 | O 44%, Cu 29%, Cr 23% |
| 124.10 | A | 126.55 | 122.21 | 3.76 ± 0.52 | 1.46 | O 63%, Cr 15% |
| 125.34 | A | 126.25 | 124.85 | 1.21 ± 0.37 | 0.46 | O 49%, Pa 28% |
| 128.00 | A | 130.58 | 125.90 | 4.06 ± 0.45 | 1.53 | O 56%, Cr 20%, Pa 20% |
| 130.82 | A | 132.63 | 129.37 | 2.82 ± 0.34 | 1.04 | O 53%, Cr 26%; shifts CrO₄ groups |
| 143.21 | A | 144.81 | 141.89 | 2.53 ± 0.28 | 0.85 | O 67%, Cr 23% |
| 146.18 | A | 148.60 | 144.23 | 3.79 ± 0.44 | 1.25 | O 71%, Cr 17% |
| 148.99 | A | 151.15 | 147.32 | 3.32 ± 0.46 | 1.07 | O 67%, Cr 19% |
| 156.77 | A | 158.63 | 155.13 | 3.03 ± 0.21 | 0.93 | O 63%, Cr 23% |
| 162.72 | A | 163.37 | 162.34 | 0.89 ± 0.24 | 0.26 | O 60%, Cr 28% |
| 167.45 | A | 169.21 | 166.03 | 2.75 ± 0.32 | 0.79 | O 73%, Cr 18% |
| 172.06 | A | 174.33 | 170.10 | 3.66 ± 0.31 | 1.02 | O 68% |
| 177.80 | A | 179.71 | 176.25 | 2.99 ± 0.35 | 0.81 | O 72%, Cr 21% |
| 182.45 | A | 184.26 | 180.94 | 2.88 ± 0.28 | 0.76 | O 74% |
| 185.78 | A | 186.82 | 185.07 | 1.51 ± 0.30 | 0.39 | O 70%, Cr 22% |
| 192.59 | A | 195.53 | 190.07 | 4.73 ± 0.41 | 1.18 | O 65%, Cr 27% |
| 195.92 | A | 198.99 | 193.11 | 5.09 ± 0.27 | 1.25 | O 67%, Cr 24% |
| 202.61 | A | 205.13 | 200.52 | 4.00 ± 0.41 | 0.95 | O 70%, Cr 19% |
| 211.47 | A | 213.37 | 209.70 | 3.18 ± 0.15 | 0.72 | O 57%, Cr 36%; shifts CrO₄ groups |
| 212.72 | A | 214.38 | 211.42 | 2.57 ± 0.33 | 0.58 | O 71%, Cr 21% |
| 215.68 | A | 217.89 | 213.78 | 3.56 ± 0.30 | 0.80 | O 68%, Cr 18% |
| 228.13 | A | 229.83 | 226.73 | 2.69 ± 0.28 | 0.57 | O 74%, Cr 17% |
| 233.91 | A | 235.69 | 232.45 | 2.80 ± 0.31 | 0.58 | O 79%; turns CrO₄ groups |
| 235.05 | A | 237.68 | 232.77 | 4.26 ± 0.35 | 0.87 | O 63%, Cr 16% |
| 242.85 | A | 246.16 | 239.98 | 5.35 ± 0.44 | 1.06 | O 72%, Cr 15% |
| 251.63 | A | 253.13 | 250.43 | 2.33 ± 0.28 | 0.45 | O 85%; turns CrO₄ groups |
| 258.58 | A | 260.24 | 257.16 | 2.67 ± 0.23 | 0.50 | O 80%; turns CrO₄ groups |
| 263.58 | A | 265.92 | 261.68 | 3.67 ± 0.40 | 0.67 | O 83%; turns CrO₄ groups |
| 277.26 | A | 281.19 | 273.57 | 6.60 ± 0.26 | 1.14 | O 61% |
| 281.85 | A | 287.39 | 276.58 | 9.37 ± 0.32 | 1.60 | Li 65%, O 30% |
| 314.10 | A | 314.80 | 313.46 | 1.16 ± 0.07 | 0.18 | O 79%; bends CrO₄ groups |
| 315.35 | A | 316.57 | 314.26 | 2.01 ± 0.13 | 0.31 | O 70%, Li 21%; bends CrO₄ groups |
| 322.11 | A | 323.28 | 321.10 | 1.89 ± 0.16 | 0.28 | O 79%; bends CrO₄ groups |
| 327.46 | A | 328.21 | 326.91 | 1.13 ± 0.19 | 0.17 | O 93%; bends CrO₄ groups |
| 327.96 | A | 328.74 | 327.34 | 1.21 ± 0.15 | 0.18 | O 93%; bends CrO₄ groups |
| 336.00 | A | 336.50 | 335.62 | 0.77 ± 0.11 | 0.11 | O 88%; bends CrO₄ groups |
| 341.88 | A | 342.40 | 341.47 | 0.80 ± 0.11 | 0.11 | O 77%; bends CrO₄ groups |
| 347.66 | A | 350.15 | 345.34 | 4.16 ± 0.20 | 0.58 | O 75%, Li 17%; bends CrO₄ groups |
| 348.68 | A | 349.69 | 347.90 | 1.55 ± 0.21 | 0.21 | O 91%; bends CrO₄ groups |
| 349.72 | A | 351.10 | 348.45 | 2.30 ± 0.12 | 0.32 | O 81%; bends CrO₄ groups |
| 353.23 | A | 354.35 | 352.23 | 1.84 ± 0.12 | 0.25 | O 84%; bends CrO₄ groups |
| 356.15 | A | 357.39 | 355.08 | 2.00 ± 0.16 | 0.27 | O 87%; bends CrO₄ groups |
| 359.72 | A | 360.53 | 358.96 | 1.36 ± 0.06 | 0.18 | O 80%; bends CrO₄ groups |
| 361.52 | A | 363.12 | 360.08 | 2.63 ± 0.16 | 0.35 | O 80%; bends CrO₄ groups |
| 369.32 | A | 371.30 | 367.58 | 3.22 ± 0.24 | 0.42 | O 83%; bends CrO₄ groups |
| 370.31 | A | 372.23 | 368.61 | 3.13 ± 0.23 | 0.41 | O 89%; bends CrO₄ groups |
| 378.95 | A | 379.95 | 378.13 | 1.57 ± 0.17 | 0.20 | O 80%, Cr 18%; bends CrO₄ groups |
| 380.35 | A | 382.03 | 378.86 | 2.75 ± 0.20 | 0.35 | O 89%; bends CrO₄ groups |
| 385.28 | A | 386.43 | 384.31 | 1.84 ± 0.19 | 0.23 | O 84%; bends CrO₄ groups |
| 387.31 | A | 389.12 | 385.64 | 3.01 ± 0.16 | 0.37 | O 84%; bends CrO₄ groups |
| 389.27 | A | 390.94 | 387.74 | 2.78 ± 0.16 | 0.34 | O 84%; bends CrO₄ groups |
| 392.92 | A | 396.57 | 389.55 | 6.08 ± 0.29 | 0.75 | O 73%; bends CrO₄ groups |
| 398.37 | A | 399.64 | 397.26 | 2.06 ± 0.17 | 0.25 | O 84%; bends CrO₄ groups |
| 401.95 | A | 403.43 | 400.60 | 2.45 ± 0.15 | 0.29 | O 82%; bends CrO₄ groups |
| 402.55 | A | 404.32 | 400.99 | 2.88 ± 0.21 | 0.34 | O 84%; bends CrO₄ groups |
| 408.75 | A | 409.95 | 407.71 | 1.94 ± 0.16 | 0.23 | O 82%; bends CrO₄ groups |
| 412.41 | A | 415.68 | 409.42 | 5.42 ± 0.30 | 0.63 | O 82%; bends CrO₄ groups |
| 414.86 | A | 416.30 | 413.59 | 2.34 ± 0.16 | 0.27 | O 85%; bends CrO₄ groups |
| 415.71 | A | 416.77 | 414.78 | 1.72 ± 0.13 | 0.20 | O 84%; bends CrO₄ groups |
| 423.75 | A | 425.99 | 421.77 | 3.65 ± 0.26 | 0.41 | O 82%; bends CrO₄ groups |
| 435.36 | A | 437.86 | 432.91 | 4.29 ± 0.08 | 0.47 | O 88%; bends CrO₄ groups |
| 466.29 | A | 468.63 | 464.02 | 4.00 ± 0.09 | 0.41 | O 80%, Cr 19%; bends CrO₄ groups |
| 723.00 | A | 727.18 | 718.25 | 7.73 ± 0.43 | 0.51 | O 63%, Cr 37%; stretches Cr–O out of phase |
| 730.93 | A | 735.41 | 725.89 | 8.24 ± 0.43 | 0.54 | O 61%, Cr 39%; stretches Cr–O out of phase |
| 751.97 | A | 757.62 | 745.61 | 10.40 ± 0.53 | 0.67 | O 59%, Cr 41%; stretches Cr–O out of phase |
| 753.17 | A | 757.66 | 748.16 | 8.23 ± 0.38 | 0.53 | O 61%, Cr 38%; stretches Cr–O out of phase |
| 771.87 | A | 778.72 | 764.58 | 12.24 ± 0.29 | 0.76 | O 67%, Cr 33%; stretches Cr–O out of phase |
| 795.60 | A | 799.72 | 790.94 | 7.60 ± 0.41 | 0.46 | O 74%, Cr 26%; stretches Cr–O |
| 810.08 | A | 814.12 | 805.54 | 7.43 ± 0.38 | 0.44 | O 70%, Cr 30%; stretches Cr–O out of phase |
| 814.71 | A | 818.10 | 810.76 | 6.36 ± 0.44 | 0.38 | O 74%, Cr 25%; stretches Cr–O |
| 829.35 | A | 829.76 | 828.79 | 0.84 ± 0.14 | 0.05 | O 65%, Cr 35%; stretches Cr–O out of phase |
| 838.03 | A | 842.21 | 833.31 | 7.70 ± 0.41 | 0.44 | O 74%, Cr 26%; stretches Cr–O |
| 854.34 | A | 849.96 | 858.50 | -7.40 ± 0.27 | -0.42 | O 78%, Cr 22%; stretches Cr–O |
| 883.93 | A | 884.41 | 882.95 | 1.27 ± 0.42 | 0.07 | O 80%, Cr 19%; stretches Cr–O |
| 888.99 | A | 889.98 | 887.51 | 2.14 ± 0.43 | 0.12 | O 79%, Cr 21%; stretches Cr–O |
| 908.31 | A | 908.94 | 907.15 | 1.55 ± 0.45 | 0.08 | O 84%, Cr 16%; stretches Cr–O |
| 918.34 | A | 920.33 | 915.92 | 3.82 ± 0.34 | 0.20 | O 75%, Cr 25%; stretches Cr–O |
| 927.72 | A | 928.91 | 925.86 | 2.64 ± 0.57 | 0.14 | O 88%; stretches Cr–O |
| 940.65 | A | 942.28 | 938.41 | 3.35 ± 0.51 | 0.17 | O 80%, Cr 20%; stretches Cr–O |
| 954.80 | A | 956.95 | 951.86 | 4.40 ± 0.65 | 0.22 | O 75%, Cr 25%; stretches Cr–O out of phase |
| 966.27 | A | 968.11 | 963.67 | 3.85 ± 0.62 | 0.19 | O 80%, Cr 19%; stretches Cr–O |
| 978.52 | A | 979.91 | 976.36 | 3.08 ± 0.65 | 0.15 | O 80%, Cr 20%; stretches Cr–O |
| 997.77 | A | 998.70 | 995.98 | 2.35 ± 0.73 | 0.11 | O 75%, Cr 25%; stretches Cr–O out of phase |
| 1011.79 | A | 1013.19 | 1009.70 | 3.02 ± 0.58 | 0.14 | O 77%, Cr 23%; stretches Cr–O out of phase |
| 1018.32 | A | 1019.42 | 1016.50 | 2.53 ± 0.60 | 0.12 | O 72%, Cr 28%; stretches Cr–O out of phase |
| 1039.33 | A | 1040.19 | 1037.65 | 2.20 ± 0.69 | 0.10 | O 71%, Cr 29%; stretches Cr–O out of phase |

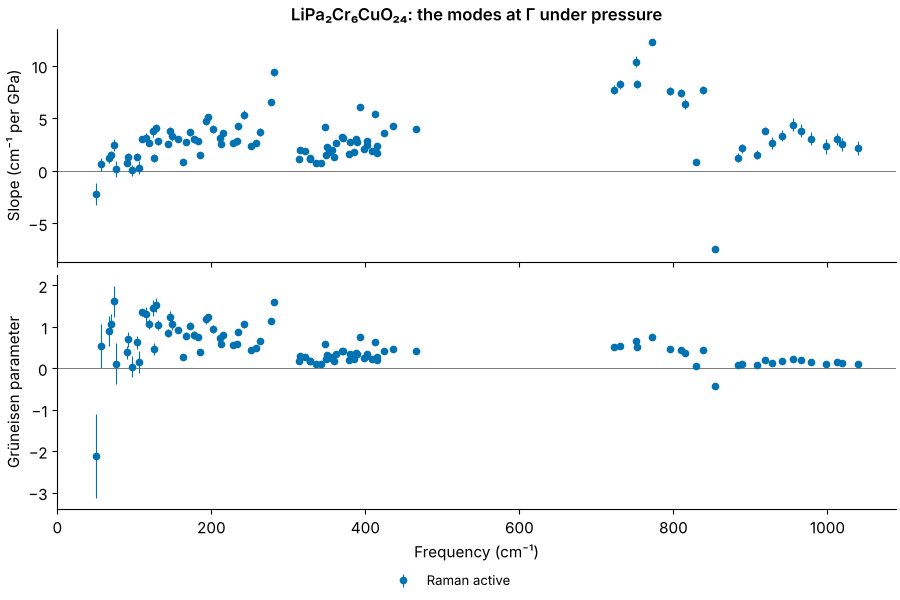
The slope with pressure (top) and the Grüneisen parameter (bottom) of each mode at Γ of polymorph S134 of LiPa2Cr6CuO24. An error bar is half the difference between the slopes from squeezing and from stretching.

The error bars are numerical, and rounded up. They leave out the functional's own error, which is usually the larger, and all effects of temperature.


```
Our DFT code, r²SCAN+rVV10, the forces in the squeezed cell: 34 atoms (P1 at rest), 5×4×4 k-points, 500 eV, 8 s (median of 205 runs) on one NVIDIA GB200 GPU
Our DFT code, r²SCAN+rVV10, the forces in the stretched cell: 34 atoms (P1 at rest), 5×4×4 k-points, 500 eV, 8 s (median of 205 runs) on one NVIDIA GB200 GPU
```

## Optical properties of LiPa2Cr6CuO24 in polymorph S134

It is one ordered structure, in space group P1.

#### Set-up

The cell has 34 atoms, and these vectors in Å, which fix the axes x, y and z and all fractional coordinates: a₁ = (5.7643, -0.2973, -0.2788); a₂ = (1.5261, 8.5942, -0.4937); a₃ = (0.1728, 3.7016, 8.7791). The ground state is that of r²SCAN+rVV10 in VASP, at 600 eV on a 3×2×2 mesh, with 268 valence electrons.

```
       N       E                     dE             d eps       ncg     rms          rms(c)
DAV:   1    -0.480622070512E+03   -0.48062E+03   -0.76801E+00  5048   0.319E+01    0.105E+01
DAV:   2    -0.480039476128E+03    0.58259E+00   -0.48145E+00  5048   0.348E+01    0.840E+00
DAV:   3    -0.479790139245E+03    0.24934E+00   -0.14506E+00  4896   0.154E+01    0.473E+00
DAV:   4    -0.479724806313E+03    0.65333E-01   -0.15624E-01  5280   0.422E+00    0.311E+00
DAV:   5    -0.479709784176E+03    0.15022E-01   -0.12905E-01  5056   0.287E+00    0.172E+00
DAV:   6    -0.479704504341E+03    0.52798E-02   -0.53455E-02  4800   0.218E+00    0.736E-01
DAV:   7    -0.479705962004E+03   -0.14577E-02   -0.14824E-02  5376   0.833E-01    0.582E-01
DAV:   8    -0.479705736133E+03    0.22587E-03   -0.26026E-03  5192   0.391E-01    0.398E-01
DAV:   9    -0.479705797851E+03   -0.61718E-04   -0.15071E-03  5344   0.332E-01    0.163E-01
DAV:  10    -0.479705925330E+03   -0.12748E-03   -0.54532E-04  4760   0.264E-01    0.540E-02
DAV:  11    -0.479705947686E+03   -0.22356E-04   -0.17219E-04  4464   0.133E-01    0.391E-02
DAV:  12    -0.479705959451E+03   -0.11764E-04   -0.39014E-05  3096   0.631E-02    0.198E-02
DAV:  13    -0.479705971664E+03   -0.12214E-04   -0.14564E-05  2432   0.557E-02    0.154E-02
DAV:  14    -0.479705975170E+03   -0.35061E-05   -0.11384E-05  2432   0.439E-02
   1 F= -.47970598E+03 E0= -.47970598E+03  d E =-.498368E-14
```

Its density was then held while many empty bands were found on other meshes. ε₂ is the sum of the squared dipoles of all the vertical transitions at each energy, integrated by tetrahedra, and ε₁ follows from it by the Kramers–Kronig relation. This treats electrons and holes as independent, so it has no excitons, no local fields and no transitions that need a phonon. These are the optical run's main settings.

```
ENCUT = 600
NBANDS = 271
ISMEAR = -5
SIGMA = 0.03
METAGGA = R2SCAN
LUSE_VDW = True
BPARAM = 11.95
CPARAM = 0.0093
ICHARG = 11
LOPTICS = True
OMEGAMAX = 120
NEDOS = 12001
CSHIFT = 1e-06
```

#### Convergence

On the 4×2×2 mesh VASP's real part begins with the static tensor:

```
  frequency dependent      REAL DIELECTRIC FUNCTION (independent particle, no local field effects) density-density
     E(ev)        X           Y           Z          XY          YZ          ZX
    0.000000    6.753271    7.218192    8.808225    0.114918   -0.060600    0.150873
```

On the 5×3×3 mesh VASP's real part begins with the static tensor:

```
  frequency dependent      REAL DIELECTRIC FUNCTION (independent particle, no local field effects) density-density
     E(ev)        X           Y           Z          XY          YZ          ZX
    0.000000    6.769158    7.220717    8.793886    0.112298   -0.069033    0.153218
```

| Mesh | Distinct points | Bands | Complete to (eV) | Least direct gap (eV) | ε₁(0) along x | Along y | Along z | Mean |
| --- | --- | --- | --- | --- | --- | --- | --- | --- |
| 4×2×2 | 12 | 272 | 22.45 | 0.776 | 6.753 | 7.218 | 8.808 | 7.593 |
| 5×3×3 | 23 | 272 | 22.43 | 0.816 | 6.769 | 7.221 | 8.794 | 7.595 |

A run is complete up to its top band's lowest level, measured from the valence top. VASP rounds the number of bands up to suit its processors, so two meshes can have unlike numbers. The finer mesh is the one used from here on. As a check, the static limit was also summed directly from the dipoles at the mesh's points, as ε = 1 + (8π e²/V) Σ w r²/ΔE, where r² is the squared dipole as a mean over x, y and z, with e² = 14.400 eV Å, V = 448.30 Å³ and w each point's weight with its spins. That gives 7.595, against 7.595 from VASP. Up to 20 eV, where both runs are complete, this sum is 7.404 on the coarser mesh and 7.383 on the finer. The table shows how this sum and the oscillator strengths build up with the transitions' energy.

| Up to (eV) | ε₁(0) so far | Electrons' worth of strength |
| --- | --- | --- |
| 1 | 1.607 | 0.16 |
| 2 | 2.434 | 0.71 |
| 3 | 3.103 | 2.16 |
| 4 | 4.446 | 7.48 |
| 5 | 5.224 | 12.50 |
| 6 | 5.789 | 18.08 |
| 7 | 6.228 | 24.06 |
| 8 | 6.540 | 29.74 |
| 10 | 6.860 | 37.77 |
| 12 | 6.978 | 42.43 |
| 14 | 7.105 | 49.44 |
| 16 | 7.218 | 57.68 |
| 18 | 7.304 | 65.70 |
| 20 | 7.383 | 75.04 |
| 22 | 7.448 | 84.31 |
| 24 | 7.503 | 93.74 |
| 26 | 7.539 | 101.03 |
| 28 | 7.557 | 105.24 |
| 30 | 7.566 | 107.78 |
| all | 7.595 | 125.59 |

A complete set of bands would give about the cell's 268 electrons, so 142 are missing, all in transitions above 22.43 eV. One electron's strength at the energy ΔE adds (4π e² ħ²/mV)/ΔE² = 3.08 eV²/ΔE² to the static permittivity. So the permittivity here is too low, by at most 142 × 3.08/22.43² = 0.87, and by less as far as those transitions lie higher.

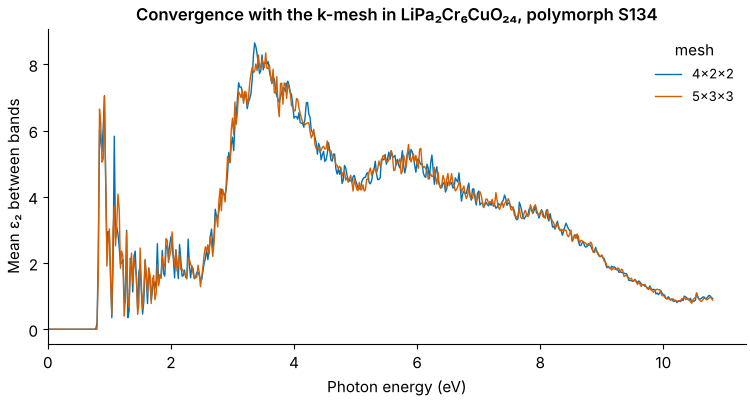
The mean ε₂ of transitions between bands on each k-mesh, as calculated, with no shift and no further smoothing.

#### The gap

The band edges were sought on the finer mesh and in a further run at the held density, at Γ and at the band edges' own points. These are VASP's levels in eV round the gap, where the edges and the least direct gap lie.

```
 k-point     2 :       0.5000    0.3333    0.0000
  band No.  band energies     occupation
    133       2.5776      2.00000
    134       3.1015      2.00000
    135       3.9050      0.00000
    136       3.9771      0.00000
 k-point     3 :       0.0000    0.0000    0.3333
  band No.  band energies     occupation
    133       2.4858      2.00000
    134       2.9995      2.00000
    135       3.8220      0.00000
    136       3.9188      0.00000
```

So r²SCAN+rVV10 has the valence top at (0.5, 0.333, 0) and the conduction bottom at (0, 0, 0.333), and its gap is 3.8220 − 3.1015 = 0.720 eV. The least direct gap is 0.803 eV, at (0.5, 0.333, 0).

A semilocal functional tends to make gaps too narrow, so the levels were calculated again in the hybrid HSE06. A gap needs fewer k-points than a spectrum does. It was run at 500 eV on a 3×3×2 mesh, with the band edges' own points added at no weight where the mesh lacks them. r²SCAN was run first with the same settings and no rVV10, to give the starting orbitals and a gap to compare with.

```
 k-point    11 :       0.5000    0.3333    0.0000
  band No.  band energies     occupation
    133       2.5930      2.00000
    134       3.1168      2.00000
    135       3.9190      0.00000
    136       3.9904      0.00000
 k-point     6 :       0.0000    0.0000    0.5000
  band No.  band energies     occupation
    133       2.5020      2.00000
    134       3.0129      2.00000
    135       3.8313      0.00000
    136       3.9301      0.00000
```

Its gap is 3.8313 − 3.1168 = 0.715 eV, and its least direct gap among these few points 0.802 eV. The hybrid then took these settings and cycles.

```
ENCUT = 500
NBANDS = 172
GGA = PE
LHFCALC = True
HFSCREEN = 0.20787
PRECFOCK = Fast
```

```
       N       E                     dE             d eps       ncg     rms          rms(c)
DAV:   1    -0.345795510605E+03   -0.34580E+03   -0.66214E+00  7432   0.344E+01    0.118E+01
DAV:   2    -0.345157280908E+03    0.63823E+00   -0.31491E+00  7236   0.284E+01    0.933E+00
DAV:   3    -0.345377796925E+03   -0.22052E+00   -0.94223E-01  8128   0.685E+00    0.989E+00
DAV:   4    -0.345299336652E+03    0.78460E-01   -0.28533E-01  7968   0.875E+00    0.846E+00
DAV:   5    -0.345306230342E+03   -0.68937E-02   -0.10586E-01  7172   0.375E+00    0.654E+00
DAV:   6    -0.345301393531E+03    0.48368E-02   -0.41598E-02  7072   0.271E+00    0.494E+00
DAV:   7    -0.345299220472E+03    0.21731E-02   -0.18757E-02  6220   0.173E+00    0.367E+00
DAV:   8    -0.345298788354E+03    0.43212E-03   -0.35086E-03  4268   0.679E-01    0.275E+00
DAV:   9    -0.345298084426E+03    0.70393E-03   -0.17577E-03  3684   0.727E-01    0.206E+00
DAV:  10    -0.345297904398E+03    0.18003E-03   -0.10271E-03  3376   0.397E-01
   1 F= -.34529790E+03 E0= -.34529790E+03  d E =-.117983E-59
```

These are its levels at every point that was run.

```
 k-point     1 :       0.0000    0.0000    0.0000
  band No.  band energies     occupation
    133       1.7893      2.00000
    134       2.7222      2.00000
    135       4.2212      0.00000
    136       4.3116      0.00000
 k-point     2 :       0.3333    0.0000    0.0000
  band No.  band energies     occupation
    133       1.8876      2.00000
    134       2.7584      2.00000
    135       4.3872      0.00000
    136       4.4631      0.00000
 k-point     3 :       0.0000    0.3333    0.0000
  band No.  band energies     occupation
    133       1.7947      2.00000
    134       2.7293      2.00000
    135       4.2271      0.00000
    136       4.3256      0.00000
 k-point     4 :       0.3333    0.3333    0.0000
  band No.  band energies     occupation
    133       1.8848      2.00000
    134       2.7850      2.00000
    135       4.3380      0.00000
    136       4.3944      0.00000
 k-point     5 :      -0.3333    0.3333    0.0000
  band No.  band energies     occupation
    133       1.8956      2.00000
    134       2.7683      2.00000
    135       4.3389      0.00000
    136       4.4050      0.00000
 k-point     6 :       0.0000    0.0000    0.5000
  band No.  band energies     occupation
    133       1.7933      2.00000
    134       2.7104      2.00000
    135       4.2018      0.00000
    136       4.3407      0.00000
 k-point     7 :       0.3333    0.0000    0.5000
  band No.  band energies     occupation
    133       1.8910      2.00000
    134       2.7440      2.00000
    135       4.4056      0.00000
    136       4.4481      0.00000
 k-point     8 :       0.0000    0.3333    0.5000
  band No.  band energies     occupation
    133       1.7949      2.00000
    134       2.7066      2.00000
    135       4.2244      0.00000
    136       4.3483      0.00000
 k-point     9 :       0.3333    0.3333    0.5000
  band No.  band energies     occupation
    133       1.8883      2.00000
    134       2.7522      2.00000
    135       4.3492      0.00000
    136       4.4016      0.00000
 k-point    10 :      -0.3333    0.3333    0.5000
  band No.  band energies     occupation
    133       1.8938      2.00000
    134       2.7462      2.00000
    135       4.3620      0.00000
    136       4.3900      0.00000
 k-point    11 :       0.5000    0.3333    0.0000
  band No.  band energies     occupation
    133       1.9186      2.00000
    134       2.7897      2.00000
    135       4.3526      0.00000
    136       4.4002      0.00000
 k-point    12 :       0.0000    0.0000    0.3333
  band No.  band energies     occupation
    133       1.7923      2.00000
    134       2.7133      2.00000
    135       4.2070      0.00000
    136       4.3368      0.00000
```

The valence top lies at (0.5, 0.333, 0) and the conduction bottom at (0, 0, 0.5), so the gap is 4.2018 − 2.7897 = 1.412 eV. Among these points the least direct gap is 1.491 eV, at (0, 0, 0.5). At the same settings the hybrid thus changes the gap by +0.698 eV. Those settings, with no rVV10, a lower cutoff and fewer points, take the gap from r²SCAN+rVV10's 0.720 to 0.715 eV, which no error bar here covers. Against the gap of the spectrum's own bands, HSE06's lies 1.4121 − 0.7205 = 0.6916 eV higher. Moving all their empty levels up by that puts their least direct gap at 0.803 + 0.692 = 1.50 eV.

For an error bar both were run again on a 3×2×2 mesh. First r²SCAN, then HSE06:

```
 k-point     9 :       0.5000    0.3333    0.0000
  band No.  band energies     occupation
    133       2.5943      2.00000
    134       3.1179      2.00000
    135       3.9190      0.00000
    136       3.9904      0.00000
 k-point     5 :       0.0000    0.0000    0.5000
  band No.  band energies     occupation
    133       2.5033      2.00000
    134       3.0138      2.00000
    135       3.8314      0.00000
    136       3.9301      0.00000
```

```
 k-point     9 :       0.5000    0.3333    0.0000
  band No.  band energies     occupation
    133       1.8979      2.00000
    134       2.7724      2.00000
    135       4.3590      0.00000
    136       4.4061      0.00000
 k-point     5 :       0.0000    0.0000    0.5000
  band No.  band energies     occupation
    133       1.7731      2.00000
    134       2.6951      2.00000
    135       4.2082      0.00000
    136       4.3460      0.00000
```

Here the gaps are 3.8314 − 3.1179 = 0.713 eV and 4.2082 − 2.7724 = 1.436 eV, so the hybrid's change is +0.722 eV. HSE06's gaps on the two meshes differ by |1.4121 − 1.4358| = 0.0237 eV.

Heavy atoms' orbitals make up part of the band edges, so r²SCAN was also run with spinors and spin–orbit coupling, self-consistently on a 2×2×2 mesh with the band edges' own points added. These are the edges without the coupling, and then with it, where each level holds one electron.

```
 k-point     4 :       0.5000    0.5000    0.0000
  band No.  band energies     occupation
    133       2.5934      2.00000
    134       3.1266      2.00000
    135       3.9005      0.00000
    136       3.9695      0.00000
 k-point     5 :       0.0000    0.0000    0.5000
  band No.  band energies     occupation
    133       2.5035      2.00000
    134       3.0122      2.00000
    135       3.8307      0.00000
    136       3.9297      0.00000
```

```
 k-point     4 :       0.5000    0.5000    0.0000
  band No.  band energies     occupation
    265       2.6129      1.00000
    266       2.6129      1.00000
    267       3.1284      1.00000
    268       3.1284      1.00000
    269       3.8600      0.00000
    270       3.8601      0.00000
    271       3.9339      0.00000
    272       3.9339      0.00000
 k-point     7 :       0.0000    0.5000    0.5000
  band No.  band energies     occupation
    265       2.5151      1.00000
    266       2.5151      1.00000
    267       3.0031      1.00000
    268       3.0031      1.00000
    269       3.7935      0.00000
    270       3.7936      0.00000
    271       3.9208      0.00000
    272       3.9208      0.00000
```

The gap goes from 3.8307 − 3.1266 = 0.704 eV to 3.7935 − 3.1284 = 0.665 eV, a change of -0.039 eV. Added to HSE06's gap, that gives 1.37 eV. The spectrum below leaves the coupling out.

#### Which transitions are allowed

A transition's oscillator strength along an axis is f = ΔE |r|² / (ħ²/2m), with r the dipole between its two states, read from VASP's file WAVEDER. It is added up over degenerate levels, for one spin. ħ²/2m is 3.810 eV Å². Here and below, physical constants are CODATA's. V1 is the highest filled band and C1 the lowest empty one. Here a transition counts as allowed if f reaches 0.05 along some axis, as forbidden if it stays under 0.001, and as weak in between. These are the lowest at the points of the further run, among those from at most the 11 highest filled bands to at most the 7 lowest empty ones, with r²SCAN+rVV10's own energies.

At (-0.4, 0.333, 0):

| ΔE (eV) | From | To | r² along x, y, z (Å²) | f along x | f along y | f along z | Kind |
| --- | --- | --- | --- | --- | --- | --- | --- |
| 0.816 | V1 (Cu d 61%, O p 18% and Cr d 15%) | C1 (Cr d 51%, Pa f 30% and O p 16%) | 0.0348, 0.0053, 0.2384 | 0.0075 | 0.0011 | 0.0510 | allowed |
| 0.903 | V1 (Cu d 61%, O p 18% and Cr d 15%) | C2 (Cr d 55%, Pa f 25% and O p 16%) | 0.0472, 0.1836, 0.5003 | 0.0112 | 0.0435 | 0.1186 | allowed |
| 0.975 | V1 (Cu d 61%, O p 18% and Cr d 15%) | C3 (Cr d 52%, Pa f 26% and O p 17%) | 0.0002, 0.0729, 0.0667 | 0.0000 | 0.0186 | 0.0171 | weak |
| 1.067 | V1 (Cu d 61%, O p 18% and Cr d 15%) | C4 (Cr d 60%, O p 20% and Pa f 15%) | 0.0299, 0.0219, 0.0666 | 0.0084 | 0.0061 | 0.0187 | weak |
| 1.143 | V1 (Cu d 61%, O p 18% and Cr d 15%) | C5 (Cr d 58%, O p 21% and Pa f 16%) | 0.0403, 0.0505, 0.3219 | 0.0121 | 0.0152 | 0.0965 | allowed |
| 1.201 | V1 (Cu d 61%, O p 18% and Cr d 15%) | C6 (Cr d 55%, O p 21% and Pa f 18%) | 0.0265, 0.0074, 0.0917 | 0.0083 | 0.0023 | 0.0289 | weak |
| 1.276 | V1 (Cu d 61%, O p 18% and Cr d 15%) | C7 (Cr d 48%, Pa f 26% and O p 21%) | 0.0097, 0.0028, 0.1560 | 0.0032 | 0.0009 | 0.0522 | allowed |
| 1.327 | V2 (Cu d 75% and O p 16%) | C1 (Cr d 51%, Pa f 30% and O p 16%) | 0.0288, 0.0182, 0.0215 | 0.0100 | 0.0063 | 0.0075 | weak |
| 1.414 | V2 (Cu d 75% and O p 16%) | C2 (Cr d 55%, Pa f 25% and O p 16%) | 0.0095, 0.0277, 0.0387 | 0.0035 | 0.0103 | 0.0144 | weak |
| 1.486 | V2 (Cu d 75% and O p 16%) | C3 (Cr d 52%, Pa f 26% and O p 17%) | 0.0074, 0.0093, 0.0105 | 0.0029 | 0.0036 | 0.0041 | weak |
| 1.569 | V3 (Cu d 77% and O p 19%) | C1 (Cr d 51%, Pa f 30% and O p 16%) | 0.0020, 0.0005, 0.0169 | 0.0008 | 0.0002 | 0.0069 | weak |
| 1.578 | V2 (Cu d 75% and O p 16%) | C4 (Cr d 60%, O p 20% and Pa f 15%) | 0.0391, 0.0392, 0.0310 | 0.0162 | 0.0162 | 0.0128 | weak |

At (0.5, 0.333, 0):

| ΔE (eV) | From | To | r² along x, y, z (Å²) | f along x | f along y | f along z | Kind |
| --- | --- | --- | --- | --- | --- | --- | --- |
| 0.803 | V1 (Cu d 62%, O p 19% and Cr d 15%) | C1 (Cr d 50%, Pa f 30% and O p 16%) | 0.0516, 0.0014, 0.0899 | 0.0109 | 0.0003 | 0.0190 | weak |
| 0.876 | V1 (Cu d 62%, O p 19% and Cr d 15%) | C2 (Cr d 54%, Pa f 25% and O p 16%) | 0.0334, 0.2171, 0.4699 | 0.0077 | 0.0499 | 0.1080 | allowed |
| 0.960 | V1 (Cu d 62%, O p 19% and Cr d 15%) | C3 (Cr d 52%, Pa f 28% and O p 17%) | 0.0163, 0.0262, 0.1113 | 0.0041 | 0.0066 | 0.0280 | weak |
| 1.053 | V1 (Cu d 62%, O p 19% and Cr d 15%) | C4 (Cr d 64% and O p 21%) | 0.0208, 0.0284, 0.0340 | 0.0058 | 0.0078 | 0.0094 | weak |
| 1.135 | V1 (Cu d 62%, O p 19% and Cr d 15%) | C5 (Cr d 58%, O p 22% and Pa f 15%) | 0.0445, 0.0900, 0.4234 | 0.0133 | 0.0268 | 0.1262 | allowed |
| 1.219 | V1 (Cu d 62%, O p 19% and Cr d 15%) | C6 (Cr d 51%, Pa f 23% and O p 21%) | 0.0217, 0.0064, 0.0556 | 0.0069 | 0.0021 | 0.0178 | weak |
| 1.264 | V1 (Cu d 62%, O p 19% and Cr d 15%) | C7 (Cr d 51%, Pa f 24% and O p 21%) | 0.0003, 0.0038, 0.1918 | 0.0001 | 0.0013 | 0.0636 | allowed |
| 1.327 | V2 (Cu d 75% and O p 15%) | C1 (Cr d 50%, Pa f 30% and O p 16%) | 0.0151, 0.0164, 0.0150 | 0.0053 | 0.0057 | 0.0052 | weak |
| 1.400 | V2 (Cu d 75% and O p 15%) | C2 (Cr d 54%, Pa f 25% and O p 16%) | 0.0148, 0.0218, 0.0383 | 0.0054 | 0.0080 | 0.0141 | weak |
| 1.484 | V2 (Cu d 75% and O p 15%) | C3 (Cr d 52%, Pa f 28% and O p 17%) | 0.0087, 0.0134, 0.0038 | 0.0034 | 0.0052 | 0.0015 | weak |
| 1.530 | V3 (Cu d 77% and O p 20%) | C1 (Cr d 50%, Pa f 30% and O p 16%) | 0.0030, 0.0006, 0.0170 | 0.0012 | 0.0003 | 0.0068 | weak |
| 1.577 | V2 (Cu d 75% and O p 15%) | C4 (Cr d 64% and O p 21%) | 0.0107, 0.0377, 0.0439 | 0.0044 | 0.0156 | 0.0182 | weak |

At (0, 0, 0.333):

| ΔE (eV) | From | To | r² along x, y, z (Å²) | f along x | f along y | f along z | Kind |
| --- | --- | --- | --- | --- | --- | --- | --- |
| 0.823 | V1 (Cu d 55%, Cr d 22% and O p 16%) | C1 (Cr d 54%, Pa f 25% and O p 15%) | 0.0139, 0.0079, 1.0236 | 0.0030 | 0.0017 | 0.2210 | allowed |
| 0.919 | V1 (Cu d 55%, Cr d 22% and O p 16%) | C2 (Cr d 50%, Pa f 27% and O p 16%) | 0.0041, 0.1257, 0.1455 | 0.0010 | 0.0303 | 0.0351 | weak |
| 1.010 | V1 (Cu d 55%, Cr d 22% and O p 16%) | C3 (Cr d 53%, Pa f 24% and O p 18%) | 0.0144, 0.0067, 0.2336 | 0.0038 | 0.0018 | 0.0619 | allowed |
| 1.074 | V1 (Cu d 55%, Cr d 22% and O p 16%) | C4 (Cr d 51%, Pa f 26% and O p 18%) | 0.0143, 0.0697, 0.0114 | 0.0040 | 0.0197 | 0.0032 | weak |
| 1.122 | V1 (Cu d 55%, Cr d 22% and O p 16%) | C5 (Cr d 49%, Pa f 31% and O p 17%) | 0.0062, 0.0335, 0.1976 | 0.0018 | 0.0099 | 0.0582 | allowed |
| 1.187 | V1 (Cu d 55%, Cr d 22% and O p 16%) | C6 (Cr d 44%, Pa f 33% and O p 16%) | 0.0007, 0.1448, 0.0070 | 0.0002 | 0.0451 | 0.0022 | weak |
| 1.288 | V1 (Cu d 55%, Cr d 22% and O p 16%) | C7 (Cr d 53%, Pa f 21% and O p 19%) | 0.0067, 0.0225, 0.0157 | 0.0023 | 0.0076 | 0.0053 | weak |
| 1.336 | V2 (Cu d 75% and O p 15%) | C1 (Cr d 54%, Pa f 25% and O p 15%) | 0.0181, 0.0101, 0.0122 | 0.0064 | 0.0036 | 0.0043 | weak |
| 1.433 | V2 (Cu d 75% and O p 15%) | C2 (Cr d 50%, Pa f 27% and O p 16%) | 0.0017, 0.0057, 0.0059 | 0.0006 | 0.0021 | 0.0022 | weak |
| 1.523 | V2 (Cu d 75% and O p 15%) | C3 (Cr d 53%, Pa f 24% and O p 18%) | 0.0010, 0.0031, 0.0090 | 0.0004 | 0.0013 | 0.0036 | weak |
| 1.587 | V2 (Cu d 75% and O p 15%) | C4 (Cr d 51%, Pa f 26% and O p 18%) | 0.0043, 0.0001, 0.0148 | 0.0018 | 0.0000 | 0.0062 | weak |
| 1.636 | V2 (Cu d 75% and O p 15%) | C5 (Cr d 49%, Pa f 31% and O p 17%) | 0.0089, 0.0035, 0.0007 | 0.0038 | 0.0015 | 0.0003 | weak |

At Γ:

| ΔE (eV) | From | To | r² along x, y, z (Å²) | f along x | f along y | f along z | Kind |
| --- | --- | --- | --- | --- | --- | --- | --- |
| 0.827 | V1 (Cu d 56%, Cr d 22% and O p 16%) | C1 (Cr d 54%, Pa f 26% and O p 15%) | 0.0097, 0.0839, 0.9497 | 0.0021 | 0.0182 | 0.2062 | allowed |
| 0.905 | V1 (Cu d 56%, Cr d 22% and O p 16%) | C2 (Cr d 54%, Pa f 23% and O p 16%) | 0.0008, 0.0569, 0.2463 | 0.0002 | 0.0135 | 0.0585 | allowed |
| 1.041 | V1 (Cu d 56%, Cr d 22% and O p 16%) | C3 (Cr d 52%, Pa f 25% and O p 19%) | 0.0052, 0.0007, 0.0997 | 0.0014 | 0.0002 | 0.0273 | weak |
| 1.084 | V1 (Cu d 56%, Cr d 22% and O p 16%) | C4 (Cr d 50%, Pa f 28% and O p 18%) | 0.0003, 0.0500, 0.4510 | 0.0001 | 0.0142 | 0.1283 | allowed |
| 1.108 | V1 (Cu d 56%, Cr d 22% and O p 16%) | C5 (Cr d 49%, Pa f 29% and O p 18%) | 0.0001, 0.0039, 0.0008 | 0.0000 | 0.0011 | 0.0002 | weak |
| 1.172 | V1 (Cu d 56%, Cr d 22% and O p 16%) | C6 (Pa f 40%, Cr d 38% and O p 14%) | 0.0000, 0.0267, 0.0013 | 0.0000 | 0.0082 | 0.0004 | weak |
| 1.251 | V1 (Cu d 56%, Cr d 22% and O p 16%) | C7 (Cr d 59%, O p 21% and Pa f 14%) | 0.0000, 0.0303, 0.0232 | 0.0000 | 0.0100 | 0.0076 | weak |
| 1.350 | V2 (Cu d 75% and O p 15%) | C1 (Cr d 54%, Pa f 26% and O p 15%) | 0.0026, 0.0011, 0.0310 | 0.0009 | 0.0004 | 0.0110 | weak |
| 1.428 | V2 (Cu d 75% and O p 15%) | C2 (Cr d 54%, Pa f 23% and O p 16%) | 0.0248, 0.0153, 0.0064 | 0.0093 | 0.0057 | 0.0024 | weak |
| 1.565 | V2 (Cu d 75% and O p 15%) | C3 (Cr d 52%, Pa f 25% and O p 19%) | 0.0070, 0.0004, 0.0002 | 0.0029 | 0.0002 | 0.0001 | weak |
| 1.607 | V2 (Cu d 75% and O p 15%) | C4 (Cr d 50%, Pa f 28% and O p 18%) | 0.0050, 0.0025, 0.0022 | 0.0021 | 0.0010 | 0.0009 | weak |
| 1.631 | V2 (Cu d 75% and O p 15%) | C5 (Cr d 49%, Pa f 29% and O p 18%) | 0.0028, 0.0099, 0.0049 | 0.0012 | 0.0042 | 0.0021 | weak |

The lowest transition, at (0.5, 0.333, 0), goes from Cu d 62%, O p 19% and Cr d 15% to Cr d 50%, Pa f 30% and O p 16%. It is weak, with f = 0.019 along z. The lowest allowed one at the points listed lies 0.013 eV higher, at (-0.4, 0.333, 0).

#### The spectrum

These are rows of VASP's imaginary part, every 0.1 eV and then every 0.5, on the 5×3×3 mesh, from just under the gap, before any shift.

```
  frequency dependent IMAGINARY DIELECTRIC FUNCTION (independent particle, no local field effects) density-density
     E(ev)      X         Y         Z        XY        YZ        ZX
    0.600000    0.000000    0.000000    0.000000    0.000000    0.000000    0.000000
    0.700000    0.000000    0.000000    0.000000    0.000000    0.000000    0.000000
    0.800000    0.000000    0.000000    0.000000    0.000000    0.000000    0.000000
    0.900000    1.017253    2.742227   11.429421    0.847309    2.316205    1.465618
    1.000000    0.640444    1.709063    7.627798    0.142475   -0.666234    0.110220
    1.100000    0.842204    2.013623    4.600853    0.899389   -1.075928   -0.316358
    1.200000    1.136722    2.125204    3.697154    0.699309   -0.512006   -0.695983
    1.300000    0.235456    0.863854    0.558190    0.060568    0.059713   -0.029456
    1.400000    1.479210    2.130325    3.615309    1.075321    0.020800   -0.667719
    1.500000    1.586833    2.254596    5.061466    1.192607    0.613613   -0.490472
    1.600000    1.341187    1.480963    1.850290    0.485523   -0.433938    0.074934
    1.700000    1.937837    1.230570    1.697079    0.359347   -0.351024    0.227128
    1.800000    1.616219    0.830624    0.672286    0.242978   -0.273534   -0.365620
    1.900000    1.854355    1.379790    1.884559    0.279306   -0.351982   -0.639167
    2.000000    2.008027    2.265366    2.566432   -0.444730    0.037634   -0.225424
    2.100000    1.385231    1.697991    1.708815   -0.190442   -0.430294   -0.075929
    2.200000    1.305590    2.287313    1.878956   -0.133297   -0.424925    0.142771
    2.300000    1.505675    2.076472    2.421844   -0.448888    0.132045    0.063696
    2.400000    1.589616    1.882602    1.370456   -0.364291   -0.035268    0.215031
    2.500000    1.802527    1.948118    0.982073   -0.188759   -0.132570   -0.379346
    2.600000    3.228531    2.690980    2.254638   -0.031253   -0.402667   -0.215449
    2.700000    2.569827    2.460216    2.523984   -0.162630   -0.180727    0.470774
    2.800000    4.264315    4.250974    4.432816   -0.308086   -0.357312    1.217225
    2.900000    4.550960    3.862592    5.084670    0.191306    0.171849    0.598962
    3.000000    7.082295    5.563189    6.823035   -0.510453   -0.781250    0.510544
    3.100000    7.844877    7.375252    6.171827   -1.287482    0.330342    0.670417
    3.200000    7.972979    7.290047    6.412480   -1.004924    0.207975    0.695097
    3.300000    7.043493    8.686193    7.271188   -0.338156    0.957393   -0.536499
    3.400000    7.316026    8.497902    7.373803   -1.489201    0.714796   -0.027023
    3.500000    7.182304    8.505422    8.043124   -0.935121   -0.084380    0.849928
    3.600000    8.465388    8.072396    7.522438   -0.383111   -0.200354    0.984858
    3.700000    6.944010    7.141485    6.686559   -0.393454    0.328430    0.408591
    3.800000    8.382511    6.692018    7.056454   -0.607076    0.451179   -0.170387
    3.900000    8.528093    6.769166    7.095232    0.141446    0.576059    0.114544
    4.000000    7.257115    6.049547    6.686507    0.579614    0.174085    0.377803
    4.100000    7.107578    5.794854    6.444460    0.654800   -0.160923    0.106010
    4.200000    7.257757    5.615222    5.787942    0.484025   -0.633643   -0.118244
    4.300000    5.763236    5.387033    6.293480    0.184089   -0.639031    0.262952
    4.400000    5.023104    5.422430    6.096611    0.130153   -0.283348   -0.038555
    4.500000    4.956241    5.648046    5.586273    0.161947   -0.550603    0.103593
    4.600000    5.412880    5.578398    5.246853    0.064500   -0.323528    0.024420
    4.700000    4.609126    5.618458    4.673270    0.154363   -0.139492    0.078869
    4.800000    4.427276    5.389489    4.496907   -0.067503   -0.558257    0.122850
    4.900000    4.037213    4.840262    4.630345   -0.209213   -0.368952    0.312811
    5.000000    4.021969    4.259669    4.676459   -0.168481   -0.500977    0.375901
    5.100000    4.011688    4.070962    4.401298   -0.239215   -0.230868    0.494204
    5.200000    4.495933    4.489982    4.617099   -0.264749   -0.292201    0.492820
    5.300000    4.726804    4.930037    4.940980   -0.161735   -0.071364    0.274594
    5.400000    4.449488    5.128730    5.089240    0.074005   -0.263903    0.370423
    5.500000    4.838941    5.240272    5.353354   -0.388021   -0.225616    0.563733
    5.600000    4.734168    5.405422    5.824145   -0.024997   -0.517126    0.498831
    5.700000    4.348770    4.942598    5.675980   -0.095552   -0.019602    0.313051
    5.800000    4.338175    5.457480    5.432540    0.017183   -0.287578   -0.043932
    5.900000    4.308375    4.957189    5.702630    0.270618   -0.314219    0.218230
    6.000000    4.774081    4.731925    5.187025    0.389141   -0.145959    0.406855
    6.100000    4.413972    4.593385    5.437946    0.389663   -0.296091    0.355860
    6.200000    4.495030    4.635046    4.883061    0.274774   -0.131331   -0.199170
    6.300000    4.442075    4.712387    4.778795   -0.161142   -0.341923   -0.148826
    6.400000    4.281618    4.153818    4.621195   -0.057615   -0.177436   -0.118128
    6.500000    4.539034    4.728713    5.102941    0.041432   -0.126124   -0.025824
    6.600000    4.167896    4.252867    4.366933   -0.327711   -0.122455    0.014784
    6.700000    4.534825    4.094832    4.435032   -0.212966    0.010123   -0.001030
    6.800000    3.810228    4.059964    3.864496   -0.148533    0.159313    0.304554
    6.900000    3.987670    4.010124    3.584902    0.022000    0.316921    0.110580
    7.000000    4.097527    4.083549    3.802228   -0.185711    0.290221   -0.017369
    7.100000    4.064225    3.869572    3.486358    0.098192    0.038001    0.018472
    7.200000    3.850871    3.800568    3.701354   -0.022704    0.172553   -0.017895
    7.300000    4.040427    4.056951    3.564818    0.207904    0.032128    0.046430
    7.400000    3.788924    4.069114    3.278078    0.010239   -0.020549   -0.146333
    7.500000    3.797345    4.178995    3.539523    0.014402    0.043128   -0.086915
    7.600000    3.397458    3.864806    3.063170   -0.136766    0.196929   -0.199274
    7.700000    3.304445    3.448448    3.199155   -0.080733   -0.002499   -0.123084
    7.800000    3.330061    3.615880    3.234798   -0.038855   -0.129330   -0.050911
    7.900000    3.792367    3.768550    3.603696   -0.312670   -0.140919   -0.306427
    8.000000    3.581579    3.597058    3.444693   -0.221406   -0.079044    0.166454
    8.100000    3.374432    3.615178    3.558776   -0.216326   -0.062219    0.131601
    8.200000    3.172460    3.243341    3.383998   -0.178630   -0.233162    0.201107
    8.300000    3.142717    3.367627    2.792102   -0.107612   -0.024083    0.151824
    8.400000    3.153804    2.966574    2.777533    0.092544    0.001732    0.139125
    8.500000    3.167560    3.068912    2.908993    0.287229    0.192468    0.263249
    8.600000    3.201943    2.810652    2.749196    0.247173    0.071332    0.141939
    8.700000    2.820192    2.695770    2.332312    0.248243    0.016320    0.027021
    8.800000    2.548541    2.599086    2.357147    0.074930   -0.018011   -0.051962
    8.900000    2.267962    2.661297    2.372538    0.048679   -0.082725   -0.114024
    9.000000    2.122809    2.638553    2.156350    0.329278   -0.329491   -0.123677
    9.100000    1.919392    1.935449    1.678535    0.243303   -0.029606   -0.088392
    9.200000    2.077604    1.692187    1.638048    0.105920    0.081927   -0.198467
    9.300000    2.090715    1.461799    1.573952    0.086169   -0.018895   -0.218068
    9.400000    1.908533    1.522966    1.543668    0.065476   -0.027255   -0.133304
    9.500000    1.767092    1.325215    1.276240    0.003313    0.008197   -0.157832
    9.600000    1.459944    1.454940    1.424164    0.029897    0.020278   -0.058031
    9.700000    1.481187    1.302626    1.307356   -0.012602    0.032304   -0.197651
    9.800000    1.281118    1.127229    1.121161   -0.051545   -0.028578   -0.091201
    9.900000    1.186923    1.315347    1.161543    0.019747   -0.067368   -0.043917
   10.000000    1.020724    1.068803    1.013199    0.055946   -0.052462   -0.042841
   10.100000    0.879757    0.996501    0.876789   -0.002300   -0.006215    0.021764
   10.200000    0.790100    1.009374    0.829135    0.069754   -0.096518   -0.018996
   10.300000    0.860758    1.137151    0.865422    0.043894   -0.122680    0.038660
   10.400000    0.867987    1.119143    0.851593    0.104882   -0.074908   -0.031843
   10.500000    0.916898    1.109502    0.812486    0.157558   -0.008886   -0.029082
   10.600000    0.716920    1.007337    0.835652    0.052662    0.030166   -0.025999
   10.700000    0.780321    1.061041    0.825535    0.038965    0.061819    0.012995
   10.800000    0.818166    1.009578    0.778188    0.079864    0.015017   -0.045067
   11.000000    0.828634    1.067252    0.881072    0.122281    0.053348    0.000790
   11.500000    1.112703    1.205327    1.149704    0.117374    0.039410    0.062807
   12.000000    1.121045    1.096903    1.206146    0.019976    0.057095    0.003362
   12.500000    1.142103    1.123361    1.388104   -0.038941   -0.019251    0.074736
   13.000000    1.293449    1.114910    1.436959   -0.082463   -0.044178    0.050077
   13.500000    1.404926    1.421306    1.442855   -0.047351   -0.025586    0.054781
   14.000000    1.484007    1.509674    1.465199    0.060278    0.045660    0.009149
   14.500000    1.494406    1.492667    1.344530   -0.000748    0.008581   -0.014443
   15.000000    1.378416    1.318705    1.305811    0.017237    0.008949   -0.051535
   15.500000    1.405500    1.221370    1.223532    0.010022   -0.066338   -0.047117
   16.000000    1.148319    1.115432    1.134506   -0.016179    0.006546    0.046382
   16.500000    1.146487    1.160231    1.092316   -0.027606    0.041651    0.018516
   17.000000    1.154236    1.160388    1.087239   -0.016218   -0.008144   -0.048314
   17.500000    1.120436    1.095708    1.196644   -0.001827    0.015856   -0.053947
   18.000000    1.140129    1.240499    1.203090   -0.039590    0.053003   -0.007874
   18.500000    1.216390    1.128932    1.232986   -0.035657    0.046682   -0.073321
   19.000000    1.051410    1.161840    1.371806   -0.064522    0.131690    0.009073
   19.500000    1.033242    1.050595    1.291789   -0.003795    0.033120   -0.082126
   20.000000    1.157676    1.215368    1.225895    0.015698    0.036470   -0.064096
   20.500000    1.194701    1.132944    1.288267    0.043352   -0.054559    0.000977
   21.000000    1.079280    1.022606    1.022918    0.023627   -0.025745   -0.019437
   21.500000    0.889622    0.933660    0.909691   -0.006237   -0.013801   -0.042275
   22.000000    0.918693    0.955431    1.008833   -0.032509    0.008268   -0.040662
```

Every transition under 30 eV was moved up by the 0.692 eV that brings the gap to HSE06's, with its dipole kept, and ε₁ was found again. That takes the mean static permittivity from 7.59 to 6.40, with principal values from 5.88 to 7.11.

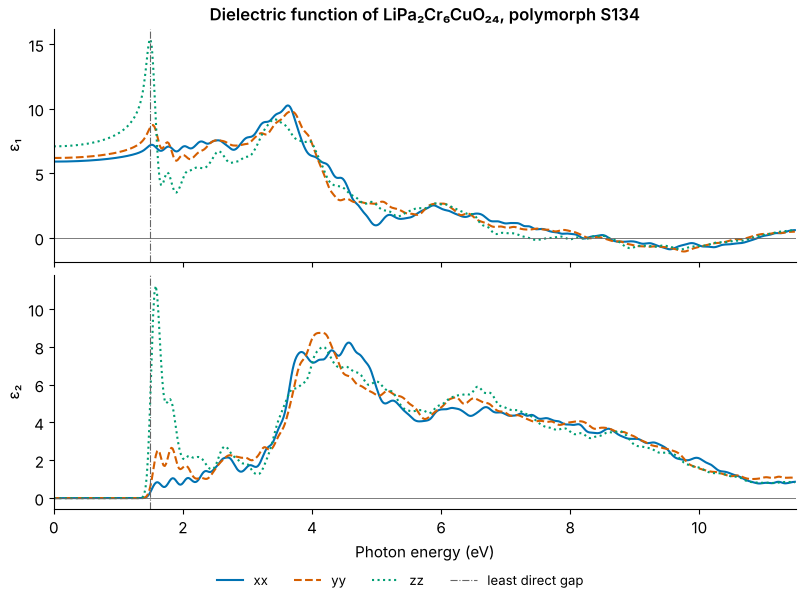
The real (top) and imaginary (bottom) diagonal parts of the dielectric tensor from independent transitions in r²SCAN+rVV10, moved up by 0.69 eV to HSE06's gap, smoothed by 0.05 eV.

The table gives the tensor that results, in the axes above, each value as a mean over 0.02 eV. The complex index is n + ik = √ε, the absorption coefficient is α = 4πk/λ, and the reflectance face on is |(√ε − 1)/(√ε + 1)|². In the table n, k and α are those of the mean of the tensor's diagonal, and R is the mean over its three principal polarisations.

| Energy (eV) | ε₁ xx | ε₁ yy | ε₁ zz | ε₁ xy | ε₁ xz | ε₁ yz | ε₂ xx | ε₂ yy | ε₂ zz | ε₂ xy | ε₂ xz | ε₂ yz | n | k | α (1/µm) | R (%) |
| --- | --- | --- | --- | --- | --- | --- | --- | --- | --- | --- | --- | --- | --- | --- | --- | --- |
| 0.0 | 5.91 | 6.19 | 7.09 | 0.05 | 0.12 | -0.08 | 0.00 | 0.00 | 0.00 | 0.00 | 0.00 | 0.00 | 2.529 | 0.000 | 0.00 | 18.7 |
| 0.5 | 5.98 | 6.28 | 7.28 | 0.06 | 0.13 | -0.08 | 0.00 | 0.00 | 0.00 | 0.00 | 0.00 | 0.00 | 2.552 | 0.000 | 0.00 | 19.0 |
| 0.6 | 6.01 | 6.33 | 7.37 | 0.06 | 0.13 | -0.07 | 0.00 | 0.00 | 0.00 | 0.00 | 0.00 | 0.00 | 2.563 | 0.000 | 0.00 | 19.2 |
| 0.7 | 6.05 | 6.38 | 7.49 | 0.07 | 0.13 | -0.07 | 0.00 | 0.00 | 0.00 | 0.00 | 0.00 | 0.00 | 2.576 | 0.000 | 0.00 | 19.4 |
| 0.8 | 6.10 | 6.45 | 7.64 | 0.08 | 0.13 | -0.07 | 0.00 | 0.00 | 0.00 | 0.00 | 0.00 | 0.00 | 2.594 | 0.000 | 0.00 | 19.6 |
| 0.9 | 6.15 | 6.53 | 7.83 | 0.09 | 0.14 | -0.06 | 0.00 | 0.00 | 0.00 | 0.00 | 0.00 | 0.00 | 2.615 | 0.000 | 0.00 | 19.9 |
| 1.0 | 6.22 | 6.63 | 8.09 | 0.10 | 0.14 | -0.05 | 0.00 | 0.00 | 0.00 | 0.00 | 0.00 | 0.00 | 2.642 | 0.000 | 0.00 | 20.2 |
| 1.1 | 6.31 | 6.76 | 8.44 | 0.12 | 0.15 | -0.04 | 0.00 | 0.00 | 0.00 | 0.00 | 0.00 | 0.00 | 2.677 | 0.000 | 0.00 | 20.7 |
| 1.2 | 6.41 | 6.94 | 8.94 | 0.15 | 0.16 | -0.01 | 0.00 | 0.00 | 0.00 | 0.00 | 0.00 | 0.00 | 2.726 | 0.000 | 0.00 | 21.3 |
| 1.3 | 6.55 | 7.18 | 9.76 | 0.19 | 0.18 | 0.05 | 0.00 | 0.00 | 0.00 | 0.00 | 0.00 | 0.00 | 2.799 | 0.000 | 0.00 | 22.2 |
| 1.4 | 6.77 | 7.59 | 11.44 | 0.25 | 0.24 | 0.21 | 0.00 | 0.00 | 0.00 | 0.00 | 0.00 | 0.00 | 2.932 | 0.000 | 0.00 | 23.7 |
| 1.5 | 7.43 | 8.89 | 20.25 | 0.47 | 0.55 | 1.45 | 0.13 | 0.16 | 1.90 | 0.03 | 0.06 | 0.32 | 3.493 | 0.104 | 1.58 | 28.9 |
| 1.6 | 6.99 | 8.84 | 6.15 | 0.26 | -0.25 | -1.71 | 1.11 | 3.74 | 12.96 | 0.62 | 1.05 | 1.32 | 2.895 | 1.025 | 16.62 | 30.0 |
| 1.7 | 6.61 | 6.54 | 3.18 | 0.32 | -0.35 | -0.94 | 0.46 | 1.19 | 5.48 | 0.09 | 0.16 | -0.32 | 2.386 | 0.498 | 8.58 | 21.4 |
| 1.8 | 7.16 | 7.77 | 4.78 | 0.53 | -1.08 | -1.06 | 0.87 | 2.58 | 4.92 | 1.03 | -0.46 | -1.13 | 2.618 | 0.533 | 9.72 | 22.4 |
| 1.9 | 6.48 | 5.40 | 3.23 | -0.47 | 0.31 | 0.36 | 1.11 | 1.86 | 3.93 | 0.78 | -0.90 | -0.63 | 2.299 | 0.500 | 9.63 | 19.4 |
| 2.0 | 7.11 | 6.24 | 3.93 | -0.02 | 0.52 | 0.42 | 0.36 | 1.04 | 0.89 | 0.16 | -0.05 | 0.09 | 2.405 | 0.159 | 3.22 | 16.9 |
| 2.1 | 6.87 | 6.00 | 5.21 | -0.57 | 0.06 | -0.11 | 1.24 | 1.79 | 3.07 | 0.82 | -0.49 | 0.18 | 2.489 | 0.408 | 8.68 | 19.9 |
| 2.2 | 7.02 | 6.32 | 5.33 | -0.72 | 0.49 | -0.34 | 1.09 | 1.51 | 3.39 | 0.75 | -0.28 | 0.44 | 2.526 | 0.395 | 8.81 | 20.5 |
| 2.3 | 7.36 | 6.50 | 5.22 | -0.76 | 0.16 | -0.20 | 1.14 | 1.24 | 1.86 | 0.38 | 0.04 | -0.34 | 2.538 | 0.279 | 6.50 | 19.4 |
| 2.4 | 7.13 | 7.29 | 5.91 | -0.69 | 0.17 | -0.42 | 1.63 | 1.24 | 1.82 | 0.15 | 0.30 | -0.31 | 2.620 | 0.298 | 7.25 | 20.5 |
| 2.5 | 7.34 | 7.51 | 6.54 | -0.64 | -0.04 | -0.33 | 1.71 | 1.30 | 1.33 | 0.04 | -0.04 | -0.31 | 2.683 | 0.270 | 6.83 | 21.3 |
| 2.6 | 7.87 | 7.65 | 6.87 | -0.64 | 0.06 | 0.18 | 2.41 | 1.82 | 2.49 | 0.27 | -0.81 | -0.28 | 2.762 | 0.406 | 10.69 | 23.0 |
| 2.7 | 7.51 | 7.41 | 5.83 | -0.30 | 0.31 | -0.35 | 2.49 | 2.48 | 2.86 | -0.31 | -0.43 | 0.04 | 2.674 | 0.488 | 13.36 | 22.2 |
| 2.8 | 6.68 | 7.10 | 6.14 | -0.26 | 0.56 | -0.14 | 1.50 | 1.90 | 2.13 | -0.14 | -0.07 | -0.46 | 2.601 | 0.354 | 10.05 | 20.5 |
| 2.9 | 7.39 | 7.00 | 5.98 | -0.27 | 0.30 | 0.09 | 1.30 | 2.10 | 1.77 | -0.08 | 0.09 | -0.38 | 2.626 | 0.328 | 9.65 | 20.8 |
| 3.0 | 7.94 | 7.02 | 6.17 | -0.40 | 0.30 | -0.17 | 1.78 | 2.16 | 2.22 | -0.42 | -0.11 | -0.07 | 2.681 | 0.383 | 11.64 | 21.7 |
| 3.1 | 7.88 | 7.88 | 6.80 | -0.34 | 0.28 | -0.10 | 1.50 | 1.94 | 1.32 | -0.36 | 0.09 | -0.08 | 2.757 | 0.288 | 9.05 | 22.3 |
| 3.2 | 9.00 | 8.45 | 7.86 | -0.32 | 0.51 | -0.26 | 1.89 | 2.12 | 1.10 | -0.17 | -0.38 | -0.15 | 2.919 | 0.292 | 9.47 | 24.4 |
| 3.3 | 8.97 | 7.68 | 8.75 | 0.05 | 1.11 | 0.38 | 2.78 | 2.41 | 2.11 | -0.04 | 0.08 | -0.20 | 2.939 | 0.414 | 13.84 | 25.0 |
| 3.4 | 9.57 | 8.90 | 9.68 | -0.37 | 1.09 | -0.49 | 2.82 | 2.67 | 3.24 | -0.23 | 0.68 | -0.31 | 3.099 | 0.469 | 16.17 | 27.1 |
| 3.5 | 9.46 | 8.89 | 8.84 | -0.18 | 0.27 | 0.22 | 3.98 | 3.74 | 4.19 | -0.25 | 0.92 | -0.39 | 3.079 | 0.644 | 22.86 | 27.8 |
| 3.6 | 10.56 | 9.90 | 8.88 | -0.47 | 0.18 | -0.02 | 4.90 | 4.18 | 5.28 | 0.24 | 0.55 | 0.11 | 3.215 | 0.744 | 27.16 | 29.8 |
| 3.7 | 9.79 | 9.77 | 7.69 | -1.01 | 0.53 | 0.29 | 7.10 | 5.31 | 6.07 | -0.52 | 0.69 | -0.78 | 3.167 | 0.973 | 36.48 | 30.8 |
| 3.8 | 8.25 | 9.01 | 7.64 | -0.70 | -0.04 | 0.76 | 7.93 | 7.39 | 6.10 | -1.43 | 0.69 | 0.37 | 3.102 | 1.151 | 44.32 | 31.4 |
| 3.9 | 6.78 | 8.14 | 7.21 | 0.43 | -0.78 | 0.54 | 7.89 | 7.40 | 6.23 | -0.85 | 0.57 | 0.30 | 2.972 | 1.207 | 47.69 | 31.2 |
| 4.0 | 6.39 | 7.18 | 7.74 | -0.12 | -0.09 | 0.16 | 7.22 | 8.65 | 7.50 | -0.35 | -0.47 | 0.91 | 2.970 | 1.312 | 53.18 | 32.0 |
| 4.1 | 6.28 | 5.81 | 6.35 | -0.13 | 0.62 | -0.59 | 7.65 | 8.66 | 7.71 | -1.48 | 0.00 | 0.55 | 2.849 | 1.405 | 58.40 | 32.1 |
| 4.2 | 5.74 | 4.88 | 5.02 | 0.55 | 0.35 | -0.65 | 7.24 | 8.65 | 8.03 | -0.92 | 0.90 | -0.19 | 2.715 | 1.469 | 62.53 | 32.0 |
| 4.3 | 5.07 | 3.40 | 4.15 | 0.91 | -0.31 | 0.34 | 8.16 | 7.94 | 7.43 | -0.40 | 0.87 | -0.06 | 2.560 | 1.532 | 66.75 | 32.0 |
| 4.4 | 4.69 | 2.94 | 4.05 | 0.77 | -0.57 | -0.02 | 7.53 | 7.54 | 6.95 | -0.37 | 0.36 | 0.43 | 2.470 | 1.486 | 66.27 | 30.9 |
| 4.5 | 4.29 | 2.97 | 3.83 | 0.81 | -0.12 | -0.16 | 8.03 | 6.55 | 6.91 | -0.48 | -0.09 | 0.43 | 2.425 | 1.477 | 67.37 | 30.3 |
| 4.6 | 3.29 | 3.02 | 3.37 | 1.09 | 0.12 | -0.83 | 8.39 | 6.70 | 6.97 | 0.26 | 0.21 | 0.46 | 2.372 | 1.550 | 72.25 | 31.4 |
| 4.7 | 2.94 | 2.78 | 3.11 | 0.84 | -0.16 | -0.80 | 7.33 | 5.86 | 6.59 | 0.63 | 0.32 | 0.16 | 2.255 | 1.463 | 69.67 | 29.3 |
| 4.8 | 1.86 | 2.63 | 2.51 | 0.14 | -0.01 | -0.86 | 7.17 | 5.85 | 6.36 | 0.69 | 0.06 | -0.23 | 2.145 | 1.506 | 73.28 | 29.5 |
| 4.9 | 1.30 | 2.74 | 2.96 | -0.08 | 0.10 | -0.62 | 7.14 | 5.64 | 5.88 | 0.46 | 0.01 | -0.59 | 2.119 | 1.468 | 72.90 | 28.8 |
| 5.0 | 1.01 | 2.64 | 2.67 | -0.07 | -0.06 | -0.39 | 5.90 | 5.46 | 6.45 | 0.14 | 0.28 | -0.66 | 2.050 | 1.448 | 73.37 | 28.3 |
| 5.1 | 1.43 | 2.91 | 2.00 | -0.02 | 0.02 | -0.26 | 4.97 | 5.49 | 5.85 | 0.16 | -0.08 | -0.34 | 1.994 | 1.364 | 70.49 | 26.4 |
| 5.2 | 1.90 | 2.31 | 2.26 | -0.03 | 0.19 | -0.27 | 5.10 | 5.60 | 5.64 | 0.23 | 0.11 | -0.61 | 2.002 | 1.360 | 71.68 | 26.2 |
| 5.3 | 1.43 | 2.29 | 1.67 | 0.00 | 0.17 | 0.12 | 5.18 | 5.46 | 5.30 | 0.15 | 0.01 | -0.30 | 1.924 | 1.380 | 74.16 | 26.4 |
| 5.4 | 1.48 | 2.05 | 1.82 | -0.37 | 0.05 | 0.02 | 4.64 | 5.46 | 4.61 | 0.06 | 0.12 | -0.18 | 1.871 | 1.310 | 71.72 | 24.9 |
| 5.5 | 1.63 | 1.81 | 2.09 | -0.09 | 0.14 | 0.02 | 4.48 | 5.08 | 4.66 | 0.01 | 0.15 | -0.44 | 1.861 | 1.274 | 71.01 | 24.1 |
| 5.6 | 1.88 | 1.84 | 2.29 | -0.22 | 0.34 | 0.05 | 4.15 | 4.90 | 4.68 | -0.18 | 0.38 | -0.30 | 1.870 | 1.224 | 69.46 | 23.1 |
| 5.7 | 2.05 | 1.83 | 2.21 | -0.15 | 0.27 | 0.05 | 4.06 | 4.20 | 4.66 | -0.15 | 0.41 | -0.41 | 1.842 | 1.169 | 67.51 | 21.9 |
| 5.8 | 2.31 | 2.59 | 2.24 | 0.07 | -0.03 | 0.01 | 4.15 | 4.25 | 4.42 | -0.19 | 0.45 | -0.25 | 1.907 | 1.120 | 65.86 | 21.4 |
| 5.9 | 2.69 | 2.66 | 2.80 | -0.13 | -0.03 | -0.03 | 4.61 | 4.50 | 4.77 | -0.27 | 0.52 | -0.34 | 2.010 | 1.151 | 68.83 | 22.5 |
| 6.0 | 2.31 | 2.58 | 2.49 | 0.21 | 0.00 | 0.03 | 4.78 | 4.82 | 4.91 | -0.25 | 0.39 | -0.15 | 1.985 | 1.218 | 74.07 | 23.6 |
| 6.1 | 2.13 | 2.59 | 2.57 | -0.11 | 0.03 | -0.01 | 4.51 | 5.17 | 5.18 | 0.00 | 0.38 | -0.24 | 1.993 | 1.242 | 76.82 | 24.0 |
| 6.2 | 1.76 | 2.22 | 2.33 | 0.13 | -0.22 | -0.04 | 4.69 | 5.24 | 5.33 | -0.48 | 0.58 | -0.18 | 1.950 | 1.304 | 81.92 | 24.9 |
| 6.3 | 1.57 | 1.39 | 1.86 | 0.33 | -0.37 | 0.24 | 4.60 | 5.05 | 5.46 | -0.08 | 0.51 | -0.47 | 1.857 | 1.357 | 86.65 | 25.7 |
| 6.4 | 1.56 | 1.96 | 1.67 | 0.52 | -0.53 | 0.05 | 4.45 | 5.12 | 5.72 | -0.07 | 0.25 | -0.10 | 1.886 | 1.351 | 87.64 | 25.8 |
| 6.5 | 1.79 | 1.46 | 2.01 | 0.57 | -0.23 | 0.02 | 4.29 | 5.33 | 5.43 | 0.13 | 0.03 | -0.34 | 1.880 | 1.335 | 87.92 | 25.4 |
| 6.6 | 1.92 | 1.33 | 1.05 | 0.23 | -0.20 | 0.14 | 4.47 | 5.05 | 5.78 | 0.28 | 0.24 | -0.39 | 1.835 | 1.390 | 92.99 | 26.3 |
| 6.7 | 1.46 | 1.18 | 1.05 | -0.05 | -0.26 | 0.26 | 4.72 | 4.85 | 5.20 | 0.36 | 0.37 | -0.19 | 1.776 | 1.387 | 94.20 | 26.2 |
| 6.8 | 1.26 | 0.84 | 0.38 | -0.06 | -0.54 | 0.25 | 4.45 | 4.76 | 5.50 | 0.38 | 0.27 | -0.26 | 1.703 | 1.439 | 99.18 | 27.3 |
| 6.9 | 1.33 | 0.90 | 0.45 | -0.38 | -0.33 | 0.18 | 4.55 | 4.52 | 4.86 | 0.22 | -0.20 | -0.18 | 1.677 | 1.385 | 96.85 | 26.3 |
| 7.0 | 0.99 | 0.73 | 0.32 | -0.23 | -0.16 | 0.37 | 4.28 | 4.51 | 4.67 | -0.19 | -0.11 | -0.30 | 1.615 | 1.389 | 98.54 | 26.4 |
| 7.1 | 1.30 | 0.97 | 0.46 | -0.02 | -0.34 | 0.32 | 4.46 | 4.29 | 4.72 | -0.10 | -0.13 | -0.20 | 1.657 | 1.355 | 97.48 | 25.6 |
| 7.2 | 1.24 | 0.59 | 0.14 | -0.13 | -0.15 | 0.40 | 4.40 | 4.45 | 4.80 | 0.10 | -0.12 | -0.08 | 1.621 | 1.403 | 102.42 | 26.8 |
| 7.3 | 0.78 | 0.56 | 0.02 | -0.14 | -0.10 | 0.47 | 4.23 | 4.22 | 4.38 | -0.28 | -0.01 | -0.11 | 1.541 | 1.387 | 102.59 | 26.6 |
| 7.4 | 0.87 | 0.47 | -0.18 | 0.09 | 0.14 | 0.36 | 4.52 | 4.01 | 4.36 | -0.28 | 0.04 | 0.04 | 1.532 | 1.401 | 105.11 | 27.1 |
| 7.5 | 0.75 | 0.77 | -0.12 | 0.22 | -0.23 | 0.26 | 3.98 | 4.09 | 3.89 | -0.09 | 0.26 | 0.15 | 1.497 | 1.332 | 101.24 | 25.5 |
| 7.6 | 0.85 | 0.62 | -0.01 | -0.02 | -0.33 | 0.18 | 4.25 | 4.11 | 3.75 | 0.00 | 0.04 | 0.30 | 1.509 | 1.338 | 103.07 | 25.7 |
| 7.7 | 0.55 | 0.76 | -0.01 | 0.10 | -0.33 | 0.07 | 4.22 | 4.18 | 3.81 | -0.20 | -0.09 | 0.29 | 1.504 | 1.352 | 105.53 | 26.0 |
| 7.8 | 0.62 | 0.52 | 0.18 | 0.06 | -0.19 | -0.03 | 4.17 | 3.84 | 3.55 | 0.02 | -0.03 | 0.05 | 1.469 | 1.311 | 103.63 | 24.9 |
| 7.9 | 0.26 | 0.66 | 0.04 | 0.18 | -0.10 | 0.18 | 3.91 | 3.94 | 3.74 | 0.01 | 0.01 | 0.22 | 1.449 | 1.333 | 106.73 | 25.6 |
| 8.0 | 0.18 | 0.39 | -0.33 | 0.15 | -0.26 | 0.03 | 3.96 | 3.97 | 3.45 | 0.21 | -0.01 | 0.06 | 1.392 | 1.362 | 110.45 | 26.8 |
| 8.1 | 0.32 | 0.38 | 0.06 | 0.00 | -0.12 | -0.03 | 3.84 | 4.06 | 3.29 | 0.03 | -0.12 | 0.00 | 1.412 | 1.320 | 108.33 | 25.4 |
| 8.2 | -0.26 | 0.10 | -0.13 | -0.19 | -0.16 | 0.06 | 3.69 | 4.09 | 3.49 | -0.04 | -0.08 | 0.05 | 1.354 | 1.388 | 115.37 | 27.6 |
| 8.3 | 0.13 | -0.10 | 0.03 | 0.00 | -0.14 | -0.06 | 3.40 | 3.78 | 3.01 | -0.07 | -0.19 | 0.16 | 1.306 | 1.299 | 109.32 | 25.4 |
| 8.4 | 0.12 | 0.15 | 0.13 | -0.01 | -0.05 | -0.24 | 3.32 | 3.49 | 3.23 | -0.10 | -0.16 | -0.02 | 1.319 | 1.269 | 108.04 | 24.6 |
| 8.5 | 0.30 | 0.03 | 0.25 | -0.03 | 0.02 | -0.10 | 3.37 | 3.65 | 3.25 | -0.06 | -0.07 | -0.17 | 1.346 | 1.272 | 109.62 | 24.4 |
| 8.6 | 0.04 | -0.12 | -0.01 | 0.13 | 0.15 | 0.04 | 3.83 | 3.76 | 3.60 | -0.25 | -0.28 | -0.16 | 1.360 | 1.371 | 119.50 | 26.9 |
| 8.7 | -0.26 | -0.31 | -0.03 | 0.09 | 0.25 | -0.05 | 3.58 | 3.58 | 3.48 | -0.26 | 0.16 | -0.10 | 1.295 | 1.371 | 120.85 | 27.5 |
| 8.8 | -0.26 | -0.20 | -0.46 | 0.26 | 0.07 | 0.09 | 3.39 | 3.65 | 3.64 | -0.19 | 0.19 | -0.05 | 1.278 | 1.393 | 124.27 | 28.3 |
| 8.9 | -0.29 | -0.53 | -0.87 | 0.26 | 0.01 | 0.17 | 3.15 | 3.31 | 3.26 | -0.16 | 0.24 | -0.20 | 1.168 | 1.387 | 125.08 | 29.4 |
| 9.0 | -0.31 | -0.68 | -0.74 | 0.44 | -0.16 | 0.20 | 3.11 | 3.27 | 2.76 | -0.09 | 0.12 | -0.03 | 1.124 | 1.356 | 123.69 | 29.3 |
| 9.1 | -0.55 | -0.60 | -0.60 | 0.44 | -0.11 | 0.22 | 3.12 | 3.04 | 2.80 | 0.13 | 0.14 | 0.03 | 1.109 | 1.347 | 124.20 | 29.5 |
| 9.2 | -0.50 | -0.80 | -0.68 | 0.16 | -0.26 | 0.04 | 2.90 | 2.96 | 2.69 | 0.27 | 0.18 | 0.16 | 1.065 | 1.338 | 124.78 | 29.8 |
| 9.3 | -0.54 | -0.65 | -0.74 | 0.11 | -0.25 | -0.06 | 3.10 | 2.77 | 2.66 | 0.20 | 0.13 | 0.06 | 1.066 | 1.334 | 125.70 | 29.5 |
| 9.4 | -0.72 | -0.73 | -0.56 | -0.01 | -0.20 | 0.04 | 2.82 | 2.71 | 2.36 | 0.23 | 0.05 | 0.04 | 1.011 | 1.300 | 123.86 | 29.5 |
| 9.5 | -0.85 | -0.68 | -0.60 | 0.03 | -0.23 | -0.12 | 2.64 | 2.70 | 2.44 | 0.08 | -0.05 | -0.06 | 0.996 | 1.304 | 125.59 | 30.0 |
| 9.6 | -0.84 | -0.79 | -0.70 | 0.14 | -0.22 | -0.01 | 2.21 | 2.57 | 2.38 | 0.10 | -0.11 | -0.11 | 0.930 | 1.282 | 124.76 | 31.0 |
| 9.7 | -0.61 | -1.01 | -0.92 | 0.12 | -0.13 | 0.14 | 2.07 | 2.42 | 2.15 | 0.24 | -0.07 | -0.21 | 0.872 | 1.268 | 124.71 | 31.8 |
| 9.8 | -0.48 | -1.10 | -0.71 | -0.13 | -0.18 | 0.19 | 1.98 | 1.88 | 1.73 | 0.22 | -0.10 | -0.02 | 0.791 | 1.178 | 117.05 | 31.2 |
| 9.9 | -0.35 | -0.83 | -0.70 | -0.05 | -0.17 | 0.07 | 2.12 | 1.71 | 1.63 | 0.13 | -0.18 | 0.05 | 0.805 | 1.129 | 113.26 | 29.8 |
| 10.0 | -0.57 | -0.67 | -0.62 | -0.02 | -0.07 | 0.06 | 2.15 | 1.53 | 1.61 | 0.10 | -0.21 | -0.02 | 0.791 | 1.116 | 113.14 | 29.5 |
| 10.1 | -0.68 | -0.55 | -0.61 | -0.05 | -0.05 | 0.07 | 1.86 | 1.48 | 1.47 | 0.06 | -0.14 | -0.02 | 0.743 | 1.080 | 110.53 | 29.5 |
| 10.2 | -0.77 | -0.41 | -0.42 | -0.04 | 0.02 | 0.09 | 1.72 | 1.35 | 1.30 | 0.00 | -0.13 | 0.01 | 0.713 | 1.020 | 105.49 | 28.1 |
| 10.3 | -0.63 | -0.42 | -0.35 | -0.04 | -0.05 | 0.03 | 1.42 | 1.41 | 1.36 | 0.03 | -0.08 | 0.05 | 0.709 | 0.985 | 102.79 | 27.2 |
| 10.4 | -0.51 | -0.33 | -0.41 | -0.07 | 0.03 | -0.01 | 1.47 | 1.27 | 1.26 | -0.01 | -0.18 | 0.01 | 0.700 | 0.951 | 100.24 | 26.3 |
| 10.5 | -0.52 | -0.20 | -0.26 | 0.01 | 0.05 | -0.02 | 1.27 | 1.13 | 1.13 | -0.04 | -0.09 | -0.03 | 0.668 | 0.880 | 93.68 | 24.8 |
| 10.6 | -0.40 | -0.09 | -0.21 | 0.04 | 0.07 | 0.03 | 1.19 | 1.28 | 1.14 | 0.00 | -0.06 | -0.06 | 0.705 | 0.854 | 91.80 | 22.6 |
| 10.7 | -0.36 | -0.06 | -0.23 | 0.03 | 0.07 | 0.05 | 0.99 | 1.06 | 0.96 | 0.05 | -0.03 | -0.05 | 0.636 | 0.790 | 85.69 | 23.1 |
| 10.8 | -0.20 | 0.09 | -0.01 | 0.10 | 0.04 | 0.00 | 0.86 | 0.98 | 0.84 | 0.02 | 0.01 | -0.02 | 0.653 | 0.683 | 74.77 | 18.8 |
| 10.9 | -0.05 | 0.23 | 0.09 | 0.07 | 0.05 | 0.04 | 0.74 | 1.03 | 0.80 | 0.06 | 0.00 | -0.09 | 0.691 | 0.621 | 68.61 | 15.5 |
| 11.0 | 0.18 | 0.37 | 0.23 | 0.08 | -0.03 | 0.10 | 0.83 | 1.12 | 0.82 | 0.06 | 0.05 | -0.08 | 0.781 | 0.592 | 65.96 | 11.5 |
| 11.1 | 0.20 | 0.27 | 0.30 | 0.09 | -0.04 | 0.15 | 0.82 | 1.08 | 0.83 | 0.10 | -0.02 | -0.06 | 0.775 | 0.586 | 65.98 | 11.5 |
| 11.2 | 0.47 | 0.49 | 0.45 | 0.15 | -0.05 | 0.11 | 0.90 | 1.12 | 0.80 | 0.18 | -0.03 | -0.01 | 0.872 | 0.539 | 61.17 | 8.5 |
| 11.3 | 0.37 | 0.37 | 0.50 | -0.07 | 0.02 | 0.13 | 0.71 | 1.01 | 0.83 | 0.05 | -0.02 | 0.03 | 0.824 | 0.516 | 59.14 | 8.4 |
| 11.4 | 0.57 | 0.46 | 0.55 | 0.01 | -0.02 | 0.08 | 0.80 | 1.07 | 0.83 | 0.04 | 0.01 | 0.05 | 0.885 | 0.507 | 58.58 | 7.1 |
| 11.5 | 0.65 | 0.53 | 0.66 | 0.05 | -0.02 | 0.08 | 0.87 | 1.04 | 0.80 | 0.09 | -0.05 | 0.02 | 0.924 | 0.490 | 57.08 | 6.3 |
| 12.0 | 0.86 | 0.68 | 0.86 | -0.05 | 0.08 | -0.01 | 0.95 | 1.11 | 0.98 | 0.13 | 0.05 | 0.08 | 1.021 | 0.497 | 60.40 | 5.8 |
| 12.5 | 0.88 | 0.76 | 1.02 | -0.08 | -0.01 | 0.06 | 1.34 | 1.11 | 1.17 | 0.08 | 0.00 | 0.01 | 1.091 | 0.553 | 70.02 | 6.8 |
| 13.0 | 0.86 | 0.75 | 0.96 | -0.08 | 0.01 | -0.04 | 1.13 | 1.16 | 1.30 | 0.02 | -0.02 | 0.04 | 1.079 | 0.554 | 73.06 | 6.8 |
| 13.5 | 0.97 | 0.92 | 0.93 | -0.06 | -0.04 | 0.03 | 1.19 | 1.05 | 1.26 | -0.08 | 0.04 | -0.02 | 1.104 | 0.527 | 72.16 | 6.2 |
| 14.0 | 0.93 | 1.07 | 0.99 | 0.01 | -0.04 | 0.02 | 1.37 | 1.29 | 1.34 | -0.07 | 0.06 | -0.06 | 1.153 | 0.579 | 82.18 | 7.2 |
| 14.5 | 0.86 | 0.85 | 0.86 | 0.03 | -0.08 | 0.09 | 1.46 | 1.54 | 1.51 | 0.06 | 0.04 | 0.03 | 1.137 | 0.660 | 97.06 | 9.1 |
| 15.0 | 0.96 | 0.78 | 0.76 | -0.04 | -0.09 | -0.02 | 1.34 | 1.37 | 1.41 | 0.04 | -0.06 | -0.04 | 1.106 | 0.622 | 94.54 | 8.3 |
| 15.5 | 0.63 | 0.53 | 0.61 | -0.06 | -0.04 | 0.01 | 1.56 | 1.51 | 1.34 | 0.00 | 0.00 | 0.08 | 1.044 | 0.704 | 110.67 | 10.7 |
| 16.0 | 0.64 | 0.64 | 0.70 | -0.03 | -0.05 | -0.01 | 1.39 | 1.24 | 1.25 | 0.01 | -0.06 | -0.02 | 1.028 | 0.630 | 102.20 | 8.8 |
| 16.5 | 0.54 | 0.71 | 0.69 | -0.09 | -0.01 | 0.05 | 1.21 | 1.19 | 1.22 | -0.02 | 0.00 | 0.05 | 1.004 | 0.600 | 100.39 | 8.3 |
| 17.0 | 0.65 | 0.66 | 0.68 | -0.01 | -0.02 | 0.01 | 1.14 | 1.20 | 1.07 | -0.04 | 0.03 | 0.05 | 0.995 | 0.571 | 98.41 | 7.6 |
| 17.5 | 0.63 | 0.70 | 0.77 | -0.04 | -0.07 | 0.00 | 1.11 | 1.19 | 1.08 | -0.03 | 0.02 | 0.02 | 1.007 | 0.561 | 99.47 | 7.3 |
| 18.0 | 0.65 | 0.65 | 0.78 | 0.01 | -0.07 | 0.09 | 1.01 | 1.22 | 1.14 | -0.04 | 0.01 | -0.05 | 1.004 | 0.559 | 101.98 | 7.3 |
| 18.5 | 0.74 | 0.74 | 0.74 | -0.01 | -0.01 | 0.09 | 1.20 | 1.18 | 1.27 | -0.01 | 0.00 | 0.02 | 1.040 | 0.584 | 109.56 | 7.6 |
| 19.0 | 0.71 | 0.62 | 0.76 | 0.01 | -0.03 | 0.04 | 1.09 | 1.25 | 1.22 | -0.05 | -0.01 | 0.09 | 1.019 | 0.584 | 112.41 | 7.7 |
| 19.5 | 0.59 | 0.56 | 0.73 | 0.01 | -0.01 | 0.03 | 1.14 | 1.19 | 1.20 | -0.01 | -0.04 | 0.02 | 0.989 | 0.594 | 117.36 | 8.2 |
| 20.0 | 0.54 | 0.54 | 0.67 | 0.04 | -0.07 | -0.03 | 1.07 | 1.06 | 1.23 | 0.01 | 0.00 | 0.06 | 0.960 | 0.582 | 118.02 | 8.2 |
| 20.5 | 0.68 | 0.66 | 0.53 | 0.03 | -0.02 | -0.03 | 1.25 | 1.18 | 1.27 | 0.06 | -0.04 | 0.03 | 1.001 | 0.616 | 128.00 | 8.7 |
| 21.0 | 0.40 | 0.36 | 0.44 | 0.00 | 0.06 | -0.08 | 1.28 | 1.22 | 1.37 | 0.04 | -0.10 | -0.01 | 0.936 | 0.690 | 146.76 | 11.4 |
| 21.5 | 0.34 | 0.34 | 0.17 | -0.02 | 0.00 | 0.01 | 1.10 | 1.07 | 1.08 | 0.05 | 0.04 | -0.02 | 0.838 | 0.646 | 140.86 | 11.8 |
| 22.0 | 0.39 | 0.31 | 0.32 | -0.08 | -0.02 | 0.01 | 0.95 | 1.03 | 0.95 | 0.02 | -0.05 | -0.04 | 0.830 | 0.590 | 131.50 | 10.2 |
| 22.5 | 0.48 | 0.45 | 0.37 | -0.02 | -0.01 | 0.00 | 0.92 | 0.89 | 0.98 | -0.04 | -0.02 | -0.02 | 0.853 | 0.544 | 124.12 | 8.5 |
| 23.0 | 0.51 | 0.46 | 0.35 | -0.05 | -0.04 | 0.04 | 0.99 | 0.89 | 0.97 | -0.03 | 0.00 | -0.06 | 0.861 | 0.552 | 128.57 | 8.7 |

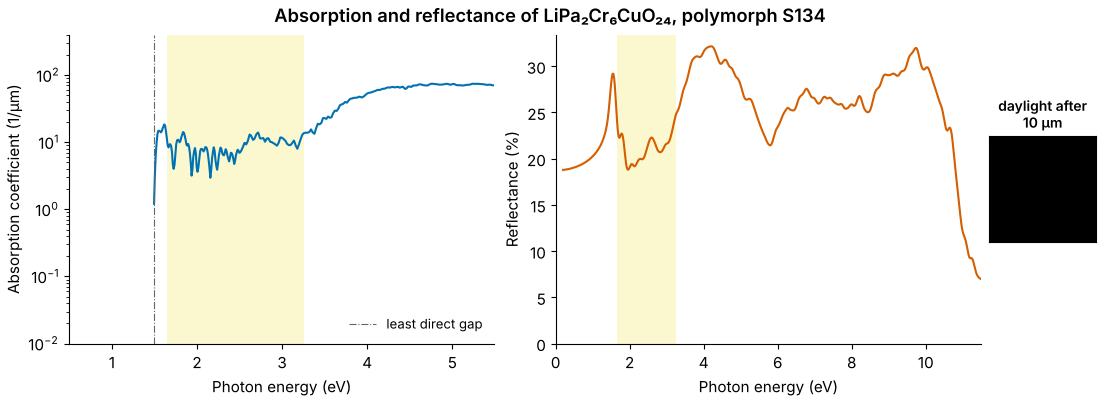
The absorption coefficient of the mean permittivity (left), and the reflectance face on as a mean over polarisations, smoothed by 0.05 eV (middle), moved up by 0.69 eV to HSE06's gap. Yellow marks the visible range. The square is the colour of daylight after 10 µm of the crystal, with no loss to reflection.

Daylight that has passed 10 µm of the crystal has the CIELAB coordinates L* 0, a* 0, b* 0, which is black. With no shift it has L* 0, a* 0, b* 0, which is black. Daylight and the eye are the CIE's standards, D65 and the observer of 1931.

These are the most prominent peaks of the mean ε₂ between bands below 11 eV, after smoothing by 0.1 eV. The shares are those of the transitions within 0.25 eV of each, by the shells on which they start and end.

| Energy (eV) | ε₂ | Largest shares |
| --- | --- | --- |
| 1.62 | 3.46 | Cu d → Cr d 31%, Cu d → Pa f 14% and Cu d → O p 10% |
| 2.70 | 2.19 | Cu d → Cr d 32%, Cu d → Pa f 24% and Cu d → O p 13% |
| 4.16 | 7.91 | O p → Cr d 39%, O p → Pa f 24% and O p → O p 15% |
| 6.60 | 5.15 | O p → Cr d 34%, O p → Pa f 22% and O p → O p 18% |

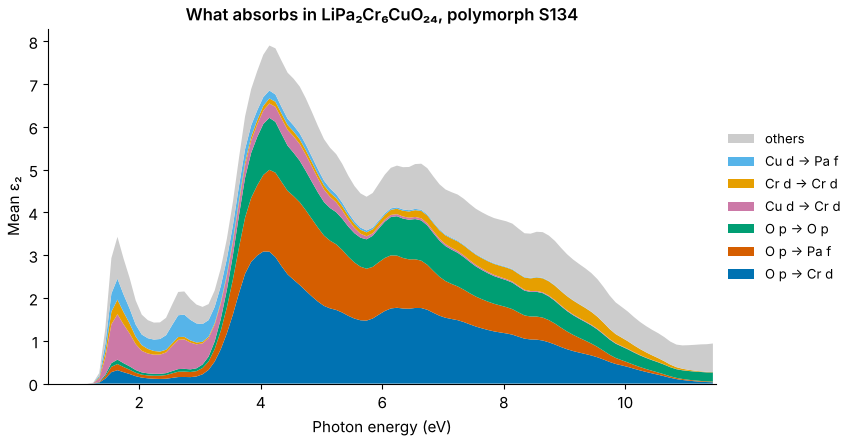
The mean ε₂, moved up by 0.69 eV to HSE06's gap, smoothed by 0.1 eV and split by the shells on which its transitions start and end. The shares are those at the coarser mesh's points, by the states' weights in the atoms' spheres.

#### Energy loss and films

A fast electron loses energy in proportion to −Im(1/ε), which peaks at a plasmon, where ε₁ passes through zero. A peak at which ε₁ stays far from zero comes from transitions between bands, and the main plasmon can lie above the range shown. Local fields, which are left out, move such peaks, and transitions above 30 eV count here only by their static part.

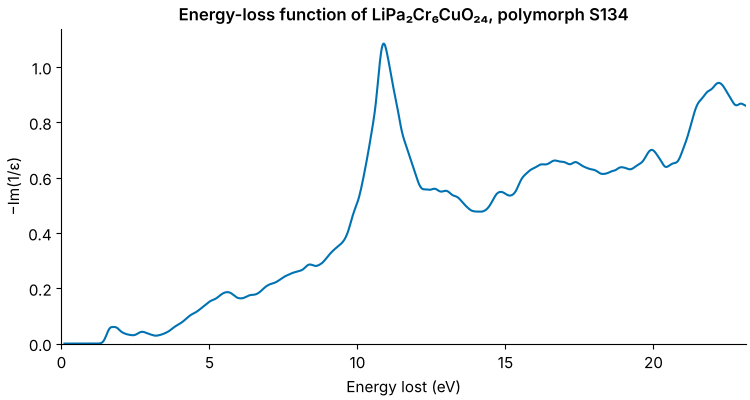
The loss function of the mean permittivity, as fast electrons would see it at small angles, moved up by 0.69 eV to HSE06's gap, smoothed by 0.1 eV.

| Peak (eV) | −Im(1/ε) | ε₁ there | ε₂ there |
| --- | --- | --- | --- |
| 10.88 | 1.08 | 0.06 | 0.87 |

A free-standing film of thickness d passes the share |(1 − r²) e^(iδ) / (1 − r² e^(2iδ))|² of the light, with r = (√ε − 1)/(√ε + 1) and δ = 2π √ε d/λ. The table gives it in %, for the mean permittivity.

| Wavelength (nm) | 50 nm | 200 nm | 1000 nm |
| --- | --- | --- | --- |
| 193 | 1.1 | 0.0 | 0.0 |
| 248 | 2.0 | 0.0 | 0.0 |
| 355 | 20.2 | 0.6 | 0.0 |
| 405 | 35.2 | 9.3 | 0.0 |
| 486 | 30.9 | 9.4 | 0.0 |
| 589 | 35.0 | 12.2 | 0.0 |
| 656 | 37.9 | 11.0 | 0.0 |
| 1064 | 58.7 | 99.6 | 90.6 |
| 1550 | 76.5 | 52.5 | 51.1 |
| 2500 | 89.6 | 48.3 | 98.1 |

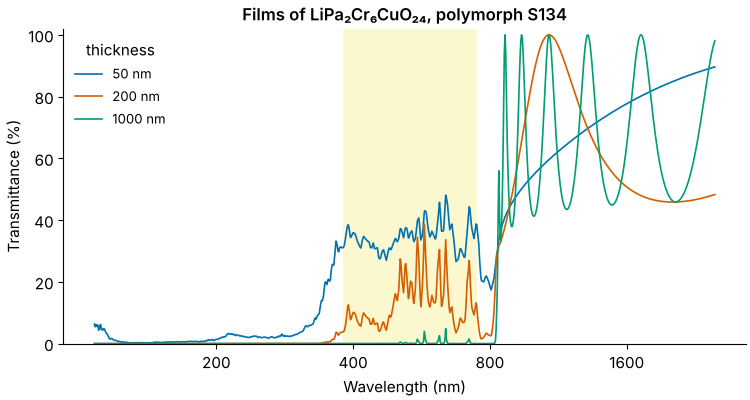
The transmittance of free-standing films of fine grains, with their interference fringes, moved up by 0.69 eV to HSE06's gap. Yellow marks the visible range.

#### Refractive index

Under the gap the principal indices are the roots of the tensor's eigenvalues, and the birefringence is the greatest less the least. The lattice's part, which lowers the index in the infrared, is left out.

| Wavelength (nm) | Least | Middle | Greatest | Mean | Birefringence |
| --- | --- | --- | --- | --- | --- |
| 1064 | 2.516 | 2.628 | 2.959 | 2.701 | 0.443 |
| 1550 | 2.463 | 2.542 | 2.766 | 2.590 | 0.303 |
| 2500 | 2.439 | 2.508 | 2.700 | 2.549 | 0.261 |
| 5000 | 2.429 | 2.493 | 2.674 | 2.532 | 0.245 |

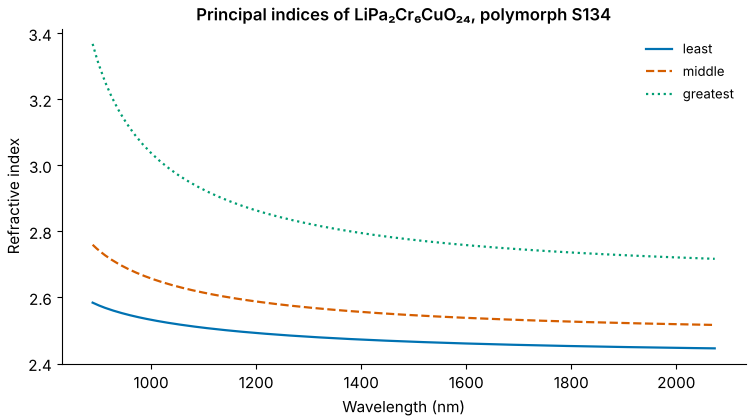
The three principal refractive indices where the crystal doesn't absorb by direct transitions, moved up by 0.69 eV to HSE06's gap. The lattice's part is left out.

Up to 1.12 eV the mean permittivity fits Sellmeier's form n² = 4.8712 + 1.5263 λ²/(λ² − 0.42586), with λ in µm, and misses by 1.1e-03 as a root mean square. From it come the group index, n − λ dn/dλ, and the dispersion of the group velocity, λ³/(2πc²) d²n/dλ². The lattice's part, which turns the dispersion negative in the infrared, is left out.

| Wavelength (nm) | Index | Group index | Dispersion (fs²/mm) |
| --- | --- | --- | --- |
| 1550 | 2.594 | 2.748 | 1608 |
| 2500 | 2.551 | 2.598 | 680 |

#### Excitons

The gap is indirect, so this is the exciton between the two band edges, and not the one that light makes directly. The band structure's run gave the edges' curvatures along x, y and z, as inverse masses in units of the free electron's: 0.157, 0.084, 0.163 for holes and 0.688, 0.052, 0.026 for electrons. Their means are 0.135 and 0.255, so the reduced mass is μ = 1/(0.135 + 0.255) = 2.564. With the electronic permittivity ε = 6.40, the hydrogen model binds an exciton by 13.606 eV × μ/ε² = 853 meV, at a radius of 0.529 Å × ε/μ = 1.3 Å. That radius is under 8 Å, the least at which the model is trusted here, so the number only says that the exciton is tightly bound.

#### As a solar absorber

A film of thickness d with a mirror behind it absorbs the share 1 − exp(−2αd) of each energy in the standard spectrum AM1.5G (ASTM G173, 1000 W/m²), which gives its short-circuit current J. Its dark current is taken as the emission of a perfect absorber with its gap of 1.4121 eV, without spin–orbit coupling, at 300 K: J₀ = 2πq (kT)³ (x² + 2x + 2) exp(−x)/(h³c²) = 1.61e-18 mA/cm², with q the electron's charge and x the gap over kT. So a weak edge lowers the current, and isn't allowed to raise the open-circuit voltage, V = kT ln(J/J₀ + 1)/q. The efficiency is the greatest power on the diode's curve, J × V × the fill factor, over the sunlight's. All the sunlight above the gap would give 32.4 mA/cm² and 33.3%, which is Shockley and Queisser's limit. Defects, reflection and transport are left out.

| Thickness (nm) | J (mA/cm²) | Share of the light above the gap (%) | V (V) | Fill factor | Efficiency (%) |
| --- | --- | --- | --- | --- | --- |
| 50 | 16.95 | 52 | 1.132 | 0.893 | 17.1 |
| 100 | 23.37 | 72 | 1.141 | 0.894 | 23.8 |
| 200 | 27.45 | 85 | 1.145 | 0.894 | 28.1 |
| 500 | 28.98 | 90 | 1.146 | 0.894 | 29.7 |
| 1000 | 29.10 | 90 | 1.146 | 0.894 | 29.8 |
| 2000 | 29.11 | 90 | 1.146 | 0.894 | 29.8 |
| 5000 | 29.11 | 90 | 1.146 | 0.894 | 29.8 |

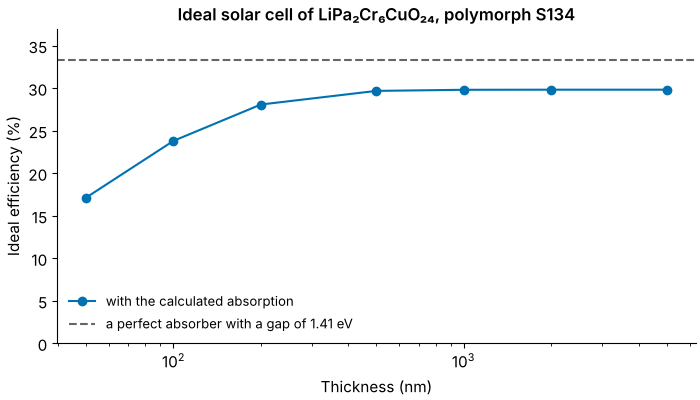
An ideal solar cell's efficiency against the film's thickness, with two passes of the light and a perfect absorber's dark current.

#### Error bars

Each value was found again from the coarser mesh's spectrum, and with the gap raised by its own error bar. Its error bar is the root of the sum of the two changes' squares. That covers the sampling of the Brillouin zone alone. The last column has each value with r²SCAN+rVV10's own gap, and so shows how much it hangs on the functional. Neither covers excitons, local fields or the lattice's motion.

|  | Finer mesh | Coarser mesh | Gap raised by its error bar | ± | With no shift |
| --- | --- | --- | --- | --- | --- |
| Mean electronic permittivity after the shift | 6.396 | 6.393 | 6.366 | 0.030 | 7.595 |
| Least principal permittivity | 5.885 | 5.874 | 5.861 | 0.025 | 6.730 |
| Greatest principal permittivity | 7.109 | 7.113 | 7.069 | 0.040 | 8.808 |
| Mean index at 1064 nm | 2.7006 | 2.7011 | 2.6864 | 0.0142 | – |
| Birefringence at 1064 nm without local fields | 0.4428 | 0.4499 | 0.4264 | 0.0179 | – |
| Energy at which absorption first reaches 1 per µm (eV) | 1.495 | 1.495 | 1.520 | 0.025 | 0.810 |
| Absorption 0.5 eV above the least direct gap (1/µm) | 4.53 | 3.30 | 3.88 | 1.40 | 2.19 |
| Absorption 1 eV above the least direct gap (1/µm) | 7.09 | 7.79 | 6.75 | 0.78 | 4.57 |
| Ideal solar efficiency of a 500 nm film (%) | 29.68 | 29.69 | 29.52 | 0.16 | 21.36 |
| Ideal solar efficiency of a 2 µm film (%) | 29.82 | 29.82 | 29.70 | 0.12 | 21.99 |
| Solar limit of a perfect absorber with the same gap (%) | 33.26 | 33.26 | 32.94 | 0.32 | 24.32 |
| Reflectance at 589 nm (%) | 19.55 | 20.34 | 19.44 | 0.80 | 21.19 |

The error bar of HSE06's gaps is the 0.0237 eV between its two meshes, and covers the mesh alone.

#### Limits

The least gap is 0.08 eV under the least direct one, and absorption between the two, which needs a phonon, is left out.

The shift rests on HSE06. Another hybrid can give another gap, which the error bars don't cover.

The exciton's radius is too small for the hydrogen model, so its binding is only a rough size.

Local fields differ between the axes, so they can change the birefringence by far more than its error bar here. A self-consistent response to a field includes them, and this spectrum doesn't.

HSE06's gap may not have fully settled, since a run with more cycles gives a slightly different one. The error bars don't cover that.



Further known sources of error: the limited number of empty bands.

## The gap against temperature of LiPa2Cr6CuO24 in polymorph S134

Structure: S134 (P1), 34 atoms

Atoms move even at 0 K, and that moves the band edges. The shift is found here by freezing the motion. In a supercell every phonon is given its root mean square amplitude at a temperature, with a random sign, and DFT gives the levels of that one arrangement. Each pattern of signs is calculated forward and reversed, which cancels every term that is odd in the displacements, and several patterns show how much is left of the cross terms between modes. The same signs serve at every temperature. Freezing the atoms is sound between levels that lie far more than a phonon's energy apart, and is rough for closer ones.

The levels are from VASP with r²SCAN+rVV10 at a cutoff of 500 eV. The density is summed at the one wave vector (¼, ¼, ¼) of the supercell, which can split degenerate levels a little, and the wave vectors of the band edges are added with no weight. The weighted point alone sets the Fermi level, so the occupations that VASP prints at the others mean nothing, and the edges are found by counting bands. Only differences from the same supercell at rest are used. A single edge's shift is measured from the cell's mean electrostatic potential, and only the gap's is free of that reference.

### The supercells and their phonons

A displaced supercell samples only the phonons whose waves fit it, so it should be wide in every direction. Among the multiples of the cell of its size, the roundest was taken, and a smaller one to show how much the size matters. One of 170 atoms was tried first, and its electrons didn't settle in the time given.

| Supercell | Atoms | Rows, in the cell's vectors | Lengths (Å) | Volume (Å³) |
| --- | --- | --- | --- | --- |
| Main | 68 | 1 −1 0; 0 1 −1; 1 0 1 | 9.85, 10.57, 10.91 | 897 |
| Small | 34 | 1 0 0; 0 1 0; 0 0 1 | 5.78, 8.74, 9.53 | 448 |

The phonons come from PET-MAD, a potential learned from r²SCAN, which is the one meant here unless another is named, by displacements of 0.02 Å at DFT's lattice. Its atoms were first relaxed, and moved by at most 0.157 Å. The modes are then laid on DFT's own positions. The main supercell has 201 modes besides the translations, all real. Their frequencies in THz are:

```
1.24 1.38 1.39 1.44 1.50 1.68 1.72 1.85 1.89 2.03 2.06 2.15 2.20 2.39 2.43 2.56
2.60 2.67 2.70 2.74 2.81 2.94 2.97 3.02 3.10 3.23 3.25 3.31 3.43 3.47 3.52 3.64
3.65 3.72 3.83 3.85 3.92 3.97 4.11 4.21 4.24 4.29 4.41 4.46 4.59 4.60 4.65 4.73
4.80 4.88 4.99 5.14 5.16 5.23 5.25 5.29 5.35 5.37 5.48 5.57 5.61 5.76 5.78 5.95
6.04 6.09 6.10 6.16 6.21 6.39 6.44 6.56 6.68 6.79 6.91 7.01 7.10 7.19 7.26 7.37
7.52 7.72 7.75 8.09 8.10 8.20 8.32 8.33 8.51 8.85 9.06 9.15 9.21 9.35 9.37 9.50
9.52 9.56 9.65 9.79 9.96 9.96 10.00 10.07 10.07 10.13 10.20 10.26 10.29 10.36 10.38 10.41
10.42 10.49 10.54 10.59 10.61 10.67 10.68 10.75 10.78 10.99 11.03 11.04 11.08 11.16 11.19 11.24
11.29 11.31 11.44 11.52 11.56 11.57 11.59 11.71 11.77 11.80 11.81 11.84 12.04 12.05 12.13 12.21
12.28 12.37 12.52 12.58 12.64 12.78 13.12 13.35 13.62 20.91 21.33 21.53 21.63 21.71 22.05 22.14
22.31 22.60 22.65 23.09 23.26 23.59 23.73 24.11 24.13 24.15 24.29 24.30 24.44 25.19 25.34 25.91
26.27 26.45 26.52 26.70 26.73 26.90 27.00 27.34 27.35 27.45 27.52 27.57 27.76 27.79 28.01 28.49
28.98 29.24 29.46 29.49 29.96 30.08 30.09 30.17 30.38
```

A mode of angular frequency ω has the mean square amplitude σ² = (ħ/2ω) coth(ħω/2kT), in coordinates weighted by the square root of the mass. Summed over the modes, that gives each element's root mean square displacement along one axis, in pm:

| T (K) | Li | O | Cr | Cu | Pa |
| --- | --- | --- | --- | --- | --- |
| 0 | 9.2 | 6.7 | 3.9 | 4.6 | 2.8 |
| 75 | 9.6 | 7.6 | 4.5 | 5.6 | 3.7 |
| 150 | 10.6 | 9.2 | 5.7 | 7.2 | 4.9 |
| 300 | 13.3 | 12.3 | 7.6 | 10.0 | 6.9 |
| 600 | 18.0 | 17.1 | 10.6 | 14.0 | 9.6 |

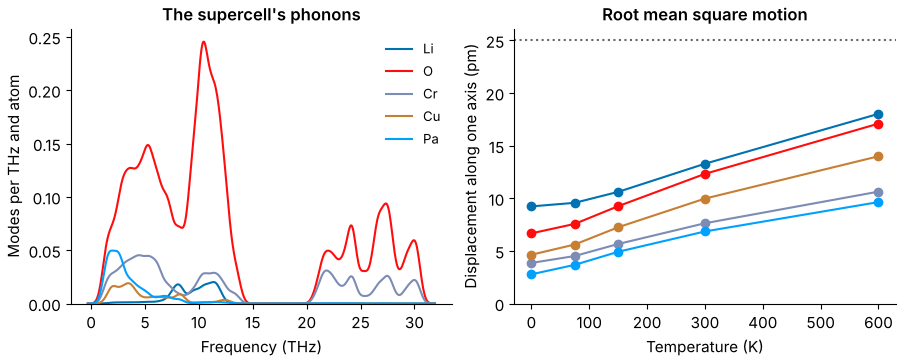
The phonons from which the supercell of 68 atoms is displaced, divided among the elements by their shares of each mode's kinetic energy (left), and each element's harmonic motion (right). Temperatures at which any element passes the dotted line aren't used.

Harmonic motion is taken as a guide only up to 25 pm, and the supercells are displaced as at 0, 300 and 600 K.

### The main supercell, of 68 atoms

At rest its 536 electrons fill 268 bands. VASP's settings, its cycles and its levels round the gap were:

```
ENCUT = 500
EDIFF = 2.0399999999999998e-05
NBANDS = 342
ISMEAR = 0
SIGMA = 0.02
METAGGA = R2SCAN
LUSE_VDW = True
BPARAM = 11.95
CPARAM = 0.0093
ISYM = -1
```

```
       N       E                     dE             d eps       ncg     rms          rms(c)
DAV:   1    -0.961315808122E+03   -0.96132E+03   -0.15877E+01  3810   0.308E+01    0.164E+01
DAV:   2    -0.959952936977E+03    0.13629E+01   -0.91766E+00  3765   0.366E+01    0.129E+01
DAV:   3    -0.959388924648E+03    0.56401E+00   -0.19612E+00  3630   0.156E+01    0.684E+00
DAV:   4    -0.959238553102E+03    0.15037E+00   -0.33219E-01  3915   0.436E+00    0.423E+00
DAV:   5    -0.959206090627E+03    0.32462E-01   -0.24529E-01  3870   0.296E+00    0.248E+00
DAV:   6    -0.959196619073E+03    0.94716E-02   -0.98972E-02  3510   0.211E+00    0.117E+00
DAV:   7    -0.959198580960E+03   -0.19619E-02   -0.25816E-02  4050   0.965E-01    0.797E-01
DAV:   8    -0.959197742543E+03    0.83842E-03   -0.68951E-03  3600   0.607E-01    0.587E-01
DAV:   9    -0.959197420162E+03    0.32238E-03   -0.39437E-03  3960   0.408E-01    0.282E-01
DAV:  10    -0.959197930384E+03   -0.51022E-03   -0.19249E-03  3960   0.242E-01    0.160E-01
DAV:  11    -0.959197947924E+03   -0.17540E-04   -0.39196E-04  3405   0.150E-01    0.773E-02
DAV:  12    -0.959197929836E+03    0.18088E-04   -0.13111E-04  2565   0.774E-02
   1 F= -.95919793E+03 E0= -.95919793E+03  d E =-.210035E-20
```

```
 k-point     2 :       0.1667    0.3333   -0.5000
  band No.  band energies     occupation
    263       2.0638      2.00000
    264       2.3850      2.00000
    265       2.4981      2.00000
    266       2.5889      2.00000
    267       3.0064      2.00000
    268       3.1126      2.00000
    269       3.8178      0.00000
    270       3.9087      0.00000
    271       3.9358      0.00000
    272       3.9779      0.00000
    273       3.9970      0.00000
    274       4.0634      0.00000
```

In the supercell's zone the valence edge lies at (0.167, 0.333, −0.5), and the conduction edge at (0.167, 0.333, −0.5). The gap at rest is 3.8178 − 3.1126 = 0.7052 eV, the energy is −959.1979 eV, and the root mean square force 0.018 eV/Å.

Vibrations mix levels that are closer than a phonon's energy, which here reaches 126 meV. So each edge is followed as the mean of a group of levels, cut off at the widest spacing that starts within 100 meV of the edge and ends beyond 35 meV. That is one level for the valence edge, at 3.1126 eV, and one level for the conduction edge, at 3.8178 eV. Their separation at rest is 0.7052 eV, and its change is taken as the gap's shift.

#### Main supercell at 0 K

Pattern 1, forward: 16 cycles, energy −956.6452 eV, root mean square force 1.023 eV/Å.

```
 k-point     2 :       0.1667    0.3333   -0.5000
  band No.  band energies     occupation
    263       2.2075      2.00000
    264       2.4291      2.00000
    265       2.5342      2.00000
    266       2.6872      2.00000
    267       3.0317      2.00000
    268       3.1880      2.00000
    269       3.6371      0.00000
    270       3.7189      0.00000
    271       3.7697      0.00000
    272       3.8760      0.00000
    273       3.9146      0.00000
    274       3.9834      0.00000
```

Pattern 1, reversed: 28 cycles, energy −956.5626 eV, root mean square force 1.058 eV/Å.

```
 k-point     2 :       0.1667    0.3333   -0.5000
  band No.  band energies     occupation
    263       2.0325      2.00000
    264       2.2507      2.00000
    265       2.3679      2.00000
    266       2.5222      2.00000
    267       2.8712      2.00000
    268       3.0520      2.00000
    269       3.7298      0.00000
    270       3.7873      0.00000
    271       3.9015      0.00000
    272       3.9147      0.00000
    273       4.0163      0.00000
    274       4.0407      0.00000
```

Pattern 2, forward: 28 cycles, energy −956.5201 eV, root mean square force 1.080 eV/Å.

```
 k-point     2 :       0.1667    0.3333   -0.5000
  band No.  band energies     occupation
    263       2.0101      2.00000
    264       2.3462      2.00000
    265       2.4742      2.00000
    266       2.5877      2.00000
    267       2.9729      2.00000
    268       3.1182      2.00000
    269       3.7663      0.00000
    270       3.8706      0.00000
    271       3.8910      0.00000
    272       3.9301      0.00000
    273       3.9911      0.00000
    274       4.0125      0.00000
```

Pattern 2, reversed: 31 cycles, energy −956.6974 eV, root mean square force 0.960 eV/Å.

```
 k-point     2 :       0.1667    0.3333   -0.5000
  band No.  band energies     occupation
    263       2.0977      2.00000
    264       2.3801      2.00000
    265       2.4384      2.00000
    266       2.5750      2.00000
    267       2.9680      2.00000
    268       3.0961      2.00000
    269       3.5442      0.00000
    270       3.7025      0.00000
    271       3.7548      0.00000
    272       3.8256      0.00000
    273       3.8764      0.00000
    274       3.9515      0.00000
```

Pattern 3, forward: 14 cycles, energy −956.6106 eV, root mean square force 1.037 eV/Å.

```
 k-point     2 :       0.1667    0.3333   -0.5000
  band No.  band energies     occupation
    263       2.0538      2.00000
    264       2.3683      2.00000
    265       2.4528      2.00000
    266       2.5324      2.00000
    267       2.9856      2.00000
    268       3.1217      2.00000
    269       3.7128      0.00000
    270       3.8445      0.00000
    271       3.9252      0.00000
    272       3.9308      0.00000
    273       3.9807      0.00000
    274       4.0328      0.00000
```

Pattern 3, reversed: 28 cycles, energy −956.5756 eV, root mean square force 1.001 eV/Å.

```
 k-point     2 :       0.1667    0.3333   -0.5000
  band No.  band energies     occupation
    263       2.1174      2.00000
    264       2.3226      2.00000
    265       2.5044      2.00000
    266       2.5825      2.00000
    267       3.0023      2.00000
    268       3.0625      2.00000
    269       3.7030      0.00000
    270       3.7889      0.00000
    271       3.8670      0.00000
    272       3.8794      0.00000
    273       3.9348      0.00000
    274       3.9835      0.00000
```

| Pattern | Separation, forward (eV) | Reversed (eV) | Their mean (eV) | Less that at rest (meV) | Valence edge's shift (meV) | Conduction edge's shift (meV) |
| --- | --- | --- | --- | --- | --- | --- |
| 1 | 0.4491 | 0.6778 | 0.5635 | −141.8 | +7.4 | −134.3 |
| 2 | 0.6481 | 0.4481 | 0.5481 | −157.1 | −5.5 | −162.5 |
| 3 | 0.5911 | 0.6405 | 0.6158 | −89.4 | −20.5 | −109.9 |

The mean shift of the gap is −129.4 meV, with a standard error of 20.5 meV over the 3 patterns.

#### Main supercell at 300 K

Pattern 1, forward: 25 cycles, energy −955.1876 eV, root mean square force 1.072 eV/Å.

```
 k-point     2 :       0.1667    0.3333   -0.5000
  band No.  band energies     occupation
    263       2.1824      2.00000
    264       2.4027      2.00000
    265       2.5222      2.00000
    266       2.6294      2.00000
    267       2.9907      2.00000
    268       3.1634      2.00000
    269       3.6203      0.00000
    270       3.7098      0.00000
    271       3.7716      0.00000
    272       3.8173      0.00000
    273       3.8923      0.00000
    274       3.9737      0.00000
```

Pattern 1, reversed: 33 cycles, energy −954.7601 eV, root mean square force 1.091 eV/Å.

```
 k-point     2 :       0.1667    0.3333   -0.5000
  band No.  band energies     occupation
    263       1.9673      2.00000
    264       2.1806      2.00000
    265       2.2984      2.00000
    266       2.4240      2.00000
    267       2.7820      2.00000
    268       3.0106      2.00000
    269       3.6231      0.00000
    270       3.7326      0.00000
    271       3.8431      0.00000
    272       3.8586      0.00000
    273       3.9352      0.00000
    274       4.0024      0.00000
```

Pattern 2, forward: 14 cycles, energy −955.0589 eV, root mean square force 1.098 eV/Å.

```
 k-point     2 :       0.1667    0.3333   -0.5000
  band No.  band energies     occupation
    263       2.0210      2.00000
    264       2.3552      2.00000
    265       2.5341      2.00000
    266       2.6307      2.00000
    267       2.9691      2.00000
    268       3.0742      2.00000
    269       3.7581      0.00000
    270       3.8406      0.00000
    271       3.8785      0.00000
    272       3.8918      0.00000
    273       3.9762      0.00000
    274       4.0025      0.00000
```

Pattern 2, reversed: 14 cycles, energy −955.4672 eV, root mean square force 1.004 eV/Å.

```
 k-point     2 :       0.1667    0.3333   -0.5000
  band No.  band energies     occupation
    263       2.1139      2.00000
    264       2.3240      2.00000
    265       2.3623      2.00000
    266       2.5139      2.00000
    267       2.9404      2.00000
    268       3.0427      2.00000
    269       3.5574      0.00000
    270       3.6874      0.00000
    271       3.7541      0.00000
    272       3.7953      0.00000
    273       3.8060      0.00000
    274       3.8932      0.00000
```

Pattern 3, forward: 22 cycles, energy −955.2193 eV, root mean square force 1.069 eV/Å.

```
 k-point     2 :       0.1667    0.3333   -0.5000
  band No.  band energies     occupation
    263       2.0682      2.00000
    264       2.3083      2.00000
    265       2.3820      2.00000
    266       2.4590      2.00000
    267       2.9186      2.00000
    268       3.0930      2.00000
    269       3.7198      0.00000
    270       3.8030      0.00000
    271       3.8751      0.00000
    272       3.9223      0.00000
    273       3.9289      0.00000
    274       3.9914      0.00000
```

Pattern 3, reversed: 41 cycles, energy −954.9230 eV, root mean square force 1.117 eV/Å.

```
 k-point     2 :       0.1667    0.3333   -0.5000
  band No.  band energies     occupation
    263       2.1163      2.00000
    264       2.2936      2.00000
    265       2.4530      2.00000
    266       2.5568      2.00000
    267       2.9499      2.00000
    268       3.0771      2.00000
    269       3.6858      0.00000
    270       3.7125      0.00000
    271       3.8151      0.00000
    272       3.8747      0.00000
    273       3.8972      0.00000
    274       3.9378      0.00000
```

| Pattern | Separation, forward (eV) | Reversed (eV) | Their mean (eV) | Less that at rest (meV) | Valence edge's shift (meV) | Conduction edge's shift (meV) |
| --- | --- | --- | --- | --- | --- | --- |
| 1 | 0.4569 | 0.6125 | 0.5347 | −170.5 | −25.6 | −196.1 |
| 2 | 0.6839 | 0.5147 | 0.5993 | −105.9 | −54.2 | −160.1 |
| 3 | 0.6268 | 0.6087 | 0.6178 | −87.5 | −27.6 | −115.0 |

The mean shift of the gap is −121.3 meV, with a standard error of 25.2 meV over the 3 patterns.

#### Main supercell at 600 K

Pattern 1, forward: 17 cycles, energy −952.1395 eV, root mean square force 1.247 eV/Å.

```
 k-point     2 :       0.1667    0.3333   -0.5000
  band No.  band energies     occupation
    263       2.1726      2.00000
    264       2.3629      2.00000
    265       2.5041      2.00000
    266       2.5745      2.00000
    267       2.9484      2.00000
    268       3.1318      2.00000
    269       3.5714      0.00000
    270       3.6692      0.00000
    271       3.7050      0.00000
    272       3.7706      0.00000
    273       3.8523      0.00000
    274       3.9328      0.00000
```

Pattern 1, reversed: 27 cycles, energy −950.9422 eV, root mean square force 1.355 eV/Å.

```
 k-point     2 :       0.1667    0.3333   -0.5000
  band No.  band energies     occupation
    263       1.9378      2.00000
    264       2.1342      2.00000
    265       2.2583      2.00000
    266       2.3608      2.00000
    267       2.7129      2.00000
    268       2.9982      2.00000
    269       3.4700      0.00000
    270       3.6264      0.00000
    271       3.7564      0.00000
    272       3.7993      0.00000
    273       3.8373      0.00000
    274       3.9245      0.00000
```

Pattern 2, forward: 14 cycles, energy −952.0177 eV, root mean square force 1.290 eV/Å.

```
 k-point     2 :       0.1667    0.3333   -0.5000
  band No.  band energies     occupation
    263       2.0353      2.00000
    264       2.3388      2.00000
    265       2.5545      2.00000
    266       2.6356      2.00000
    267       2.9677      2.00000
    268       3.0396      2.00000
    269       3.7112      0.00000
    270       3.7844      0.00000
    271       3.8524      0.00000
    272       3.8704      0.00000
    273       3.9453      0.00000
    274       3.9725      0.00000
```

Pattern 2, reversed: 19 cycles, energy −952.9887 eV, root mean square force 1.178 eV/Å.

```
 k-point     2 :       0.1667    0.3333   -0.5000
  band No.  band energies     occupation
    263       2.1282      2.00000
    264       2.2285      2.00000
    265       2.3517      2.00000
    266       2.4849      2.00000
    267       2.8839      2.00000
    268       2.9819      2.00000
    269       3.5187      0.00000
    270       3.6262      0.00000
    271       3.6806      0.00000
    272       3.7316      0.00000
    273       3.7514      0.00000
    274       3.8271      0.00000
```

Pattern 3, forward: 17 cycles, energy −952.4053 eV, root mean square force 1.243 eV/Å.

```
 k-point     2 :       0.1667    0.3333   -0.5000
  band No.  band energies     occupation
    263       2.1116      2.00000
    264       2.2375      2.00000
    265       2.3130      2.00000
    266       2.3828      2.00000
    267       2.8549      2.00000
    268       3.0694      2.00000
    269       3.6928      0.00000
    270       3.7560      0.00000
    271       3.8002      0.00000
    272       3.8578      0.00000
    273       3.8760      0.00000
    274       3.9393      0.00000
```

Pattern 3, reversed: 18 cycles, energy −951.5506 eV, root mean square force 1.454 eV/Å.

```
 k-point     2 :       0.1667    0.3333   -0.5000
  band No.  band energies     occupation
    263       2.1214      2.00000
    264       2.2519      2.00000
    265       2.4115      2.00000
    266       2.5253      2.00000
    267       2.8798      2.00000
    268       3.0806      2.00000
    269       3.5984      0.00000
    270       3.6601      0.00000
    271       3.7228      0.00000
    272       3.7637      0.00000
    273       3.8475      0.00000
    274       3.8633      0.00000
```

| Pattern | Separation, forward (eV) | Reversed (eV) | Their mean (eV) | Less that at rest (meV) | Valence edge's shift (meV) | Conduction edge's shift (meV) |
| --- | --- | --- | --- | --- | --- | --- |
| 1 | 0.4396 | 0.4718 | 0.4557 | −249.5 | −47.6 | −297.1 |
| 2 | 0.6716 | 0.5368 | 0.6042 | −101.0 | −101.9 | −202.9 |
| 3 | 0.6234 | 0.5178 | 0.5706 | −134.6 | −37.6 | −172.2 |

The mean shift of the gap is −161.7 meV, with a standard error of 45.0 meV over the 3 patterns.

### The small supercell, of 34 atoms

At rest its 268 electrons fill 134 bands. VASP's settings, its cycles and its levels round the gap were:

```
ENCUT = 500
EDIFF = 1.0199999999999999e-05
NBANDS = 171
ISMEAR = 0
SIGMA = 0.02
METAGGA = R2SCAN
LUSE_VDW = True
BPARAM = 11.95
CPARAM = 0.0093
ISYM = -1
```

```
       N       E                     dE             d eps       ncg     rms          rms(c)
DAV:   1    -0.495853104238E+03   -0.49585E+03   -0.55837E+01  1816   0.426E+01    0.723E+01
DAV:   2    -0.536881662691E+03   -0.41029E+02   -0.15573E+02  1928   0.128E+02    0.206E+02
DAV:   3    -0.526988105852E+03    0.98936E+01   -0.61441E+01  1944   0.431E+01    0.118E+02
DAV:   4    -0.496365091912E+03    0.30623E+02   -0.30975E+01  1824   0.541E+01    0.406E+01
DAV:   5    -0.487469185629E+03    0.88959E+01   -0.11366E+01  1928   0.180E+01    0.160E+01
DAV:   6    -0.483709480264E+03    0.37597E+01   -0.34032E+00  1968   0.126E+01    0.114E+01
DAV:   7    -0.481120492249E+03    0.25890E+01   -0.21905E+00  1920   0.163E+01    0.905E+00
DAV:   8    -0.479788839230E+03    0.13317E+01   -0.20661E+00  1768   0.189E+01    0.662E+00
DAV:   9    -0.479894549203E+03   -0.10571E+00   -0.19440E+00  1976   0.611E+00    0.473E+00
DAV:  10    -0.479832062000E+03    0.62487E-01   -0.23105E-01  1968   0.293E+00    0.418E+00
DAV:  11    -0.479710801441E+03    0.12126E+00   -0.11830E-01  2016   0.281E+00    0.309E+00
DAV:  12    -0.479690665259E+03    0.20136E-01   -0.79139E-02  2008   0.173E+00    0.243E+00
DAV:  13    -0.479602496229E+03    0.88169E-01   -0.26117E-01  1976   0.510E+00    0.132E+00
DAV:  14    -0.479608167300E+03   -0.56711E-02   -0.75127E-02  1968   0.126E+00    0.110E+00
DAV:  15    -0.479610464070E+03   -0.22968E-02   -0.21859E-02  1992   0.897E-01    0.927E-01
DAV:  16    -0.479607183068E+03    0.32810E-02   -0.30864E-02  1992   0.171E+00    0.911E-01
DAV:  17    -0.479607366474E+03   -0.18341E-03   -0.94120E-03  2048   0.538E-01    0.710E-01
DAV:  18    -0.479606277601E+03    0.10889E-02   -0.26287E-03  1896   0.268E-01    0.611E-01
DAV:  19    -0.479606877341E+03   -0.59974E-03   -0.51078E-03  1800   0.468E-01    0.476E-01
DAV:  20    -0.479606247449E+03    0.62989E-03   -0.47968E-03  1536   0.547E-01    0.426E-01
DAV:  21    -0.479606125828E+03    0.12162E-03   -0.75480E-04  1488   0.212E-01    0.333E-01
DAV:  22    -0.479606126943E+03   -0.11155E-05   -0.24118E-04  1512   0.124E-01    0.313E-01
DAV:  23    -0.479606129019E+03   -0.20762E-05   -0.67538E-05  1176   0.671E-02
   1 F= -.47960613E+03 E0= -.47960613E+03  d E =-.294803E-35
```

```
 k-point     2 :      -0.5000    0.3333    0.0000
  band No.  band energies     occupation
    129       1.2925      2.00000
    130       1.9853      2.00000
    131       2.0435      2.00000
    132       2.3738      2.00000
    133       2.5744      2.00000
    134       3.0978      2.00000
    135       3.9153      0.00000
    136       3.9855      0.00000
    137       4.0693      0.00000
    138       4.1604      0.00000
    139       4.2421      0.00000
    140       4.3306      0.00000
 k-point     3 :       0.0000    0.0000    0.3333
  band No.  band energies     occupation
    129       1.4258      2.00000
    130       1.9688      2.00000
    131       1.9938      2.00000
    132       2.0316      2.00000
    133       2.4833      2.00000
    134       2.9971      2.00000
    135       3.8314      0.00000
    136       3.9305      0.00000
    137       4.0186      0.00000
    138       4.0820      0.00000
    139       4.1313      0.00000
    140       4.1931      0.00000
```

In the supercell's zone the valence edge lies at (−0.5, 0.333, 0), and the conduction edge at (0, 0, 0.333). The gap at rest is 3.8314 − 3.0978 = 0.7336 eV, the energy is −479.6061 eV, and the root mean square force 0.028 eV/Å.

Vibrations mix levels that are closer than a phonon's energy, which here reaches 126 meV. So each edge is followed as the mean of a group of levels, cut off at the widest spacing that starts within 100 meV of the edge and ends beyond 35 meV. That is one level for the valence edge, at 3.0978 eV, and one level for the conduction edge, at 3.8314 eV. Their separation at rest is 0.7336 eV, and its change is taken as the gap's shift.

#### Small supercell at 300 K

Pattern 1, forward: 14 cycles, energy −477.4324 eV, root mean square force 1.230 eV/Å.

```
 k-point     2 :      -0.5000    0.3333    0.0000
  band No.  band energies     occupation
    129       1.4685      2.00000
    130       1.9185      2.00000
    131       2.0990      2.00000
    132       2.4180      2.00000
    133       2.7827      2.00000
    134       2.9181      2.00000
    135       3.9959      0.00000
    136       4.0367      0.00000
    137       4.0926      0.00000
    138       4.1393      0.00000
    139       4.1917      0.00000
    140       4.2442      0.00000
 k-point     3 :       0.0000    0.0000    0.3333
  band No.  band energies     occupation
    129       1.5576      2.00000
    130       1.9018      2.00000
    131       1.9345      2.00000
    132       2.1165      2.00000
    133       2.5812      2.00000
    134       2.9343      2.00000
    135       3.8523      0.00000
    136       4.0293      0.00000
    137       4.0669      0.00000
    138       4.1096      0.00000
    139       4.1754      0.00000
    140       4.2071      0.00000
```

Pattern 1, reversed: 13 cycles, energy −477.5951 eV, root mean square force 1.056 eV/Å.

```
 k-point     2 :      -0.5000    0.3333    0.0000
  band No.  band energies     occupation
    129       1.5792      2.00000
    130       1.8529      2.00000
    131       2.0062      2.00000
    132       2.2048      2.00000
    133       2.2416      2.00000
    134       3.0688      2.00000
    135       3.7761      0.00000
    136       3.8387      0.00000
    137       3.9451      0.00000
    138       4.0062      0.00000
    139       4.1523      0.00000
    140       4.2257      0.00000
 k-point     3 :       0.0000    0.0000    0.3333
  band No.  band energies     occupation
    129       1.6371      2.00000
    130       1.8485      2.00000
    131       1.9750      2.00000
    132       2.0061      2.00000
    133       2.2804      2.00000
    134       2.9585      2.00000
    135       3.6788      0.00000
    136       3.7644      0.00000
    137       3.9377      0.00000
    138       3.9723      0.00000
    139       4.0197      0.00000
    140       4.0978      0.00000
```

Pattern 2, forward: 12 cycles, energy −477.6065 eV, root mean square force 1.109 eV/Å.

```
 k-point     2 :      -0.5000    0.3333    0.0000
  band No.  band energies     occupation
    129       1.4202      2.00000
    130       1.8581      2.00000
    131       1.9438      2.00000
    132       2.1902      2.00000
    133       2.2360      2.00000
    134       3.1652      2.00000
    135       3.8217      0.00000
    136       3.9532      0.00000
    137       4.0481      0.00000
    138       4.1554      0.00000
    139       4.1991      0.00000
    140       4.3130      0.00000
 k-point     3 :       0.0000    0.0000    0.3333
  band No.  band energies     occupation
    129       1.5131      2.00000
    130       1.8417      2.00000
    131       1.9249      2.00000
    132       1.9791      2.00000
    133       2.1815      2.00000
    134       3.0786      2.00000
    135       3.6510      0.00000
    136       3.9867      0.00000
    137       4.0275      0.00000
    138       4.0703      0.00000
    139       4.1139      0.00000
    140       4.1776      0.00000
```

Pattern 2, reversed: 14 cycles, energy −477.6788 eV, root mean square force 1.017 eV/Å.

```
 k-point     2 :      -0.5000    0.3333    0.0000
  band No.  band energies     occupation
    129       1.5107      2.00000
    130       1.9857      2.00000
    131       2.1421      2.00000
    132       2.4681      2.00000
    133       2.8138      2.00000
    134       2.9444      2.00000
    135       3.7823      0.00000
    136       3.8170      0.00000
    137       3.9103      0.00000
    138       3.9770      0.00000
    139       4.1088      0.00000
    140       4.1579      0.00000
 k-point     3 :       0.0000    0.0000    0.3333
  band No.  band energies     occupation
    129       1.5644      2.00000
    130       1.9800      2.00000
    131       2.0941      2.00000
    132       2.1893      2.00000
    133       2.6840      2.00000
    134       2.9375      2.00000
    135       3.6810      0.00000
    136       3.7703      0.00000
    137       3.8781      0.00000
    138       3.9450      0.00000
    139       4.0067      0.00000
    140       4.0619      0.00000
```

| Pattern | Separation, forward (eV) | Reversed (eV) | Their mean (eV) | Less that at rest (meV) | Valence edge's shift (meV) | Conduction edge's shift (meV) |
| --- | --- | --- | --- | --- | --- | --- |
| 1 | 0.9342 | 0.6100 | 0.7721 | +38.5 | −104.3 | −65.8 |
| 2 | 0.4858 | 0.7366 | 0.6112 | −122.4 | −43.0 | −165.4 |

The mean shift of the gap is −42.0 meV, with a standard error of 80.5 meV over the 2 patterns.

### Wider groups of levels

Displacements also make the edge's levels repel those a little further out. That narrows the gap in the real crystal too, but a supercell holds only a few of those levels, and one that happens to lie close can push far too hard. In a flat band the outermost level is also just that of the site which the displacements favour most. The mean of a wider group, cut off at the widest spacing between 0.15 and 0.35 eV from the edge, has none of these effects among its own levels, real or not, though it keeps those with deeper ones, and may take in other bands that move differently. Its difference from the edge's own shift is counted as an error. In the main supercell the wide groups have 2 and 5 of the valence and conduction levels, whose means lie 0.8679 eV apart at rest. In the small supercell the wide groups have 1 and 2 of the valence and conduction levels, whose means lie 0.7832 eV apart at rest.

| Supercell | T (K) | Pattern | Separation, forward (eV) | Reversed (eV) | Their mean less that at rest (meV) |
| --- | --- | --- | --- | --- | --- |
| Main | 0 | 1 | 0.6734 | 0.9083 | −77.1 |
| Main | 0 | 2 | 0.8443 | 0.7086 | −91.5 |
| Main | 0 | 3 | 0.8251 | 0.8022 | −54.3 |
| Main | 300 | 1 | 0.6852 | 0.9022 | −74.2 |
| Main | 300 | 2 | 0.8474 | 0.7285 | −80.0 |
| Main | 300 | 3 | 0.8440 | 0.7836 | −54.1 |
| Main | 600 | 1 | 0.6736 | 0.8423 | −110.0 |
| Main | 600 | 2 | 0.8291 | 0.7288 | −89.0 |
| Main | 600 | 3 | 0.8344 | 0.7383 | −81.6 |
| Small | 300 | 1 | 1.0227 | 0.6528 | +54.6 |
| Small | 300 | 2 | 0.6536 | 0.7812 | −65.7 |

### The amplitudes against DFT's forces

The displaced supercells also test the amplitudes. DFT's forces F do the work W = −F·u against the displacements u, which for harmonic motion is twice the energy E above rest. So 2E − W/2 is the quadratic part of DFT's energy, which should equal the potential's harmonic energy, and W/2 − E is the quartic part.

| T (K) | Pattern | Potential's harmonic energy (eV) | E, mean of the pair (eV) | W, mean of the pair (eV) | Quadratic part (eV) | Quartic part (eV) |
| --- | --- | --- | --- | --- | --- | --- |
| 0 | 1 | 2.430 | 2.594 | 5.176 | 2.600 | −0.006 |
| 0 | 2 | 2.430 | 2.589 | 5.167 | 2.595 | −0.006 |
| 0 | 3 | 2.430 | 2.605 | 5.212 | 2.604 | 0.001 |
| 300 | 1 | 3.567 | 4.224 | 9.015 | 3.940 | 0.284 |
| 300 | 2 | 3.567 | 3.935 | 8.072 | 3.834 | 0.101 |
| 300 | 3 | 3.567 | 4.127 | 8.669 | 3.919 | 0.208 |
| 600 | 1 | 5.748 | 7.657 | 17.586 | 6.521 | 1.136 |
| 600 | 2 | 5.748 | 6.695 | 14.284 | 6.247 | 0.447 |
| 600 | 3 | 5.748 | 7.220 | 16.015 | 6.432 | 0.788 |

The mean work over twice the potential's mean harmonic energy is r = 1.067 at 0 K, r = 1.204 at 300 K and r = 1.388 at 600 K. A ratio above 1, from either part, means that DFT's own amplitudes would be smaller. Their squares, and with them the shift, go as 1/√r at 0 K and nearer to 1/r when warm.

### Polar waves longer than the supercell

A periodic supercell holds no wave longer than itself, and so misses the long-range field of those longitudinal optical phonons, which binds a free electron and a free hole. That part is added by Fröhlich's model, to lowest order, over a sphere of wave vectors with the volume of the supercell's zone. Its radius is q = (6π²/897)^(1/3) = 0.4042 Å⁻¹. A phonon of energy ħω and strength s moves an edge of mass m into the gap by s (e²k/π) [(n + 1) arctan(q/k) + (n/2) ln|(q − k)/(q + k)|], where k = √(2mω/ħ), n is its Bose occupation and e² = 14.400 eV Å. The second term, for absorption, works against the first, so this part need not grow on warming. Its singularity at q = k is rounded off over a tenth of k.

The phonons and strengths are the poles of the inverse of the direction-averaged permittivity, from this structure's Born charges, modes at Γ and electronic permittivity, ε∞ = 6.169. Those three are taken from the calculation of the permittivity and Born charges, by perturbation theory and finite displacements. The strengths add up to 0.1153, which is 1/ε∞ less the inverse of the static permittivity. The bands' curvatures are second differences of VASP's r²SCAN levels in the relaxed structure, at each edge and 0.05 Å⁻¹ to either side of it:

| Inverse mass (1/mₑ) | Along x | Along y | Along z |
| --- | --- | --- | --- |
| Holes | 0.157 | 0.084 | 0.163 |
| Electrons | 0.688 | 0.052 | 0.026 |

The masses are the inverses of these, and are capped at 50 electron masses. An inverse mass under 0.1 means that the level moves by under 1 meV over that step, or the wrong way, so it shows little more than that the band is flat there. The formula is averaged over 400 directions d, along each of which the inverse mass is the sum of d²/m over x, y and z.

| Phonon (meV) | Strength s | Hole at 0 K (meV) | Electron at 0 K (meV) | Hole at 300 K (meV) | Electron at 300 K (meV) | Hole at 600 K (meV) | Electron at 600 K (meV) |
| --- | --- | --- | --- | --- | --- | --- | --- |
| 6.27 | 0.0006 | 0.4 | 0.4 | 1.5 | 1.3 | 2.7 | 2.3 |
| 8.32 | 0.0001 | 0.1 | 0.1 | 0.2 | 0.2 | 0.4 | 0.4 |
| 8.70 | 0.0002 | 0.1 | 0.1 | 0.4 | 0.3 | 0.6 | 0.5 |
| 11.28 | 0.0002 | 0.2 | 0.1 | 0.3 | 0.3 | 0.6 | 0.5 |
| 13.16 | 0.0001 | 0.1 | 0.1 | 0.3 | 0.2 | 0.4 | 0.3 |
| 14.09 | 0.0012 | 1.1 | 1.0 | 2.0 | 1.7 | 3.2 | 2.5 |
| 14.44 | 0.0008 | 0.7 | 0.7 | 1.3 | 1.1 | 2.1 | 1.7 |
| 14.76 | 0.0002 | 0.2 | 0.2 | 0.4 | 0.3 | 0.6 | 0.5 |
| 15.70 | 0.0002 | 0.2 | 0.2 | 0.3 | 0.3 | 0.5 | 0.4 |
| 16.90 | 0.0045 | 4.3 | 3.9 | 6.9 | 5.7 | 10.6 | 8.1 |
| 17.97 | 0.0010 | 1.0 | 0.9 | 1.5 | 1.2 | 2.3 | 1.7 |
| 18.18 | 0.0005 | 0.5 | 0.5 | 0.8 | 0.7 | 1.2 | 0.9 |
| 18.60 | 0.0009 | 0.9 | 0.8 | 1.3 | 1.1 | 2.0 | 1.5 |
| 19.70 | 0.0009 | 0.9 | 0.8 | 1.3 | 1.1 | 1.9 | 1.4 |
| 20.41 | 0.0007 | 0.7 | 0.7 | 1.0 | 0.8 | 1.5 | 1.1 |
| 20.99 | 0.0006 | 0.7 | 0.6 | 0.9 | 0.8 | 1.3 | 1.0 |
| 21.73 | 0.0010 | 1.0 | 0.9 | 1.4 | 1.1 | 1.9 | 1.4 |
| 22.46 | 0.0008 | 0.9 | 0.8 | 1.2 | 1.0 | 1.6 | 1.2 |
| 22.85 | 0.0007 | 0.8 | 0.7 | 1.0 | 0.8 | 1.4 | 1.0 |
| 23.80 | 0.0019 | 2.1 | 1.9 | 2.7 | 2.2 | 3.6 | 2.7 |
| 24.06 | 0.0040 | 4.3 | 4.0 | 5.5 | 4.6 | 7.5 | 5.5 |
| 24.42 | 0.0028 | 3.0 | 2.8 | 3.9 | 3.2 | 5.2 | 3.8 |
| 25.39 | 0.0027 | 2.9 | 2.7 | 3.6 | 3.0 | 4.7 | 3.5 |
| 26.63 | 0.0006 | 0.7 | 0.7 | 0.9 | 0.7 | 1.1 | 0.8 |
| 27.11 | 0.0045 | 5.0 | 4.6 | 6.0 | 5.0 | 7.7 | 5.7 |
| 28.61 | 0.0020 | 2.2 | 2.0 | 2.6 | 2.2 | 3.2 | 2.4 |
| 29.08 | 0.0002 | 0.3 | 0.2 | 0.3 | 0.3 | 0.4 | 0.3 |
| 29.37 | 0.0029 | 3.3 | 3.0 | 3.8 | 3.2 | 4.6 | 3.5 |
| 30.30 | 0.0018 | 2.1 | 1.9 | 2.3 | 2.0 | 2.8 | 2.2 |
| 31.46 | 0.0020 | 2.3 | 2.1 | 2.6 | 2.2 | 3.1 | 2.4 |
| 32.10 | 0.0003 | 0.3 | 0.3 | 0.3 | 0.3 | 0.4 | 0.3 |
| 33.12 | 0.0032 | 3.8 | 3.4 | 4.1 | 3.6 | 4.8 | 3.8 |
| 34.54 | 0.0007 | 0.8 | 0.7 | 0.9 | 0.8 | 1.0 | 0.8 |
| 35.63 | 0.0066 | 8.0 | 7.3 | 8.5 | 7.4 | 9.5 | 7.7 |
| 39.03 | 0.0001 | 0.2 | 0.2 | 0.2 | 0.2 | 0.2 | 0.2 |
| 39.29 | 0.0015 | 1.8 | 1.6 | 1.8 | 1.7 | 2.0 | 1.7 |
| 40.05 | 0.0008 | 1.1 | 1.0 | 1.1 | 1.0 | 1.1 | 1.0 |
| 40.69 | 0.0003 | 0.3 | 0.3 | 0.3 | 0.3 | 0.3 | 0.3 |
| 41.69 | 0.0002 | 0.2 | 0.2 | 0.2 | 0.2 | 0.2 | 0.2 |
| 42.43 | 0.0002 | 0.2 | 0.2 | 0.2 | 0.2 | 0.2 | 0.2 |
| 43.29 | 0.0002 | 0.2 | 0.2 | 0.2 | 0.2 | 0.3 | 0.2 |
| 43.52 | 0.0010 | 1.2 | 1.1 | 1.2 | 1.1 | 1.2 | 1.1 |
| 43.88 | 0.0006 | 0.7 | 0.7 | 0.7 | 0.7 | 0.7 | 0.7 |
| 44.25 | 0.0006 | 0.8 | 0.7 | 0.8 | 0.7 | 0.8 | 0.7 |
| 44.66 | 0.0003 | 0.4 | 0.4 | 0.4 | 0.4 | 0.4 | 0.4 |
| 44.91 | 0.0007 | 0.9 | 0.8 | 0.9 | 0.8 | 0.9 | 0.8 |
| 45.89 | 0.0001 | 0.1 | 0.1 | 0.1 | 0.1 | 0.1 | 0.1 |
| 46.00 | 0.0010 | 1.3 | 1.2 | 1.3 | 1.2 | 1.3 | 1.2 |
| 47.05 | 0.0002 | 0.2 | 0.2 | 0.2 | 0.2 | 0.2 | 0.2 |
| 47.27 | 0.0007 | 0.9 | 0.9 | 0.9 | 0.9 | 0.9 | 0.9 |
| 48.06 | 0.0002 | 0.2 | 0.2 | 0.2 | 0.2 | 0.2 | 0.2 |
| 48.37 | 0.0006 | 0.8 | 0.7 | 0.8 | 0.7 | 0.7 | 0.7 |
| 49.52 | 0.0004 | 0.5 | 0.5 | 0.5 | 0.5 | 0.5 | 0.5 |
| 50.23 | 0.0018 | 2.4 | 2.2 | 2.3 | 2.2 | 2.1 | 2.1 |
| 50.73 | 0.0003 | 0.4 | 0.4 | 0.4 | 0.4 | 0.4 | 0.4 |
| 51.82 | 0.0018 | 2.4 | 2.2 | 2.3 | 2.2 | 2.1 | 2.2 |
| 52.83 | 0.0025 | 3.4 | 3.1 | 3.2 | 3.1 | 2.9 | 3.0 |
| 54.00 | 0.0002 | 0.3 | 0.2 | 0.3 | 0.2 | 0.2 | 0.2 |
| 58.18 | 0.0020 | 2.7 | 2.5 | 2.6 | 2.5 | 2.3 | 2.4 |
| 89.89 | 0.0002 | 0.3 | 0.3 | 0.3 | 0.3 | 0.2 | 0.3 |
| 91.10 | 0.0006 | 0.9 | 0.8 | 0.9 | 0.8 | 0.8 | 0.8 |
| 94.01 | 0.0007 | 1.0 | 0.9 | 1.0 | 0.9 | 0.8 | 0.9 |
| 96.52 | 0.0010 | 1.5 | 1.4 | 1.5 | 1.4 | 1.3 | 1.4 |
| 98.91 | 0.0002 | 0.4 | 0.3 | 0.4 | 0.3 | 0.3 | 0.3 |
| 102.18 | 0.0005 | 0.7 | 0.7 | 0.7 | 0.6 | 0.6 | 0.6 |
| 103.77 | 0.0002 | 0.2 | 0.2 | 0.2 | 0.2 | 0.2 | 0.2 |
| 105.11 | 0.0012 | 1.8 | 1.7 | 1.8 | 1.7 | 1.6 | 1.7 |
| 108.47 | 0.0032 | 4.8 | 4.5 | 4.8 | 4.5 | 4.4 | 4.4 |
| 110.07 | 0.0002 | 0.3 | 0.3 | 0.3 | 0.3 | 0.3 | 0.3 |
| 112.44 | 0.0021 | 3.2 | 3.0 | 3.2 | 3.0 | 3.0 | 2.9 |
| 113.25 | 0.0070 | 10.7 | 9.9 | 10.6 | 9.9 | 9.8 | 9.6 |
| 113.94 | 0.0009 | 1.3 | 1.2 | 1.3 | 1.2 | 1.2 | 1.2 |
| 115.97 | 0.0041 | 6.3 | 5.9 | 6.3 | 5.9 | 5.8 | 5.7 |
| 117.08 | 0.0039 | 6.0 | 5.6 | 6.0 | 5.6 | 5.6 | 5.5 |
| 118.86 | 0.0031 | 4.7 | 4.4 | 4.7 | 4.4 | 4.4 | 4.3 |
| 120.08 | 0.0020 | 3.1 | 2.9 | 3.1 | 2.8 | 2.9 | 2.8 |
| 121.67 | 0.0022 | 3.5 | 3.2 | 3.4 | 3.2 | 3.2 | 3.1 |
| 124.01 | 0.0014 | 2.1 | 2.0 | 2.1 | 2.0 | 2.0 | 1.9 |
| 125.49 | 0.0001 | 0.2 | 0.2 | 0.2 | 0.2 | 0.2 | 0.2 |
| 127.55 | 0.0059 | 9.1 | 8.5 | 9.1 | 8.5 | 8.6 | 8.3 |
| 129.38 | 0.0048 | 7.5 | 7.0 | 7.5 | 7.0 | 7.2 | 6.9 |
| Sum | 0.1153 | 149.5 | 137.9 | 164.8 | 146.9 | 183.2 | 158.8 |

Both edges move into the gap, so its shift is minus their sum. A band isn't parabolic over the whole sphere, so the sum is repeated with every mass halved and doubled, and the larger change is its error bar.

| T (K) | Shift of the gap (meV) | With the masses halved | Doubled | Error bar |
| --- | --- | --- | --- | --- |
| 0 | −287.4 | −241.4 | −328.9 | 46.0 |
| 300 | −311.8 | −278.1 | −322.4 | 33.7 |
| 600 | −342.0 | −334.8 | −299.5 | 42.4 |

Fröhlich's coupling constant, the sum of s e²k/2ħω averaged over directions, is 5.59 for holes and 5.35 for electrons with these masses. The carriers' calculation uses its own bands' thermally averaged masses and one effective phonon, so its constants differ.

### Thermal expansion

The expansion hasn't been calculated up to these temperatures, so the shifts are at a fixed lattice.

### Error bars and the sum

The sampling error is the standard error over the patterns. The error from the choice of levels is the difference from the wide groups' mean shifts, of −74.3 meV at 0 K, −69.5 meV at 300 K and −93.5 meV at 600 K. The error from the size is the difference between the two supercells' wide groups at 300 K, |−69.5 − (−5.5)| = 63.9 meV, or that difference's standard error of 60.7 meV if it is more. It includes the smaller supercell's sampling noise and its coarser sum over the electrons' wave vectors, and tests no direction in which the two are equally long. At another temperature it is multiplied by the ratio of the wide groups' shifts, capped at 2. The error from the amplitudes is the shift times |1/√r − 1| at 0 K, and times |1/r − 1| above.

| T (K) | Sampling (meV) | Choice of levels (meV) | Supercell's size, by the wider groups (meV) | Amplitudes (meV) | In quadrature (meV) | DFT's restoring work over the harmonic one |
| --- | --- | --- | --- | --- | --- | --- |
| 0 | 20.5 | 55.1 | 68.3 | 4.1 | 90.3 | 1.07 |
| 300 | 25.2 | 51.8 | 63.9 | 20.5 | 88.5 | 1.20 |
| 600 | 45.0 | 68.2 | 86.0 | 45.2 | 127.0 | 1.39 |

The parts add up as follows, and their bars in quadrature.

| T (K) | In the supercell (meV) | By longer polar waves (meV) | In all (meV) |
| --- | --- | --- | --- |
| 0 | −129 ± 90 | −287 ± 46 | −416 ± 101 |
| 300 | −121 ± 88 | −312 ± 34 | −433 ± 95 |
| 600 | −162 ± 127 | −342 ± 42 | −504 ± 134 |

Between 300 and 600 K the slope is (−504 − (−433))/300 = −0.237 meV/K. The patterns' own slopes in the supercell are −0.263, +0.016 and −0.157 meV/K, with a standard error of 0.082. The errors from the levels, the size and the amplitudes change between those temperatures by 0.055, 0.074 and 0.082 meV/K, and all four in quadrature give ±0.148 meV/K.

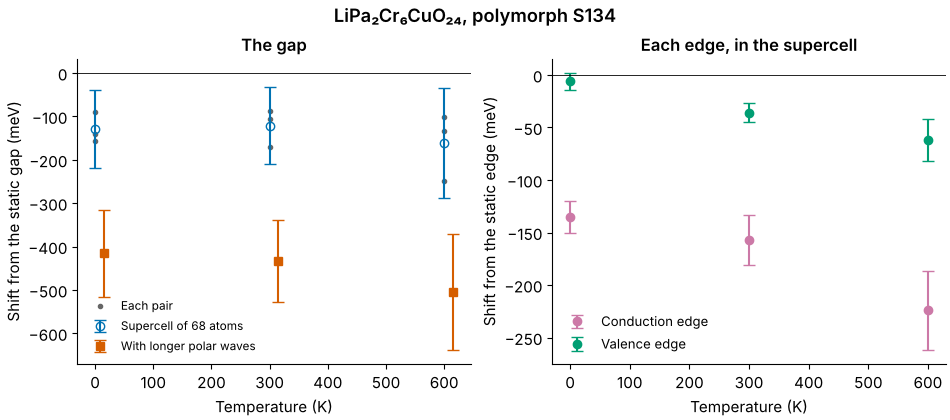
The gap's shift from its value with the atoms at rest, with its error bars (left), and each edge's shift in the main supercell, with its standard error (right). Points of one temperature are set a little apart.

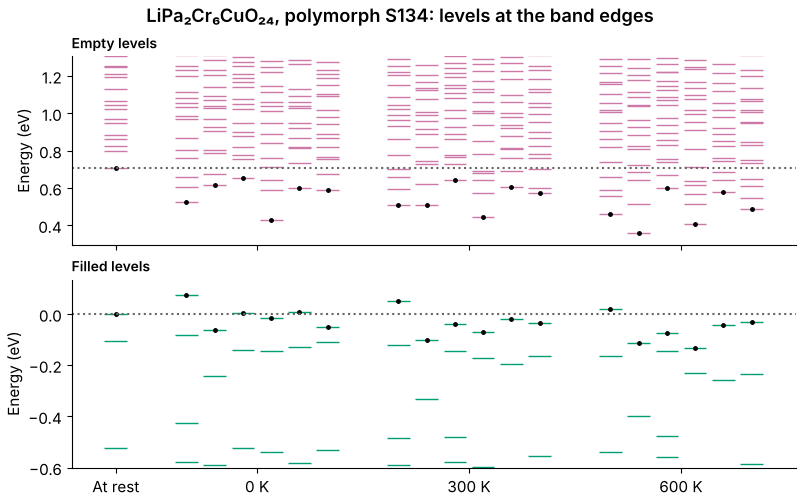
The levels at each band edge's wave vector in the main supercell, at rest and in each displaced arrangement that is used, measured from the highest filled level at rest. Black dots are the means that stand for the edges, and the dotted lines are those at rest.

### Limits

No bar covers the functional's error in the coupling. Self-trapping and spin–orbit coupling are left out. Each edge is followed at one wave vector, and another may pass it.

The conduction edge lies among many close levels, so its outermost ones pick out whichever sites the displacements favour. Reversal doesn't cancel that, and it grows with the supercell. Its wider group moves by −95, −128 and −191 meV, which that edge's standard errors don't cover, and the error from the choice of levels is one-sided, towards a smaller shift.

The phonons are those of the potential's own structure, whose atoms lie up to 0.16 Å from DFT's.

At 600 K DFT's restoring work is over 1.25 times the harmonic one. The amplitudes' error is then one-sided, towards a smaller shift.

Fröhlich's coupling constant is 5.6 for holes and 5.3 for electrons, from the masses at the very edges and summed over all polar phonons (thermally averaged masses and one effective phonon, as used for mobility, give other values). The longer polar waves are taken only to lowest order, which no bar covers.

The longer polar waves' part is for a free electron and a free hole, and would be smaller for a bound pair. Its bar is from halving and doubling the masses.

Thermal expansion is left out.

### Wall time and hardware

Phonons by finite displacements in PET-MAD, supercells of 68 and 34 atoms: 97 s of wall time on 16 virtual x86-64 CPUs (Intel(R) Xeon(R) Processor @ 2.80GHz), loading included

## Valence photoemission of LiPa2Cr6CuO24, polymorph S134

An X-ray ejects a valence electron from close to a nucleus, where its orbital is much as in the free atom. So the spectrum is the density of filled states, with each element's s, p, d and f parts weighted by that atomic shell's cross-section: I(E) = Σ (σ/s) × D(E), with s the share that is explained below. The weights fall at different rates as the photons harden, so two photon energies tell the orbitals apart.

The states are from r²SCAN, at a cutoff of 500 eV, on the structure that r²SCAN+rVV10 relaxed, and are repeated in LAK, a meta-GGA of another design, for an error bar. Their energies are Kohn–Sham levels, which put localised bands at too small a binding energy. Spin–orbit splitting, satellites, lifetimes and the angle of emission are left out. Spectra are broadened to 0.6 eV at half height.

A cross-section is for a whole electron, while D(E) counts only the part of each state that lies inside the atoms' spheres. So each cross-section is divided by the share of the free atom's orbital that lies inside the same sphere. That is rough where the share is small, as for a cation's empty outer shells.

Nothing bound by more than 34 eV is shown, nor these shells, which lie near that limit or are frozen in the core: Pa 6s.

Polymorph S134 has the space group P1 and 34 atoms in its cell. Taken as metals: Cu3O4.

Spins in PaCrO4 are parallel (ferromagnetic), as relaxed, which need not be the lowest order; in Cr2O3 are parallel (ferromagnetic), as relaxed, which need not be the lowest order; in Cu3O4 are parallel (ferromagnetic), as relaxed, which need not be the lowest order. No phase here has a Hubbard U.

For reference, PaCrO4, Cr2O3, O2, Li2CrO4 and Cu3O4 are relaxed in the same way and put through the same calculation. They made up the lowest mixture of competing phases at 0 K in the learned potential of the structure search. DFT may favour another mixture, so a sample that split could hold other phases, with other spectra.

The cross-sections are calculated for free atoms in their ground configurations, in the Hartree–Fock–Slater model, without relativity. For each electron of a shell l they are σ = (4π²αω/3)[l R(l − 1)² + (l + 1) R(l + 1)²]/(2l + 1), with R the radial dipole integral to the continuum. Each orbital is given the cross-section of the element's outermost shell of that kind. Where the filled s or p shell beneath is in the valence too, states within 6 eV of that deep band's peak are given the deep shell's cross-section instead. A d or f part with no such shell in the valence is mostly the neighbours' tails, and gets no weight.

| Shell | Level in the free atom (eV) | Barns per electron at 1.5 keV | Barns per electron at 6 keV | Radius set for the sphere (Å) | Share inside it |
| --- | --- | --- | --- | --- | --- |
| O 2s | -29.2 | 934 | 18.3 | 0.85 | 0.85 |
| O 2p | -14.2 | 63.5 | 0.31 | 0.85 | 0.778 |
| Cr 4s | -5.9 | 211 | 9.93 | 1.39 | 0.279 |
| Cr 4p | -3.2 | 46.3 | 0.737 | 1.39 | 0.0743 |
| Cr 3d | -6.5 | 173 | 0.605 | 1.39 | 0.927 |
| Cu 4s | -6.9 | 288 | 15.4 | 1.32 | 0.382 |
| Cu 4p | -3.4 | 62.2 | 1.28 | 1.32 | 0.0978 |
| Cu 3d | -10.2 | 784 | 3.57 | 1.32 | 0.975 |
| Pa 7s | -4.8 | 161 | 12.4 | 1.45 | 0.0827 |
| Pa 7p | -2.8 | 72.2 | 5.51 | 1.45 | 0.0282 |
| Pa 6p | -25.4 | 1300 | 99.7 | 1.45 | 0.91 |
| Pa 6d | -6.1 | 728 | 35.2 | 1.45 | 0.572 |
| Pa 5f | -14.5 | 3880 | 47.8 | 1.45 | 0.98 |
| Li 2s | -5.5 | 10.7 | 0.123 | 1.28 | 0.203 |
| Li 2p | -3.5 | 0.0302 | 0.0000921 | 1.28 | 0.132 |

### LiPa2Cr6CuO24, polymorph S134

In r²SCAN, on a 5×4×3 mesh, the highest filled level is at 3.1159 eV. The settings and the last cycles are below, and then, as a sample of VASP's projections, those of the highest filled band at the first k-point. The atoms are 1 Li, 24 O, 6 Cr, 1 Cu, 2 Pa, in that order.

```
ENCUT = 500
ISMEAR = 0
SIGMA = 0.03
METAGGA = R2SCAN
LORBIT = 1
RWIGS = 1.28 0.85 1.39 1.32 1.45

       N       E                     dE             d eps       ncg     rms          rms(c)
DAV:  10    -0.487694599930E+03   -0.10477E-03   -0.29320E-04 13672   0.208E-01    0.456E-02
DAV:  11    -0.487694614571E+03   -0.14640E-04   -0.74392E-05 10552   0.114E-01
   1 F= -.48769461E+03 E0= -.48769461E+03  d E =-.777412E-17

band   134 # energy    3.01950632 # occ.  2.00000000
ion      s     py     pz     px    dxy    dyz    dz2    dxz  x2-y2  fy3x2   fxyz   fyz2    fz3   fxz2   fzx2    fx3    tot
    1  0.000  0.000  0.000  0.000  0.000  0.000  0.000  0.000  0.000  0.000  0.000  0.000  0.000  0.000  0.000  0.000  0.001
    2  0.000  0.001  0.000  0.006  0.000  0.000  0.000  0.000  0.000  0.000  0.000  0.000  0.000  0.000  0.000  0.000  0.008
    3  0.000  0.000  0.000  0.001  0.000  0.000  0.000  0.000  0.000  0.000  0.000  0.000  0.000  0.000  0.000  0.000  0.001
    4  0.004  0.000  0.012  0.000  0.000  0.000  0.001  0.000  0.000  0.000  0.000  0.000  0.000  0.000  0.000  0.000  0.017
    5  0.002  0.020  0.000  0.003  0.000  0.000  0.000  0.000  0.000  0.000  0.000  0.000  0.000  0.000  0.000  0.000  0.026
    6  0.000  0.000  0.000  0.000  0.000  0.000  0.000  0.000  0.000  0.000  0.000  0.000  0.000  0.000  0.000  0.000  0.000
    7  0.004  0.000  0.012  0.000  0.000  0.000  0.001  0.000  0.000  0.000  0.000  0.000  0.000  0.000  0.000  0.000  0.018
    8  0.000  0.000  0.000  0.000  0.000  0.000  0.000  0.000  0.000  0.000  0.000  0.000  0.000  0.000  0.000  0.000  0.000
    9  0.000  0.008  0.000  0.000  0.000  0.000  0.000  0.000  0.000  0.000  0.000  0.000  0.000  0.000  0.000  0.000  0.009
   10  0.000  0.002  0.000  0.000  0.000  0.000  0.000  0.000  0.000  0.000  0.000  0.000  0.000  0.000  0.000  0.000  0.002
   11  0.000  0.000  0.000  0.000  0.000  0.000  0.000  0.000  0.000  0.000  0.000  0.000  0.000  0.000  0.000  0.000  0.000
   12  0.000  0.000  0.015  0.001  0.000  0.000  0.000  0.000  0.000  0.000  0.000  0.000  0.000  0.000  0.000  0.000  0.017
   13  0.000  0.000  0.001  0.000  0.000  0.000  0.000  0.000  0.000  0.000  0.000  0.000  0.000  0.000  0.000  0.000  0.002
   14  0.000  0.005  0.006  0.003  0.000  0.000  0.000  0.000  0.000  0.000  0.000  0.000  0.000  0.000  0.000  0.000  0.015
   15  0.003  0.008  0.000  0.004  0.001  0.000  0.000  0.000  0.000  0.000  0.000  0.000  0.000  0.000  0.000  0.000  0.016
   16  0.000  0.000  0.000  0.000  0.000  0.000  0.000  0.000  0.000  0.000  0.000  0.000  0.000  0.000  0.000  0.000  0.001
   17  0.000  0.000  0.000  0.004  0.000  0.000  0.000  0.000  0.000  0.000  0.000  0.000  0.000  0.000  0.000  0.000  0.005
   18  0.000  0.000  0.000  0.000  0.000  0.000  0.000  0.000  0.000  0.000  0.000  0.000  0.000  0.000  0.000  0.000  0.001
   19  0.000  0.000  0.000  0.000  0.000  0.000  0.000  0.000  0.000  0.000  0.000  0.000  0.000  0.000  0.000  0.000  0.000
   20  0.000  0.000  0.000  0.000  0.000  0.000  0.000  0.000  0.000  0.000  0.000  0.000  0.000  0.000  0.000  0.000  0.000
   21  0.000  0.003  0.000  0.001  0.000  0.000  0.000  0.000  0.000  0.000  0.000  0.000  0.000  0.000  0.000  0.000  0.004
   22  0.000  0.000  0.000  0.000  0.000  0.000  0.000  0.000  0.000  0.000  0.000  0.000  0.000  0.000  0.000  0.000  0.000
   23  0.000  0.000  0.001  0.000  0.000  0.000  0.000  0.000  0.000  0.000  0.000  0.000  0.000  0.000  0.000  0.000  0.001
   24  0.000  0.015  0.001  0.001  0.000  0.000  0.000  0.000  0.000  0.000  0.000  0.000  0.000  0.000  0.000  0.000  0.017
   25  0.000  0.000  0.001  0.002  0.000  0.000  0.000  0.000  0.000  0.000  0.000  0.000  0.000  0.000  0.000  0.000  0.003
   26  0.000  0.000  0.000  0.000  0.001  0.000  0.001  0.000  0.000  0.000  0.000  0.000  0.000  0.000  0.000  0.000  0.002
   27  0.001  0.002  0.001  0.000  0.002  0.022  0.039  0.000  0.008  0.000  0.000  0.001  0.000  0.000  0.000  0.000  0.076
   28  0.000  0.000  0.000  0.002  0.006  0.001  0.001  0.000  0.013  0.000  0.000  0.000  0.000  0.000  0.000  0.002  0.025
   29  0.000  0.000  0.000  0.000  0.000  0.001  0.000  0.000  0.000  0.000  0.000  0.000  0.000  0.000  0.000  0.000  0.001
   30  0.000  0.000  0.001  0.000  0.011  0.000  0.019  0.012  0.048  0.000  0.000  0.001  0.001  0.000  0.000  0.000  0.095
   31  0.003  0.000  0.000  0.000  0.006  0.000  0.001  0.000  0.015  0.000  0.000  0.000  0.000  0.000  0.000  0.001  0.027
   32  0.001  0.000  0.000  0.000  0.058  0.039  0.378  0.015  0.031  0.000  0.000  0.000  0.000  0.000  0.000  0.000  0.523
   33  0.000  0.000  0.000  0.000  0.001  0.000  0.000  0.000  0.000  0.000  0.001  0.003  0.000  0.003  0.001  0.000  0.010
   34  0.000  0.000  0.000  0.000  0.000  0.000  0.000  0.000  0.002  0.008  0.000  0.002  0.002  0.000  0.003  0.000  0.018
tot    0.019  0.067  0.053  0.030  0.085  0.064  0.442  0.029  0.120  0.010  0.001  0.007  0.003  0.003  0.005  0.003  0.941
```

In LAK, on a 5×4×3 mesh, the highest filled level is at 3.3218 eV. The settings and the last cycles are below, and then, as a sample of VASP's projections, those of the highest filled band at the first k-point. The atoms are 1 Li, 24 O, 6 Cr, 1 Cu, 2 Pa, in that order.

```
ENCUT = 500
ISMEAR = 0
SIGMA = 0.03
METAGGA = LAK
LORBIT = 1
RWIGS = 1.28 0.85 1.39 1.32 1.45

       N       E                     dE             d eps       ncg     rms          rms(c)
DAV:  11    -0.960870338994E+02   -0.12017E-03   -0.92123E-04 18880   0.222E-01    0.104E-01
DAV:  12    -0.960870593831E+02   -0.25484E-04   -0.17907E-04 10120   0.117E-01
   1 F= -.96087059E+02 E0= -.96087059E+02  d E =-.114441E-15

band   134 # energy    3.22881380 # occ.  2.00000000
ion      s     py     pz     px    dxy    dyz    dz2    dxz  x2-y2  fy3x2   fxyz   fyz2    fz3   fxz2   fzx2    fx3    tot
    1  0.000  0.000  0.000  0.000  0.000  0.000  0.000  0.000  0.000  0.000  0.000  0.000  0.000  0.000  0.000  0.000  0.001
    2  0.000  0.001  0.000  0.006  0.000  0.000  0.000  0.000  0.000  0.000  0.000  0.000  0.000  0.000  0.000  0.000  0.007
    3  0.000  0.000  0.000  0.000  0.000  0.000  0.000  0.000  0.000  0.000  0.000  0.000  0.000  0.000  0.000  0.000  0.000
    4  0.004  0.000  0.010  0.000  0.000  0.000  0.001  0.000  0.000  0.000  0.000  0.000  0.000  0.000  0.000  0.000  0.015
    5  0.002  0.018  0.000  0.003  0.000  0.000  0.000  0.000  0.000  0.000  0.000  0.000  0.000  0.000  0.000  0.000  0.024
    6  0.000  0.000  0.000  0.000  0.000  0.000  0.000  0.000  0.000  0.000  0.000  0.000  0.000  0.000  0.000  0.000  0.000
    7  0.003  0.000  0.010  0.000  0.000  0.000  0.001  0.000  0.000  0.000  0.000  0.000  0.000  0.000  0.000  0.000  0.016
    8  0.000  0.000  0.000  0.000  0.000  0.000  0.000  0.000  0.000  0.000  0.000  0.000  0.000  0.000  0.000  0.000  0.000
    9  0.000  0.008  0.000  0.000  0.000  0.000  0.000  0.000  0.000  0.000  0.000  0.000  0.000  0.000  0.000  0.000  0.008
   10  0.000  0.002  0.000  0.000  0.000  0.000  0.000  0.000  0.000  0.000  0.000  0.000  0.000  0.000  0.000  0.000  0.002
   11  0.000  0.000  0.000  0.000  0.000  0.000  0.000  0.000  0.000  0.000  0.000  0.000  0.000  0.000  0.000  0.000  0.000
   12  0.000  0.000  0.014  0.001  0.000  0.000  0.000  0.000  0.000  0.000  0.000  0.000  0.000  0.000  0.000  0.000  0.016
   13  0.000  0.000  0.001  0.000  0.000  0.000  0.000  0.000  0.000  0.000  0.000  0.000  0.000  0.000  0.000  0.000  0.002
   14  0.000  0.005  0.006  0.003  0.000  0.000  0.000  0.000  0.000  0.000  0.000  0.000  0.000  0.000  0.000  0.000  0.014
   15  0.003  0.007  0.000  0.004  0.001  0.000  0.000  0.000  0.000  0.000  0.000  0.000  0.000  0.000  0.000  0.000  0.015
   16  0.000  0.000  0.000  0.000  0.000  0.000  0.000  0.000  0.000  0.000  0.000  0.000  0.000  0.000  0.000  0.000  0.000
   17  0.000  0.000  0.000  0.004  0.000  0.000  0.000  0.000  0.000  0.000  0.000  0.000  0.000  0.000  0.000  0.000  0.005
   18  0.000  0.000  0.000  0.000  0.000  0.000  0.000  0.000  0.000  0.000  0.000  0.000  0.000  0.000  0.000  0.000  0.001
   19  0.000  0.000  0.000  0.000  0.000  0.000  0.000  0.000  0.000  0.000  0.000  0.000  0.000  0.000  0.000  0.000  0.000
   20  0.000  0.000  0.000  0.000  0.000  0.000  0.000  0.000  0.000  0.000  0.000  0.000  0.000  0.000  0.000  0.000  0.000
   21  0.000  0.003  0.000  0.001  0.000  0.000  0.000  0.000  0.000  0.000  0.000  0.000  0.000  0.000  0.000  0.000  0.004
   22  0.000  0.000  0.000  0.000  0.000  0.000  0.000  0.000  0.000  0.000  0.000  0.000  0.000  0.000  0.000  0.000  0.000
   23  0.000  0.000  0.001  0.000  0.000  0.000  0.000  0.000  0.000  0.000  0.000  0.000  0.000  0.000  0.000  0.000  0.001
   24  0.000  0.014  0.000  0.001  0.000  0.000  0.000  0.000  0.000  0.000  0.000  0.000  0.000  0.000  0.000  0.000  0.016
   25  0.000  0.000  0.001  0.001  0.000  0.000  0.000  0.000  0.000  0.000  0.000  0.000  0.000  0.000  0.000  0.000  0.003
   26  0.000  0.000  0.000  0.000  0.001  0.000  0.001  0.000  0.000  0.000  0.000  0.000  0.000  0.000  0.000  0.000  0.002
   27  0.001  0.002  0.001  0.000  0.002  0.023  0.041  0.000  0.008  0.000  0.000  0.001  0.000  0.000  0.000  0.000  0.079
   28  0.000  0.000  0.000  0.002  0.006  0.001  0.001  0.000  0.013  0.000  0.000  0.000  0.000  0.000  0.000  0.002  0.025
   29  0.000  0.000  0.000  0.000  0.000  0.001  0.000  0.000  0.000  0.000  0.000  0.000  0.000  0.000  0.000  0.000  0.001
   30  0.000  0.000  0.001  0.000  0.012  0.000  0.019  0.013  0.050  0.000  0.000  0.001  0.001  0.000  0.000  0.000  0.097
   31  0.003  0.000  0.000  0.000  0.005  0.000  0.002  0.000  0.015  0.000  0.000  0.000  0.000  0.000  0.000  0.001  0.026
   32  0.001  0.000  0.000  0.000  0.057  0.038  0.389  0.015  0.031  0.000  0.000  0.000  0.000  0.000  0.000  0.000  0.531
   33  0.000  0.000  0.000  0.000  0.001  0.000  0.000  0.000  0.000  0.000  0.001  0.003  0.000  0.003  0.001  0.000  0.010
   34  0.000  0.000  0.000  0.000  0.000  0.000  0.000  0.000  0.002  0.009  0.000  0.002  0.002  0.000  0.004  0.000  0.020
tot    0.018  0.061  0.049  0.029  0.085  0.063  0.455  0.029  0.120  0.010  0.001  0.007  0.003  0.004  0.005  0.003  0.942
```

The filled states of r²SCAN, per eV and atom, summed from VASP's projections with a Gaussian of standard deviation 0.15 eV, and the two spectra in barns per eV and atom, are below. Rows with next to no filled states are left out.

| Binding energy (eV) | O s | O p | Cr s | Cr p | Cr d | Cr f | Cu s | Cu p | Cu d | Pa s | Pa p | Pa d | Pa f | At 1.5 keV | At 6 keV |
| --- | --- | --- | --- | --- | --- | --- | --- | --- | --- | --- | --- | --- | --- | --- | --- |
| -0.4 | 0.000 | 0.000 | 0.000 | 0.000 | 0.000 | 0.000 | 0.000 | 0.000 | 0.001 | 0.000 | 0.000 | 0.000 | 0.000 | 10.9 | 0.0723 |
| -0.2 | 0.001 | 0.005 | 0.000 | 0.000 | 0.006 | 0.000 | 0.000 | 0.000 | 0.020 | 0.000 | 0.000 | 0.000 | 0.001 | 33 | 0.22 |
| 0.0 | 0.002 | 0.021 | 0.001 | 0.001 | 0.026 | 0.001 | 0.000 | 0.000 | 0.078 | 0.000 | 0.000 | 0.000 | 0.003 | 57.9 | 0.382 |
| 0.2 | 0.001 | 0.016 | 0.000 | 0.001 | 0.019 | 0.001 | 0.000 | 0.000 | 0.061 | 0.000 | 0.000 | 0.000 | 0.002 | 69.8 | 0.444 |
| 0.4 | 0.001 | 0.014 | 0.000 | 0.001 | 0.008 | 0.001 | 0.001 | 0.000 | 0.069 | 0.000 | 0.000 | 0.000 | 0.001 | 82.6 | 0.487 |
| 0.6 | 0.001 | 0.026 | 0.001 | 0.001 | 0.010 | 0.001 | 0.001 | 0.001 | 0.134 | 0.000 | 0.000 | 0.000 | 0.001 | 111 | 0.608 |
| 0.8 | 0.000 | 0.028 | 0.000 | 0.001 | 0.008 | 0.001 | 0.000 | 0.001 | 0.145 | 0.000 | 0.000 | 0.000 | 0.001 | 149 | 0.782 |
| 1.0 | 0.000 | 0.048 | 0.000 | 0.002 | 0.013 | 0.002 | 0.000 | 0.000 | 0.272 | 0.000 | 0.000 | 0.000 | 0.001 | 175 | 0.901 |
| 1.2 | 0.000 | 0.037 | 0.000 | 0.002 | 0.010 | 0.002 | 0.000 | 0.000 | 0.214 | 0.000 | 0.000 | 0.000 | 0.001 | 145 | 0.755 |
| 1.4 | 0.000 | 0.016 | 0.000 | 0.000 | 0.002 | 0.001 | 0.000 | 0.000 | 0.035 | 0.000 | 0.000 | 0.000 | 0.000 | 79.7 | 0.465 |
| 1.6 | 0.000 | 0.118 | 0.000 | 0.001 | 0.002 | 0.007 | 0.000 | 0.000 | 0.004 | 0.000 | 0.000 | 0.000 | 0.001 | 47.4 | 0.425 |
| 1.8 | 0.001 | 0.353 | 0.001 | 0.004 | 0.007 | 0.020 | 0.000 | 0.000 | 0.009 | 0.000 | 0.001 | 0.001 | 0.003 | 61 | 0.726 |
| 2.0 | 0.001 | 0.501 | 0.001 | 0.007 | 0.010 | 0.028 | 0.000 | 0.000 | 0.014 | 0.000 | 0.002 | 0.001 | 0.006 | 93.6 | 1.22 |
| 2.2 | 0.002 | 0.607 | 0.002 | 0.011 | 0.015 | 0.033 | 0.000 | 0.001 | 0.019 | 0.000 | 0.003 | 0.002 | 0.012 | 125 | 1.74 |
| 2.4 | 0.002 | 0.592 | 0.002 | 0.014 | 0.018 | 0.030 | 0.000 | 0.001 | 0.022 | 0.000 | 0.004 | 0.003 | 0.014 | 145 | 2.14 |
| 2.6 | 0.002 | 0.509 | 0.002 | 0.018 | 0.020 | 0.023 | 0.000 | 0.001 | 0.022 | 0.000 | 0.004 | 0.003 | 0.015 | 155 | 2.4 |
| 2.8 | 0.003 | 0.482 | 0.003 | 0.027 | 0.022 | 0.018 | 0.000 | 0.001 | 0.019 | 0.000 | 0.005 | 0.003 | 0.016 | 163 | 2.68 |
| 3.0 | 0.003 | 0.507 | 0.004 | 0.037 | 0.027 | 0.015 | 0.000 | 0.001 | 0.017 | 0.000 | 0.006 | 0.004 | 0.016 | 172 | 3 |
| 3.2 | 0.003 | 0.506 | 0.005 | 0.045 | 0.034 | 0.012 | 0.001 | 0.002 | 0.016 | 0.000 | 0.006 | 0.005 | 0.015 | 179 | 3.3 |
| 3.4 | 0.004 | 0.497 | 0.007 | 0.050 | 0.041 | 0.009 | 0.001 | 0.002 | 0.016 | 0.000 | 0.007 | 0.005 | 0.015 | 186 | 3.58 |
| 3.6 | 0.005 | 0.484 | 0.010 | 0.052 | 0.048 | 0.007 | 0.001 | 0.002 | 0.015 | 0.000 | 0.008 | 0.005 | 0.015 | 189 | 3.77 |
| 3.8 | 0.005 | 0.435 | 0.012 | 0.048 | 0.049 | 0.006 | 0.001 | 0.001 | 0.013 | 0.000 | 0.007 | 0.005 | 0.015 | 185 | 3.84 |
| 4.0 | 0.005 | 0.382 | 0.016 | 0.040 | 0.052 | 0.006 | 0.001 | 0.001 | 0.010 | 0.000 | 0.007 | 0.005 | 0.014 | 179 | 3.93 |
| 4.2 | 0.006 | 0.369 | 0.026 | 0.034 | 0.060 | 0.007 | 0.001 | 0.001 | 0.009 | 0.001 | 0.008 | 0.005 | 0.013 | 174 | 4.11 |
| 4.4 | 0.006 | 0.341 | 0.033 | 0.025 | 0.071 | 0.008 | 0.001 | 0.001 | 0.008 | 0.001 | 0.008 | 0.005 | 0.011 | 170 | 4.23 |
| 4.6 | 0.005 | 0.310 | 0.033 | 0.014 | 0.109 | 0.008 | 0.001 | 0.001 | 0.007 | 0.001 | 0.008 | 0.005 | 0.009 | 169 | 4.19 |
| 4.8 | 0.006 | 0.367 | 0.029 | 0.010 | 0.203 | 0.008 | 0.001 | 0.001 | 0.007 | 0.001 | 0.008 | 0.004 | 0.009 | 181 | 4.14 |
| 5.0 | 0.007 | 0.462 | 0.026 | 0.012 | 0.293 | 0.008 | 0.001 | 0.002 | 0.010 | 0.001 | 0.008 | 0.005 | 0.011 | 201 | 4.15 |
| 5.2 | 0.007 | 0.491 | 0.024 | 0.013 | 0.314 | 0.009 | 0.001 | 0.002 | 0.013 | 0.001 | 0.007 | 0.007 | 0.012 | 216 | 4.09 |
| 5.4 | 0.006 | 0.515 | 0.022 | 0.013 | 0.333 | 0.009 | 0.001 | 0.004 | 0.016 | 0.001 | 0.006 | 0.008 | 0.013 | 221 | 3.91 |
| 5.6 | 0.005 | 0.512 | 0.019 | 0.012 | 0.335 | 0.010 | 0.001 | 0.005 | 0.018 | 0.001 | 0.004 | 0.009 | 0.012 | 215 | 3.66 |
| 5.8 | 0.004 | 0.444 | 0.016 | 0.012 | 0.289 | 0.010 | 0.001 | 0.005 | 0.017 | 0.001 | 0.003 | 0.012 | 0.009 | 202 | 3.52 |
| 6.0 | 0.003 | 0.426 | 0.013 | 0.014 | 0.281 | 0.010 | 0.001 | 0.005 | 0.012 | 0.002 | 0.002 | 0.020 | 0.008 | 194 | 3.61 |
| 6.2 | 0.002 | 0.465 | 0.010 | 0.016 | 0.317 | 0.012 | 0.001 | 0.003 | 0.007 | 0.005 | 0.001 | 0.028 | 0.008 | 186 | 3.71 |
| 6.4 | 0.001 | 0.396 | 0.007 | 0.014 | 0.273 | 0.010 | 0.003 | 0.002 | 0.003 | 0.004 | 0.001 | 0.028 | 0.005 | 159 | 3.35 |
| 6.6 | 0.001 | 0.257 | 0.005 | 0.011 | 0.173 | 0.007 | 0.009 | 0.001 | 0.002 | 0.002 | 0.000 | 0.021 | 0.003 | 110 | 2.44 |
| 6.8 | 0.000 | 0.098 | 0.002 | 0.004 | 0.065 | 0.003 | 0.009 | 0.000 | 0.001 | 0.000 | 0.000 | 0.006 | 0.001 | 57.5 | 1.31 |
| 7.0 | 0.000 | 0.013 | 0.000 | 0.001 | 0.009 | 0.000 | 0.002 | 0.000 | 0.000 | 0.000 | 0.000 | 0.001 | 0.000 | 20.6 | 0.477 |
| 7.2 | 0.000 | 0.000 | 0.000 | 0.000 | 0.000 | 0.000 | 0.000 | 0.000 | 0.000 | 0.000 | 0.000 | 0.000 | 0.000 | 4.69 | 0.11 |
| 16.2 | 0.001 | 0.000 | 0.000 | 0.000 | 0.000 | 0.000 | 0.000 | 0.000 | 0.000 | 0.000 | 0.001 | 0.000 | 0.000 | 53.1 | 2.82 |
| 16.4 | 0.027 | 0.003 | 0.001 | 0.003 | 0.004 | 0.001 | 0.000 | 0.000 | 0.000 | 0.000 | 0.034 | 0.000 | 0.000 | 193 | 10.3 |
| 16.6 | 0.157 | 0.014 | 0.006 | 0.017 | 0.025 | 0.005 | 0.000 | 0.000 | 0.000 | 0.000 | 0.195 | 0.000 | 0.000 | 411 | 21.8 |
| 16.8 | 0.242 | 0.022 | 0.011 | 0.025 | 0.036 | 0.009 | 0.000 | 0.000 | 0.000 | 0.000 | 0.303 | 0.000 | 0.001 | 527 | 28.1 |
| 17.0 | 0.156 | 0.013 | 0.009 | 0.016 | 0.022 | 0.006 | 0.000 | 0.000 | 0.000 | 0.000 | 0.198 | 0.000 | 0.000 | 421 | 22.5 |
| 17.2 | 0.040 | 0.003 | 0.003 | 0.004 | 0.005 | 0.002 | 0.000 | 0.000 | 0.000 | 0.000 | 0.051 | 0.000 | 0.000 | 211 | 11.3 |
| 17.4 | 0.003 | 0.000 | 0.000 | 0.000 | 0.000 | 0.000 | 0.000 | 0.000 | 0.000 | 0.000 | 0.003 | 0.000 | 0.000 | 65 | 3.48 |
| 18.2 | 0.000 | 0.000 | 0.000 | 0.000 | 0.000 | 0.000 | 0.000 | 0.000 | 0.000 | 0.000 | 0.000 | 0.000 | 0.000 | 19.4 | 0.377 |
| 18.4 | 0.017 | 0.000 | 0.000 | 0.002 | 0.002 | 0.000 | 0.000 | 0.000 | 0.000 | 0.000 | 0.000 | 0.000 | 0.000 | 95.6 | 1.86 |
| 18.6 | 0.147 | 0.001 | 0.002 | 0.015 | 0.020 | 0.004 | 0.000 | 0.000 | 0.000 | 0.000 | 0.000 | 0.000 | 0.000 | 304 | 5.92 |
| 18.8 | 0.533 | 0.003 | 0.006 | 0.052 | 0.068 | 0.012 | 0.000 | 0.001 | 0.002 | 0.000 | 0.001 | 0.002 | 0.001 | 639 | 12.5 |
| 19.0 | 0.957 | 0.005 | 0.015 | 0.085 | 0.110 | 0.022 | 0.000 | 0.002 | 0.003 | 0.000 | 0.002 | 0.005 | 0.002 | 906 | 18 |
| 19.2 | 0.824 | 0.004 | 0.031 | 0.061 | 0.079 | 0.024 | 0.001 | 0.003 | 0.002 | 0.001 | 0.003 | 0.005 | 0.002 | 923 | 18.7 |
| 19.4 | 0.600 | 0.003 | 0.038 | 0.034 | 0.043 | 0.021 | 0.001 | 0.002 | 0.001 | 0.002 | 0.003 | 0.005 | 0.001 | 756 | 15.8 |
| 19.6 | 0.453 | 0.002 | 0.037 | 0.020 | 0.025 | 0.018 | 0.002 | 0.001 | 0.001 | 0.002 | 0.003 | 0.004 | 0.001 | 544 | 11.7 |
| 19.8 | 0.250 | 0.001 | 0.026 | 0.008 | 0.010 | 0.011 | 0.001 | 0.000 | 0.000 | 0.002 | 0.002 | 0.002 | 0.000 | 331 | 7.3 |
| 20.0 | 0.078 | 0.000 | 0.009 | 0.002 | 0.002 | 0.004 | 0.000 | 0.000 | 0.000 | 0.001 | 0.001 | 0.000 | 0.000 | 154 | 3.46 |
| 20.2 | 0.010 | 0.000 | 0.001 | 0.000 | 0.000 | 0.001 | 0.000 | 0.000 | 0.000 | 0.000 | 0.000 | 0.000 | 0.000 | 50.4 | 1.16 |
| 20.6 | 0.001 | 0.000 | 0.000 | 0.000 | 0.000 | 0.000 | 0.000 | 0.000 | 0.000 | 0.000 | 0.001 | 0.000 | 0.000 | 32.9 | 1.65 |
| 20.8 | 0.019 | 0.000 | 0.001 | 0.001 | 0.001 | 0.000 | 0.000 | 0.000 | 0.000 | 0.000 | 0.019 | 0.000 | 0.000 | 115 | 5.86 |
| 21.0 | 0.105 | 0.002 | 0.003 | 0.005 | 0.005 | 0.002 | 0.000 | 0.000 | 0.000 | 0.000 | 0.105 | 0.000 | 0.000 | 253 | 12.9 |
| 21.2 | 0.172 | 0.003 | 0.006 | 0.007 | 0.008 | 0.004 | 0.000 | 0.000 | 0.000 | 0.000 | 0.170 | 0.000 | 0.000 | 371 | 18.9 |
| 21.4 | 0.169 | 0.003 | 0.006 | 0.006 | 0.007 | 0.003 | 0.000 | 0.000 | 0.000 | 0.000 | 0.166 | 0.000 | 0.001 | 396 | 20.1 |
| 21.6 | 0.149 | 0.004 | 0.006 | 0.005 | 0.006 | 0.003 | 0.000 | 0.000 | 0.000 | 0.000 | 0.145 | 0.000 | 0.001 | 324 | 16.4 |
| 21.8 | 0.067 | 0.002 | 0.003 | 0.002 | 0.003 | 0.002 | 0.000 | 0.000 | 0.000 | 0.000 | 0.064 | 0.000 | 0.000 | 191 | 9.66 |
| 22.0 | 0.006 | 0.000 | 0.000 | 0.000 | 0.000 | 0.000 | 0.000 | 0.000 | 0.000 | 0.000 | 0.006 | 0.000 | 0.000 | 72.7 | 3.67 |

The peaks at 1.5 keV are below. A peak's place in LAK is the energy that has the same share of the electrons above it.

| Phase | Binding energy (eV) | In LAK (eV) | Height (b/eV per atom) | Made of |
| --- | --- | --- | --- | --- |
| S134 | 1.0 ± <0.1 | 1.0 | 175 | Cu d 93% |
| S134 | 3.6 ± 0.1 | 3.7 | 189 | Pa f 32%, O p 20%, Cr p 16% |
| S134 | 5.4 ± 0.1 | 5.5 | 221 | Cr d 27%, Pa f 21%, O p 18% |
| S134 | 16.8 ± 0.3 | 17.1 | 527 | Pa p 59%, O s 36% |
| S134 | 19.1 ± 0.7 | 19.8 | 947 | O s 90% |
| S134 | 21.3 ± 0.4 | 21.7 | 396 | Pa p 55%, O s 43% |

### PaCrO4, a competing phase

In r²SCAN, on a 6×6×3 mesh, the highest filled level is at 7.0866 eV. The settings and the last cycles are below, and then, as a sample of VASP's projections, those of the highest filled band of spin up at the first k-point. The atoms are 16 O, 4 Cr, 4 Pa, in that order.

```
ENCUT = 500
ISMEAR = 0
SIGMA = 0.03
ISPIN = 2
METAGGA = R2SCAN
LORBIT = 1
RWIGS = 0.85 1.39 1.45

       N       E                     dE             d eps       ncg     rms          rms(c)
DAV:  33    -0.549645603243E+03   -0.98630E-04   -0.57606E-04 32728   0.151E-01    0.107E-01
DAV:  34    -0.549645627160E+03   -0.23917E-04   -0.23864E-05 16848   0.775E-02
   1 F= -.54964563E+03 E0= -.54964563E+03  d E =-.238951E-11  mag=    11.9854

band   108 # energy    6.80213985 # occ.  1.00000000
ion      s     py     pz     px    dxy    dyz    dz2    dxz  x2-y2  fy3x2   fxyz   fyz2    fz3   fxz2   fzx2    fx3    tot
    1  0.000  0.000  0.002  0.003  0.000  0.000  0.000  0.000  0.000  0.000  0.000  0.000  0.000  0.000  0.000  0.000  0.005
    2  0.000  0.006  0.004  0.005  0.000  0.000  0.000  0.000  0.000  0.000  0.000  0.000  0.000  0.000  0.000  0.000  0.015
    3  0.000  0.000  0.002  0.003  0.000  0.000  0.000  0.000  0.000  0.000  0.000  0.000  0.000  0.000  0.000  0.000  0.005
    4  0.000  0.000  0.002  0.003  0.000  0.000  0.000  0.000  0.000  0.000  0.000  0.000  0.000  0.000  0.000  0.000  0.005
    5  0.000  0.000  0.002  0.003  0.000  0.000  0.000  0.000  0.000  0.000  0.000  0.000  0.000  0.000  0.000  0.000  0.005
    6  0.000  0.006  0.004  0.005  0.000  0.000  0.000  0.000  0.000  0.000  0.000  0.000  0.000  0.000  0.000  0.000  0.015
    7  0.000  0.006  0.004  0.005  0.000  0.000  0.000  0.000  0.000  0.000  0.000  0.000  0.000  0.000  0.000  0.000  0.015
    8  0.000  0.006  0.004  0.005  0.000  0.000  0.000  0.000  0.000  0.000  0.000  0.000  0.000  0.000  0.000  0.000  0.015
    9  0.000  0.000  0.002  0.003  0.000  0.000  0.000  0.000  0.000  0.000  0.000  0.000  0.000  0.000  0.000  0.000  0.005
   10  0.000  0.006  0.004  0.005  0.000  0.000  0.000  0.000  0.000  0.000  0.000  0.000  0.000  0.000  0.000  0.000  0.015
   11  0.000  0.006  0.004  0.005  0.000  0.000  0.000  0.000  0.000  0.000  0.000  0.000  0.000  0.000  0.000  0.000  0.015
   12  0.000  0.000  0.002  0.003  0.000  0.000  0.000  0.000  0.000  0.000  0.000  0.000  0.000  0.000  0.000  0.000  0.005
   13  0.000  0.006  0.004  0.005  0.000  0.000  0.000  0.000  0.000  0.000  0.000  0.000  0.000  0.000  0.000  0.000  0.015
   14  0.000  0.000  0.002  0.003  0.000  0.000  0.000  0.000  0.000  0.000  0.000  0.000  0.000  0.000  0.000  0.000  0.005
   15  0.000  0.000  0.002  0.003  0.000  0.000  0.000  0.000  0.000  0.000  0.000  0.000  0.000  0.000  0.000  0.000  0.005
   16  0.000  0.006  0.004  0.005  0.000  0.000  0.000  0.000  0.000  0.000  0.000  0.000  0.000  0.000  0.000  0.000  0.015
   17  0.001  0.000  0.000  0.000  0.000  0.000  0.089  0.066  0.022  0.000  0.000  0.000  0.000  0.000  0.000  0.000  0.178
   18  0.001  0.000  0.000  0.000  0.000  0.000  0.089  0.066  0.022  0.000  0.000  0.000  0.000  0.000  0.000  0.000  0.178
   19  0.001  0.000  0.000  0.000  0.000  0.000  0.089  0.066  0.022  0.000  0.000  0.000  0.000  0.000  0.000  0.000  0.178
   20  0.001  0.000  0.000  0.000  0.000  0.000  0.089  0.066  0.022  0.000  0.000  0.000  0.000  0.000  0.000  0.000  0.178
   21  0.002  0.000  0.000  0.000  0.000  0.000  0.000  0.000  0.003  0.003  0.001  0.001  0.000  0.000  0.000  0.000  0.009
   22  0.002  0.000  0.000  0.000  0.000  0.000  0.000  0.000  0.003  0.003  0.001  0.001  0.000  0.000  0.000  0.000  0.009
   23  0.002  0.000  0.000  0.000  0.000  0.000  0.000  0.000  0.003  0.003  0.001  0.001  0.000  0.000  0.000  0.000  0.009
   24  0.002  0.000  0.000  0.000  0.000  0.000  0.000  0.000  0.003  0.003  0.001  0.001  0.000  0.000  0.000  0.000  0.009
tot    0.011  0.050  0.047  0.061  0.000  0.000  0.356  0.266  0.100  0.012  0.003  0.002  0.000  0.000  0.000  0.000  0.909
```

In LAK, on a 6×6×3 mesh, the highest filled level is at 7.1052 eV. The settings and the last cycles are below, and then, as a sample of VASP's projections, those of the highest filled band of spin up at the first k-point. The atoms are 16 O, 4 Cr, 4 Pa, in that order.

```
ENCUT = 500
ISMEAR = 0
SIGMA = 0.03
ISPIN = 2
METAGGA = LAK
LORBIT = 1
RWIGS = 0.85 1.39 1.45

       N       E                     dE             d eps       ncg     rms          rms(c)
DAV:  39     0.330283874853E+02   -0.16604E-04   -0.38872E-04 27354   0.113E-01    0.132E-01
DAV:  40     0.330283773290E+02   -0.10156E-04   -0.20707E-05 17416   0.714E-02
   1 F= 0.33028377E+02 E0= 0.33028377E+02  d E =-.428091E-26  mag=    12.0004

band   108 # energy    6.80185047 # occ.  1.00000000
ion      s     py     pz     px    dxy    dyz    dz2    dxz  x2-y2  fy3x2   fxyz   fyz2    fz3   fxz2   fzx2    fx3    tot
    1  0.000  0.000  0.002  0.003  0.000  0.000  0.000  0.000  0.000  0.000  0.000  0.000  0.000  0.000  0.000  0.000  0.005
    2  0.000  0.006  0.004  0.005  0.000  0.000  0.000  0.000  0.000  0.000  0.000  0.000  0.000  0.000  0.000  0.000  0.016
    3  0.000  0.000  0.002  0.003  0.000  0.000  0.000  0.000  0.000  0.000  0.000  0.000  0.000  0.000  0.000  0.000  0.005
    4  0.000  0.000  0.002  0.003  0.000  0.000  0.000  0.000  0.000  0.000  0.000  0.000  0.000  0.000  0.000  0.000  0.005
    5  0.000  0.000  0.002  0.003  0.000  0.000  0.000  0.000  0.000  0.000  0.000  0.000  0.000  0.000  0.000  0.000  0.005
    6  0.000  0.006  0.004  0.005  0.000  0.000  0.000  0.000  0.000  0.000  0.000  0.000  0.000  0.000  0.000  0.000  0.016
    7  0.000  0.006  0.004  0.005  0.000  0.000  0.000  0.000  0.000  0.000  0.000  0.000  0.000  0.000  0.000  0.000  0.016
    8  0.000  0.006  0.004  0.005  0.000  0.000  0.000  0.000  0.000  0.000  0.000  0.000  0.000  0.000  0.000  0.000  0.016
    9  0.000  0.000  0.002  0.003  0.000  0.000  0.000  0.000  0.000  0.000  0.000  0.000  0.000  0.000  0.000  0.000  0.005
   10  0.000  0.006  0.004  0.005  0.000  0.000  0.000  0.000  0.000  0.000  0.000  0.000  0.000  0.000  0.000  0.000  0.016
   11  0.000  0.006  0.004  0.005  0.000  0.000  0.000  0.000  0.000  0.000  0.000  0.000  0.000  0.000  0.000  0.000  0.016
   12  0.000  0.000  0.002  0.003  0.000  0.000  0.000  0.000  0.000  0.000  0.000  0.000  0.000  0.000  0.000  0.000  0.005
   13  0.000  0.006  0.004  0.005  0.000  0.000  0.000  0.000  0.000  0.000  0.000  0.000  0.000  0.000  0.000  0.000  0.016
   14  0.000  0.000  0.002  0.003  0.000  0.000  0.000  0.000  0.000  0.000  0.000  0.000  0.000  0.000  0.000  0.000  0.005
   15  0.000  0.000  0.002  0.003  0.000  0.000  0.000  0.000  0.000  0.000  0.000  0.000  0.000  0.000  0.000  0.000  0.005
   16  0.000  0.006  0.004  0.005  0.000  0.000  0.000  0.000  0.000  0.000  0.000  0.000  0.000  0.000  0.000  0.000  0.016
   17  0.000  0.000  0.000  0.000  0.000  0.000  0.083  0.067  0.024  0.000  0.000  0.000  0.000  0.000  0.000  0.000  0.175
   18  0.000  0.000  0.000  0.000  0.000  0.000  0.083  0.067  0.024  0.000  0.000  0.000  0.000  0.000  0.000  0.000  0.175
   19  0.000  0.000  0.000  0.000  0.000  0.000  0.083  0.067  0.024  0.000  0.000  0.000  0.000  0.000  0.000  0.000  0.175
   20  0.000  0.000  0.000  0.000  0.000  0.000  0.083  0.067  0.024  0.000  0.000  0.000  0.000  0.000  0.000  0.000  0.175
   21  0.002  0.000  0.000  0.000  0.000  0.000  0.000  0.000  0.003  0.003  0.001  0.000  0.000  0.000  0.000  0.000  0.009
   22  0.002  0.000  0.000  0.000  0.000  0.000  0.000  0.000  0.003  0.003  0.001  0.000  0.000  0.000  0.000  0.000  0.009
   23  0.002  0.000  0.000  0.000  0.000  0.000  0.000  0.000  0.003  0.003  0.001  0.000  0.000  0.000  0.000  0.000  0.009
   24  0.002  0.000  0.000  0.000  0.000  0.000  0.000  0.000  0.003  0.003  0.001  0.000  0.000  0.000  0.000  0.000  0.009
tot    0.011  0.055  0.046  0.067  0.000  0.000  0.333  0.267  0.109  0.013  0.003  0.002  0.000  0.000  0.000  0.000  0.906
```

The filled states of r²SCAN, per eV and atom, summed from VASP's projections with a Gaussian of standard deviation 0.15 eV, and the two spectra in barns per eV and atom, are below. Rows with next to no filled states are left out.

| Binding energy (eV) | O s | O p | Cr s | Cr p | Cr d | Cr f | Pa s | Pa p | Pa d | Pa f | At 1.5 keV | At 6 keV |
| --- | --- | --- | --- | --- | --- | --- | --- | --- | --- | --- | --- | --- |
| -0.4 | 0.000 | 0.000 | 0.000 | 0.000 | 0.001 | 0.000 | 0.000 | 0.000 | 0.000 | 0.000 | 7.51 | 0.115 |
| -0.2 | 0.000 | 0.007 | 0.000 | 0.000 | 0.022 | 0.000 | 0.000 | 0.000 | 0.000 | 0.001 | 30.3 | 0.44 |
| 0.0 | 0.000 | 0.037 | 0.000 | 0.000 | 0.133 | 0.000 | 0.000 | 0.002 | 0.002 | 0.007 | 79.3 | 1.08 |
| 0.2 | 0.000 | 0.075 | 0.001 | 0.001 | 0.322 | 0.001 | 0.001 | 0.003 | 0.004 | 0.019 | 143 | 1.82 |
| 0.4 | 0.000 | 0.095 | 0.001 | 0.002 | 0.466 | 0.001 | 0.001 | 0.002 | 0.006 | 0.028 | 185 | 2.26 |
| 0.6 | 0.000 | 0.081 | 0.001 | 0.002 | 0.464 | 0.001 | 0.001 | 0.002 | 0.006 | 0.025 | 176 | 2.1 |
| 0.8 | 0.000 | 0.044 | 0.001 | 0.001 | 0.316 | 0.000 | 0.000 | 0.001 | 0.004 | 0.014 | 120 | 1.42 |
| 1.0 | 0.000 | 0.009 | 0.000 | 0.000 | 0.075 | 0.000 | 0.000 | 0.000 | 0.001 | 0.003 | 56.1 | 0.67 |
| 1.2 | 0.000 | 0.001 | 0.000 | 0.000 | 0.004 | 0.000 | 0.000 | 0.000 | 0.000 | 0.000 | 20.3 | 0.333 |
| 1.4 | 0.000 | 0.011 | 0.000 | 0.000 | 0.000 | 0.000 | 0.000 | 0.001 | 0.000 | 0.001 | 21.7 | 0.67 |
| 1.6 | 0.000 | 0.070 | 0.000 | 0.001 | 0.002 | 0.001 | 0.000 | 0.005 | 0.001 | 0.004 | 56.7 | 1.85 |
| 1.8 | 0.001 | 0.217 | 0.000 | 0.003 | 0.009 | 0.004 | 0.000 | 0.014 | 0.002 | 0.013 | 119 | 3.76 |
| 2.0 | 0.001 | 0.382 | 0.001 | 0.005 | 0.017 | 0.007 | 0.001 | 0.023 | 0.005 | 0.025 | 189 | 5.7 |
| 2.2 | 0.002 | 0.474 | 0.001 | 0.007 | 0.024 | 0.009 | 0.001 | 0.025 | 0.007 | 0.033 | 249 | 7.05 |
| 2.4 | 0.002 | 0.495 | 0.002 | 0.010 | 0.027 | 0.011 | 0.001 | 0.024 | 0.009 | 0.041 | 302 | 7.9 |
| 2.6 | 0.002 | 0.570 | 0.002 | 0.015 | 0.029 | 0.014 | 0.001 | 0.023 | 0.013 | 0.054 | 356 | 8.63 |
| 2.8 | 0.003 | 0.647 | 0.002 | 0.018 | 0.036 | 0.016 | 0.002 | 0.022 | 0.017 | 0.067 | 403 | 9.2 |
| 3.0 | 0.003 | 0.636 | 0.002 | 0.018 | 0.042 | 0.015 | 0.003 | 0.020 | 0.018 | 0.072 | 426 | 9.4 |
| 3.2 | 0.003 | 0.579 | 0.002 | 0.017 | 0.049 | 0.011 | 0.003 | 0.019 | 0.016 | 0.072 | 423 | 9.23 |
| 3.4 | 0.003 | 0.537 | 0.003 | 0.016 | 0.057 | 0.009 | 0.004 | 0.018 | 0.016 | 0.067 | 402 | 8.83 |
| 3.6 | 0.003 | 0.495 | 0.004 | 0.015 | 0.062 | 0.008 | 0.004 | 0.017 | 0.016 | 0.059 | 371 | 8.3 |
| 3.8 | 0.004 | 0.471 | 0.004 | 0.015 | 0.070 | 0.007 | 0.004 | 0.015 | 0.017 | 0.051 | 340 | 7.78 |
| 4.0 | 0.004 | 0.451 | 0.005 | 0.016 | 0.079 | 0.006 | 0.004 | 0.015 | 0.018 | 0.044 | 314 | 7.4 |
| 4.2 | 0.003 | 0.447 | 0.005 | 0.018 | 0.089 | 0.005 | 0.004 | 0.015 | 0.020 | 0.038 | 295 | 7.14 |
| 4.4 | 0.003 | 0.464 | 0.006 | 0.021 | 0.101 | 0.004 | 0.004 | 0.013 | 0.023 | 0.033 | 283 | 6.95 |
| 4.6 | 0.002 | 0.492 | 0.007 | 0.023 | 0.115 | 0.004 | 0.004 | 0.011 | 0.028 | 0.030 | 278 | 6.87 |
| 4.8 | 0.003 | 0.527 | 0.010 | 0.024 | 0.130 | 0.003 | 0.004 | 0.010 | 0.035 | 0.028 | 274 | 6.92 |
| 5.0 | 0.003 | 0.512 | 0.011 | 0.022 | 0.123 | 0.003 | 0.004 | 0.009 | 0.041 | 0.024 | 265 | 6.98 |
| 5.2 | 0.003 | 0.474 | 0.012 | 0.021 | 0.106 | 0.002 | 0.004 | 0.008 | 0.047 | 0.019 | 250 | 7.01 |
| 5.4 | 0.003 | 0.458 | 0.014 | 0.022 | 0.092 | 0.002 | 0.004 | 0.007 | 0.053 | 0.014 | 235 | 7.04 |
| 5.6 | 0.003 | 0.442 | 0.018 | 0.023 | 0.081 | 0.002 | 0.005 | 0.006 | 0.057 | 0.012 | 221 | 6.94 |
| 5.8 | 0.003 | 0.388 | 0.025 | 0.018 | 0.066 | 0.001 | 0.004 | 0.005 | 0.054 | 0.009 | 199 | 6.48 |
| 6.0 | 0.003 | 0.325 | 0.032 | 0.011 | 0.050 | 0.001 | 0.004 | 0.003 | 0.048 | 0.008 | 164 | 5.46 |
| 6.2 | 0.002 | 0.211 | 0.027 | 0.006 | 0.032 | 0.001 | 0.002 | 0.002 | 0.031 | 0.005 | 113 | 3.81 |
| 6.4 | 0.001 | 0.077 | 0.011 | 0.002 | 0.012 | 0.000 | 0.001 | 0.001 | 0.011 | 0.002 | 58.8 | 1.99 |
| 6.6 | 0.000 | 0.012 | 0.002 | 0.000 | 0.002 | 0.000 | 0.000 | 0.000 | 0.002 | 0.000 | 21.1 | 0.72 |
| 6.8 | 0.000 | 0.001 | 0.000 | 0.000 | 0.000 | 0.000 | 0.000 | 0.000 | 0.000 | 0.000 | 4.95 | 0.169 |
| 14.8 | 0.000 | 0.000 | 0.000 | 0.000 | 0.000 | 0.000 | 0.000 | 0.001 | 0.000 | 0.000 | 35.6 | 1.97 |
| 15.0 | 0.013 | 0.001 | 0.000 | 0.000 | 0.000 | 0.000 | 0.000 | 0.019 | 0.000 | 0.000 | 148 | 8.2 |
| 15.2 | 0.106 | 0.006 | 0.001 | 0.004 | 0.003 | 0.001 | 0.000 | 0.152 | 0.000 | 0.002 | 362 | 20 |
| 15.4 | 0.235 | 0.014 | 0.003 | 0.007 | 0.008 | 0.003 | 0.000 | 0.333 | 0.001 | 0.004 | 530 | 29.3 |
| 15.6 | 0.172 | 0.011 | 0.003 | 0.005 | 0.007 | 0.002 | 0.000 | 0.242 | 0.001 | 0.003 | 502 | 27.6 |
| 15.8 | 0.068 | 0.005 | 0.001 | 0.002 | 0.003 | 0.001 | 0.000 | 0.093 | 0.001 | 0.001 | 416 | 22.9 |
| 16.0 | 0.140 | 0.012 | 0.002 | 0.005 | 0.007 | 0.002 | 0.000 | 0.189 | 0.002 | 0.001 | 462 | 25.4 |
| 16.2 | 0.229 | 0.021 | 0.005 | 0.008 | 0.011 | 0.003 | 0.001 | 0.317 | 0.003 | 0.002 | 516 | 28.5 |
| 16.4 | 0.135 | 0.013 | 0.004 | 0.005 | 0.005 | 0.001 | 0.001 | 0.193 | 0.002 | 0.001 | 395 | 21.9 |
| 16.6 | 0.025 | 0.003 | 0.001 | 0.001 | 0.001 | 0.000 | 0.000 | 0.037 | 0.000 | 0.000 | 187 | 10.4 |
| 16.8 | 0.002 | 0.000 | 0.000 | 0.000 | 0.000 | 0.000 | 0.000 | 0.003 | 0.000 | 0.000 | 63.6 | 3.58 |
| 17.0 | 0.002 | 0.000 | 0.000 | 0.000 | 0.000 | 0.000 | 0.000 | 0.004 | 0.000 | 0.000 | 63.5 | 3.68 |
| 17.2 | 0.029 | 0.003 | 0.000 | 0.001 | 0.001 | 0.000 | 0.000 | 0.050 | 0.001 | 0.000 | 170 | 9.91 |
| 17.4 | 0.101 | 0.010 | 0.001 | 0.003 | 0.004 | 0.001 | 0.000 | 0.174 | 0.004 | 0.000 | 338 | 19.7 |
| 17.6 | 0.152 | 0.016 | 0.003 | 0.005 | 0.007 | 0.002 | 0.001 | 0.263 | 0.005 | 0.000 | 452 | 26.4 |
| 17.8 | 0.143 | 0.016 | 0.003 | 0.005 | 0.006 | 0.002 | 0.002 | 0.248 | 0.003 | 0.000 | 407 | 23.8 |
| 18.0 | 0.048 | 0.005 | 0.001 | 0.002 | 0.002 | 0.001 | 0.001 | 0.084 | 0.001 | 0.000 | 236 | 13.8 |
| 18.2 | 0.004 | 0.000 | 0.000 | 0.000 | 0.000 | 0.000 | 0.000 | 0.007 | 0.000 | 0.000 | 83.6 | 4.87 |
| 18.8 | 0.014 | 0.000 | 0.000 | 0.000 | 0.000 | 0.000 | 0.000 | 0.000 | 0.000 | 0.000 | 89.6 | 2 |
| 19.0 | 0.162 | 0.000 | 0.001 | 0.004 | 0.005 | 0.001 | 0.002 | 0.002 | 0.004 | 0.000 | 245 | 5.48 |
| 19.2 | 0.466 | 0.000 | 0.003 | 0.010 | 0.012 | 0.003 | 0.006 | 0.006 | 0.012 | 0.001 | 393 | 8.84 |
| 19.4 | 0.398 | 0.000 | 0.005 | 0.008 | 0.009 | 0.003 | 0.004 | 0.007 | 0.012 | 0.001 | 382 | 8.78 |
| 19.6 | 0.131 | 0.000 | 0.003 | 0.002 | 0.002 | 0.001 | 0.001 | 0.005 | 0.004 | 0.000 | 255 | 6.72 |
| 19.8 | 0.044 | 0.001 | 0.001 | 0.001 | 0.001 | 0.000 | 0.001 | 0.021 | 0.001 | 0.000 | 209 | 7.98 |
| 20.0 | 0.128 | 0.004 | 0.001 | 0.003 | 0.003 | 0.001 | 0.001 | 0.097 | 0.002 | 0.001 | 311 | 14.2 |
| 20.2 | 0.248 | 0.006 | 0.002 | 0.005 | 0.006 | 0.002 | 0.001 | 0.182 | 0.005 | 0.001 | 429 | 20 |
| 20.4 | 0.240 | 0.005 | 0.004 | 0.005 | 0.005 | 0.002 | 0.001 | 0.168 | 0.006 | 0.001 | 404 | 18.8 |
| 20.6 | 0.088 | 0.002 | 0.002 | 0.002 | 0.001 | 0.001 | 0.000 | 0.060 | 0.002 | 0.000 | 259 | 12 |
| 20.8 | 0.017 | 0.000 | 0.000 | 0.000 | 0.000 | 0.000 | 0.000 | 0.013 | 0.000 | 0.000 | 183 | 8.78 |
| 21.0 | 0.078 | 0.002 | 0.000 | 0.002 | 0.002 | 0.000 | 0.000 | 0.072 | 0.001 | 0.001 | 309 | 15.6 |
| 21.2 | 0.243 | 0.006 | 0.002 | 0.005 | 0.005 | 0.001 | 0.000 | 0.223 | 0.001 | 0.003 | 597 | 31.7 |
| 21.4 | 0.307 | 0.007 | 0.003 | 0.006 | 0.005 | 0.002 | 0.000 | 0.283 | 0.001 | 0.003 | 889 | 49.3 |
| 21.6 | 0.335 | 0.006 | 0.005 | 0.005 | 0.004 | 0.001 | 0.000 | 0.305 | 0.001 | 0.003 | 992 | 56.4 |
| 21.8 | 0.282 | 0.005 | 0.006 | 0.004 | 0.003 | 0.001 | 0.000 | 0.251 | 0.001 | 0.003 | 800 | 45.7 |
| 22.0 | 0.089 | 0.001 | 0.003 | 0.001 | 0.001 | 0.000 | 0.000 | 0.078 | 0.000 | 0.001 | 435 | 24.8 |
| 22.2 | 0.008 | 0.000 | 0.000 | 0.000 | 0.000 | 0.000 | 0.000 | 0.007 | 0.000 | 0.000 | 148 | 8.46 |

The peaks at 1.5 keV are below. A peak's place in LAK is the energy that has the same share of the electrons above it.

| Phase | Binding energy (eV) | In LAK (eV) | Height (b/eV per atom) | Made of |
| --- | --- | --- | --- | --- |
| PaCrO4 | 0.5 ± <0.1 | 0.5 | 188 | Pa f 48%, Cr d 41% |
| PaCrO4 | 3.1 ± 0.2 | 2.9 | 428 | Pa f 65%, Pa p 12%, O p 11% |
| PaCrO4 | 15.5 ± <0.1 | 15.5 | 539 | Pa p 62%, O s 34% |
| PaCrO4 | 16.2 ± <0.1 | 16.2 | 516 | Pa p 62%, O s 34% |
| PaCrO4 | 17.6 ± 0.1 | 17.5 | 452 | Pa p 67%, O s 30% |
| PaCrO4 | 19.3 ± 0.4 | 19.7 | 411 | O s 90% |
| PaCrO4 | 20.3 ± 0.2 | 20.5 | 439 | O s 50%, Pa p 46% |
| PaCrO4 | 21.6 ± 0.1 | 21.7 | 992 | Pa p 66%, O s 32% |

### Cr2O3, a competing phase

In r²SCAN, on a 7×7×6 mesh, the highest filled level is at 7.2845 eV. The settings and the last cycles are below, and then, as a sample of VASP's projections, those of the highest filled band of spin up at the first k-point. The atoms are 6 O, 4 Cr, in that order.

```
ENCUT = 500
ISMEAR = 0
SIGMA = 0.03
ISPIN = 2
METAGGA = R2SCAN
LORBIT = 1
RWIGS = 0.85 1.39

       N       E                     dE             d eps       ncg     rms          rms(c)
DAV:  16    -0.127524978564E+03    0.85817E-05   -0.12264E-04 27584   0.141E-01    0.431E-02
DAV:  17    -0.127524984854E+03   -0.62900E-05   -0.20329E-05 20808   0.865E-02
   1 F= -.12752498E+03 E0= -.12752498E+03  d E =-.161935E-45  mag=    12.0001

band    52 # energy    7.28450560 # occ.  1.00000000
ion      s     py     pz     px    dxy    dyz    dz2    dxz  x2-y2  fy3x2   fxyz   fyz2    fz3   fxz2   fzx2    fx3    tot
    1  0.000  0.001  0.019  0.003  0.000  0.000  0.000  0.000  0.000  0.000  0.000  0.000  0.000  0.000  0.000  0.000  0.023
    2  0.000  0.001  0.019  0.003  0.000  0.000  0.000  0.000  0.000  0.000  0.000  0.000  0.000  0.000  0.000  0.000  0.023
    3  0.000  0.004  0.019  0.000  0.000  0.000  0.000  0.000  0.000  0.000  0.000  0.000  0.000  0.000  0.000  0.000  0.023
    4  0.000  0.001  0.019  0.003  0.000  0.000  0.000  0.000  0.000  0.000  0.000  0.000  0.000  0.000  0.000  0.000  0.023
    5  0.000  0.004  0.019  0.000  0.000  0.000  0.000  0.000  0.000  0.000  0.000  0.000  0.000  0.000  0.000  0.000  0.023
    6  0.000  0.001  0.019  0.003  0.000  0.000  0.000  0.000  0.000  0.000  0.000  0.000  0.000  0.000  0.000  0.000  0.023
    7  0.005  0.000  0.001  0.000  0.000  0.000  0.198  0.000  0.000  0.000  0.000  0.000  0.001  0.000  0.000  0.000  0.205
    8  0.005  0.000  0.001  0.000  0.000  0.000  0.198  0.000  0.000  0.000  0.000  0.000  0.001  0.000  0.000  0.000  0.205
    9  0.005  0.000  0.001  0.000  0.000  0.000  0.198  0.000  0.000  0.000  0.000  0.000  0.001  0.000  0.000  0.000  0.205
   10  0.005  0.000  0.001  0.000  0.000  0.000  0.198  0.000  0.000  0.000  0.000  0.000  0.001  0.000  0.000  0.000  0.205
tot    0.019  0.011  0.117  0.011  0.000  0.001  0.793  0.001  0.000  0.001  0.000  0.000  0.003  0.000  0.000  0.000  0.958
```

In LAK, on a 7×7×6 mesh, the highest filled level is at 7.2984 eV. The settings and the last cycles are below, and then, as a sample of VASP's projections, those of the highest filled band of spin up at the first k-point. The atoms are 6 O, 4 Cr, in that order.

```
ENCUT = 500
ISMEAR = 0
SIGMA = 0.03
ISPIN = 2
METAGGA = LAK
LORBIT = 1
RWIGS = 0.85 1.39

       N       E                     dE             d eps       ncg     rms          rms(c)
DAV:  18    -0.632348314458E+02   -0.13143E-04   -0.78208E-06 18264   0.756E-02    0.452E-03
DAV:  19    -0.632348401470E+02   -0.87012E-05   -0.65606E-06 16304   0.509E-02
   1 F= -.63234840E+02 E0= -.63234840E+02  d E =-.446099E-56  mag=    12.0000

band    52 # energy    7.29616984 # occ.  1.00000000
ion      s     py     pz     px    dxy    dyz    dz2    dxz  x2-y2  fy3x2   fxyz   fyz2    fz3   fxz2   fzx2    fx3    tot
    1  0.000  0.001  0.020  0.003  0.000  0.000  0.000  0.000  0.000  0.000  0.000  0.000  0.000  0.000  0.000  0.000  0.024
    2  0.000  0.001  0.020  0.003  0.000  0.000  0.000  0.000  0.000  0.000  0.000  0.000  0.000  0.000  0.000  0.000  0.024
    3  0.000  0.004  0.020  0.000  0.000  0.000  0.000  0.000  0.000  0.000  0.000  0.000  0.000  0.000  0.000  0.000  0.024
    4  0.000  0.001  0.020  0.003  0.000  0.000  0.000  0.000  0.000  0.000  0.000  0.000  0.000  0.000  0.000  0.000  0.024
    5  0.000  0.004  0.020  0.000  0.000  0.000  0.000  0.000  0.000  0.000  0.000  0.000  0.000  0.000  0.000  0.000  0.024
    6  0.000  0.001  0.020  0.003  0.000  0.000  0.000  0.000  0.000  0.000  0.000  0.000  0.000  0.000  0.000  0.000  0.024
    7  0.005  0.000  0.001  0.000  0.000  0.000  0.197  0.000  0.000  0.000  0.000  0.000  0.001  0.000  0.000  0.000  0.203
    8  0.005  0.000  0.001  0.000  0.000  0.000  0.197  0.000  0.000  0.000  0.000  0.000  0.001  0.000  0.000  0.000  0.203
    9  0.005  0.000  0.001  0.000  0.000  0.000  0.197  0.000  0.000  0.000  0.000  0.000  0.001  0.000  0.000  0.000  0.203
   10  0.005  0.000  0.001  0.000  0.000  0.000  0.197  0.000  0.000  0.000  0.000  0.000  0.001  0.000  0.000  0.000  0.203
tot    0.020  0.012  0.121  0.011  0.000  0.001  0.787  0.001  0.000  0.001  0.000  0.000  0.003  0.000  0.000  0.000  0.956
```

The filled states of r²SCAN, per eV and atom, summed from VASP's projections with a Gaussian of standard deviation 0.15 eV, and the two spectra in barns per eV and atom, are below. Rows with next to no filled states are left out.

| Binding energy (eV) | O s | O p | Cr s | Cr p | Cr d | Cr f | At 1.5 keV | At 6 keV |
| --- | --- | --- | --- | --- | --- | --- | --- | --- |
| -0.4 | 0.000 | 0.000 | 0.000 | 0.000 | 0.001 | 0.000 | 3.84 | 0.0221 |
| -0.2 | 0.000 | 0.004 | 0.000 | 0.000 | 0.018 | 0.000 | 17.6 | 0.102 |
| 0.0 | 0.000 | 0.040 | 0.001 | 0.004 | 0.162 | 0.002 | 49.8 | 0.292 |
| 0.2 | 0.001 | 0.111 | 0.004 | 0.011 | 0.458 | 0.005 | 92.6 | 0.547 |
| 0.4 | 0.001 | 0.124 | 0.007 | 0.012 | 0.596 | 0.006 | 126 | 0.74 |
| 0.6 | 0.001 | 0.114 | 0.007 | 0.010 | 0.683 | 0.006 | 144 | 0.817 |
| 0.8 | 0.001 | 0.093 | 0.006 | 0.008 | 0.726 | 0.005 | 147 | 0.802 |
| 1.0 | 0.001 | 0.070 | 0.005 | 0.007 | 0.721 | 0.004 | 134 | 0.702 |
| 1.2 | 0.001 | 0.045 | 0.003 | 0.004 | 0.522 | 0.003 | 104 | 0.525 |
| 1.4 | 0.000 | 0.024 | 0.001 | 0.002 | 0.267 | 0.002 | 72.1 | 0.35 |
| 1.6 | 0.000 | 0.025 | 0.001 | 0.002 | 0.243 | 0.002 | 54.4 | 0.253 |
| 1.8 | 0.001 | 0.025 | 0.001 | 0.002 | 0.262 | 0.002 | 44.2 | 0.202 |
| 2.0 | 0.000 | 0.013 | 0.000 | 0.001 | 0.140 | 0.001 | 30.9 | 0.15 |
| 2.2 | 0.000 | 0.031 | 0.000 | 0.001 | 0.027 | 0.002 | 21.4 | 0.145 |
| 2.4 | 0.000 | 0.157 | 0.002 | 0.006 | 0.012 | 0.008 | 25.6 | 0.233 |
| 2.6 | 0.001 | 0.292 | 0.003 | 0.014 | 0.025 | 0.015 | 40.5 | 0.391 |
| 2.8 | 0.001 | 0.363 | 0.004 | 0.021 | 0.054 | 0.018 | 60.2 | 0.589 |
| 3.0 | 0.002 | 0.506 | 0.006 | 0.033 | 0.097 | 0.024 | 80.2 | 0.806 |
| 3.2 | 0.002 | 0.543 | 0.007 | 0.043 | 0.099 | 0.025 | 94.7 | 0.988 |
| 3.4 | 0.002 | 0.563 | 0.009 | 0.050 | 0.103 | 0.025 | 102 | 1.1 |
| 3.6 | 0.003 | 0.543 | 0.010 | 0.049 | 0.115 | 0.024 | 101 | 1.12 |
| 3.8 | 0.003 | 0.452 | 0.010 | 0.038 | 0.113 | 0.020 | 92.9 | 1.06 |
| 4.0 | 0.003 | 0.376 | 0.011 | 0.029 | 0.109 | 0.016 | 83.7 | 0.987 |
| 4.2 | 0.002 | 0.337 | 0.012 | 0.024 | 0.106 | 0.014 | 80.2 | 0.945 |
| 4.4 | 0.002 | 0.370 | 0.011 | 0.025 | 0.135 | 0.014 | 84.6 | 0.952 |
| 4.6 | 0.002 | 0.432 | 0.011 | 0.028 | 0.176 | 0.015 | 93.2 | 0.987 |
| 4.8 | 0.002 | 0.437 | 0.011 | 0.029 | 0.195 | 0.013 | 101 | 1.02 |
| 5.0 | 0.002 | 0.457 | 0.010 | 0.031 | 0.229 | 0.013 | 107 | 1.07 |
| 5.2 | 0.002 | 0.448 | 0.011 | 0.035 | 0.228 | 0.012 | 110 | 1.14 |
| 5.4 | 0.003 | 0.418 | 0.013 | 0.042 | 0.203 | 0.010 | 112 | 1.24 |
| 5.6 | 0.003 | 0.418 | 0.014 | 0.049 | 0.190 | 0.009 | 112 | 1.36 |
| 5.8 | 0.003 | 0.391 | 0.017 | 0.052 | 0.162 | 0.007 | 112 | 1.53 |
| 6.0 | 0.003 | 0.360 | 0.025 | 0.049 | 0.141 | 0.006 | 115 | 1.83 |
| 6.2 | 0.004 | 0.385 | 0.042 | 0.049 | 0.147 | 0.006 | 122 | 2.25 |
| 6.4 | 0.004 | 0.404 | 0.056 | 0.049 | 0.145 | 0.005 | 124 | 2.54 |
| 6.6 | 0.003 | 0.323 | 0.057 | 0.035 | 0.112 | 0.004 | 113 | 2.5 |
| 6.8 | 0.003 | 0.239 | 0.049 | 0.022 | 0.096 | 0.003 | 93.4 | 2.18 |
| 7.0 | 0.002 | 0.184 | 0.041 | 0.016 | 0.084 | 0.002 | 72.7 | 1.77 |
| 7.2 | 0.001 | 0.127 | 0.033 | 0.010 | 0.057 | 0.001 | 50.2 | 1.27 |
| 7.4 | 0.000 | 0.051 | 0.015 | 0.003 | 0.022 | 0.001 | 27.2 | 0.719 |
| 7.6 | 0.000 | 0.008 | 0.003 | 0.000 | 0.003 | 0.000 | 10.4 | 0.286 |
| 7.8 | 0.000 | 0.001 | 0.000 | 0.000 | 0.000 | 0.000 | 2.6 | 0.074 |
| 18.8 | 0.002 | 0.000 | 0.000 | 0.000 | 0.000 | 0.000 | 81.6 | 1.58 |
| 19.0 | 0.086 | 0.000 | 0.000 | 0.006 | 0.005 | 0.002 | 335 | 6.48 |
| 19.2 | 0.697 | 0.000 | 0.004 | 0.043 | 0.045 | 0.015 | 791 | 15.3 |
| 19.4 | 1.406 | 0.000 | 0.013 | 0.078 | 0.098 | 0.028 | 1100 | 21.5 |
| 19.6 | 0.885 | 0.001 | 0.016 | 0.047 | 0.059 | 0.017 | 963 | 18.8 |
| 19.8 | 0.362 | 0.001 | 0.015 | 0.022 | 0.017 | 0.006 | 615 | 12.2 |
| 20.0 | 0.285 | 0.001 | 0.020 | 0.017 | 0.009 | 0.003 | 392 | 7.98 |
| 20.2 | 0.252 | 0.001 | 0.023 | 0.013 | 0.006 | 0.002 | 292 | 6.09 |
| 20.4 | 0.177 | 0.000 | 0.020 | 0.008 | 0.003 | 0.002 | 217 | 4.6 |
| 20.6 | 0.110 | 0.000 | 0.015 | 0.003 | 0.001 | 0.001 | 143 | 3.09 |
| 20.8 | 0.059 | 0.000 | 0.009 | 0.001 | 0.000 | 0.000 | 81.3 | 1.78 |
| 21.0 | 0.019 | 0.000 | 0.003 | 0.000 | 0.000 | 0.000 | 36.8 | 0.814 |
| 21.2 | 0.002 | 0.000 | 0.000 | 0.000 | 0.000 | 0.000 | 12 | 0.267 |

The peaks at 1.5 keV are below. A peak's place in LAK is the energy that has the same share of the electrons above it.

| Phase | Binding energy (eV) | In LAK (eV) | Height (b/eV per atom) | Made of |
| --- | --- | --- | --- | --- |
| Cr2O3 | 0.8 ± <0.1 | 0.8 | 147 | Cr d 88% |
| Cr2O3 | 3.5 ± 0.2 | 3.3 | 102 | O p 43%, Cr p 28%, Cr d 20% |
| Cr2O3 | 6.3 ± 0.2 | 6.1 | 125 | Cr s 28%, O p 25%, Cr p 23%, Cr d 21% |
| Cr2O3 | 19.4 ± 0.3 | 19.7 | 1100 | O s 95% |

### O2, a competing phase

In r²SCAN, on a 7×6×6 mesh, the highest filled level is at 0.8643 eV. The settings and the last cycles are below, and then, as a sample of VASP's projections, those of the highest filled band at the first k-point. The atoms are 8 O, in that order.

```
ENCUT = 500
ISMEAR = 0
SIGMA = 0.03
METAGGA = R2SCAN
LORBIT = 1
RWIGS = 0.85

       N       E                     dE             d eps       ncg     rms          rms(c)
DAV:   7    -0.469526273931E+02    0.27471E-04   -0.76698E-05 10384   0.125E-01    0.466E-02
DAV:   8    -0.469526334428E+02   -0.60496E-05   -0.63359E-05 12256   0.939E-02
   1 F= -.46952633E+02 E0= -.46952633E+02  d E =-.502780E-21

band    24 # energy    0.86428875 # occ.  2.00000000
ion      s     py     pz     px    dxy    dyz    dz2    dxz  x2-y2    tot
    1  0.001  0.044  0.049  0.000  0.000  0.000  0.000  0.001  0.000  0.096
    2  0.001  0.049  0.044  0.000  0.001  0.000  0.000  0.000  0.000  0.096
    3  0.001  0.044  0.049  0.000  0.000  0.000  0.000  0.001  0.000  0.096
    4  0.001  0.049  0.044  0.000  0.001  0.000  0.000  0.000  0.000  0.096
    5  0.000  0.049  0.049  0.000  0.001  0.000  0.000  0.001  0.000  0.100
    6  0.000  0.049  0.049  0.000  0.001  0.000  0.000  0.001  0.000  0.100
    7  0.000  0.049  0.049  0.000  0.000  0.000  0.000  0.000  0.000  0.099
    8  0.000  0.049  0.049  0.000  0.000  0.000  0.000  0.000  0.000  0.099
tot    0.005  0.381  0.384  0.001  0.004  0.000  0.001  0.005  0.000  0.782
```

In LAK, on a 7×6×6 mesh, the highest filled level is at 0.9286 eV. The settings and the last cycles are below, and then, as a sample of VASP's projections, those of the highest filled band at the first k-point. The atoms are 8 O, in that order.

```
ENCUT = 500
ISMEAR = 0
SIGMA = 0.03
METAGGA = LAK
LORBIT = 1
RWIGS = 0.85

       N       E                     dE             d eps       ncg     rms          rms(c)
DAV:  10    -0.370694802965E+02   -0.20282E-04   -0.87619E-06  7168   0.576E-02    0.152E-03
DAV:  11    -0.370694802577E+02    0.38759E-07   -0.24503E-06  7096   0.241E-02
   1 F= -.37069480E+02 E0= -.37069480E+02  d E =-.724709E-21

band    24 # energy    0.92861736 # occ.  2.00000000
ion      s     py     pz     px    dxy    dyz    dz2    dxz  x2-y2    tot
    1  0.001  0.044  0.049  0.000  0.000  0.000  0.000  0.001  0.000  0.096
    2  0.001  0.049  0.044  0.000  0.001  0.000  0.000  0.000  0.000  0.096
    3  0.001  0.044  0.049  0.000  0.000  0.000  0.000  0.001  0.000  0.096
    4  0.001  0.049  0.044  0.000  0.001  0.000  0.000  0.000  0.000  0.096
    5  0.000  0.049  0.049  0.000  0.001  0.000  0.000  0.001  0.000  0.100
    6  0.000  0.049  0.049  0.000  0.001  0.000  0.000  0.001  0.000  0.100
    7  0.000  0.049  0.049  0.000  0.000  0.000  0.000  0.000  0.000  0.099
    8  0.000  0.049  0.049  0.000  0.000  0.000  0.000  0.000  0.000  0.099
tot    0.005  0.381  0.383  0.001  0.005  0.000  0.001  0.005  0.000  0.781
```

The filled states of r²SCAN, per eV and atom, summed from VASP's projections with a Gaussian of standard deviation 0.15 eV, and the two spectra in barns per eV and atom, are below. Rows with next to no filled states are left out.

| Binding energy (eV) | O s | O p | O d | At 1.5 keV | At 6 keV |
| --- | --- | --- | --- | --- | --- |
| -0.4 | 0.000 | 0.001 | 0.000 | 1.71 | 0.0105 |
| -0.2 | 0.000 | 0.021 | 0.000 | 7.58 | 0.0468 |
| 0.0 | 0.001 | 0.184 | 0.003 | 20.4 | 0.126 |
| 0.2 | 0.003 | 0.487 | 0.007 | 35.2 | 0.217 |
| 0.4 | 0.004 | 0.533 | 0.008 | 42.7 | 0.265 |
| 0.6 | 0.004 | 0.467 | 0.007 | 42.6 | 0.269 |
| 0.8 | 0.004 | 0.433 | 0.007 | 40.6 | 0.262 |
| 1.0 | 0.004 | 0.423 | 0.007 | 39.1 | 0.254 |
| 1.2 | 0.003 | 0.428 | 0.007 | 36.6 | 0.232 |
| 1.4 | 0.003 | 0.404 | 0.007 | 29.4 | 0.181 |
| 1.6 | 0.001 | 0.164 | 0.003 | 17.2 | 0.104 |
| 1.8 | 0.000 | 0.021 | 0.000 | 6.55 | 0.0394 |
| 2.0 | 0.000 | 0.001 | 0.000 | 1.53 | 0.00914 |
| 4.0 | 0.000 | 0.004 | 0.000 | 5.4 | 0.0446 |
| 4.2 | 0.002 | 0.088 | 0.002 | 18.7 | 0.152 |
| 4.4 | 0.009 | 0.408 | 0.008 | 40.9 | 0.325 |
| 4.6 | 0.012 | 0.687 | 0.014 | 61.4 | 0.478 |
| 4.8 | 0.013 | 0.798 | 0.017 | 69.5 | 0.54 |
| 5.0 | 0.013 | 0.651 | 0.014 | 64 | 0.514 |
| 5.2 | 0.011 | 0.423 | 0.009 | 53.9 | 0.467 |
| 5.4 | 0.015 | 0.408 | 0.009 | 46 | 0.435 |
| 5.6 | 0.014 | 0.326 | 0.007 | 35 | 0.351 |
| 5.8 | 0.005 | 0.098 | 0.002 | 19.5 | 0.203 |
| 6.0 | 0.000 | 0.009 | 0.000 | 10.7 | 0.126 |
| 6.2 | 0.003 | 0.023 | 0.000 | 20 | 0.268 |
| 6.4 | 0.023 | 0.210 | 0.003 | 49.9 | 0.674 |
| 6.6 | 0.054 | 0.501 | 0.008 | 87.2 | 1.17 |
| 6.8 | 0.064 | 0.635 | 0.011 | 113 | 1.5 |
| 7.0 | 0.069 | 0.711 | 0.013 | 116 | 1.53 |
| 7.2 | 0.051 | 0.537 | 0.010 | 98.5 | 1.29 |
| 7.4 | 0.035 | 0.385 | 0.007 | 72.8 | 0.935 |
| 7.6 | 0.020 | 0.252 | 0.005 | 53.4 | 0.639 |
| 7.8 | 0.013 | 0.303 | 0.007 | 49.4 | 0.495 |
| 8.0 | 0.013 | 0.605 | 0.014 | 56 | 0.472 |
| 8.2 | 0.011 | 0.672 | 0.016 | 57.8 | 0.445 |
| 8.4 | 0.008 | 0.520 | 0.012 | 48.8 | 0.358 |
| 8.6 | 0.004 | 0.323 | 0.008 | 36.9 | 0.255 |
| 8.8 | 0.002 | 0.297 | 0.007 | 31 | 0.196 |
| 9.0 | 0.002 | 0.364 | 0.009 | 31.5 | 0.188 |
| 9.2 | 0.002 | 0.434 | 0.011 | 31.1 | 0.184 |
| 9.4 | 0.002 | 0.306 | 0.008 | 23.5 | 0.141 |
| 9.6 | 0.001 | 0.079 | 0.002 | 11.9 | 0.0718 |
| 9.8 | 0.000 | 0.006 | 0.000 | 3.74 | 0.0228 |
| 13.0 | 0.007 | 0.001 | 0.000 | 64.3 | 1.25 |
| 13.2 | 0.122 | 0.017 | 0.001 | 183 | 3.55 |
| 13.4 | 0.405 | 0.056 | 0.003 | 292 | 5.66 |
| 13.6 | 0.299 | 0.042 | 0.002 | 263 | 5.11 |
| 13.8 | 0.060 | 0.008 | 0.001 | 148 | 2.88 |
| 14.0 | 0.010 | 0.001 | 0.000 | 121 | 2.34 |
| 14.2 | 0.132 | 0.018 | 0.001 | 270 | 5.25 |
| 14.4 | 0.593 | 0.082 | 0.006 | 492 | 9.54 |
| 14.6 | 0.680 | 0.094 | 0.007 | 535 | 10.4 |
| 14.8 | 0.265 | 0.037 | 0.003 | 351 | 6.8 |
| 15.0 | 0.044 | 0.006 | 0.000 | 157 | 3.05 |
| 15.2 | 0.030 | 0.004 | 0.000 | 103 | 1.99 |
| 15.4 | 0.147 | 0.020 | 0.002 | 155 | 3 |
| 15.6 | 0.236 | 0.032 | 0.003 | 213 | 4.13 |
| 15.8 | 0.224 | 0.031 | 0.003 | 209 | 4.06 |
| 16.0 | 0.139 | 0.020 | 0.002 | 147 | 2.85 |
| 16.2 | 0.040 | 0.006 | 0.000 | 71.7 | 1.39 |
| 16.4 | 0.004 | 0.001 | 0.000 | 23 | 0.447 |
| 26.4 | 0.001 | 0.000 | 0.000 | 38.6 | 0.742 |
| 26.6 | 0.046 | 0.013 | 0.002 | 145 | 2.78 |
| 26.8 | 0.345 | 0.096 | 0.014 | 296 | 5.69 |
| 27.0 | 0.459 | 0.128 | 0.018 | 339 | 6.53 |
| 27.2 | 0.113 | 0.032 | 0.004 | 280 | 5.39 |
| 27.4 | 0.115 | 0.030 | 0.004 | 362 | 6.98 |
| 27.6 | 0.706 | 0.187 | 0.025 | 597 | 11.5 |
| 27.8 | 0.865 | 0.229 | 0.030 | 635 | 12.2 |
| 28.0 | 0.208 | 0.055 | 0.007 | 400 | 7.7 |
| 28.2 | 0.033 | 0.009 | 0.001 | 231 | 4.45 |
| 28.4 | 0.245 | 0.061 | 0.007 | 275 | 5.3 |
| 28.6 | 0.474 | 0.118 | 0.014 | 323 | 6.23 |
| 28.8 | 0.174 | 0.043 | 0.005 | 224 | 4.31 |
| 29.0 | 0.012 | 0.003 | 0.000 | 85.5 | 1.65 |

The peaks at 1.5 keV are below. A peak's place in LAK is the energy that has the same share of the electrons above it.

| Phase | Binding energy (eV) | In LAK (eV) | Height (b/eV per atom) | Made of |
| --- | --- | --- | --- | --- |
| O2 | 0.5 ± <0.1 | 0.5 | 43.2 | O p 91% |
| O2 | 4.8 ± 0.1 | 4.9 | 69.5 | O p 80%, O s 20% |
| O2 | 6.9 ± 0.2 | 7.1 | 117 | O s 57%, O p 43% |
| O2 | 8.1 ± 0.1 | 8.2 | 58.3 | O p 79%, O s 21% |
| O2 | 13.5 ± 0.5 | 14.0 | 297 | O s 99% |
| O2 | 14.5 ± 0.5 | 15.0 | 548 | O s 99% |
| O2 | 15.7 ± 0.5 | 16.2 | 220 | O s 99% |
| O2 | 27.0 ± 0.6 | 27.6 | 339 | O s 98% |
| O2 | 27.7 ± 0.5 | 28.2 | 660 | O s 98% |
| O2 | 28.6 ± 0.5 | 29.1 | 323 | O s 98% |

### Li2CrO4, a competing phase

In r²SCAN, on a 4×4×4 mesh, the highest filled level is at -0.5591 eV. The settings and the last cycles are below, and then, as a sample of VASP's projections, those of the highest filled band at the first k-point. The atoms are 12 Li, 24 O, 6 Cr, in that order.

```
ENCUT = 500
ISMEAR = 0
SIGMA = 0.03
METAGGA = R2SCAN
LORBIT = 1
RWIGS = 1.28 0.85 1.39

       N       E                     dE             d eps       ncg     rms          rms(c)
DAV:   7    -0.385240772533E+03   -0.51077E-04   -0.10277E-04  4520   0.834E-02    0.292E-02
DAV:   8    -0.385240755586E+03    0.16947E-04   -0.29353E-05  3496   0.832E-02
   1 F= -.38524076E+03 E0= -.38524076E+03  d E =-.104626E-42

band   132 # energy   -0.55910068 # occ.  2.00000000
ion      s     py     pz     px    dxy    dyz    dz2    dxz  x2-y2  fy3x2   fxyz   fyz2    fz3   fxz2   fzx2    fx3    tot
    1  0.000  0.000  0.000  0.000  0.001  0.001  0.000  0.000  0.000  0.000  0.000  0.000  0.000  0.000  0.000  0.000  0.002
    2  0.000  0.000  0.000  0.000  0.000  0.000  0.000  0.001  0.001  0.000  0.000  0.000  0.000  0.000  0.000  0.000  0.002
    3  0.000  0.000  0.000  0.000  0.000  0.000  0.000  0.000  0.000  0.000  0.000  0.000  0.000  0.000  0.000  0.000  0.002
    4  0.000  0.000  0.000  0.000  0.001  0.001  0.000  0.000  0.000  0.000  0.000  0.000  0.000  0.000  0.000  0.000  0.002
    5  0.000  0.000  0.000  0.000  0.000  0.000  0.000  0.001  0.001  0.000  0.000  0.000  0.000  0.000  0.000  0.000  0.002
    6  0.000  0.000  0.000  0.000  0.000  0.000  0.000  0.000  0.000  0.000  0.000  0.000  0.000  0.000  0.000  0.000  0.002
    7  0.000  0.000  0.000  0.000  0.001  0.000  0.000  0.000  0.000  0.000  0.000  0.000  0.000  0.000  0.000  0.000  0.002
    8  0.000  0.000  0.000  0.000  0.000  0.000  0.000  0.000  0.001  0.000  0.000  0.000  0.000  0.000  0.000  0.000  0.002
    9  0.000  0.000  0.000  0.000  0.000  0.000  0.000  0.000  0.000  0.000  0.000  0.000  0.000  0.000  0.000  0.000  0.002
   10  0.000  0.000  0.000  0.000  0.001  0.000  0.000  0.000  0.000  0.000  0.000  0.000  0.000  0.000  0.000  0.000  0.002
   11  0.000  0.000  0.000  0.000  0.000  0.000  0.000  0.000  0.001  0.000  0.000  0.000  0.000  0.000  0.000  0.000  0.002
   12  0.000  0.000  0.000  0.000  0.000  0.000  0.000  0.000  0.000  0.000  0.000  0.000  0.000  0.000  0.000  0.000  0.002
   13  0.000  0.004  0.010  0.000  0.000  0.000  0.000  0.000  0.000  0.000  0.000  0.000  0.000  0.000  0.000  0.000  0.014
   14  0.000  0.001  0.010  0.004  0.000  0.000  0.000  0.000  0.000  0.000  0.000  0.000  0.000  0.000  0.000  0.000  0.014
   15  0.000  0.002  0.010  0.003  0.000  0.000  0.000  0.000  0.000  0.000  0.000  0.000  0.000  0.000  0.000  0.000  0.014
   16  0.000  0.004  0.010  0.000  0.000  0.000  0.000  0.000  0.000  0.000  0.000  0.000  0.000  0.000  0.000  0.000  0.014
   17  0.000  0.001  0.010  0.004  0.000  0.000  0.000  0.000  0.000  0.000  0.000  0.000  0.000  0.000  0.000  0.000  0.014
   18  0.000  0.002  0.010  0.003  0.000  0.000  0.000  0.000  0.000  0.000  0.000  0.000  0.000  0.000  0.000  0.000  0.014
   19  0.000  0.002  0.048  0.008  0.000  0.000  0.000  0.000  0.000  0.000  0.000  0.000  0.000  0.000  0.000  0.000  0.059
   20  0.000  0.010  0.048  0.000  0.000  0.000  0.000  0.000  0.000  0.000  0.000  0.000  0.000  0.000  0.000  0.000  0.059
   21  0.000  0.003  0.048  0.007  0.000  0.000  0.000  0.000  0.000  0.000  0.000  0.000  0.000  0.000  0.000  0.000  0.059
   22  0.000  0.002  0.048  0.008  0.000  0.000  0.000  0.000  0.000  0.000  0.000  0.000  0.000  0.000  0.000  0.000  0.059
   23  0.000  0.010  0.048  0.000  0.000  0.000  0.000  0.000  0.000  0.000  0.000  0.000  0.000  0.000  0.000  0.000  0.059
   24  0.000  0.003  0.048  0.007  0.000  0.000  0.000  0.000  0.000  0.000  0.000  0.000  0.000  0.000  0.000  0.000  0.059
   25  0.000  0.004  0.002  0.027  0.000  0.000  0.000  0.000  0.000  0.000  0.000  0.000  0.000  0.000  0.000  0.000  0.032
   26  0.000  0.013  0.002  0.018  0.000  0.000  0.000  0.000  0.000  0.000  0.000  0.000  0.000  0.000  0.000  0.000  0.032
   27  0.000  0.030  0.002  0.001  0.000  0.000  0.000  0.000  0.000  0.000  0.000  0.000  0.000  0.000  0.000  0.000  0.032
   28  0.000  0.004  0.002  0.027  0.000  0.000  0.000  0.000  0.000  0.000  0.000  0.000  0.000  0.000  0.000  0.000  0.032
   29  0.000  0.013  0.002  0.018  0.000  0.000  0.000  0.000  0.000  0.000  0.000  0.000  0.000  0.000  0.000  0.000  0.032
   30  0.000  0.030  0.002  0.001  0.000  0.000  0.000  0.000  0.000  0.000  0.000  0.000  0.000  0.000  0.000  0.000  0.032
   31  0.000  0.001  0.000  0.013  0.000  0.000  0.000  0.000  0.000  0.000  0.000  0.000  0.000  0.000  0.000  0.000  0.014
   32  0.000  0.008  0.000  0.006  0.000  0.000  0.000  0.000  0.000  0.000  0.000  0.000  0.000  0.000  0.000  0.000  0.014
   33  0.000  0.012  0.000  0.001  0.000  0.000  0.000  0.000  0.000  0.000  0.000  0.000  0.000  0.000  0.000  0.000  0.014
   34  0.000  0.001  0.000  0.013  0.000  0.000  0.000  0.000  0.000  0.000  0.000  0.000  0.000  0.000  0.000  0.000  0.014
   35  0.000  0.008  0.000  0.006  0.000  0.000  0.000  0.000  0.000  0.000  0.000  0.000  0.000  0.000  0.000  0.000  0.014
   36  0.000  0.012  0.000  0.001  0.000  0.000  0.000  0.000  0.000  0.000  0.000  0.000  0.000  0.000  0.000  0.000  0.014
   37  0.000  0.000  0.001  0.000  0.000  0.000  0.000  0.000  0.000  0.001  0.002  0.000  0.000  0.000  0.004  0.000  0.009
   38  0.000  0.000  0.001  0.000  0.000  0.000  0.000  0.001  0.000  0.001  0.001  0.000  0.000  0.000  0.005  0.000  0.009
   39  0.000  0.000  0.001  0.000  0.000  0.001  0.000  0.000  0.000  0.001  0.006  0.000  0.000  0.000  0.000  0.000  0.009
   40  0.000  0.000  0.001  0.000  0.000  0.000  0.000  0.000  0.000  0.001  0.002  0.000  0.000  0.000  0.004  0.000  0.009
   41  0.000  0.000  0.001  0.000  0.000  0.000  0.000  0.001  0.000  0.001  0.001  0.000  0.000  0.000  0.005  0.000  0.009
   42  0.000  0.000  0.001  0.000  0.000  0.001  0.000  0.000  0.000  0.001  0.006  0.000  0.000  0.000  0.000  0.000  0.009
tot    0.001  0.179  0.366  0.179  0.005  0.006  0.001  0.006  0.005  0.006  0.018  0.001  0.001  0.001  0.018  0.000  0.790
```

In LAK, on a 4×4×4 mesh, the highest filled level is at -0.5218 eV. The settings and the last cycles are below, and then, as a sample of VASP's projections, those of the highest filled band at the first k-point. The atoms are 12 Li, 24 O, 6 Cr, in that order.

```
ENCUT = 500
ISMEAR = 0
SIGMA = 0.03
METAGGA = LAK
LORBIT = 1
RWIGS = 1.28 0.85 1.39

       N       E                     dE             d eps       ncg     rms          rms(c)
DAV:  10    -0.268733345015E+03   -0.17865E-03   -0.13275E-04  4024   0.875E-02    0.126E-02
DAV:  11    -0.268733342567E+03    0.24478E-05   -0.35271E-05  2848   0.988E-02
   1 F= -.26873334E+03 E0= -.26873334E+03  d E =-.281586E-16

band   132 # energy   -0.52183669 # occ.  2.00000000
ion      s     py     pz     px    dxy    dyz    dz2    dxz  x2-y2  fy3x2   fxyz   fyz2    fz3   fxz2   fzx2    fx3    tot
    1  0.000  0.000  0.000  0.000  0.001  0.001  0.000  0.000  0.000  0.000  0.000  0.000  0.000  0.000  0.000  0.000  0.002
    2  0.000  0.000  0.000  0.000  0.000  0.000  0.000  0.001  0.001  0.000  0.000  0.000  0.000  0.000  0.000  0.000  0.002
    3  0.000  0.000  0.000  0.000  0.000  0.000  0.000  0.000  0.000  0.000  0.000  0.000  0.000  0.000  0.000  0.000  0.002
    4  0.000  0.000  0.000  0.000  0.001  0.001  0.000  0.000  0.000  0.000  0.000  0.000  0.000  0.000  0.000  0.000  0.002
    5  0.000  0.000  0.000  0.000  0.000  0.000  0.000  0.001  0.001  0.000  0.000  0.000  0.000  0.000  0.000  0.000  0.002
    6  0.000  0.000  0.000  0.000  0.000  0.000  0.000  0.000  0.000  0.000  0.000  0.000  0.000  0.000  0.000  0.000  0.002
    7  0.000  0.000  0.000  0.000  0.001  0.000  0.000  0.000  0.000  0.000  0.000  0.000  0.000  0.000  0.000  0.000  0.002
    8  0.000  0.000  0.000  0.000  0.000  0.000  0.000  0.000  0.001  0.000  0.000  0.000  0.000  0.000  0.000  0.000  0.002
    9  0.000  0.000  0.000  0.000  0.000  0.000  0.000  0.000  0.000  0.000  0.000  0.000  0.000  0.000  0.000  0.000  0.002
   10  0.000  0.000  0.000  0.000  0.001  0.000  0.000  0.000  0.000  0.000  0.000  0.000  0.000  0.000  0.000  0.000  0.002
   11  0.000  0.000  0.000  0.000  0.000  0.000  0.000  0.000  0.001  0.000  0.000  0.000  0.000  0.000  0.000  0.000  0.002
   12  0.000  0.000  0.000  0.000  0.000  0.000  0.000  0.000  0.000  0.000  0.000  0.000  0.000  0.000  0.000  0.000  0.002
   13  0.000  0.004  0.009  0.000  0.000  0.000  0.000  0.000  0.000  0.000  0.000  0.000  0.000  0.000  0.000  0.000  0.013
   14  0.000  0.001  0.009  0.003  0.000  0.000  0.000  0.000  0.000  0.000  0.000  0.000  0.000  0.000  0.000  0.000  0.013
   15  0.000  0.001  0.009  0.003  0.000  0.000  0.000  0.000  0.000  0.000  0.000  0.000  0.000  0.000  0.000  0.000  0.013
   16  0.000  0.004  0.009  0.000  0.000  0.000  0.000  0.000  0.000  0.000  0.000  0.000  0.000  0.000  0.000  0.000  0.013
   17  0.000  0.001  0.009  0.003  0.000  0.000  0.000  0.000  0.000  0.000  0.000  0.000  0.000  0.000  0.000  0.000  0.013
   18  0.000  0.001  0.009  0.003  0.000  0.000  0.000  0.000  0.000  0.000  0.000  0.000  0.000  0.000  0.000  0.000  0.013
   19  0.000  0.002  0.049  0.008  0.000  0.000  0.000  0.000  0.000  0.000  0.000  0.000  0.000  0.000  0.000  0.000  0.059
   20  0.000  0.010  0.049  0.000  0.000  0.000  0.000  0.000  0.000  0.000  0.000  0.000  0.000  0.000  0.000  0.000  0.059
   21  0.000  0.003  0.049  0.007  0.000  0.000  0.000  0.000  0.000  0.000  0.000  0.000  0.000  0.000  0.000  0.000  0.059
   22  0.000  0.002  0.049  0.008  0.000  0.000  0.000  0.000  0.000  0.000  0.000  0.000  0.000  0.000  0.000  0.000  0.059
   23  0.000  0.010  0.049  0.000  0.000  0.000  0.000  0.000  0.000  0.000  0.000  0.000  0.000  0.000  0.000  0.000  0.059
   24  0.000  0.003  0.049  0.007  0.000  0.000  0.000  0.000  0.000  0.000  0.000  0.000  0.000  0.000  0.000  0.000  0.059
   25  0.000  0.003  0.002  0.026  0.000  0.000  0.000  0.000  0.000  0.000  0.000  0.000  0.000  0.000  0.000  0.000  0.031
   26  0.000  0.012  0.002  0.017  0.000  0.000  0.000  0.000  0.000  0.000  0.000  0.000  0.000  0.000  0.000  0.000  0.031
   27  0.000  0.029  0.002  0.001  0.000  0.000  0.000  0.000  0.000  0.000  0.000  0.000  0.000  0.000  0.000  0.000  0.031
   28  0.000  0.003  0.002  0.026  0.000  0.000  0.000  0.000  0.000  0.000  0.000  0.000  0.000  0.000  0.000  0.000  0.031
   29  0.000  0.012  0.002  0.017  0.000  0.000  0.000  0.000  0.000  0.000  0.000  0.000  0.000  0.000  0.000  0.000  0.031
   30  0.000  0.029  0.002  0.001  0.000  0.000  0.000  0.000  0.000  0.000  0.000  0.000  0.000  0.000  0.000  0.000  0.031
   31  0.000  0.001  0.000  0.013  0.000  0.000  0.000  0.000  0.000  0.000  0.000  0.000  0.000  0.000  0.000  0.000  0.014
   32  0.000  0.008  0.000  0.006  0.000  0.000  0.000  0.000  0.000  0.000  0.000  0.000  0.000  0.000  0.000  0.000  0.014
   33  0.000  0.012  0.000  0.001  0.000  0.000  0.000  0.000  0.000  0.000  0.000  0.000  0.000  0.000  0.000  0.000  0.014
   34  0.000  0.001  0.000  0.013  0.000  0.000  0.000  0.000  0.000  0.000  0.000  0.000  0.000  0.000  0.000  0.000  0.014
   35  0.000  0.008  0.000  0.006  0.000  0.000  0.000  0.000  0.000  0.000  0.000  0.000  0.000  0.000  0.000  0.000  0.014
   36  0.000  0.012  0.000  0.001  0.000  0.000  0.000  0.000  0.000  0.000  0.000  0.000  0.000  0.000  0.000  0.000  0.014
   37  0.000  0.000  0.001  0.000  0.000  0.000  0.000  0.001  0.000  0.001  0.002  0.000  0.000  0.000  0.004  0.000  0.009
   38  0.000  0.000  0.001  0.000  0.000  0.000  0.000  0.001  0.000  0.001  0.001  0.000  0.000  0.000  0.005  0.000  0.009
   39  0.000  0.000  0.001  0.000  0.000  0.001  0.000  0.000  0.000  0.001  0.006  0.000  0.000  0.000  0.000  0.000  0.009
   40  0.000  0.000  0.001  0.000  0.000  0.000  0.000  0.001  0.000  0.001  0.002  0.000  0.000  0.000  0.004  0.000  0.009
   41  0.000  0.000  0.001  0.000  0.000  0.000  0.000  0.001  0.000  0.001  0.001  0.000  0.000  0.000  0.005  0.000  0.009
   42  0.000  0.000  0.001  0.000  0.000  0.001  0.000  0.000  0.000  0.001  0.006  0.000  0.000  0.000  0.000  0.000  0.009
tot    0.001  0.175  0.371  0.175  0.005  0.006  0.001  0.006  0.005  0.006  0.018  0.001  0.001  0.001  0.018  0.000  0.788
```

The filled states of r²SCAN, per eV and atom, summed from VASP's projections with a Gaussian of standard deviation 0.15 eV, and the two spectra in barns per eV and atom, are below. Rows with next to no filled states are left out.

| Binding energy (eV) | Li s | Li p | Li d | Li f | O s | O p | Cr s | Cr p | Cr d | Cr f | At 1.5 keV | At 6 keV |
| --- | --- | --- | --- | --- | --- | --- | --- | --- | --- | --- | --- | --- |
| -0.4 | 0.000 | 0.000 | 0.000 | 0.000 | 0.000 | 0.003 | 0.000 | 0.000 | 0.000 | 0.000 | 4.38 | 0.0246 |
| -0.2 | 0.000 | 0.001 | 0.001 | 0.000 | 0.000 | 0.071 | 0.000 | 0.001 | 0.001 | 0.004 | 16.9 | 0.0951 |
| 0.0 | 0.002 | 0.009 | 0.007 | 0.003 | 0.000 | 0.453 | 0.000 | 0.003 | 0.004 | 0.027 | 39.3 | 0.221 |
| 0.2 | 0.006 | 0.020 | 0.014 | 0.005 | 0.000 | 0.859 | 0.001 | 0.005 | 0.007 | 0.052 | 58 | 0.329 |
| 0.4 | 0.008 | 0.025 | 0.013 | 0.005 | 0.000 | 0.717 | 0.001 | 0.005 | 0.006 | 0.043 | 60 | 0.348 |
| 0.6 | 0.013 | 0.031 | 0.012 | 0.004 | 0.000 | 0.581 | 0.001 | 0.005 | 0.005 | 0.035 | 49.6 | 0.308 |
| 0.8 | 0.008 | 0.015 | 0.006 | 0.002 | 0.000 | 0.278 | 0.000 | 0.005 | 0.003 | 0.016 | 40.9 | 0.318 |
| 1.0 | 0.003 | 0.007 | 0.004 | 0.002 | 0.001 | 0.209 | 0.001 | 0.026 | 0.003 | 0.003 | 48.3 | 0.495 |
| 1.2 | 0.005 | 0.015 | 0.008 | 0.003 | 0.002 | 0.415 | 0.002 | 0.060 | 0.008 | 0.003 | 70.3 | 0.81 |
| 1.4 | 0.008 | 0.020 | 0.011 | 0.004 | 0.003 | 0.500 | 0.004 | 0.074 | 0.015 | 0.003 | 91.5 | 1.11 |
| 1.6 | 0.011 | 0.025 | 0.013 | 0.004 | 0.004 | 0.551 | 0.007 | 0.083 | 0.021 | 0.003 | 102 | 1.32 |
| 1.8 | 0.011 | 0.025 | 0.012 | 0.003 | 0.004 | 0.495 | 0.010 | 0.075 | 0.021 | 0.003 | 99.5 | 1.47 |
| 2.0 | 0.008 | 0.020 | 0.008 | 0.002 | 0.004 | 0.361 | 0.018 | 0.050 | 0.018 | 0.004 | 94.7 | 1.85 |
| 2.2 | 0.007 | 0.017 | 0.007 | 0.002 | 0.005 | 0.315 | 0.062 | 0.019 | 0.018 | 0.012 | 97.9 | 2.55 |
| 2.4 | 0.009 | 0.020 | 0.008 | 0.003 | 0.007 | 0.386 | 0.102 | 0.009 | 0.023 | 0.019 | 95.5 | 2.83 |
| 2.6 | 0.005 | 0.011 | 0.004 | 0.001 | 0.004 | 0.203 | 0.053 | 0.005 | 0.014 | 0.010 | 74.2 | 2.09 |
| 2.8 | 0.001 | 0.003 | 0.002 | 0.000 | 0.001 | 0.085 | 0.008 | 0.002 | 0.051 | 0.002 | 62.8 | 1.09 |
| 3.0 | 0.003 | 0.010 | 0.006 | 0.001 | 0.003 | 0.292 | 0.002 | 0.004 | 0.259 | 0.002 | 88.4 | 0.702 |
| 3.2 | 0.007 | 0.022 | 0.011 | 0.003 | 0.006 | 0.544 | 0.004 | 0.007 | 0.477 | 0.005 | 130 | 0.791 |
| 3.4 | 0.010 | 0.031 | 0.012 | 0.003 | 0.009 | 0.612 | 0.003 | 0.010 | 0.537 | 0.009 | 156 | 0.916 |
| 3.6 | 0.014 | 0.036 | 0.009 | 0.002 | 0.009 | 0.614 | 0.002 | 0.010 | 0.537 | 0.012 | 157 | 0.907 |
| 3.8 | 0.022 | 0.031 | 0.005 | 0.003 | 0.006 | 0.552 | 0.002 | 0.008 | 0.480 | 0.012 | 134 | 0.752 |
| 4.0 | 0.020 | 0.017 | 0.002 | 0.002 | 0.003 | 0.349 | 0.001 | 0.004 | 0.306 | 0.008 | 89 | 0.487 |
| 4.2 | 0.006 | 0.004 | 0.000 | 0.001 | 0.001 | 0.085 | 0.000 | 0.001 | 0.075 | 0.002 | 41.6 | 0.222 |
| 4.4 | 0.000 | 0.000 | 0.000 | 0.000 | 0.000 | 0.005 | 0.000 | 0.000 | 0.005 | 0.000 | 12.4 | 0.0652 |
| 16.4 | 0.000 | 0.000 | 0.000 | 0.000 | 0.013 | 0.000 | 0.000 | 0.001 | 0.002 | 0.000 | 187 | 3.56 |
| 16.6 | 0.001 | 0.006 | 0.003 | 0.001 | 0.286 | 0.002 | 0.001 | 0.028 | 0.036 | 0.005 | 598 | 11.4 |
| 16.8 | 0.009 | 0.024 | 0.014 | 0.004 | 1.290 | 0.007 | 0.002 | 0.125 | 0.162 | 0.024 | 1080 | 20.7 |
| 17.0 | 0.012 | 0.023 | 0.012 | 0.005 | 1.297 | 0.007 | 0.005 | 0.124 | 0.160 | 0.024 | 1160 | 22.4 |
| 17.2 | 0.005 | 0.008 | 0.004 | 0.002 | 0.465 | 0.003 | 0.034 | 0.027 | 0.035 | 0.018 | 851 | 17.1 |
| 17.4 | 0.005 | 0.008 | 0.004 | 0.002 | 0.500 | 0.004 | 0.085 | 0.002 | 0.003 | 0.032 | 563 | 12 |
| 17.6 | 0.004 | 0.004 | 0.002 | 0.001 | 0.288 | 0.003 | 0.050 | 0.001 | 0.001 | 0.019 | 342 | 7.57 |
| 17.8 | 0.001 | 0.000 | 0.000 | 0.000 | 0.043 | 0.000 | 0.007 | 0.000 | 0.000 | 0.003 | 147 | 3.28 |
| 18.0 | 0.000 | 0.000 | 0.000 | 0.000 | 0.002 | 0.000 | 0.000 | 0.000 | 0.000 | 0.000 | 37.9 | 0.851 |

The peaks at 1.5 keV are below. A peak's place in LAK is the energy that has the same share of the electrons above it.

| Phase | Binding energy (eV) | In LAK (eV) | Height (b/eV per atom) | Made of |
| --- | --- | --- | --- | --- |
| Li2CrO4 | 0.3 ± <0.1 | 0.3 | 61.2 | O p 92% |
| Li2CrO4 | 1.7 ± <0.1 | 1.7 | 102 | Cr p 45%, O p 39% |
| Li2CrO4 | 3.5 ± <0.1 | 3.5 | 160 | Cr d 60%, O p 30% |
| Li2CrO4 | 16.9 ± 0.5 | 17.4 | 1190 | O s 93% |

### Cu3O4, a competing phase

In r²SCAN, on a 12×8×5 mesh, the Fermi level is at 4.1608 eV. The settings and the last cycles are below, and then, as a sample of VASP's projections, those of the highest filled band of spin up at the first k-point. The atoms are 8 O, 6 Cu, in that order.

```
ENCUT = 500
ISMEAR = 0
SIGMA = 0.1
ISPIN = 2
METAGGA = R2SCAN
LORBIT = 1
RWIGS = 0.85 1.32

       N       E                     dE             d eps       ncg     rms          rms(c)
DAV:  18    -0.122670982587E+03   -0.54157E-04   -0.36720E-04 60121   0.150E-01    0.688E-02
DAV:  19    -0.122670983339E+03   -0.75169E-06   -0.37684E-05 31785   0.798E-02
   1 F= -.12267098E+03 E0= -.12265912E+03  d E =-.237325E-01  mag=     1.5592

band    58 # energy    3.97620193 # occ.  0.99548852
ion      s     py     pz     px    dxy    dyz    dz2    dxz  x2-y2  fy3x2   fxyz   fyz2    fz3   fxz2   fzx2    fx3    tot
    1  0.002  0.003  0.003  0.032  0.000  0.000  0.000  0.000  0.000  0.000  0.000  0.000  0.000  0.000  0.000  0.000  0.039
    2  0.002  0.003  0.003  0.032  0.000  0.000  0.000  0.000  0.000  0.000  0.000  0.000  0.000  0.000  0.000  0.000  0.039
    3  0.002  0.003  0.003  0.032  0.000  0.000  0.000  0.000  0.000  0.000  0.000  0.000  0.000  0.000  0.000  0.000  0.039
    4  0.002  0.003  0.003  0.032  0.000  0.000  0.000  0.000  0.000  0.000  0.000  0.000  0.000  0.000  0.000  0.000  0.039
    5  0.002  0.001  0.066  0.003  0.000  0.000  0.000  0.000  0.000  0.000  0.000  0.000  0.000  0.000  0.000  0.000  0.072
    6  0.002  0.001  0.066  0.003  0.000  0.000  0.000  0.000  0.000  0.000  0.000  0.000  0.000  0.000  0.000  0.000  0.072
    7  0.002  0.001  0.066  0.003  0.000  0.000  0.000  0.000  0.000  0.000  0.000  0.000  0.000  0.000  0.000  0.000  0.072
    8  0.002  0.001  0.066  0.003  0.000  0.000  0.000  0.000  0.000  0.000  0.000  0.000  0.000  0.000  0.000  0.000  0.072
    9  0.000  0.000  0.000  0.000  0.001  0.062  0.012  0.027  0.007  0.000  0.000  0.001  0.001  0.000  0.000  0.000  0.111
   10  0.000  0.000  0.000  0.000  0.001  0.062  0.012  0.027  0.007  0.000  0.000  0.001  0.001  0.000  0.000  0.000  0.111
   11  0.000  0.000  0.000  0.000  0.001  0.062  0.012  0.027  0.007  0.000  0.000  0.001  0.001  0.000  0.000  0.000  0.111
   12  0.000  0.000  0.000  0.000  0.001  0.062  0.012  0.027  0.007  0.000  0.000  0.001  0.001  0.000  0.000  0.000  0.111
   13  0.000  0.004  0.001  0.000  0.000  0.000  0.000  0.000  0.000  0.000  0.001  0.000  0.001  0.000  0.002  0.000  0.009
   14  0.000  0.004  0.001  0.000  0.000  0.000  0.000  0.000  0.000  0.000  0.001  0.000  0.001  0.000  0.002  0.000  0.009
tot    0.013  0.025  0.275  0.139  0.004  0.247  0.047  0.110  0.026  0.000  0.003  0.003  0.005  0.000  0.005  0.001  0.903
```

In LAK, on a 12×8×5 mesh, the Fermi level is at 4.4488 eV. The settings and the last cycles are below, and then, as a sample of VASP's projections, those of the highest filled band of spin up at the first k-point. The atoms are 8 O, 6 Cu, in that order.

```
ENCUT = 500
ISMEAR = 0
SIGMA = 0.1
ISPIN = 2
METAGGA = LAK
LORBIT = 1
RWIGS = 0.85 1.32

       N       E                     dE             d eps       ncg     rms          rms(c)
DAV:  24     0.192719326763E+02   -0.22269E-04   -0.15688E-05 27138   0.418E-02    0.424E-02
DAV:  25     0.192719305787E+02   -0.20977E-05   -0.10653E-05 27313   0.371E-02
   1 F= 0.19271931E+02 E0= 0.19281993E+02  d E =-.201243E-01  mag=     1.8779

band    58 # energy    4.23052594 # occ.  0.99898794
ion      s     py     pz     px    dxy    dyz    dz2    dxz  x2-y2  fy3x2   fxyz   fyz2    fz3   fxz2   fzx2    fx3    tot
    1  0.001  0.003  0.003  0.032  0.000  0.000  0.000  0.000  0.000  0.000  0.000  0.000  0.000  0.000  0.000  0.000  0.039
    2  0.001  0.003  0.003  0.032  0.000  0.000  0.000  0.000  0.000  0.000  0.000  0.000  0.000  0.000  0.000  0.000  0.039
    3  0.001  0.003  0.003  0.032  0.000  0.000  0.000  0.000  0.000  0.000  0.000  0.000  0.000  0.000  0.000  0.000  0.039
    4  0.001  0.003  0.003  0.032  0.000  0.000  0.000  0.000  0.000  0.000  0.000  0.000  0.000  0.000  0.000  0.000  0.039
    5  0.002  0.001  0.067  0.003  0.000  0.000  0.000  0.000  0.000  0.000  0.000  0.000  0.000  0.000  0.000  0.000  0.072
    6  0.002  0.001  0.067  0.003  0.000  0.000  0.000  0.000  0.000  0.000  0.000  0.000  0.000  0.000  0.000  0.000  0.072
    7  0.002  0.001  0.067  0.003  0.000  0.000  0.000  0.000  0.000  0.000  0.000  0.000  0.000  0.000  0.000  0.000  0.072
    8  0.002  0.001  0.067  0.003  0.000  0.000  0.000  0.000  0.000  0.000  0.000  0.000  0.000  0.000  0.000  0.000  0.072
    9  0.000  0.000  0.000  0.000  0.001  0.060  0.012  0.027  0.007  0.000  0.000  0.001  0.001  0.000  0.000  0.000  0.109
   10  0.000  0.000  0.000  0.000  0.001  0.060  0.012  0.027  0.007  0.000  0.000  0.001  0.001  0.000  0.000  0.000  0.109
   11  0.000  0.000  0.000  0.000  0.001  0.060  0.012  0.027  0.007  0.000  0.000  0.001  0.001  0.000  0.000  0.000  0.109
   12  0.000  0.000  0.000  0.000  0.001  0.060  0.012  0.027  0.007  0.000  0.000  0.001  0.001  0.000  0.000  0.000  0.109
   13  0.000  0.004  0.001  0.000  0.000  0.000  0.000  0.000  0.000  0.000  0.001  0.000  0.001  0.000  0.002  0.000  0.009
   14  0.000  0.004  0.001  0.000  0.000  0.000  0.000  0.000  0.000  0.000  0.001  0.000  0.001  0.000  0.002  0.000  0.009
tot    0.012  0.024  0.278  0.140  0.003  0.241  0.047  0.110  0.028  0.000  0.003  0.003  0.005  0.000  0.005  0.001  0.901
```

The filled states of r²SCAN, per eV and atom, summed from VASP's projections with a Gaussian of standard deviation 0.15 eV, and the two spectra in barns per eV and atom, are below. Rows with next to no filled states are left out.

| Binding energy (eV) | O s | O p | Cu s | Cu p | Cu d | Cu f | At 1.5 keV | At 6 keV |
| --- | --- | --- | --- | --- | --- | --- | --- | --- |
| -0.4 | 0.000 | 0.001 | 0.000 | 0.000 | 0.001 | 0.000 | 9.8 | 0.0592 |
| -0.2 | 0.001 | 0.014 | 0.000 | 0.001 | 0.019 | 0.000 | 32.5 | 0.197 |
| 0.0 | 0.003 | 0.059 | 0.001 | 0.003 | 0.081 | 0.001 | 66.3 | 0.403 |
| 0.2 | 0.004 | 0.088 | 0.002 | 0.004 | 0.124 | 0.002 | 85.8 | 0.525 |
| 0.4 | 0.003 | 0.055 | 0.001 | 0.003 | 0.084 | 0.001 | 77.4 | 0.482 |
| 0.6 | 0.001 | 0.026 | 0.001 | 0.002 | 0.041 | 0.001 | 72.6 | 0.478 |
| 0.8 | 0.001 | 0.064 | 0.003 | 0.003 | 0.073 | 0.001 | 120 | 0.835 |
| 1.0 | 0.003 | 0.203 | 0.011 | 0.009 | 0.226 | 0.005 | 232 | 1.64 |
| 1.2 | 0.006 | 0.357 | 0.020 | 0.020 | 0.427 | 0.009 | 362 | 2.56 |
| 1.4 | 0.007 | 0.378 | 0.022 | 0.026 | 0.508 | 0.010 | 453 | 3.19 |
| 1.6 | 0.006 | 0.325 | 0.021 | 0.028 | 0.524 | 0.010 | 514 | 3.59 |
| 1.8 | 0.007 | 0.302 | 0.024 | 0.030 | 0.611 | 0.010 | 601 | 4.17 |
| 2.0 | 0.007 | 0.296 | 0.035 | 0.033 | 0.802 | 0.011 | 735 | 5.09 |
| 2.2 | 0.006 | 0.287 | 0.047 | 0.036 | 1.027 | 0.012 | 884 | 6.01 |
| 2.4 | 0.006 | 0.270 | 0.046 | 0.038 | 1.165 | 0.012 | 1000 | 6.51 |
| 2.6 | 0.006 | 0.244 | 0.031 | 0.038 | 1.247 | 0.011 | 1110 | 6.62 |
| 2.8 | 0.005 | 0.193 | 0.016 | 0.032 | 1.454 | 0.009 | 1210 | 6.65 |
| 3.0 | 0.005 | 0.153 | 0.009 | 0.024 | 1.670 | 0.007 | 1260 | 6.52 |
| 3.2 | 0.005 | 0.147 | 0.006 | 0.020 | 1.541 | 0.006 | 1160 | 5.85 |
| 3.4 | 0.004 | 0.172 | 0.006 | 0.020 | 1.054 | 0.007 | 909 | 4.67 |
| 3.6 | 0.005 | 0.220 | 0.006 | 0.024 | 0.665 | 0.009 | 664 | 3.57 |
| 3.8 | 0.005 | 0.257 | 0.006 | 0.029 | 0.536 | 0.011 | 512 | 2.91 |
| 4.0 | 0.005 | 0.272 | 0.006 | 0.031 | 0.470 | 0.012 | 427 | 2.56 |
| 4.2 | 0.005 | 0.259 | 0.007 | 0.029 | 0.378 | 0.011 | 362 | 2.31 |
| 4.4 | 0.005 | 0.254 | 0.009 | 0.030 | 0.307 | 0.010 | 312 | 2.14 |
| 4.6 | 0.005 | 0.251 | 0.011 | 0.031 | 0.273 | 0.010 | 279 | 2.04 |
| 4.8 | 0.004 | 0.240 | 0.012 | 0.029 | 0.251 | 0.009 | 264 | 2.02 |
| 5.0 | 0.004 | 0.248 | 0.013 | 0.030 | 0.256 | 0.008 | 262 | 2.06 |
| 5.2 | 0.004 | 0.251 | 0.014 | 0.030 | 0.258 | 0.007 | 270 | 2.15 |
| 5.4 | 0.004 | 0.267 | 0.016 | 0.030 | 0.277 | 0.007 | 288 | 2.3 |
| 5.6 | 0.004 | 0.300 | 0.018 | 0.035 | 0.310 | 0.006 | 315 | 2.51 |
| 5.8 | 0.004 | 0.339 | 0.017 | 0.044 | 0.340 | 0.006 | 345 | 2.72 |
| 6.0 | 0.003 | 0.371 | 0.017 | 0.050 | 0.371 | 0.006 | 373 | 2.94 |
| 6.2 | 0.003 | 0.393 | 0.021 | 0.052 | 0.395 | 0.005 | 391 | 3.17 |
| 6.4 | 0.003 | 0.395 | 0.027 | 0.049 | 0.401 | 0.005 | 386 | 3.38 |
| 6.6 | 0.004 | 0.355 | 0.038 | 0.039 | 0.342 | 0.004 | 352 | 3.53 |
| 6.8 | 0.004 | 0.303 | 0.052 | 0.029 | 0.251 | 0.003 | 305 | 3.67 |
| 7.0 | 0.004 | 0.297 | 0.066 | 0.024 | 0.217 | 0.003 | 262 | 3.74 |
| 7.2 | 0.003 | 0.263 | 0.069 | 0.018 | 0.175 | 0.002 | 214 | 3.44 |
| 7.4 | 0.002 | 0.178 | 0.053 | 0.011 | 0.111 | 0.001 | 150 | 2.62 |
| 7.6 | 0.001 | 0.081 | 0.026 | 0.004 | 0.048 | 0.001 | 84.7 | 1.57 |
| 7.8 | 0.000 | 0.029 | 0.010 | 0.001 | 0.016 | 0.000 | 38.1 | 0.739 |
| 8.0 | 0.000 | 0.009 | 0.003 | 0.000 | 0.005 | 0.000 | 14 | 0.282 |
| 8.2 | 0.000 | 0.001 | 0.001 | 0.000 | 0.001 | 0.000 | 4.15 | 0.0857 |
| 18.6 | 0.003 | 0.000 | 0.000 | 0.000 | 0.000 | 0.000 | 50.9 | 0.954 |
| 18.8 | 0.063 | 0.000 | 0.000 | 0.003 | 0.006 | 0.001 | 196 | 3.69 |
| 19.0 | 0.363 | 0.001 | 0.002 | 0.018 | 0.034 | 0.006 | 472 | 8.94 |
| 19.2 | 0.759 | 0.002 | 0.007 | 0.045 | 0.060 | 0.013 | 748 | 14.3 |
| 19.4 | 0.812 | 0.003 | 0.013 | 0.058 | 0.049 | 0.016 | 830 | 16 |
| 19.6 | 0.598 | 0.002 | 0.018 | 0.044 | 0.028 | 0.012 | 705 | 13.8 |
| 19.8 | 0.377 | 0.002 | 0.018 | 0.026 | 0.015 | 0.007 | 520 | 10.4 |
| 20.0 | 0.281 | 0.002 | 0.020 | 0.017 | 0.011 | 0.004 | 398 | 8.16 |
| 20.2 | 0.291 | 0.002 | 0.026 | 0.016 | 0.012 | 0.003 | 341 | 7.14 |
| 20.4 | 0.250 | 0.002 | 0.026 | 0.012 | 0.010 | 0.002 | 288 | 6.13 |
| 20.6 | 0.169 | 0.001 | 0.021 | 0.006 | 0.006 | 0.001 | 212 | 4.59 |
| 20.8 | 0.098 | 0.001 | 0.014 | 0.003 | 0.004 | 0.001 | 132 | 2.89 |
| 21.0 | 0.041 | 0.000 | 0.007 | 0.001 | 0.002 | 0.000 | 66.7 | 1.48 |
| 21.2 | 0.008 | 0.000 | 0.001 | 0.000 | 0.000 | 0.000 | 25.3 | 0.565 |
| 21.4 | 0.001 | 0.000 | 0.000 | 0.000 | 0.000 | 0.000 | 6.6 | 0.148 |

The peaks at 1.5 keV are below. A peak's place in LAK is the energy that has the same share of the electrons above it.

| Phase | Binding energy (eV) | In LAK (eV) | Height (b/eV per atom) | Made of |
| --- | --- | --- | --- | --- |
| Cu3O4 | 3.0 ± 0.1 | 3.1 | 1260 | Cu d 97% |
| Cu3O4 | 6.3 ± <0.1 | 6.3 | 392 | Cu d 78% |
| Cu3O4 | 19.4 ± 0.5 | 19.9 | 830 | O s 91% |

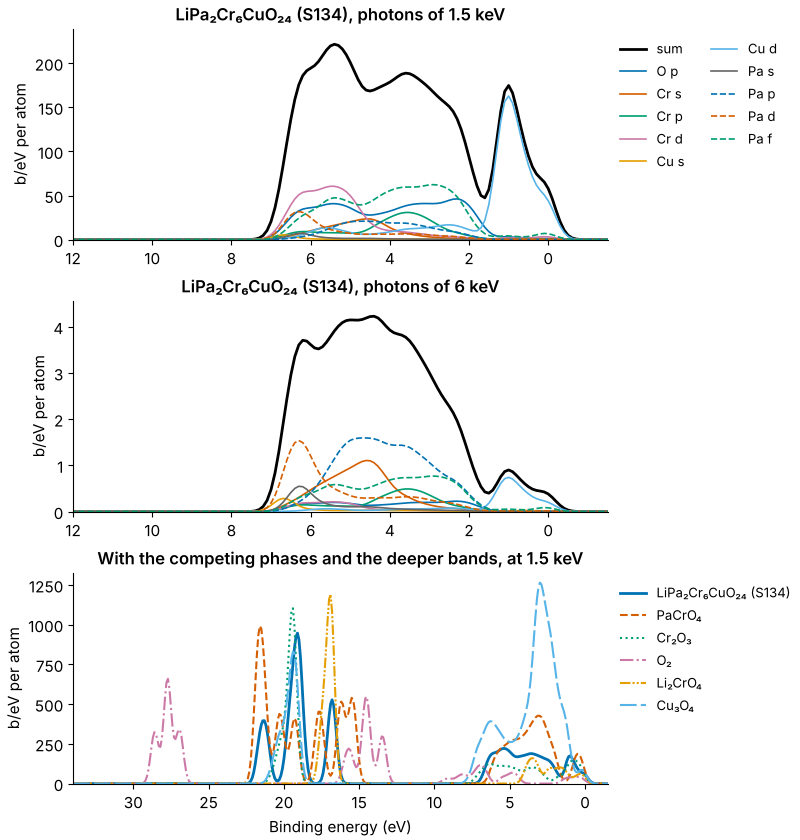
The valence photoemission of LiPa2Cr6CuO24 (S134) in r²SCAN without spin–orbit coupling, by orbital at two photon energies, and beside its competing phases. Each crystal's energies are counted from its own valence top, or Fermi level if it has no gap, and lines are drawn 0.6 eV wide. The first two panels are scaled to the upper band, so a deeper peak may run off them.


Each is the whole time from the start to the converged result. Like runs can differ several times over from one machine to another.

```
```

